# Simulated properties of Ge2Bi3Sb3F32, polymorph F2 (part 1 of 3)

The nominal charges in Ge2Bi3Sb3F32 are Ge +4, Bi +3, Sb +5 and F -1. A structure search gave the polymorphs and their orderings their names. “The learned potential” is the interatomic potential of that search. PET-MAD and PET-OMat are open learned potentials, and are named wherever they're used. Our DFT code, like VASP, is a plane-wave DFT code. These logs supplement a report on the compound, whose other calculations supply the inputs that aren't derived here.

F2-1, one ordering of polymorph F2, as relaxed in r²SCAN+rVV10 with no U, in fractional coordinates:
P1; a 8.114, b 9.276, c 9.400, α 79.2, β 64.5, γ 67.4
Ge 0.320 0.100 0.320
Ge 0.890 0.273 0.998
Bi 0.883 0.407 0.627
Bi 0.798 0.114 0.369
Bi 0.383 0.326 0.985
Sb 0.368 0.548 0.543
Sb 0.025 0.693 0.163
Sb 0.664 0.902 0.753
F 0.760 0.794 0.211
F 0.915 0.081 0.091
F 0.798 0.822 0.884
F 0.632 0.298 0.059
F 0.499 0.334 0.473
F 0.536 0.108 0.323
F 0.135 0.523 0.564
F 0.253 0.310 0.258
F 0.599 0.435 0.807
F 0.106 0.107 0.288
F 0.315 0.448 0.749
F 0.736 0.700 0.677
F 0.104 0.795 0.969
F 0.044 0.519 0.064
F 0.449 0.075 0.107
F 0.141 0.237 0.953
F 0.859 0.459 0.903
F 0.297 0.572 0.111
F 0.556 0.996 0.599
F 0.027 0.842 0.277
F 0.598 0.117 0.804
F 0.426 0.894 0.902
F 0.365 0.908 0.377
F 0.608 0.555 0.526
F 0.817 0.334 0.198
F 0.891 0.931 0.582
F 0.415 0.612 0.334
F 0.806 0.254 0.536
F 0.171 0.179 0.515
F 0.228 0.740 0.639
F 0.941 0.203 0.809
F 0.964 0.576 0.358
Ge has 6 F at 1.71–1.86 Å; Bi has 6 or 9 F at 2.14–2.61 Å (uncounted ones from 2.59); Sb has 6 F at 1.85–1.96 Å.
By those neighbours, no two Ge share an anion; the Bi polyhedra share corners with one another and form isolated groups; no two Sb share an anion. All the bonds between cations and anions together form a three-dimensional network.

A calculation below may use another cell or other axes, or relax the structure again.

## Charges and bonding of Ge2Bi3Sb3F32 in polymorph F2

Values are for ordering F2-1 (P1) alone. It stands for 100% of this polymorph's weight at 300 K, which includes any orderings that have no DFT of their own.

Bader's analysis divides space at the surfaces across which the electron density has no gradient, so that each nucleus has a basin. The basins were found in the density of all electrons, rebuilt from the projector-augmented waves, with the weights of Yu and Trinkle in critic2. The smooth valence density was then added up in them, since a grid can't resolve the cusps at the nuclei.

The cell has 40 atoms, and these vectors in Å, which fix the axes x, y and z and all fractional coordinates: a₁ = (8.1139, 0.0090, 0.0050); a₂ = (3.5588, 8.5663, 0.0114); a₃ = (4.0386, 0.2134, 8.4852). The density is that of r²SCAN+rVV10 in VASP at 600 eV, on a 4×3×3 mesh of k-points, and is tabulated on a grid of 120×144×144 points.

```
       N       E                     dE             d eps       ncg     rms          rms(c)
DAV:   1    -0.468515146205E+03   -0.46852E+03   -0.76844E+00 14176   0.348E+01    0.502E+00
DAV:   2    -0.468571303692E+03   -0.56157E-01   -0.18830E+00 15792   0.166E+01    0.219E+00
DAV:   3    -0.468596311387E+03   -0.25008E-01   -0.36297E-01 15920   0.632E+00    0.158E+00
DAV:   4    -0.468602852391E+03   -0.65410E-02   -0.68115E-02 15400   0.363E+00    0.922E-01
DAV:   5    -0.468605414113E+03   -0.25617E-02   -0.22227E-02 13864   0.200E+00    0.265E-01
DAV:   6    -0.468607027896E+03   -0.16138E-02   -0.16497E-02 15704   0.107E+00    0.175E-01
DAV:   7    -0.468607336418E+03   -0.30852E-03   -0.33061E-03 15808   0.472E-01    0.183E-01
DAV:   8    -0.468607425424E+03   -0.89007E-04   -0.94773E-04 14448   0.259E-01    0.112E-01
DAV:   9    -0.468607396746E+03    0.28678E-04   -0.25709E-04  9088   0.310E-01    0.233E-02
DAV:  10    -0.468607396929E+03   -0.18238E-06   -0.16614E-04  9120   0.131E-01    0.188E-02
DAV:  11    -0.468607401614E+03   -0.46852E-05   -0.55116E-05  7720   0.832E-02
   1 F= -.46860740E+03 E0= -.46860740E+03  d E =-.113860E-35
```

This is critic2's table, with the atoms in order of atomic number. Volumes are in bohr³, each of 0.14818 Å³. The last column has the valence electrons in each basin, and the columns cp, ncp and mult, which label the sites, aren't used. Nor are Pop and Lap, the sums of the whole density and its Laplacian, which the cusps spoil.

```
* Integrated atomic properties
# Integrable properties 1 to 4
# Id   cp   ncp   Name  Z   mult     Volume            Pop             Lap          electrons
  1    1    1      F    9   --   1.22289210E+02  9.62055386E+00  1.23807986E+00  7.66483784E+00
  2    2    2      F    9   --   9.54980184E+01  9.70472072E+00 -5.98514940E-01  7.71692494E+00
  3    3    3      F    9   --   1.28322337E+02  9.63167126E+00  9.54816806E-01  7.65436643E+00
  4    4    4      F    9   --   9.05487268E+01  9.72500592E+00 -3.96685850E+01  7.73846592E+00
  5    5    5      F    9   --   9.59545030E+01  9.86276497E+00  2.22866077E+00  7.72280170E+00
  6    6    6      F    9   --   8.72799546E+01  9.69718448E+00 -1.36237951E+01  7.74544758E+00
  7    7    7      F    9   --   1.02172628E+02  9.71226822E+00 -5.47876925E+00  7.73210657E+00
  8    8    8      F    9   --   8.84625743E+01  9.71836239E+00 -5.15134702E+00  7.73315829E+00
  9    9    9      F    9   --   9.39741519E+01  9.73834630E+00 -2.51773737E-01  7.73047049E+00
  10   10   10     F    9   --   9.22931439E+01  9.70693181E+00 -4.81870680E+00  7.74669683E+00
  11   11   11     F    9   --   9.98756858E+01  9.70745444E+00 -1.54417087E+00  7.72528193E+00
  12   12   12     F    9   --   1.08427700E+02  9.69315153E+00 -1.65436165E-02  7.72180589E+00
  13   13   13     F    9   --   1.20301185E+02  9.60535669E+00 -4.18716493E-01  7.65524525E+00
  14   14   14     F    9   --   9.75235157E+01  9.70426326E+00 -2.15340726E+00  7.71403400E+00
  15   15   15     F    9   --   9.70936772E+01  9.72673085E+00  1.19705644E+00  7.72287311E+00
  16   16   16     F    9   --   1.05047262E+02  9.84810330E+00  2.42741321E+01  7.73782860E+00
  17   17   17     F    9   --   1.12885671E+02  9.82701932E+00  1.16479488E+01  7.71465271E+00
  18   18   18     F    9   --   1.07584331E+02  9.71035576E+00  1.64681144E+00  7.69932883E+00
  19   19   19     F    9   --   1.21129900E+02  9.68950991E+00 -1.31028019E+00  7.70390108E+00
  20   20   20     F    9   --   1.07812044E+02  9.70512402E+00  4.25879141E-02  7.71254940E+00
  21   21   21     F    9   --   9.70759359E+01  9.72685011E+00  2.59323697E+00  7.73348650E+00
  22   22   22     F    9   --   1.41168149E+02  9.71498230E+00 -1.28093896E+00  7.65631951E+00
  23   23   23     F    9   --   1.17874286E+02  9.68360434E+00  1.83772516E-02  7.68842848E+00
  24   24   24     F    9   --   1.03956043E+02  9.73954337E+00 -1.45486466E+01  7.70946013E+00
  25   25   25     F    9   --   9.95021384E+01  9.71641170E+00  1.00953441E+00  7.72041321E+00
  26   26   26     F    9   --   1.03965190E+02  9.85025390E+00  1.10244523E-02  7.70161334E+00
  27   27   27     F    9   --   1.29723335E+02  9.76771066E+00 -2.09887178E+00  7.65569689E+00
  28   28   28     F    9   --   9.08237501E+01  9.72445498E+00 -5.83888160E-02  7.74096988E+00
  29   29   29     F    9   --   1.07797982E+02  9.70553896E+00 -2.10237720E-02  7.73086614E+00
  30   30   30     F    9   --   1.27959544E+02  9.62720122E+00 -7.67829676E-02  7.65163123E+00
  31   31   31     F    9   --   1.14559404E+02  9.69892262E+00  1.40840052E+00  7.71789163E+00
  32   32   32     F    9   --   9.92822988E+01  9.69660880E+00  6.47002845E-01  7.71624133E+00
  33   33   33     Ge   32  --   3.77927117E+01  2.80851545E+01  4.97966723E+00  1.12065662E+01
  34   34   34     Ge   32  --   3.79457833E+01  2.90685920E+01  1.22754184E-01  1.12126211E+01
  35   35   35     Sb   51  --   5.69018570E+01  4.91213582E+01  2.10963747E+01  1.16411428E+01
  36   36   36     Sb   51  --   5.67998024E+01  4.60695237E+01  1.41979828E-01  1.16544423E+01
  37   37   37     Sb   51  --   5.73644779E+01  4.60716813E+01 -2.71138198E+00  1.16539845E+01
  38   38   38     Bi   83  --   1.10816442E+02  7.84516703E+01 -1.05748548E+01  1.46430731E+01
  39   39   39     Bi   83  --   1.06015639E+02  7.79099835E+01  1.54440752E+01  1.46354581E+01
  40   40   40     Bi   83  --   1.05099393E+02  9.43864661E+01  1.57029784E+01  1.46369155E+01
------------------------------------------------------------------------------------------------
  Sum                            3.97690038E+03  7.60151392E+02 -3.34736683E-11  3.47999999E+02
```

critic2 took 6.8 s, reading the grids included, with 16 threads (Intel(R) Xeon(R) Processor).

The basins hold 348.000 of the cell's 348 valence electrons, and fill 589.32 of its 589.32 Å³. An atom's charge is the valence count that the calculation gives it, less the electrons N in its basin. Its radius is that of a sphere of the basin's volume.

| Site | Atoms | Fractional position | Valence | N | Charge (e) | Volume (Å³) | Radius (Å) |
| --- | --- | --- | --- | --- | --- | --- | --- |
| Ge1 | 1 | 0.320 0.100 0.320 | 14 | 11.207 | +2.793 | 5.60 | 1.10 |
| Ge2 | 1 | 0.890 0.273 0.998 | 14 | 11.213 | +2.787 | 5.62 | 1.10 |
| Bi1 | 1 | 0.883 0.407 0.627 | 17 | 14.643 | +2.357 | 16.42 | 1.58 |
| Bi2 | 1 | 0.798 0.114 0.369 | 17 | 14.636 | +2.364 | 15.71 | 1.55 |
| Bi3 | 1 | 0.383 0.326 0.985 | 17 | 14.637 | +2.363 | 15.57 | 1.55 |
| Sb1 | 1 | 0.368 0.548 0.543 | 15 | 11.641 | +3.359 | 8.43 | 1.26 |
| Sb2 | 1 | 0.025 0.693 0.163 | 15 | 11.654 | +3.346 | 8.42 | 1.26 |
| Sb3 | 1 | 0.664 0.902 0.753 | 15 | 11.654 | +3.346 | 8.50 | 1.27 |
| F1 | 1 | 0.760 0.794 0.211 | 7 | 7.665 | -0.665 | 18.12 | 1.63 |
| F2 | 1 | 0.915 0.081 0.091 | 7 | 7.717 | -0.717 | 14.15 | 1.50 |
| F3 | 1 | 0.798 0.822 0.884 | 7 | 7.654 | -0.654 | 19.02 | 1.66 |
| F4 | 1 | 0.632 0.298 0.059 | 7 | 7.739 | -0.739 | 13.42 | 1.47 |
| F5 | 1 | 0.499 0.334 0.473 | 7 | 7.723 | -0.723 | 14.22 | 1.50 |
| F6 | 1 | 0.536 0.108 0.323 | 7 | 7.745 | -0.745 | 12.93 | 1.46 |
| F7 | 1 | 0.135 0.523 0.564 | 7 | 7.732 | -0.732 | 15.14 | 1.53 |
| F8 | 1 | 0.253 0.310 0.258 | 7 | 7.733 | -0.733 | 13.11 | 1.46 |
| F9 | 1 | 0.599 0.435 0.807 | 7 | 7.731 | -0.731 | 13.93 | 1.49 |
| F10 | 1 | 0.106 0.107 0.288 | 7 | 7.747 | -0.747 | 13.68 | 1.48 |
| F11 | 1 | 0.315 0.448 0.749 | 7 | 7.725 | -0.725 | 14.80 | 1.52 |
| F12 | 1 | 0.736 0.700 0.677 | 7 | 7.722 | -0.722 | 16.07 | 1.57 |
| F13 | 1 | 0.104 0.795 0.969 | 7 | 7.655 | -0.655 | 17.83 | 1.62 |
| F14 | 1 | 0.044 0.519 0.064 | 7 | 7.714 | -0.714 | 14.45 | 1.51 |
| F15 | 1 | 0.449 0.075 0.107 | 7 | 7.723 | -0.723 | 14.39 | 1.51 |
| F16 | 1 | 0.141 0.237 0.953 | 7 | 7.738 | -0.738 | 15.57 | 1.55 |
| F17 | 1 | 0.859 0.459 0.903 | 7 | 7.715 | -0.715 | 16.73 | 1.59 |
| F18 | 1 | 0.297 0.572 0.111 | 7 | 7.699 | -0.699 | 15.94 | 1.56 |
| F19 | 1 | 0.556 0.996 0.599 | 7 | 7.704 | -0.704 | 17.95 | 1.62 |
| F20 | 1 | 0.027 0.842 0.277 | 7 | 7.713 | -0.713 | 15.98 | 1.56 |
| F21 | 1 | 0.598 0.117 0.804 | 7 | 7.734 | -0.734 | 14.39 | 1.51 |
| F22 | 1 | 0.426 0.894 0.902 | 7 | 7.656 | -0.656 | 20.92 | 1.71 |
| F23 | 1 | 0.365 0.908 0.377 | 7 | 7.688 | -0.688 | 17.47 | 1.61 |
| F24 | 1 | 0.608 0.555 0.526 | 7 | 7.710 | -0.710 | 15.40 | 1.54 |
| F25 | 1 | 0.817 0.334 0.198 | 7 | 7.720 | -0.720 | 14.74 | 1.52 |
| F26 | 1 | 0.891 0.931 0.582 | 7 | 7.702 | -0.702 | 15.41 | 1.54 |
| F27 | 1 | 0.415 0.612 0.334 | 7 | 7.656 | -0.656 | 19.22 | 1.66 |
| F28 | 1 | 0.806 0.254 0.536 | 7 | 7.741 | -0.741 | 13.46 | 1.48 |
| F29 | 1 | 0.171 0.179 0.515 | 7 | 7.731 | -0.731 | 15.97 | 1.56 |
| F30 | 1 | 0.228 0.740 0.639 | 7 | 7.652 | -0.652 | 18.96 | 1.65 |
| F31 | 1 | 0.941 0.203 0.809 | 7 | 7.718 | -0.718 | 16.98 | 1.59 |
| F32 | 1 | 0.964 0.576 0.358 | 7 | 7.716 | -0.716 | 14.71 | 1.52 |

For an error bar the charges were found again in r²SCAN with lighter settings: 500 eV, a 2×1×1 mesh, a grid of 96×120×120 points and no rVV10.

```
* Integrated atomic properties
# Integrable properties 1 to 4
# Id   cp   ncp   Name  Z   mult     Volume            Pop             Lap          electrons
  1    1    1      F    9   --   1.21620346E+02  9.63078408E+00 -2.47483847E-01  7.66344945E+00
  2    2    2      F    9   --   9.57231183E+01  9.71191597E+00 -1.01514135E+00  7.71801077E+00
  3    3    3      F    9   --   1.28706397E+02  9.59416838E+00  2.36874445E+00  7.65348533E+00
  4    4    4      F    9   --   9.03305972E+01  9.71562665E+00 -2.48227148E+01  7.73778099E+00
  5    5    5      F    9   --   9.60112466E+01  9.79432424E+00  2.58975362E+00  7.72350450E+00
  6    6    6      F    9   --   8.70534042E+01  9.71385183E+00  9.72812170E+00  7.74505189E+00
  7    7    7      F    9   --   1.01944132E+02  9.69662346E+00  9.09881137E+00  7.73179545E+00
  8    8    8      F    9   --   8.86324931E+01  9.78570863E+00 -2.00077200E+00  7.73451607E+00
  9    9    9      F    9   --   9.37939186E+01  9.66580836E+00 -8.97909781E-01  7.73112169E+00
  10   10   10     F    9   --   9.19868447E+01  9.72273229E+00 -8.67656402E+00  7.74632219E+00
  11   11   11     F    9   --   9.99285973E+01  9.83769874E+00 -4.65867762E+00  7.72615626E+00
  12   12   12     F    9   --   1.08849511E+02  9.75346077E+00 -6.18867362E-01  7.72251580E+00
  13   13   13     F    9   --   1.20306021E+02  9.61862777E+00 -1.13840441E-01  7.65516220E+00
  14   14   14     F    9   --   9.76219463E+01  9.70612677E+00  2.84743992E+00  7.71396974E+00
  15   15   15     F    9   --   9.72236095E+01  9.96887981E+00 -7.40392893E-02  7.72370480E+00
  16   16   16     F    9   --   1.04889015E+02  9.66089936E+00 -1.30089320E+01  7.73700103E+00
  17   17   17     F    9   --   1.13138290E+02  9.67401568E+00  9.69624662E+00  7.71432870E+00
  18   18   18     F    9   --   1.07349794E+02  9.61530867E+00  7.52096794E-01  7.69940235E+00
  19   19   19     F    9   --   1.21070705E+02  9.65540152E+00 -2.54010491E-01  7.70399053E+00
  20   20   20     F    9   --   1.08033636E+02  9.73518712E+00 -2.39989655E-01  7.71367921E+00
  21   21   21     F    9   --   9.74759346E+01  9.68669562E+00  1.29602435E+00  7.73482472E+00
  22   22   22     F    9   --   1.40823316E+02  9.70246550E+00 -3.68145654E+00  7.65519087E+00
  23   23   23     F    9   --   1.18159164E+02  9.89128731E+00  3.71974032E-01  7.68794992E+00
  24   24   24     F    9   --   1.03687724E+02  9.65706110E+00  1.06700408E+01  7.70858222E+00
  25   25   25     F    9   --   9.96937431E+01  9.68851404E+00 -2.79875870E+00  7.72143074E+00
  26   26   26     F    9   --   1.03913390E+02  9.63622180E+00  7.89835926E-01  7.70119026E+00
  27   27   27     F    9   --   1.29666688E+02  9.65082700E+00 -2.86638128E-01  7.65582949E+00
  28   28   28     F    9   --   9.08379106E+01  9.65615751E+00  1.28760072E+00  7.74248498E+00
  29   29   29     F    9   --   1.07640099E+02  9.64960098E+00 -9.19903746E-02  7.73084441E+00
  30   30   30     F    9   --   1.27462038E+02  9.61709453E+00 -4.76985001E-01  7.65132108E+00
  31   31   31     F    9   --   1.14364709E+02  9.65457135E+00  1.03754334E+00  7.71864502E+00
  32   32   32     F    9   --   9.93941666E+01  9.67421297E+00  1.86678663E-01  7.71659773E+00
  33   33   33     Ge   32  --   3.78199686E+01  2.88418653E+01 -6.60562275E+00  1.12080487E+01
  34   34   34     Ge   32  --   3.79655369E+01  2.84468377E+01  3.18037143E-01  1.12137569E+01
  35   35   35     Sb   51  --   5.70375174E+01  4.60398980E+01 -1.53056427E+01  1.16416392E+01
  36   36   36     Sb   51  --   5.69556667E+01  4.57601168E+01 -1.11337353E+00  1.16548413E+01
  37   37   37     Sb   51  --   5.75154828E+01  4.62091494E+01 -9.69815789E-01  1.16548699E+01
  38   38   38     Bi   83  --   1.10970862E+02  8.37795474E+01 -1.20332714E+01  1.46414177E+01
  39   39   39     Bi   83  --   1.06085449E+02  7.38762293E+01  6.48628003E+00  1.46323239E+01
  40   40   40     Bi   83  --   1.05217393E+02  9.38449086E+01  4.04672681E+01  1.46332605E+01
------------------------------------------------------------------------------------------------
  Sum                            3.97690038E+03  7.57220412E+02 -1.45234935E-11  3.47999998E+02
```

critic2 took 3.5 s, reading the grids included, with 16 threads (Intel(R) Xeon(R) Processor).

Then they were found with those settings in the hybrid HSE06.

```
       N       E                     dE             d eps       ncg     rms          rms(c)
DAV:   1    -0.240728640628E+03   -0.24073E+03   -0.32300E+00  1290   0.221E+01    0.272E+00
DAV:   2    -0.240811661956E+03   -0.83021E-01   -0.67684E-01  1530   0.435E+00    0.166E+00
DAV:   3    -0.240812921260E+03   -0.12593E-02   -0.24665E-02  1470   0.839E-01    0.119E+00
DAV:   4    -0.240811703409E+03    0.12179E-02   -0.13285E-03   810   0.390E-01    0.878E-01
DAV:   5    -0.240811106472E+03    0.59694E-03   -0.85832E-04   660   0.293E-01    0.648E-01
DAV:   6    -0.240810828518E+03    0.27795E-03   -0.56836E-04   600   0.263E-01    0.490E-01
DAV:   7    -0.240810697753E+03    0.13076E-03   -0.41813E-04   600   0.269E-01    0.368E-01
DAV:   8    -0.240810646663E+03    0.51090E-04   -0.37224E-04   600   0.237E-01    0.281E-01
DAV:   9    -0.240810633673E+03    0.12990E-04   -0.30091E-04   600   0.231E-01    0.213E-01
DAV:  10    -0.240810639154E+03   -0.54807E-05   -0.25024E-04   600   0.203E-01    0.165E-01
DAV:  11    -0.240810651606E+03   -0.12452E-04   -0.20886E-04   600   0.198E-01    0.127E-01
DAV:  12    -0.240810665801E+03   -0.14195E-04   -0.16494E-04   600   0.169E-01    0.996E-02
DAV:  13    -0.240810679647E+03   -0.13846E-04   -0.14150E-04   600   0.168E-01    0.784E-02
DAV:  14    -0.240810691662E+03   -0.12014E-04   -0.10950E-04   600   0.141E-01
   1 F= -.24081069E+03 E0= -.24081069E+03  d E =-.540606E-31
```

```
* Integrated atomic properties
# Integrable properties 1 to 4
# Id   cp   ncp   Name  Z   mult     Volume            Pop             Lap          electrons
  1    1    1      F    9   --   1.21783319E+02  9.63495363E+00 -2.10386385E-01  7.66732699E+00
  2    2    2      F    9   --   9.58581767E+01  9.72038650E+00 -1.08080895E+00  7.72634074E+00
  3    3    3      F    9   --   1.28807893E+02  9.59799449E+00  2.44688921E+00  7.65696824E+00
  4    4    4      F    9   --   9.03762246E+01  9.72267558E+00 -2.67750100E+01  7.74482269E+00
  5    5    5      F    9   --   9.61358389E+01  9.79975197E+00  2.73989027E+00  7.72911047E+00
  6    6    6      F    9   --   8.70464657E+01  9.72043047E+00  9.19461410E+00  7.75164501E+00
  7    7    7      F    9   --   1.02093631E+02  9.70234226E+00  7.87693796E+00  7.73770525E+00
  8    8    8      F    9   --   8.89035626E+01  9.79493031E+00 -2.36908200E+00  7.74383376E+00
  9    9    9      F    9   --   9.40423993E+01  9.67658944E+00 -8.65918997E-01  7.74193016E+00
  10   10   10     F    9   --   9.20549154E+01  9.72982927E+00 -8.42567601E+00  7.75343028E+00
  11   11   11     F    9   --   1.00075535E+02  9.84293109E+00 -4.33690953E+00  7.73159428E+00
  12   12   12     F    9   --   1.08837313E+02  9.75833241E+00 -7.60090688E-01  7.72740753E+00
  13   13   13     F    9   --   1.20309113E+02  9.62239029E+00 -1.61016164E-01  7.65852632E+00
  14   14   14     F    9   --   9.76904705E+01  9.71273583E+00  3.04239300E+00  7.72050683E+00
  15   15   15     F    9   --   9.73858341E+01  9.97769851E+00 -1.88353639E-01  7.73244748E+00
  16   16   16     F    9   --   1.05108270E+02  9.66846998E+00 -1.58445181E+01  7.74458950E+00
  17   17   17     F    9   --   1.13444942E+02  9.68228846E+00  1.09665372E+01  7.72249658E+00
  18   18   18     F    9   --   1.07491080E+02  9.62244454E+00  6.44085264E-01  7.70627860E+00
  19   19   19     F    9   --   1.21461687E+02  9.66258775E+00 -2.77850380E-01  7.71101943E+00
  20   20   20     F    9   --   1.08203459E+02  9.74124181E+00 -1.88915053E-01  7.71965754E+00
  21   21   21     F    9   --   9.75598169E+01  9.69263428E+00  1.15264702E+00  7.74082837E+00
  22   22   22     F    9   --   1.41108858E+02  9.70654656E+00 -3.80938883E+00  7.65882660E+00
  23   23   23     F    9   --   1.18049873E+02  9.89767375E+00  3.30306277E-01  7.69409338E+00
  24   24   24     F    9   --   1.03788581E+02  9.66219341E+00  1.05882744E+01  7.71374540E+00
  25   25   25     F    9   --   9.99679851E+01  9.69740497E+00 -3.65575614E+00  7.73033690E+00
  26   26   26     F    9   --   1.04124459E+02  9.64305448E+00  7.72939001E-01  7.70792352E+00
  27   27   27     F    9   --   1.29961736E+02  9.65475243E+00 -2.25137325E-01  7.65949210E+00
  28   28   28     F    9   --   9.10215801E+01  9.66624603E+00  1.40613519E+00  7.75271086E+00
  29   29   29     F    9   --   1.07808464E+02  9.65774714E+00 -1.17737738E-02  7.73892672E+00
  30   30   30     F    9   --   1.27737673E+02  9.62091601E+00 -3.26684038E-01  7.65486141E+00
  31   31   31     F    9   --   1.14755229E+02  9.66387364E+00  1.01742306E+00  7.72773893E+00
  32   32   32     F    9   --   9.94581482E+01  9.67930711E+00  9.95645319E-01  7.72177036E+00
  33   33   33     Ge   32  --   3.74314255E+01  2.88215897E+01 -6.77663546E+00  1.11875968E+01
  34   34   34     Ge   32  --   3.75708379E+01  2.84265133E+01  2.36977725E-01  1.11933147E+01
  35   35   35     Sb   51  --   5.66164668E+01  4.60228515E+01 -1.48771917E+01  1.16249648E+01
  36   36   36     Sb   51  --   5.65322636E+01  4.57425218E+01 -1.14160096E+00  1.16376436E+01
  37   37   37     Sb   51  --   5.70568534E+01  4.61912953E+01 -9.65934761E-01  1.16373926E+01
  38   38   38     Bi   83  --   1.09926435E+02  8.37410037E+01 -1.25865003E+01  1.46033741E+01
  39   39   39     Bi   83  --   1.05107275E+02  7.38365959E+01  6.95074710E+00  1.45930560E+01
  40   40   40     Bi   83  --   1.04206291E+02  9.38048440E+01  4.54986971E+01  1.45937634E+01
------------------------------------------------------------------------------------------------
  Sum                            3.97690038E+03  7.57220570E+02  3.68771680E-12  3.47999998E+02
```

The error bar is the root of the sum of the squares of the two changes in each element's mean. It covers the settings and the choice between these two functionals, and not the choice of how to divide space.

| Element | First run (e) | Lighter settings (e) | HSE06 (e) | ± |
| --- | --- | --- | --- | --- |
| Ge | +2.790 | +2.789 | +2.810 | 0.020 |
| Bi | +2.361 | +2.364 | +2.403 | 0.039 |
| Sb | +3.350 | +3.350 | +3.367 | 0.017 |
| F | -0.710 | -0.710 | -0.717 | 0.007 |

Hirshfeld's rule divides space otherwise. It shares the density at each point among the atoms in proportion to their free, neutral densities, and usually gives smaller charges. Here it was applied to the smooth valence density of the first run.

```
* Integrated atomic properties
# Integrable properties 1 to 4
# Id   cp   ncp   Name  Z   mult     Volume            Pop             Lap          electrons
  1    1    1      F    9   --   8.82932112E+01  9.14717483E+00 -1.74570408E+00  7.18645826E+00
  2    2    2      F    9   --   6.93932753E+01  9.17774631E+00 -2.03807503E+00  7.19885688E+00
  3    3    3      F    9   --   9.16805294E+01  9.16165192E+00 -1.72589152E+00  7.17925321E+00
  4    4    4      F    9   --   6.42067623E+01  9.18744139E+00 -2.14932326E+00  7.20818594E+00
  5    5    5      F    9   --   6.75016460E+01  9.33168937E+00 -2.16941886E+00  7.18720983E+00
  6    6    6      F    9   --   6.29107047E+01  9.15952354E+00 -2.12048736E+00  7.21678604E+00
  7    7    7      F    9   --   6.91391674E+01  9.17410120E+00 -2.16876652E+00  7.18923854E+00
  8    8    8      F    9   --   6.39049668E+01  9.18809873E+00 -2.10456089E+00  7.20968208E+00
  9    9    9      F    9   --   6.61439451E+01  9.24380221E+00 -2.10471465E+00  7.23218123E+00
  10   10   10     F    9   --   6.45222253E+01  9.16006694E+00 -2.20518980E+00  7.20610948E+00
  11   11   11     F    9   --   6.91124136E+01  9.17972915E+00 -2.12909645E+00  7.19304265E+00
  12   12   12     F    9   --   7.34424711E+01  9.16344990E+00 -2.11216526E+00  7.18752950E+00
  13   13   13     F    9   --   9.16706372E+01  9.14678802E+00 -1.66487384E+00  7.19167066E+00
  14   14   14     F    9   --   6.94516360E+01  9.17280342E+00 -2.09696326E+00  7.17817465E+00
  15   15   15     F    9   --   7.00454882E+01  9.19985284E+00 -2.06013476E+00  7.20385844E+00
  16   16   16     F    9   --   7.28786617E+01  9.32851585E+00 -2.01474014E+00  7.22784199E+00
  17   17   17     F    9   --   8.01395323E+01  9.32253674E+00 -1.88852252E+00  7.22071254E+00
  18   18   18     F    9   --   7.80726919E+01  9.19209784E+00 -2.04045586E+00  7.17673386E+00
  19   19   19     F    9   --   8.29988577E+01  9.17587333E+00 -2.00394974E+00  7.18592836E+00
  20   20   20     F    9   --   7.43780296E+01  9.17297513E+00 -2.10196813E+00  7.17588383E+00
  21   21   21     F    9   --   6.66958517E+01  9.18176394E+00 -2.21139537E+00  7.18401057E+00
  22   22   22     F    9   --   9.90959036E+01  9.24847950E+00 -1.71756748E+00  7.18475041E+00
  23   23   23     F    9   --   8.58779713E+01  9.21784716E+00 -1.62078084E+00  7.23621426E+00
  24   24   24     F    9   --   7.28716229E+01  9.21881952E+00 -2.05608916E+00  7.18417854E+00
  25   25   25     F    9   --   7.16692659E+01  9.18770577E+00 -2.04846661E+00  7.19930724E+00
  26   26   26     F    9   --   7.49546836E+01  9.33568056E+00 -2.03844528E+00  7.18272733E+00
  27   27   27     F    9   --   9.60002292E+01  9.30488824E+00 -1.70327905E+00  7.18780645E+00
  28   28   28     F    9   --   6.32623551E+01  9.22495845E+00 -2.10768828E+00  7.23791915E+00
  29   29   29     F    9   --   7.53611378E+01  9.18171527E+00 -2.03302927E+00  7.21604084E+00
  30   30   30     F    9   --   9.48527517E+01  9.16457217E+00 -1.68191669E+00  7.18390469E+00
  31   31   31     F    9   --   7.97169467E+01  9.16690040E+00 -2.05509253E+00  7.19379020E+00
  32   32   32     F    9   --   7.01350198E+01  9.19003677E+00 -2.00975203E+00  7.20527960E+00
  33   33   33     Ge   32  --   1.52617354E+02  3.02788190E+01  7.99054347E+00  1.33400240E+01
  34   34   34     Ge   32  --   1.52337423E+02  3.12522601E+01  7.93519883E+00  1.33365895E+01
  35   35   35     Sb   51  --   2.04673355E+02  5.16349840E+01  9.43507629E+00  1.41811561E+01
  36   36   36     Sb   51  --   2.03310691E+02  4.85807728E+01  9.34401728E+00  1.41917264E+01
  37   37   37     Sb   51  --   2.22957107E+02  4.85700353E+01  9.30960921E+00  1.41782726E+01
  38   38   38     Bi   83  --   2.14998777E+02  7.99303417E+01  6.56838849E+00  1.61310995E+01
  39   39   39     Bi   83  --   2.02353751E+02  7.94061372E+01  6.65763454E+00  1.61411532E+01
  40   40   40     Bi   83  --   2.03271329E+02  9.58887551E+01  6.68803640E+00  1.61487108E+01
------------------------------------------------------------------------------------------------
  Sum                            3.97690038E+03  7.60151392E+02 -2.68383715E-09  3.47999999E+02
```

critic2 took 14.2 s, reading the grids included, with 16 threads (Intel(R) Xeon(R) Processor).

| Element | Valence | Mean N | Hirshfeld charge (e) | Bader charge (e) |
| --- | --- | --- | --- | --- |
| Ge | 14 | 13.338 | +0.662 | +2.790 |
| Bi | 17 | 16.140 | +0.860 | +2.361 |
| Sb | 15 | 14.184 | +0.816 | +3.350 |
| F | 7 | 7.198 | -0.198 | -0.710 |

The nominal charges are oxidation states that were assumed with the composition, and not calculated, so they need not be this structure's. Against them the mean Bader charges are Ge +2.79 for +4 (70%), Bi +2.36 for +3 (79%), Sb +3.35 for +5 (67%) and F -0.71 for -1 (71%).

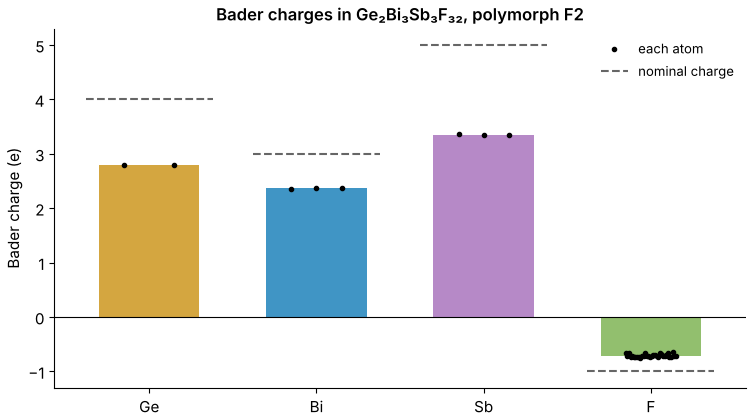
The Bader charge of each atom (dots) and each element's mean (bars), with the assumed nominal charges (dashed).

Neighbours are pairs with no third atom in the sphere that they span, and within 1.2 times either atom's nearest distance, with each distance scaled by the two covalent radii. A contact with under a fifth of the density of the densest one between the same elements is left out, as is one whose line dips twice. Along each pair's straight line the density of all electrons was interpolated, and its least value found. That lies close to the bond critical point of an unbent bond. It is low where closed shells touch, and higher where electrons are shared. Its place divides the distance into two radii.

| Pair | Distance (Å) | In the cell | Least density (e/Å³) | First radius (Å) | Second radius (Å) |
| --- | --- | --- | --- | --- | --- |
| Sb1–F30 | 1.853 | 1 | 1.041 | 0.95 | 0.91 |
| Sb3–F3 | 1.854 | 1 | 1.037 | 0.95 | 0.91 |
| Sb1–F27 | 1.856 | 1 | 1.032 | 0.95 | 0.91 |
| Sb2–F13 | 1.857 | 1 | 1.031 | 0.95 | 0.91 |
| Sb3–F22 | 1.857 | 1 | 1.031 | 0.95 | 0.91 |
| Sb2–F1 | 1.860 | 1 | 1.023 | 0.95 | 0.91 |
| Sb1–F24 | 1.910 | 1 | 0.890 | 0.99 | 0.92 |
| Sb2–F32 | 1.913 | 1 | 0.883 | 0.98 | 0.94 |
| Sb3–F12 | 1.915 | 1 | 0.871 | 1.00 | 0.92 |
| Sb1–F7 | 1.918 | 1 | 0.861 | 1.00 | 0.92 |
| Sb2–F20 | 1.920 | 1 | 0.868 | 0.98 | 0.94 |
| Sb3–F19 | 1.921 | 1 | 0.880 | 1.00 | 0.92 |
| Sb2–F14 | 1.927 | 1 | 0.858 | 1.00 | 0.92 |
| Sb1–F11 | 1.929 | 1 | 0.841 | 1.00 | 0.93 |
| Sb3–F26 | 1.929 | 1 | 0.861 | 0.98 | 0.95 |
| Sb1–F5 | 1.938 | 1 | 0.826 | 0.99 | 0.95 |
| Sb2–F18 | 1.939 | 1 | 0.839 | 0.99 | 0.95 |
| Sb3–F21 | 1.955 | 1 | 0.788 | 1.00 | 0.96 |
| Ge1–F23 | 1.708 | 1 | 1.112 | 0.82 | 0.89 |
| Ge2–F17 | 1.774 | 1 | 0.940 | 0.85 | 0.92 |
| Ge2–F16 | 1.797 | 1 | 0.875 | 0.86 | 0.93 |
| Ge1–F6 | 1.799 | 1 | 0.852 | 0.86 | 0.94 |
| Ge2–F2 | 1.804 | 1 | 0.866 | 0.87 | 0.94 |
| Ge1–F29 | 1.806 | 1 | 0.852 | 0.87 | 0.94 |
| Ge2–F31 | 1.828 | 1 | 0.812 | 0.88 | 0.95 |
| Ge1–F15 | 1.831 | 1 | 0.808 | 0.88 | 0.95 |
| Ge2–F25 | 1.838 | 1 | 0.793 | 0.88 | 0.96 |
| Ge2–F4 | 1.843 | 1 | 0.770 | 0.88 | 0.96 |
| Ge1–F8 | 1.855 | 1 | 0.760 | 0.89 | 0.96 |
| Ge1–F10 | 1.862 | 1 | 0.724 | 0.89 | 0.97 |
| Bi1–F9 | 2.142 | 1 | 0.587 | 1.14 | 1.01 |
| Bi1–F28 | 2.172 | 1 | 0.542 | 1.17 | 1.00 |
| Bi2–F28 | 2.248 | 1 | 0.452 | 1.21 | 1.03 |
| Bi2–F10 | 2.253 | 1 | 0.439 | 1.22 | 1.04 |
| Bi3–F9 | 2.260 | 1 | 0.441 | 1.22 | 1.04 |
| Bi3–F8 | 2.313 | 1 | 0.403 | 1.23 | 1.09 |
| Bi3–F4 | 2.320 | 1 | 0.374 | 1.25 | 1.07 |
| Bi1–F31 | 2.356 | 1 | 0.358 | 1.25 | 1.11 |
| Bi2–F25 | 2.360 | 1 | 0.360 | 1.25 | 1.11 |
| Bi3–F15 | 2.364 | 1 | 0.359 | 1.25 | 1.11 |
| Bi2–F6 | 2.366 | 1 | 0.334 | 1.28 | 1.09 |
| Bi3–F21 | 2.400 | 1 | 0.311 | 1.30 | 1.10 |
| Bi2–F2 | 2.402 | 1 | 0.329 | 1.27 | 1.13 |
| Bi2–F5 | 2.430 | 1 | 0.285 | 1.31 | 1.12 |
| Bi1–F29 | 2.443 | 1 | 0.288 | 1.32 | 1.12 |
| Bi1–F7 | 2.469 | 1 | 0.268 | 1.36 | 1.11 |
| Bi3–F11 | 2.479 | 1 | 0.257 | 1.34 | 1.14 |
| Bi3–F18 | 2.481 | 1 | 0.270 | 1.31 | 1.17 |
| Bi3–F14 | 2.507 | 1 | 0.257 | 1.35 | 1.15 |
| Bi2–F20 | 2.528 | 1 | 0.234 | 1.37 | 1.16 |
| Bi3–F16 | 2.548 | 1 | 0.226 | 1.38 | 1.17 |
| Bi1–F12 | 2.554 | 1 | 0.213 | 1.38 | 1.17 |
| Bi2–F26 | 2.555 | 1 | 0.231 | 1.38 | 1.18 |
| Bi2–F19 | 2.613 | 1 | 0.205 | 1.41 | 1.20 |

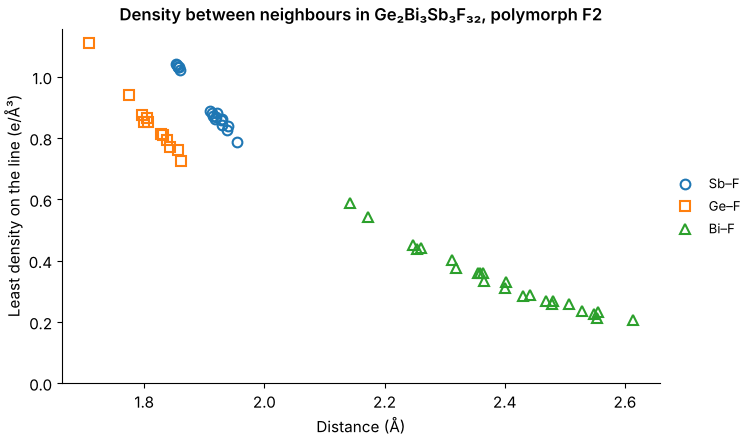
The least electron density on the straight line between each pair of neighbours, against their distance.

This is the density in e/Å³ along the densest contact of each pair of elements, against the share of the way from the first atom to the second.

| Share | Sb–F, 1.85 Å | Ge–F, 1.71 Å | Bi–F, 2.14 Å |
| --- | --- | --- | --- |
| 0.15 | 42.7 | 66.1 | 54.8 |
| 0.20 | 27.5 | 33 | 22.2 |
| 0.25 | 16.4 | 14.1 | 11.5 |
| 0.30 | 8.26 | 5.98 | 5.58 |
| 0.35 | 3.99 | 2.77 | 2.73 |
| 0.40 | 2.07 | 1.56 | 1.43 |
| 0.45 | 1.3 | 1.16 | 0.852 |
| 0.50 | 1.05 | 1.13 | 0.625 |
| 0.55 | 1.1 | 1.32 | 0.593 |
| 0.60 | 1.37 | 1.73 | 0.72 |
| 0.65 | 1.9 | 2.38 | 1.06 |
| 0.70 | 2.79 | 3.44 | 1.72 |
| 0.75 | 4.24 | 5.06 | 2.93 |
| 0.80 | 6.43 | 7.33 | 5.06 |
| 0.85 | 9.34 | 10.3 | 8.35 |

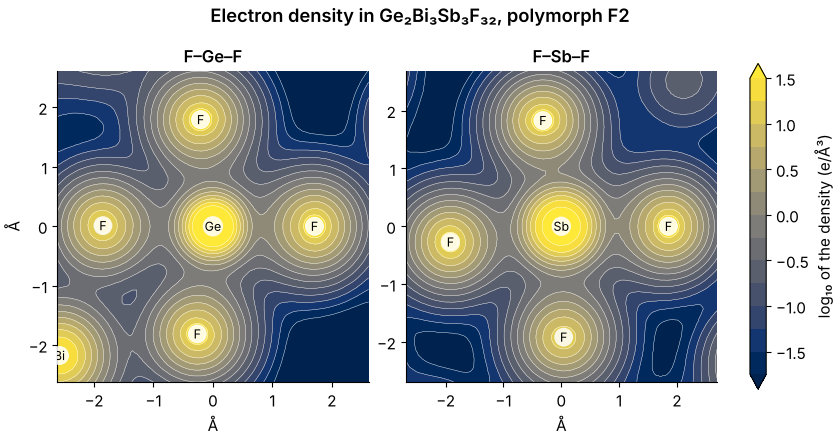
The density of all electrons in planes through F–Ge–F and F–Sb–F, with contours a quarter of a decade apart. Atoms within 0.35 Å of a plane are labelled.

The electron localisation function, ELF, is near 1 where electrons pair, 0.5 in a uniform gas, and near 0 between closed shells. It was found from the smooth valence orbitals on a grid of 50×56×56 points, so it is only qualitative near a nucleus, and means nothing inside the cores. These are its values along the same lines.

| Share | Sb–F | Ge–F | Bi–F |
| --- | --- | --- | --- |
| 0.25 | 0.03 | 0.03 | 0.19 |
| 0.30 | 0.09 | 0.08 | 0.20 |
| 0.35 | 0.17 | 0.14 | 0.28 |
| 0.40 | 0.24 | 0.21 | 0.34 |
| 0.45 | 0.29 | 0.29 | 0.29 |
| 0.50 | 0.35 | 0.41 | 0.20 |
| 0.55 | 0.46 | 0.57 | 0.21 |
| 0.60 | 0.62 | 0.71 | 0.38 |
| 0.65 | 0.73 | 0.78 | 0.63 |
| 0.70 | 0.77 | 0.78 | 0.77 |
| 0.75 | 0.75 | 0.73 | 0.81 |

| Pair | Mean ELF where the density is least |
| --- | --- |
| Sb–F | 0.34 |
| Ge–F | 0.29 |
| Bi–F | 0.12 |

Its maxima above 0.6 that lie over 0.45 Å from every nucleus mark bonding pairs, lone pairs, or the closed outer shell of an anion or a cation. One this close to a heavy atom can lie inside its core. In a void with almost no density the function is unreliable. Those over 0.5 Å beyond the nearest atom's covalent radius aren't listed. This is the highest beside each site.

| Nearest site | ELF | Fractional position | Distance (Å) | Next nearest | Its distance (Å) |
| --- | --- | --- | --- | --- | --- |
| F25 | 0.86 | 0.760 0.393 0.214 | 0.56 | Ge2 | 2.14 |
| F31 | 0.86 | 0.020 0.161 0.786 | 0.58 | Ge2 | 2.08 |
| F18 | 0.86 | 0.340 0.607 0.071 | 0.54 | Sb2 | 2.17 |
| F2 | 0.86 | 0.880 0.054 0.071 | 0.54 | Ge2 | 2.04 |
| F4 | 0.86 | 0.600 0.286 0.125 | 0.57 | Ge2 | 2.09 |
| F17 | 0.86 | 0.920 0.482 0.893 | 0.57 | Ge2 | 2.06 |
| F26 | 0.86 | 0.940 0.929 0.607 | 0.53 | Sb3 | 2.15 |
| F8 | 0.86 | 0.280 0.339 0.286 | 0.56 | Ge1 | 2.10 |
| F29 | 0.86 | 0.160 0.125 0.554 | 0.57 | Ge1 | 2.02 |
| F19 | 0.86 | 0.480 0.036 0.625 | 0.55 | Sb3 | 2.19 |
| F13 | 0.86 | 0.040 0.839 0.964 | 0.54 | Sb2 | 2.08 |
| F20 | 0.86 | 0.080 0.821 0.304 | 0.54 | Sb2 | 2.21 |
| F15 | 0.86 | 0.420 0.036 0.089 | 0.58 | Ge1 | 2.08 |
| F14 | 0.86 | 0.020 0.536 0.018 | 0.52 | Sb2 | 2.19 |
| F30 | 0.86 | 0.280 0.768 0.625 | 0.54 | Sb1 | 2.06 |
| F27 | 0.86 | 0.440 0.661 0.321 | 0.53 | Sb1 | 2.09 |
| F23 | 0.86 | 0.300 0.893 0.393 | 0.55 | Ge1 | 1.96 |
| F22 | 0.86 | 0.380 0.893 0.875 | 0.54 | Sb3 | 2.12 |
| F1 | 0.86 | 0.740 0.821 0.161 | 0.55 | Sb2 | 2.16 |
| F16 | 0.86 | 0.180 0.179 0.929 | 0.54 | Ge2 | 2.01 |
| F24 | 0.86 | 0.640 0.571 0.464 | 0.54 | Sb1 | 2.09 |
| F3 | 0.86 | 0.840 0.857 0.875 | 0.53 | Sb3 | 2.07 |
| F5 | 0.86 | 0.460 0.321 0.446 | 0.53 | Sb1 | 2.17 |
| F10 | 0.86 | 0.140 0.071 0.232 | 0.57 | Ge1 | 2.07 |
| F21 | 0.86 | 0.640 0.143 0.750 | 0.55 | Sb3 | 2.16 |
| F11 | 0.86 | 0.240 0.446 0.768 | 0.56 | Sb1 | 2.13 |
| F12 | 0.86 | 0.720 0.714 0.625 | 0.54 | Sb3 | 2.10 |
| F7 | 0.86 | 0.100 0.571 0.536 | 0.52 | Sb1 | 2.13 |
| F32 | 0.86 | 0.900 0.625 0.393 | 0.56 | Sb2 | 2.05 |
| F9 | 0.86 | 0.560 0.464 0.768 | 0.55 | F11 | 2.14 |
| F6 | 0.85 | 0.560 0.143 0.268 | 0.55 | Ge1 | 1.98 |
| F28 | 0.85 | 0.740 0.250 0.589 | 0.57 | F21 | 2.26 |

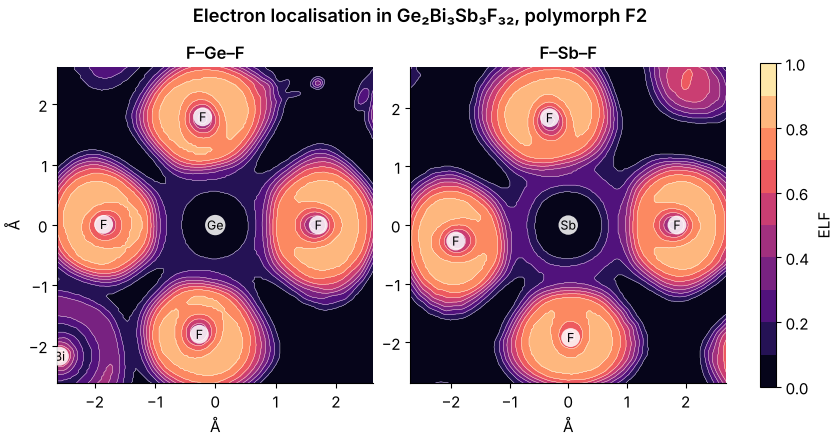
The electron localisation function of the valence electrons in planes through F–Ge–F and F–Sb–F. Atoms within 0.35 Å of a plane are labelled, and values inside their cores mean nothing. Any specks or ragged edges where the density is low are numerical noise.

VASP averages an electron's electrostatic energy in the smooth density over a small sphere round each nucleus. Between atoms of one element, a lower energy tends to bind the core electrons more tightly. It isn't a core level, which also feels exchange and correlation, and the true shape of the atom's own shells inside its sphere. So calculated core levels can split by more or less. These are VASP's values in eV, with the atoms in order of atomic number.

```
 average (electrostatic) potential at core
       1-121.3318       2-121.7977       3-121.4747       4-121.8101       5-122.1182
       6-121.5349       7-122.0626       8-121.8473       9-121.5277      10-121.8314
      11-122.0103      12-122.0727      13-121.1345      14-122.0369      15-121.6097
      16-121.5463      17-121.5149      18-121.9921      19-121.9737      20-122.1517
      21-122.3372      22-121.4364      23-120.5453      24-122.0151      25-121.9872
      26-121.9975      27-121.2661      28-121.5913      29-121.5596      30-121.2503
      31-121.9968      32-121.7526      33 -39.3608      34 -39.7431      35 -92.9240
      36 -92.8714      37 -93.0311      38 -66.9054      39 -66.9591      40 -66.9007
```

| Site | Energy at the core (eV) | Below the element's mean (eV) | Madelung potential of the Bader charges (V) | Of the nominal charges (V) |
| --- | --- | --- | --- | --- |
| Ge1 | -39.361 | -0.19 | -28.54 | -40.45 |
| Ge2 | -39.743 | +0.19 | -27.85 | -39.67 |
| Bi1 | -66.905 | -0.02 | -20.09 | -26.33 |
| Bi2 | -66.959 | +0.04 | -19.60 | -25.47 |
| Bi3 | -66.901 | -0.02 | -19.59 | -25.50 |
| Sb1 | -92.924 | -0.02 | -30.55 | -44.73 |
| Sb2 | -92.871 | -0.07 | -30.24 | -44.59 |
| Sb3 | -93.031 | +0.09 | -30.08 | -44.33 |
| F1 | -121.332 | -0.39 | +8.40 | +12.99 |
| F2 | -121.798 | +0.08 | +10.05 | +13.94 |
| F3 | -121.475 | -0.25 | +8.20 | +12.85 |
| F4 | -121.810 | +0.09 | +10.39 | +13.99 |
| F5 | -122.118 | +0.40 | +10.69 | +15.27 |
| F6 | -121.535 | -0.19 | +10.39 | +14.10 |
| F7 | -122.063 | +0.34 | +11.00 | +15.73 |
| F8 | -121.847 | +0.12 | +10.82 | +14.84 |
| F9 | -121.528 | -0.19 | +9.00 | +11.39 |
| F10 | -121.831 | +0.11 | +10.60 | +14.16 |
| F11 | -122.010 | +0.29 | +10.76 | +15.31 |
| F12 | -122.073 | +0.35 | +10.41 | +14.94 |
| F13 | -121.135 | -0.59 | +7.66 | +11.92 |
| F14 | -122.037 | +0.31 | +10.53 | +15.15 |
| F15 | -121.610 | -0.11 | +9.96 | +13.76 |
| F16 | -121.546 | -0.18 | +10.22 | +14.02 |
| F17 | -121.515 | -0.21 | +9.55 | +13.39 |
| F18 | -121.992 | +0.27 | +9.69 | +14.04 |
| F19 | -121.974 | +0.25 | +10.25 | +14.97 |
| F20 | -122.152 | +0.43 | +10.27 | +14.81 |
| F21 | -122.337 | +0.61 | +10.95 | +15.28 |
| F22 | -121.436 | -0.29 | +8.20 | +12.80 |
| F23 | -120.545 | -1.18 | +7.64 | +11.25 |
| F24 | -122.015 | +0.29 | +9.96 | +14.38 |
| F25 | -121.987 | +0.26 | +10.19 | +14.09 |
| F26 | -121.998 | +0.28 | +10.00 | +14.54 |
| F27 | -121.266 | -0.46 | +7.87 | +12.44 |
| F28 | -121.591 | -0.13 | +9.21 | +11.63 |
| F29 | -121.560 | -0.16 | +9.73 | +13.36 |
| F30 | -121.250 | -0.47 | +7.79 | +12.28 |
| F31 | -121.997 | +0.27 | +9.75 | +13.37 |
| F32 | -121.753 | +0.03 | +10.13 | +14.74 |

The Madelung potentials are Ewald sums over point charges at the other nuclei. A higher one binds electrons more tightly, but it leaves out the atom's own charge and the shapes of its neighbours, so it need not follow small shifts. Their energy, E = ½ Σ qV, is -10.28 eV per atom with the Bader charges and -20.78 with the nominal ones.

## Ideal strength of Ge2Bi3Sb3F32, polymorph F2

The ideal strength is the highest stress that a perfect crystal bears before it gives way. A real one fails at its flaws far sooner, but the ideal strength sets the limit, and shows which bonds go first and whether shear or tension is the easier way to fail.

The values are for this polymorph's structure F2-1.

The settings and the unstrained structure are those of the elastic constants: VASP with plane waves up to 600 eV and r²SCAN+rVV10, in a cell of 40 atoms with a 3×2×2 k-mesh. There is no spin polarisation or spin–orbit coupling. A load is applied in steps, each to the last one's relaxed cell. One strain is imposed, and the other five and the atoms relax until those stresses match the unstrained cell's, to forces under 10 meV/Å, or 20 after eight points. A relaxation starts from a guess in the open learned potential PET-OMat, where that stays near the start. That guess could break a bond too soon, so where the stress falls by over 3% straight after its highest, the step is done again without it. A load ends once its stress has fallen by about 2% from its highest, or after twelve steps, or at a step that doesn't settle. So only the first peak is found, which may be a slip or a change of structure rather than a fracture. The first pull is across the most widely spaced planes. The shear slides the most widely spaced planes along their shortest repeat, in one sense only. The cell keeps whatever symmetry the load leaves it, so a weaker way of failing that breaks that symmetry, or needs a larger cell, would be missed. The numbers of k-points and of points in the Fourier grids stay as they were, so along a stretch the k-mesh gets finer and the grids coarser.

For each point the listings have VASP's last cycle, its energy in eV and its stress, and then the largest force. The stress is in kbar, in the order xx, yy, zz, xy, yz, zx, and is positive in compression. In the tables it is multiplied by −0.1 and resolved on the load. It is the true stress, and the strain is the engineering one. Normal stresses first have the finite basis's offset taken off, which is 0.382 GPa, with tension positive, times the unstrained volume over the cell's own. The unstrained cell keeps a stress of -0.021 0.006 -0.020 -0.054 0.023 -0.042 GPa, with tension positive and in the order xx, yy, zz, yz, xz, xy. Indices are the conventional cell's, and Cartesian directions refer to the frame that has x along a and y in the plane of a and b. The unstrained cell's last point was:

```
DAV:  14    -0.468612516463E+03   -0.11911E-07   -0.62256E-08  1920   0.515E-03
   1 F= -.46861252E+03 E0= -.46861252E+03  d E =-.104033-156
  in kB      -3.61044    -3.88446    -3.62177     0.42274     0.54119    -0.23304
```

The last point's cell, and its atoms' positions in Å and forces in eV/Å, follow. The atoms are in the order 32 F, 2 Ge, 3 Sb and 3 Bi.

(This output is printed above, under “Elastic constants of Ge2Bi3Sb3F32, polymorph F2”.)

Gaps are followed on the k-mesh alone, whose points are in the calculated cell's reciprocal vectors, so the true one may be smaller.

The levels, in eV, are:

```
on the mesh  k = 0.0000 0.5000 0.0000  highest filled -2.1861  lowest empty 3.0938
```

The gap is 3.0938 − (-2.1861) = 5.2799 eV.

### The pull across (0 1 0)

In Cartesian axes the pull is along (0.00, 1.00, -0.03). Each step adds a strain of 4% to the last cell. Step 3, where the stress falls, started without a guess.

Step 1:

```
point 1
DAV:  12    -0.468038403465E+03    0.16585E-05   -0.10440E-05  3790   0.757E-02
   1 F= -.46803840E+03 E0= -.46803840E+03  d E =-.725780E-54
  in kB     -19.79695   -78.45671   -33.82521    -1.66364    -5.11918    -2.44878
  largest force 1656.3 meV/Å
point 2
DAV:  12    -0.468479820160E+03   -0.33342E-06   -0.13478E-05  3920   0.398E-02
   1 F= -.46847982E+03 E0= -.46847982E+03  d E =-.266804E-21
  in kB      -3.63656   -16.94937    -4.07222     0.59402     0.21863    -0.17856
  largest force 367.4 meV/Å
point 3
DAV:  12    -0.468501841603E+03   -0.69480E-06   -0.85134E-06  3220   0.330E-02
   1 F= -.46850184E+03 E0= -.46850184E+03  d E =-.245034E-12
  in kB      -4.85513   -19.32823    -4.11392    -0.22404     0.90642    -0.80890
  largest force 120.8 meV/Å
point 4
DAV:  14    -0.468507909264E+03   -0.23916E-07   -0.24455E-06  2580   0.313E-02
   1 F= -.46850791E+03 E0= -.46850791E+03  d E =-.187196E-11
  in kB      -4.99646   -19.20459    -4.81693    -0.03710     0.97827    -1.18570
  largest force 237.4 meV/Å
point 5
DAV:  12    -0.468516764621E+03    0.50761E-06   -0.32088E-06  2670   0.328E-02
   1 F= -.46851676E+03 E0= -.46851676E+03  d E =-.253861E-12
  in kB      -3.45815   -17.23606    -4.49412     0.34524     1.02913    -0.20971
  largest force 127.8 meV/Å
point 6
DAV:  14    -0.468523133305E+03    0.23756E-06   -0.16618E-06  2400   0.273E-02
   1 F= -.46852313E+03 E0= -.46852313E+03  d E =-.271883E-15
  in kB      -4.07375   -15.73685    -4.90483     0.56385     1.00922    -0.38840
  largest force 76.6 meV/Å
point 7
DAV:  15    -0.468522379351E+03   -0.48689E-06   -0.14572E-06  2380   0.228E-02
   1 F= -.46852238E+03 E0= -.46852238E+03  d E =-.427969E-21
  in kB      -4.95744   -15.85913    -5.50597     0.59793     1.17664    -0.70918
  largest force 151.4 meV/Å
point 8
DAV:  11    -0.468517910754E+03   -0.13727E-05   -0.72383E-06  3360   0.393E-02
   1 F= -.46851791E+03 E0= -.46851791E+03  d E =-.555281E-27
  in kB      -3.48809   -13.20062    -3.05365     0.68331     1.40280    -0.33361
  largest force 116.3 meV/Å
point 9
DAV:  12    -0.468523752098E+03   -0.19594E-05   -0.25102E-06  2600   0.248E-02
   1 F= -.46852375E+03 E0= -.46852375E+03  d E =-.123141E-16
  in kB      -3.24576   -13.35649    -2.54719     0.61522     0.92431    -0.10927
  largest force 62.8 meV/Å
point 10
DAV:  13    -0.468513428206E+03   -0.10246E-05   -0.10335E-05  3590   0.332E-02
   1 F= -.46851343E+03 E0= -.46851343E+03  d E =-.231426-159
  in kB      -3.91566   -15.99170    -3.87319     0.65900     0.20942     0.05501
  largest force 224.6 meV/Å
point 11
DAV:  14    -0.468524775258E+03    0.24110E-06   -0.25815E-06  2470   0.277E-02
   1 F= -.46852478E+03 E0= -.46852478E+03  d E =-.311085-162
  in kB      -3.51173   -14.40119    -3.36260     0.68581     0.73178    -0.17333
  largest force 59.4 meV/Å
point 12
DAV:  13    -0.468522844289E+03   -0.70453E-07   -0.18496E-06  2400   0.260E-02
   1 F= -.46852284E+03 E0= -.46852284E+03  d E =-.105199-150
  in kB      -3.08794   -14.42393    -2.80646     0.66606     0.58491    -0.07632
  largest force 77.9 meV/Å
point 13
DAV:  11    -0.468524679253E+03    0.22264E-06   -0.30899E-06  2840   0.183E-02
   1 F= -.46852468E+03 E0= -.46852468E+03  d E =-.219558-150
  in kB      -3.56226   -15.04323    -3.65666     0.57697     0.68817    -0.23884
  largest force 57.4 meV/Å
point 14
DAV:  13    -0.468507744110E+03   -0.17866E-05   -0.55514E-06  3140   0.264E-02
   1 F= -.46850774E+03 E0= -.46850774E+03  d E =-.671412-150
  in kB      -5.85048   -17.36034    -7.41883     0.15008     1.61152    -0.85171
  largest force 302.6 meV/Å
point 15
DAV:  13    -0.468525394790E+03    0.15427E-05   -0.46283E-06  2990   0.243E-02
   1 F= -.46852539E+03 E0= -.46852539E+03  d E =-.104032-147
  in kB      -3.63043   -14.54964    -3.56153     0.55052     0.95972    -0.18057
  largest force 31.3 meV/Å
point 16
DAV:  14    -0.468520614825E+03    0.49765E-06   -0.19746E-06  2290   0.253E-02
   1 F= -.46852061E+03 E0= -.46852061E+03  d E =-.819633-150
  in kB      -4.31115   -15.27778    -5.28173     0.46344     1.31591    -0.68188
  largest force 122.3 meV/Å
point 17
DAV:  12    -0.468525301488E+03   -0.93068E-06   -0.31348E-06  2680   0.328E-02
   1 F= -.46852530E+03 E0= -.46852530E+03  d E =-.113308-147
  in kB      -3.59901   -14.46650    -3.61734     0.50687     1.04397    -0.27503
  largest force 28.4 meV/Å
point 18
DAV:   9    -0.468525147443E+03    0.19469E-05   -0.18952E-05  5220   0.319E-02
   1 F= -.46852515E+03 E0= -.46852515E+03  d E =-.187842-148
  in kB      -3.77595   -14.76985    -4.07624     0.60554     0.98542    -0.35287
  largest force 27.3 meV/Å
```

The last point's cell, positions and forces are:

```
  volume of cell :      598.32
      direct lattice vectors                 reciprocal lattice vectors
     8.087528521 -0.228803134 -0.027882539     0.122104080 -0.047342700 -0.059091189
     3.305012027  8.785933439 -0.209749692     0.003184059  0.112608546 -0.000502758
     3.995599134 -0.075844308  8.317138981     0.000489643  0.002681159  0.120022875

 POSITION                                       TOTAL-FORCE (eV/Angst)
 -----------------------------------------------------------------------------------
      9.60670      6.60568      1.69144         0.004586     -0.000807      0.001068
      7.89989      0.50096      0.65395        -0.000954     -0.000186      0.000354
     12.73918      7.46000      7.23227        -0.003943      0.004401     -0.008480
      6.30287      2.45756      0.44694        -0.001121      0.000799      0.000568
      7.07993      2.74500      3.96742         0.000350      0.011771      0.004595
      5.91332      0.82765      2.63960        -0.012091     -0.000384     -0.006566
      5.18222      4.45522      4.53309         0.003170      0.000730     -0.004369
      4.12807      2.66465      2.11078        -0.002831      0.001234      0.002567
      9.55397      3.61077      6.66029        -0.011196     -0.001830      0.003129
      2.27751      0.98238      2.28299         0.011116     -0.002949      0.002926
      7.06695      3.98875      6.22272         0.008268      0.005225     -0.011029
     11.25611      5.90935      5.56930        -0.000938     -0.000850      0.000889
      7.21831      6.70434      7.89639        -0.003103     -0.001205      0.008469
      2.30517      4.41823      0.55731         0.000216     -0.001417      0.002786
      4.21027      0.66092      0.76644        -0.003756     -0.003859      0.003196
      5.65323      1.96280      7.82515         0.002613     -0.002454      0.001295
     12.12041      3.67610      7.44117        -0.002234      0.005370     -0.004329
      4.72306      5.00031      0.80022         0.001336     -0.001413      0.000734
     10.16887      8.21816      4.58955        -0.002135     -0.003705     -0.002323
      4.10233      7.45198      2.07732        -0.006808     -0.011562     -0.007879
      8.15707      0.92418      6.50659         0.000342     -0.005188     -0.000892
      9.95980      7.62288      7.22234        -0.014147     -0.006078      0.010761
      7.24585      7.98035      2.76796         0.002630      0.013147     -0.002090
      8.99637      4.64630      4.33000        -0.003148      0.000117      0.000227
      8.50022      2.64990      1.61416        -0.001766      0.003016     -0.005461
     12.65181      8.08789      4.61765         0.000850      0.001206     -0.003275
      6.95536      5.03547      2.59196         0.004788     -0.009316      0.013867
      9.51963      2.04056      4.35966         0.000561     -0.001246     -0.000061
      3.99871      1.52431      4.24328        -0.003046      0.000080     -0.008765
      7.02371      6.37353      5.03542         0.002362     -0.025620     -0.009125
     11.37580      1.51125      6.62956        -0.001628     -0.004126      0.002483
     11.25088      4.89562      2.92592         0.000596      0.006269     -0.006316
      4.11616      0.84920      2.58321         0.004225     -0.011980     -0.004990
     12.03117      2.07204      8.23230         0.002354     -0.003676      0.002143
      7.08415      4.63189      4.40114         0.001859      0.007481      0.010900
      3.12761      6.00866      1.26591         0.011014      0.004718      0.006121
     11.36869      7.76509      6.02053         0.016624      0.010793      0.004420
     11.05329      3.33841      5.15887         0.000629      0.005123      0.007045
      8.25913      0.76700      3.01188        -0.003277      0.007277     -0.001226
      8.07966      2.73034      8.12439        -0.002367      0.011095     -0.003368
 -----------------------------------------------------------------------------------
    total drift:                               -0.015171     -0.010551      0.003513
```

The levels, in eV, are:

```
on the mesh  k = 0.0000 0.5000 0.0000  highest filled -2.3712  lowest empty 2.9585
```

The gap is 2.9585 − (-2.3712) = 5.3297 eV.

Step 2:

```
point 1
DAV:  23    -0.467776905901E+03   -0.96691E-06   -0.12102E-05  3970   0.323E-02
   1 F= -.46777691E+03 E0= -.46777691E+03  d E =-.827139E-56
  in kB     -18.26237   -89.00369   -30.94718    -1.50154    -4.58594    -1.64293
  largest force 1719.0 meV/Å
point 2
DAV:  16    -0.468266344036E+03   -0.29033E-06   -0.20770E-06  2580   0.200E-02
   1 F= -.46826634E+03 E0= -.46826634E+03  d E =-.166417E-36
  in kB      -2.76223   -18.32946    -2.87939     0.67152     0.85333    -0.16536
  largest force 407.6 meV/Å
point 3
DAV:  13    -0.468284403422E+03   -0.24332E-06   -0.21636E-06  2550   0.252E-02
   1 F= -.46828440E+03 E0= -.46828440E+03  d E =-.141176-146
  in kB      -3.99964   -24.24082    -4.13372    -0.00354     0.82725    -0.55555
  largest force 233.5 meV/Å
point 4
DAV:  12    -0.468287854740E+03    0.14174E-05   -0.66429E-06  2910   0.341E-02
   1 F= -.46828785E+03 E0= -.46828785E+03  d E =-.291760-143
  in kB      -3.79675   -23.73268    -4.23233     0.43769     1.11071    -0.26459
  largest force 154.0 meV/Å
point 5
DAV:  11    -0.468292371844E+03   -0.19028E-05   -0.13685E-06  2410   0.235E-02
   1 F= -.46829237E+03 E0= -.46829237E+03  d E =-.237977-151
  in kB      -3.29986   -21.91023    -3.38978     0.46756     1.08592    -0.14841
  largest force 47.4 meV/Å
point 6
DAV:  10    -0.468292704993E+03   -0.11283E-05   -0.16449E-06  2400   0.244E-02
   1 F= -.46829270E+03 E0= -.46829270E+03  d E =-.791362-146
  in kB      -3.75707   -22.45115    -3.90560     0.36328     1.01937    -0.27207
  largest force 40.6 meV/Å
point 7
DAV:   9    -0.468292579350E+03   -0.29121E-06   -0.16097E-06  2420   0.294E-02
   1 F= -.46829258E+03 E0= -.46829258E+03  d E =-.509786-141
  in kB      -3.54844   -22.78337    -3.70984     0.34179     1.12219    -0.26380
  largest force 22.5 meV/Å
point 8
DAV:   8    -0.468292600540E+03    0.97200E-07   -0.48916E-06  2990   0.366E-02
   1 F= -.46829260E+03 E0= -.46829260E+03  d E =-.742517-139
  in kB      -3.30884   -22.34090    -3.19089     0.44115     1.22973    -0.21491
  largest force 50.7 meV/Å
point 9
DAV:   8    -0.468292713217E+03   -0.11037E-05   -0.16797E-05  3990   0.311E-02
   1 F= -.46829271E+03 E0= -.46829271E+03  d E =-.147043-141
  in kB      -3.46744   -22.37390    -3.48864     0.41358     1.11398    -0.24112
  largest force 15.0 meV/Å
point 10
DAV:   7    -0.468292762676E+03   -0.86817E-07   -0.68667E-06  2980   0.293E-02
   1 F= -.46829276E+03 E0= -.46829276E+03  d E =-.470065-143
  in kB      -3.39455   -21.91223    -3.25814     0.47489     1.11012    -0.21952
  largest force 25.2 meV/Å
point 11
DAV:   6    -0.468292791828E+03   -0.50066E-06   -0.64012E-06  3270   0.385E-02
   1 F= -.46829279E+03 E0= -.46829279E+03  d E =-.174311-139
  in kB      -3.51208   -22.21758    -3.51371     0.44126     1.09795    -0.23081
  largest force 7.1 meV/Å
```

The last point's cell, positions and forces are:

```
  volume of cell :      612.09
      direct lattice vectors                 reciprocal lattice vectors
     8.062564248 -0.233153502 -0.044091325     0.122362816 -0.046290465 -0.060083224
     3.300292145  9.136536268 -0.317916945     0.003137124  0.108343249  0.000740586
     3.963456708 -0.170838458  8.203419894     0.000779246  0.003949956  0.121606148

 POSITION                                       TOTAL-FORCE (eV/Angst)
 -----------------------------------------------------------------------------------
      9.47791      6.66406      1.59565        -0.000586      0.001265      0.000101
      7.87723      0.58341      0.58024         0.000590     -0.002643      0.001852
     12.71622      7.87631      7.01989        -0.000222      0.001502      0.000088
      6.28993      2.57849      0.43372        -0.001234     -0.000006     -0.001166
      7.07587      2.76588      3.94804         0.000489     -0.002115     -0.000758
      5.90039      0.92256      2.55313         0.000371     -0.001662      0.000464
      5.17302      4.49374      4.43403        -0.000283      0.001256      0.001548
      4.04224      2.73874      2.07301        -0.000242      0.000581      0.001146
      9.51873      3.65100      6.53130        -0.001230     -0.000802      0.001118
      2.26307      0.94398      2.22467         0.000217     -0.002122      0.000652
      7.06100      4.13095      6.13120         0.001432      0.000782     -0.000369
     11.27073      6.24337      5.39855        -0.001032     -0.002784     -0.000798
      7.06487      6.73839      7.69061        -0.001861     -0.001538     -0.000201
      2.30364      4.52137      0.55841        -0.001537      0.002990     -0.001432
      4.19481      0.76537      0.70038         0.000788     -0.000864     -0.000569
      5.62645      1.98625      7.68223         0.000136     -0.000331     -0.001017
     12.07688      3.69908      7.32022         0.000634     -0.000800      0.000417
      4.68548      5.19455      0.71912        -0.000217      0.002368     -0.000923
     10.14096      8.51531      4.34666        -0.001527     -0.001848     -0.001292
      3.96415      7.72570      1.91556         0.001579      0.004838      0.003132
      8.07573      0.92464      6.35215         0.000658      0.000043      0.003113
      9.91366      7.96802      6.99572         0.001653     -0.001802     -0.000635
      7.29545      8.37008      2.58679        -0.001474     -0.001360      0.000865
      8.98871      4.67895      4.19714        -0.000313     -0.001349     -0.001079
      8.50347      2.69844      1.59643         0.001728     -0.000296     -0.001060
     12.62150      8.45384      4.39879         0.000126     -0.001292     -0.000542
      6.93089      4.98881      2.45133         0.000900     -0.000118      0.001571
      9.51574      2.06015      4.25404         0.001504     -0.001089     -0.000011
      3.99670      1.56585      4.17379        -0.001619      0.000360      0.000085
      7.02166      6.44984      4.79157        -0.000270     -0.000113     -0.001214
     11.31120      1.55542      6.48909        -0.002555      0.001594     -0.002550
     11.27342      5.11974      2.85732         0.001202      0.002317      0.000874
      4.10221      0.89482      2.51323        -0.000700      0.003325      0.001228
      8.01608      2.25684     -0.10404         0.000693      0.000235     -0.002225
      7.07276      4.67009      4.27673         0.000473     -0.000258     -0.000669
      3.07497      6.17789      1.19536        -0.000731     -0.003884     -0.001707
     11.33388      8.09950      5.80259         0.000196      0.006733      0.002346
     11.01608      3.38012      5.03934         0.000937     -0.000115      0.002791
      8.22861      0.75615      2.94564         0.000365     -0.002336     -0.002119
      8.02070      2.76687      7.98234         0.000961      0.001338     -0.001057
 -----------------------------------------------------------------------------------
    total drift:                                0.017812     -0.009766     -0.000213
```

The levels, in eV, are:

```
on the mesh  k = 0.3333 0.0000 0.0000  highest filled -2.6006  lowest empty 2.9135
on the mesh  k = 0.0000 0.5000 0.0000  highest filled -2.6140  lowest empty 2.7869
```

The gap is 2.7869 − (-2.6006) = 5.3875 eV.

Step 3:

```
point 1
DAV:  13    -0.467436163754E+03   -0.15691E-06   -0.12053E-06  2400   0.203E-02
   1 F= -.46743616E+03 E0= -.46743616E+03  d E =-.195342E-26
  in kB     -16.95286   -92.99575   -28.54274    -1.21698    -3.65160    -1.61234
  largest force 1725.2 meV/Å
point 2
DAV:  11    -0.467943285092E+03    0.17303E-06   -0.11682E-05  4000   0.476E-02
   1 F= -.46794329E+03 E0= -.46794329E+03  d E =-.136860E-25
  in kB      -4.07359   -26.67407    -4.62507     1.25751     0.97623    -0.11028
  largest force 406.5 meV/Å
point 3
DAV:  16    -0.467989430671E+03   -0.15390E-05   -0.12895E-06  2400   0.222E-02
   1 F= -.46798943E+03 E0= -.46798943E+03  d E =-.267265-135
  in kB      -3.43882   -22.22668    -2.62166     0.13590     0.99624    -0.17052
  largest force 224.6 meV/Å
point 4
DAV:  12    -0.467988608867E+03   -0.24884E-08   -0.18352E-05  4450   0.378E-02
   1 F= -.46798861E+03 E0= -.46798861E+03  d E =-.744520-113
  in kB      -4.06464   -21.89874    -3.00145     0.48456     1.26209     0.20126
  largest force 266.2 meV/Å
point 5
DAV:  13    -0.468009223703E+03   -0.19718E-05   -0.23365E-06  2400   0.253E-02
   1 F= -.46800922E+03 E0= -.46800922E+03  d E =-.377312-129
  in kB      -3.78817   -21.27870    -4.73245     0.67500     0.76226    -0.05462
  largest force 200.8 meV/Å
point 6
DAV:  12    -0.468000807581E+03   -0.25455E-06   -0.16070E-05  4120   0.325E-02
   1 F= -.46800081E+03 E0= -.46800081E+03  d E =-.189350-140
  in kB      -3.67079   -17.10849    -2.59019     0.15656     1.45466    -0.30511
  largest force 419.7 meV/Å
point 7
DAV:  14    -0.468016694041E+03   -0.13161E-05   -0.12690E-06  2380   0.210E-02
   1 F= -.46801669E+03 E0= -.46801669E+03  d E =-.198743-114
  in kB      -3.31247   -20.18951    -3.09966     0.58777     0.96695    -0.11258
  largest force 70.9 meV/Å
point 8
DAV:  14    -0.468017560366E+03   -0.55235E-06   -0.19856E-06  2360   0.193E-02
   1 F= -.46801756E+03 E0= -.46801756E+03  d E =-.222072-122
  in kB      -3.70106   -19.13692    -3.35928     0.36949     1.22239    -0.12940
  largest force 60.9 meV/Å
point 9
DAV:  10    -0.468018645060E+03   -0.13897E-07   -0.19691E-06  2410   0.278E-02
   1 F= -.46801865E+03 E0= -.46801865E+03  d E =-.125234-127
  in kB      -3.54118   -18.67585    -3.39299     0.35792     1.17724    -0.25681
  largest force 44.3 meV/Å
point 10
DAV:   9    -0.468019214920E+03    0.99441E-06   -0.44286E-06  2690   0.232E-02
   1 F= -.46801921E+03 E0= -.46801921E+03  d E =-.883467-120
  in kB      -3.39848   -19.27648    -3.38482     0.36394     0.96718    -0.18052
  largest force 27.0 meV/Å
point 11
DAV:   8    -0.468019209670E+03   -0.15980E-05   -0.10571E-05  3830   0.409E-02
   1 F= -.46801921E+03 E0= -.46801921E+03  d E =-.144036-121
  in kB      -3.44361   -19.00026    -3.51258     0.33847     1.04768    -0.22942
  largest force 16.9 meV/Å
```

The last point's cell, positions and forces are:

```
  volume of cell :      635.73
      direct lattice vectors                 reciprocal lattice vectors
     8.036076244 -0.134219862  0.001508176     0.123666940 -0.046902548 -0.061140648
     3.415961454  9.544494391 -0.412485098     0.001740565  0.104233851  0.001951846
     3.993268163 -0.221106053  8.246652721     0.000064444  0.005222197  0.121370131

 POSITION                                       TOTAL-FORCE (eV/Angst)
 -----------------------------------------------------------------------------------
      9.42828      6.83797      1.78417        -0.000176     -0.002886      0.000319
      7.92579      0.75188      0.53751        -0.001582      0.001417     -0.000588
     12.88530      8.47065      6.90713         0.001415     -0.003854     -0.000305
      6.32267      2.76064      0.42877         0.001658      0.001478      0.000780
      7.12255      2.85083      4.05198        -0.000147      0.004133     -0.001315
      5.95084      1.13283      2.50683         0.005172      0.002800     -0.000910
      5.21821      4.56998      4.54414         0.001318      0.000405      0.000016
      3.98477      2.83714      2.12747         0.000414      0.002333      0.000678
      9.57288      3.70969      6.52998         0.001026      0.002535     -0.000839
      2.32587      0.89479      2.17610        -0.001914     -0.001598     -0.000575
      7.13983      4.29301      6.20263        -0.000475     -0.000305     -0.002922
     11.33910      6.92906      5.26139        -0.003957     -0.009526     -0.002591
      6.94142      6.86123      7.78006         0.002065     -0.000086      0.004030
      2.33048      4.67481      0.64580         0.002591     -0.001413     -0.000756
      4.26665      0.95397      0.64950         0.000544     -0.000278     -0.000116
      5.73732      2.07271      7.70976        -0.000815      0.001934      0.000023
     12.12760      3.83102      7.38048        -0.000343      0.001060      0.001066
      4.68914      5.44719      0.67243        -0.000720     -0.000082      0.000727
     10.28400      9.26538      4.28987        -0.001662      0.000259     -0.001442
     11.94483      7.85528      1.87108        -0.000726     -0.002308     -0.000067
      8.19541      1.15675      6.38924         0.001346     -0.001350      0.001117
     10.06777      8.66625      6.92456         0.000780     -0.003402      0.000373
      7.59765      8.84992      2.37607        -0.000623      0.005458     -0.004258
      9.02611      4.78279      4.20757        -0.002592      0.000515      0.001129
      8.52558      2.84001      1.62462        -0.001273      0.001530     -0.000302
     12.75873      9.06059      4.28773        -0.001121      0.000435     -0.001656
      6.90259      5.02482      2.49687        -0.000498      0.002048      0.001803
      9.55909      2.16782      4.20064         0.001011      0.004070      0.000150
      4.03906      1.54880      4.16508        -0.002413      0.002747     -0.000502
      7.05509      6.56209      4.77122        -0.000493      0.000403      0.000421
     11.40617      1.67772      6.52488        -0.000438      0.001706      0.001695
     11.39834      5.41928      2.93458         0.002594     -0.003056      0.000719
      4.15561      0.98242      2.45744        -0.002596     -0.014057      0.009097
      8.05130      2.44587     -0.09018         0.000910      0.004198      0.000414
      7.11447      4.76338      4.32586         0.001864     -0.001916     -0.000881
      3.06865      6.36943      1.24799         0.002763      0.002515     -0.002659
     11.48413      8.74272      5.72098        -0.000499      0.006483      0.001337
     11.07078      3.41128      5.04155        -0.002154     -0.003520     -0.002284
      8.24490      0.85917      2.92270         0.002439     -0.002039      0.001121
      8.07460      2.92896      8.03746        -0.002695      0.001214     -0.002045
 -----------------------------------------------------------------------------------
    total drift:                                0.005439     -0.019913      0.012524
```

The levels, in eV, are:

```
on the mesh  k = 0.3333 0.0000 0.0000  highest filled -2.8917  lowest empty 2.6010
on the mesh  k = 0.0000 0.5000 0.0000  highest filled -2.9043  lowest empty 2.5285
```

The gap is 2.5285 − (-2.8917) = 5.4202 eV.

The table follows the longest of each kind of bond that the unstrained crystal has, which are the contacts within 1.2 times an atom's nearest distance and under 1 Å longer than the sum of the covalent radii, or else under 1.1 times that sum, counting only a cation's distances to anions. Together, the steps are:

| strain (%) | stress (GPa) | energy (meV/atom) | volume (Å³/atom) | space group | gap on the mesh (eV) | longest Bi–F (Å) | longest Ge–F (Å) | longest Sb–F (Å) |
| --- | --- | --- | --- | --- | --- | --- | --- | --- |
| 0.00 | 0.009 | 0.00 | 14.704 | P1 | 5.280 | 2.602 | 1.859 | 1.954 |
| 4.00 | 1.106 | 2.18 | 14.958 | P1 | 5.330 | 2.631 | 1.876 | 1.967 |
| 8.18 | 1.859 | 7.99 | 15.302 | P1 | 5.388 | 2.897 | 1.897 | 1.976 |
| 12.50 | 1.551 | 14.83 | 15.893 | P1 | 5.420 | 3.535 | 1.892 | 1.979 |

In the relaxed steps the other five stresses stay within 0.051 GPa of the unstrained cell's. The first step's rise in stress over its strain is 27.4 GPa. The work of a step is the mean of stress times volume at its two ends, times its logarithmic strain, summed over the components. Up to step 2 that comes to 8.1 meV per atom, against a rise in energy of 8.0.

The highest stress is 1.86 GPa, at step 2, so the peak lies at a strain between 4.0 and 12.5%. If the curve bends downwards, no step rises by more than the one before it, so the peak is at most 2 × 1.859 − 1.106 = 2.61 GPa. The strength is then 1.86 to 2.61 GPa. At step 3 the bond that has stretched most in proportion, which need not be the longest, is Bi–F, from 2.55 Å at rest to 3.53.

### The shear on (0 1 0) along [1 0 0]

In Cartesian axes the plane's normal is (0.00, 1.00, -0.03), and the side that it faces slides along (1.00, 0.00, 0.00). Each step adds a strain of 5.3% to the last cell.

Step 1:

```
point 1
DAV:  14    -0.468364747083E+03   -0.36645E-06   -0.24202E-06  2510   0.232E-02
   1 F= -.46836475E+03 E0= -.46836475E+03  d E =-.451050E-16
  in kB       1.36420    -6.85927    -3.41646   -25.95269    -2.52066    -0.73362
  largest force 1193.0 meV/Å
point 2
DAV:  15    -0.468586019529E+03    0.19949E-05   -0.40889E-06  2950   0.280E-02
   1 F= -.46858602E+03 E0= -.46858602E+03  d E =-.713896E-14
  in kB      -3.49856    -5.51300    -4.06666    -4.12536     1.13866    -0.49953
  largest force 109.0 meV/Å
point 3
DAV:  15    -0.468600655072E+03   -0.15216E-05   -0.11481E-05  3850   0.279E-02
   1 F= -.46860066E+03 E0= -.46860066E+03  d E =-.100883E-11
  in kB      -5.40659    -6.72960    -4.68067    -1.65347     1.74806    -0.54545
  largest force 220.0 meV/Å
point 4
DAV:  14    -0.468615390285E+03   -0.46587E-06   -0.58702E-06  3070   0.252E-02
   1 F= -.46861539E+03 E0= -.46861539E+03  d E =-.643986E-13
  in kB      -5.68560    -6.78250    -5.86122    -1.15206     0.71666    -0.91130
  largest force 187.5 meV/Å
point 5
DAV:  10    -0.468621179808E+03   -0.87468E-06   -0.38588E-06  2730   0.282E-02
   1 F= -.46862118E+03 E0= -.46862118E+03  d E =-.552990E-15
  in kB      -3.50509    -4.15780    -3.71610    -1.38554     0.16299    -0.53970
  largest force 75.8 meV/Å
point 6
DAV:  13    -0.468627664091E+03    0.59095E-06   -0.69322E-06  3190   0.296E-02
   1 F= -.46862766E+03 E0= -.46862766E+03  d E =-.196695E-14
  in kB      -4.00998    -3.98778    -3.98989    -0.79752     0.32732    -0.32184
  largest force 61.2 meV/Å
point 7
DAV:  15    -0.468630469260E+03   -0.13775E-05   -0.86143E-06  3430   0.273E-02
   1 F= -.46863047E+03 E0= -.46863047E+03  d E =-.189466E-15
  in kB      -4.02786    -6.32425    -5.70018    -0.09113     0.49527    -0.60722
  largest force 187.6 meV/Å
point 8
DAV:  11    -0.468633700371E+03    0.43489E-06   -0.65074E-06  3380   0.326E-02
   1 F= -.46863370E+03 E0= -.46863370E+03  d E =-.754786E-21
  in kB      -3.97597    -4.31290    -4.14680     0.25319     0.37700    -0.29424
  largest force 67.6 meV/Å
point 9
DAV:  10    -0.468634857895E+03   -0.13154E-05   -0.64158E-06  3380   0.349E-02
   1 F= -.46863486E+03 E0= -.46863486E+03  d E =-.108965E-21
  in kB      -3.33310    -3.69629    -3.87745     0.45846     0.43479    -0.06929
  largest force 62.0 meV/Å
point 10
DAV:  11    -0.468635735327E+03   -0.12085E-06   -0.15606E-06  2610   0.185E-02
   1 F= -.46863574E+03 E0= -.46863574E+03  d E =-.306070E-19
  in kB      -4.23243    -4.53498    -4.27853     0.71725     0.61481    -0.30403
  largest force 82.9 meV/Å
point 11
DAV:  10    -0.468636039176E+03    0.34834E-06   -0.12413E-06  2410   0.173E-02
   1 F= -.46863604E+03 E0= -.46863604E+03  d E =-.429122E-21
  in kB      -3.22904    -3.64290    -3.56072     0.61708     0.53149    -0.11600
  largest force 77.2 meV/Å
point 12
DAV:   9    -0.468636274960E+03   -0.92977E-06   -0.33062E-06  2650   0.242E-02
   1 F= -.46863627E+03 E0= -.46863627E+03  d E =-.479383E-20
  in kB      -3.51919    -3.76912    -3.46184     0.71172     0.54042    -0.26464
  largest force 13.3 meV/Å
```

The last point's cell, positions and forces are:

```
  volume of cell :      579.88
      direct lattice vectors                 reciprocal lattice vectors
     8.083489394  0.005919994 -0.052673830     0.123389740 -0.058011559 -0.055507078
     4.016011721  8.446291086  0.100025664    -0.000117676  0.118507247 -0.004739970
     3.973916871  0.342940157  8.475425000     0.000768242 -0.001759140  0.117699154

 POSITION                                       TOTAL-FORCE (eV/Angst)
 -----------------------------------------------------------------------------------
      9.98237      6.71778      1.63060        -0.009551      0.006479      0.000400
      8.26771      0.73108      0.76972        -0.000541     -0.001110      0.000515
     13.21971      6.89359      7.44327         0.000362      0.000702      0.003790
      6.61680      2.55196      0.49908         0.000341      0.001781     -0.000826
      7.19100      3.17233      3.68300        -0.001076     -0.004946      0.000409
      6.13545      1.03723      2.68991        -0.003988     -0.000531     -0.002064
      5.33989      4.71278      4.85140        -0.001362      0.001232      0.002149
      4.18941      2.63939      2.13605        -0.000320     -0.007646      0.000688
      9.74702      4.06620      6.85193        -0.000017     -0.000548      0.001357
      2.50081      0.79692      2.62955         0.005884      0.001271      0.000145
      7.32298      3.71689      6.16166        -0.001066      0.000273      0.003993
     11.25668      6.27965      5.65239        -0.000014     -0.001020      0.000539
      7.88697      7.16055      8.31338         0.003091      0.000013     -0.003388
      2.75215      4.43456      0.39113        -0.003020     -0.002390     -0.001809
      4.37349      0.54440      1.00445         0.000621      0.001749     -0.002042
      5.97544      2.31898      8.05822         0.000858      0.000573      0.001601
     12.35671      4.22895      7.57739         0.000307     -0.000275      0.001912
      5.11486      4.83383      1.05857         0.001616     -0.001259     -0.002738
      6.94667      0.50824      5.15103        -0.001906     -0.002327     -0.000472
     12.52677      7.16294      2.48159         0.007749      0.002404     -0.000696
      8.74117      1.10872      6.93370        -0.000261      0.004166      0.001156
     10.66399      7.92438      7.73807        -0.002482     -0.001453      0.001595
      8.43740      7.79004      3.59256        -0.003445      0.009505     -0.008589
      9.13765      4.88732      4.38007         0.000017      0.001973      0.001813
      8.86085      2.93748      1.59672         0.000011      0.000696      0.003860
     13.23743      7.97518      4.97090        -0.002303     -0.000089      0.001071
      6.93161      5.70062      2.98411        -0.002431      0.008954     -0.008781
      9.64478      2.33686      4.59569         0.000930     -0.000150     -0.000630
      4.24004      1.77327      4.37626        -0.000548     -0.000594     -0.000848
      7.32540      6.34605      5.72349        -0.002364      0.001995      0.001903
     11.69711      2.00620      6.84554         0.001467      0.000732      0.001592
     11.35424      4.88356      2.95544         0.000315      0.001298     -0.000152
      4.33675      0.90375      2.79039        -0.001435     -0.004669      0.003725
     12.34076      2.66857      8.42022        -0.004117     -0.001601     -0.004671
      7.23813      4.86622      4.61222         0.004769     -0.008340      0.007394
      3.54030      5.89237      1.40319         0.009489     -0.000041      0.004915
     11.99390      7.85890      6.44655        -0.000821     -0.003922     -0.007632
     11.18934      3.72153      5.29251         0.002784     -0.000781     -0.002909
      8.42360      1.14363      3.12398         0.003075     -0.001723     -0.000047
      8.35601      3.02881      8.33396        -0.000617     -0.000381      0.001772
 -----------------------------------------------------------------------------------
    total drift:                                0.026947     -0.006454      0.013231
```

The levels, in eV, are:

```
on the mesh  k = 0.0000 0.5000 0.5000  highest filled -2.0538  lowest empty 3.4112
on the mesh  k = 0.0000 0.5000 0.0000  highest filled -2.0790  lowest empty 3.1953
```

The gap is 3.1953 − (-2.0538) = 5.2491 eV.

Step 2:

```
point 1
DAV:  11    -0.468374797674E+03   -0.24788E-06   -0.13297E-05  4080   0.600E-02
   1 F= -.46837480E+03 E0= -.46837480E+03  d E =-.191297E-43
  in kB       2.99285    -5.10900    -4.19129   -28.09022    -4.66199    -0.99519
  largest force 1183.9 meV/Å
point 2
DAV:  15    -0.468596222597E+03   -0.35550E-07   -0.51013E-06  3080   0.297E-02
   1 F= -.46859622E+03 E0= -.46859622E+03  d E =-.135067E-33
  in kB      -2.97355    -5.07581    -3.89444    -6.12234     0.59072    -0.39440
  largest force 141.1 meV/Å
point 3
DAV:  15    -0.468608164926E+03    0.10375E-05   -0.63176E-06  3300   0.347E-02
   1 F= -.46860816E+03 E0= -.46860816E+03  d E =-.380568E-28
  in kB      -5.87714    -6.72215    -5.74748    -2.85626     1.44689    -0.68245
  largest force 171.3 meV/Å
point 4
DAV:  14    -0.468612217064E+03   -0.29787E-06   -0.11142E-05  3880   0.273E-02
   1 F= -.46861222E+03 E0= -.46861222E+03  d E =-.193681E-23
  in kB      -4.29560    -3.19787    -3.59695    -3.16040     0.68127    -0.29266
  largest force 80.0 meV/Å
point 5
DAV:  12    -0.468614579666E+03    0.33768E-06   -0.29590E-06  2720   0.252E-02
   1 F= -.46861458E+03 E0= -.46861458E+03  d E =-.503056E-24
  in kB      -2.99013    -3.36303    -3.10929    -3.74623     0.36579     0.06168
  largest force 62.0 meV/Å
point 6
DAV:  13    -0.468617135440E+03   -0.16672E-05   -0.12271E-06  2400   0.207E-02
   1 F= -.46861714E+03 E0= -.46861714E+03  d E =-.963322E-21
  in kB      -4.70261    -4.78170    -4.43204    -3.46631     0.55561    -0.34594
  largest force 59.0 meV/Å
point 7
DAV:  12    -0.468617608682E+03   -0.17986E-05   -0.14560E-06  2400   0.268E-02
   1 F= -.46861761E+03 E0= -.46861761E+03  d E =-.468950E-19
  in kB      -5.04221    -5.41929    -5.20146    -2.81953     0.63440    -0.34387
  largest force 114.2 meV/Å
point 8
DAV:  10    -0.468618443896E+03   -0.10492E-05   -0.19265E-06  2490   0.224E-02
   1 F= -.46861844E+03 E0= -.46861844E+03  d E =-.217900E-21
  in kB      -4.56024    -4.26236    -4.16836    -2.41129     0.43342    -0.15765
  largest force 109.0 meV/Å
point 9
DAV:  12    -0.468618505943E+03   -0.37580E-06   -0.19113E-06  2530   0.261E-02
   1 F= -.46861851E+03 E0= -.46861851E+03  d E =-.514318E-22
  in kB      -2.47208    -2.40634    -2.48386    -2.90820     0.45467     0.10409
  largest force 88.0 meV/Å
point 10
DAV:  12    -0.468619688988E+03   -0.12584E-06   -0.23727E-06  2440   0.263E-02
   1 F= -.46861969E+03 E0= -.46861969E+03  d E =-.269537E-20
  in kB      -3.77387    -4.08092    -3.89203    -2.85466     0.51591    -0.15291
  largest force 18.8 meV/Å
```

The last point's cell, positions and forces are:

```
  volume of cell :      574.06
      direct lattice vectors                 reciprocal lattice vectors
     8.055568147  0.004653790 -0.090235412     0.123565990 -0.064744426 -0.054380544
     4.448982440  8.386469289  0.124415467    -0.000129206  0.119388006 -0.005377257
     3.926845710  0.385462494  8.463836460     0.001319272 -0.002445221  0.117649008

 POSITION                                       TOTAL-FORCE (eV/Angst)
 -----------------------------------------------------------------------------------
     10.11292      6.55267      1.56386        -0.004653     -0.003075      0.001283
      8.47234      0.72191      0.75335         0.001727     -0.000022     -0.002690
     13.43873      6.75821      7.36968        -0.002834      0.003463      0.001358
      6.79498      2.52022      0.47813        -0.006393     -0.000239      0.001282
      7.29350      3.29054      3.54500         0.000275      0.007483      0.003027
      6.19650      1.07448      2.62067         0.008305      0.000560     -0.001859
      5.51272      4.77386      4.89496         0.002077     -0.000415      0.000681
      4.18982      2.58607      2.07967         0.002154      0.005406     -0.003027
      9.86224      4.09573      6.82168        -0.001760      0.000365      0.000861
      2.57498      0.69198      2.70615        -0.007340     -0.005975     -0.000035
      7.48530      3.61219      6.06624         0.000058      0.002554     -0.005241
     11.42726      6.33390      5.57784        -0.000779      0.001453     -0.001561
      8.07315      7.22810      8.38297         0.000519     -0.000623     -0.000754
      3.03554      4.40635      0.33500        -0.002259     -0.006751     -0.004184
      4.41150      0.48042      1.01024        -0.001187      0.002358     -0.001628
      6.12886      2.35395      8.02643        -0.000366      0.001476      0.001754
     12.47382      4.24620      7.52531         0.000044     -0.001287     -0.000772
      5.35039      4.82223      1.15600         0.004730      0.001944      0.001622
      6.91790      0.66484      5.11691        -0.000215      0.003046     -0.000004
     12.62102      7.14541      2.52381        -0.000917      0.003630      0.008264
      8.74129      1.05293      6.91744         0.002977     -0.002058      0.000667
     10.96289      7.96181      7.70123        -0.001049     -0.000314      0.000406
      9.02223      7.73948      3.68178         0.006014     -0.014629      0.010237
      9.29851      4.86957      4.31895        -0.002130      0.000378      0.000078
      9.04699      2.94171      1.54756         0.002029     -0.001920      0.000436
     13.54979      7.89204      4.93676         0.003270     -0.000374     -0.001579
      7.09610      5.91523      3.10011        -0.001044     -0.006250      0.012339
      9.73792      2.33153      4.58886         0.002089      0.002282      0.001787
      4.34082      1.80133      4.34527         0.002593      0.006900      0.002156
      7.61447      6.26888      5.84415        -0.002598     -0.012637     -0.000435
     11.81589      2.01398      6.81260        -0.000367     -0.003684     -0.000136
     11.52178      4.82324      2.94205        -0.000272     -0.001756      0.000685
      4.40373      0.87567      2.78755         0.005370      0.015001     -0.009891
     12.46245      2.69342      8.37591        -0.000274      0.009540      0.001853
      7.40414      4.89317      4.61915        -0.002713      0.003395     -0.005959
      3.76011      5.84893      1.43882        -0.003482     -0.001767     -0.006716
     12.28241      7.83178      6.40389         0.001699     -0.007871     -0.001618
     11.29279      3.73600      5.25346        -0.000835     -0.000814     -0.001708
      8.48062      1.18228      3.09479        -0.002184      0.001628      0.003073
      8.46000      2.99887      8.28677        -0.000278     -0.000403     -0.004050
 -----------------------------------------------------------------------------------
    total drift:                               -0.011547     -0.009883      0.024792
```

The levels, in eV, are:

```
on the mesh  k = 0.0000 0.5000 0.5000  highest filled -1.9471  lowest empty 3.4812
on the mesh  k = 0.0000 0.5000 0.0000  highest filled -1.9952  lowest empty 3.2670
```

The gap is 3.2670 − (-1.9471) = 5.2141 eV.

Step 3:

```
point 1
DAV:  13    -0.468284676009E+03    0.43812E-06   -0.65002E-06  3120   0.290E-02
   1 F= -.46828468E+03 E0= -.46828468E+03  d E =-.168582E-25
  in kB       3.39975    -4.27324    -5.11873   -32.43840    -5.82905    -1.27784
  largest force 1172.0 meV/Å
point 2
DAV:  15    -0.468505954487E+03   -0.87173E-06   -0.22921E-06  2730   0.226E-02
   1 F= -.46850595E+03 E0= -.46850595E+03  d E =-.172097E-57
  in kB      -3.18626    -5.22373    -4.00791    -9.45890     0.56368    -0.26325
  largest force 113.4 meV/Å
point 3
DAV:  14    -0.468513025521E+03    0.76783E-07   -0.20931E-06  2400   0.253E-02
   1 F= -.46851303E+03 E0= -.46851303E+03  d E =-.962072E-39
  in kB      -3.76174    -3.19792    -3.67691    -8.45536     1.26424     0.04445
  largest force 82.3 meV/Å
point 4
DAV:  13    -0.468520289743E+03   -0.10490E-06   -0.24025E-06  2490   0.255E-02
   1 F= -.46852029E+03 E0= -.46852029E+03  d E =-.136392E-31
  in kB      -5.36677    -4.45061    -4.11299    -7.96376     0.79397     0.05466
  largest force 126.5 meV/Å
point 5
DAV:   9    -0.468522804049E+03   -0.18158E-05   -0.10556E-05  3800   0.356E-02
   1 F= -.46852280E+03 E0= -.46852280E+03  d E =-.367717E-27
  in kB      -4.19102    -4.30238    -4.03928    -8.08917     0.35719     0.19398
  largest force 55.7 meV/Å
point 6
DAV:  10    -0.468525757816E+03   -0.10721E-05   -0.11365E-05  4160   0.412E-02
   1 F= -.46852576E+03 E0= -.46852576E+03  d E =-.181734E-25
  in kB      -4.16771    -4.50229    -4.16088    -7.75087     0.38341     0.03035
  largest force 78.0 meV/Å
point 7
DAV:  14    -0.468526685866E+03   -0.14326E-05   -0.74054E-07  2400   0.180E-02
   1 F= -.46852669E+03 E0= -.46852669E+03  d E =-.471576E-25
  in kB      -5.42851    -5.53688    -4.75071    -6.80969     0.69915     0.02469
  largest force 245.2 meV/Å
point 8
DAV:  13    -0.468527910829E+03   -0.11561E-06   -0.12828E-06  2460   0.185E-02
   1 F= -.46852791E+03 E0= -.46852791E+03  d E =-.747658E-23
  in kB      -3.41079    -4.02677    -3.40816    -7.55807     0.63525    -0.07446
  largest force 25.1 meV/Å
point 9
DAV:  12    -0.468529228824E+03   -0.52778E-06   -0.19858E-06  2500   0.297E-02
   1 F= -.46852923E+03 E0= -.46852923E+03  d E =-.313469E-21
  in kB      -4.31687    -3.78450    -3.62773    -7.21381     0.55688    -0.03163
  largest force 88.7 meV/Å
point 10
DAV:  13    -0.468527555035E+03   -0.67824E-06   -0.32870E-06  2810   0.248E-02
   1 F= -.46852756E+03 E0= -.46852756E+03  d E =-.520647E-21
  in kB      -5.59846    -4.51927    -4.73946    -6.61342     0.55653     0.09636
  largest force 206.5 meV/Å
point 11
DAV:  11    -0.468530343991E+03   -0.41614E-06   -0.18897E-05  4990   0.403E-02
   1 F= -.46853034E+03 E0= -.46853034E+03  d E =-.159804E-20
  in kB      -3.91316    -4.29896    -4.08108    -7.12433     0.58704    -0.00312
  largest force 31.4 meV/Å
point 12
DAV:  10    -0.468529873478E+03   -0.10998E-06   -0.13120E-06  2390   0.195E-02
   1 F= -.46852987E+03 E0= -.46852987E+03  d E =-.367353E-20
  in kB      -3.66148    -4.42074    -4.08034    -7.25424     0.58858    -0.04222
  largest force 34.5 meV/Å
point 13
DAV:   8    -0.468529982155E+03    0.14266E-05   -0.11191E-05  3930   0.318E-02
   1 F= -.46852998E+03 E0= -.46852998E+03  d E =-.272617E-20
  in kB      -3.83290    -3.75754    -3.50720    -7.27368     0.42416    -0.08601
  largest force 29.7 meV/Å
point 14
DAV:   8    -0.468530056869E+03   -0.79475E-06   -0.95303E-06  3720   0.293E-02
   1 F= -.46853006E+03 E0= -.46853006E+03  d E =-.552854E-20
  in kB      -3.61372    -4.01123    -3.66810    -7.21362     0.57784    -0.05006
  largest force 13.3 meV/Å
point 15
DAV:   7    -0.468530035153E+03    0.50123E-06   -0.21814E-06  2530   0.217E-02
   1 F= -.46853004E+03 E0= -.46853004E+03  d E =-.350887E-20
  in kB      -3.66977    -3.49765    -3.14942    -7.15986     0.50002    -0.06325
  largest force 44.9 meV/Å
point 16
DAV:   6    -0.468530155974E+03   -0.32548E-06   -0.10668E-05  4180   0.300E-02
   1 F= -.46853016E+03 E0= -.46853016E+03  d E =-.795617E-20
  in kB      -3.67230    -3.89859    -3.57176    -7.20860     0.54145    -0.06220
  largest force 11.0 meV/Å
```

The last point's cell, positions and forces are:

```
  volume of cell :      570.67
      direct lattice vectors                 reciprocal lattice vectors
     8.033919654  0.003793074 -0.104088212     0.123813498 -0.071431860 -0.053447496
     4.881936500  8.338918433  0.164370252    -0.000135104  0.120117988 -0.006050600
     3.910358484  0.431636679  8.481642397     0.001522079 -0.003204455  0.117363034

 POSITION                                       TOTAL-FORCE (eV/Angst)
 -----------------------------------------------------------------------------------
     10.19276      6.28546      1.59632         0.006845     -0.006586     -0.001575
      8.65684      0.68254      0.76983        -0.000115     -0.000245      0.000636
     13.67519      6.64250      7.36139         0.004539     -0.002845      0.001914
      6.95953      2.47424      0.46061        -0.000270      0.000878      0.000516
      7.46383      3.39030      3.50462         0.001853     -0.002913     -0.000824
      6.28589      1.20119      2.61489         0.002970      0.000874     -0.000167
      5.72022      4.83142      4.94874        -0.000836     -0.001963      0.000350
      4.23416      2.56791      2.01513         0.001753      0.003104      0.000759
     10.00156      4.10903      6.83353         0.001336     -0.000888     -0.000161
      2.68736      0.65992      2.75407         0.001124      0.002326      0.000546
      7.65551      3.55987      6.04095         0.001397     -0.000285      0.001420
     11.64344      6.37878      5.57233         0.002001     -0.003860     -0.001528
      8.13533      7.37442      8.52298        -0.001855      0.004200     -0.002250
      3.35300      4.38362      0.29915         0.002205      0.000478     -0.001020
      4.54312      0.43361      1.03001         0.000654     -0.001741     -0.002518
      6.29976      2.36974      8.04220        -0.000897     -0.000349      0.001185
     12.62080      4.23683      7.52423         0.000566      0.003498     -0.001023
      5.60188      4.93935      1.25672        -0.003184      0.003837      0.002020
      6.91668      0.78345      5.11301        -0.001882     -0.001626     -0.002989
     12.68106      7.16625      2.59552        -0.007523     -0.001172     -0.000706
      8.74749      0.98391      6.92040        -0.001357      0.003337     -0.000942
     11.29283      8.00155      7.71323        -0.003987     -0.001756      0.001216
      9.62717      7.73884      3.75079         0.000553     -0.000161     -0.000351
      9.49793      4.87557      4.32378         0.000976      0.000350      0.001284
      9.20477      2.91764      1.52650        -0.000386      0.001381      0.001399
     13.88480      7.81042      4.94902         0.001820     -0.000339     -0.000802
      7.33719      6.07276      3.23147        -0.000906      0.001627     -0.002160
      9.85778      2.33577      4.60552         0.000776     -0.000314     -0.000178
      4.44702      1.86031      4.32558         0.001170      0.000452      0.001409
      7.90682      6.20974      5.97030         0.000357      0.003737      0.002206
     11.96857      1.99599      6.82515        -0.000631     -0.000172     -0.000139
     11.75112      4.76537      2.98986        -0.003266     -0.001464      0.000978
      4.50621      0.90044      2.78782         0.001833     -0.002416     -0.000102
     12.60345      2.68837      8.38134         0.001742     -0.000560      0.000123
      7.60627      4.92518      4.66592         0.000527     -0.001750     -0.000313
     11.98048      5.83252      1.39936        -0.009113     -0.002145      0.005726
     12.59840      7.80408      6.40950         0.000620      0.005363     -0.002972
     11.43415      3.75210      5.26011         0.001129      0.002231      0.001218
      8.56889      1.21464      3.09760        -0.001249     -0.001297     -0.000536
      8.59468      2.95529      8.25463        -0.001288     -0.000826     -0.001650
 -----------------------------------------------------------------------------------
    total drift:                               -0.000291      0.016677      0.018154
```

The levels, in eV, are:

```
on the mesh  k = 0.0000 0.0000 0.0000  highest filled -1.8931  lowest empty 3.5424
on the mesh  k = 0.0000 0.5000 0.0000  highest filled -1.9524  lowest empty 3.3049
```

The gap is 3.3049 − (-1.8931) = 5.1980 eV.

Step 4:

```
point 1
DAV:  11    -0.468117082694E+03   -0.64994E-06   -0.35481E-06  2890   0.279E-02
   1 F= -.46811708E+03 E0= -.46811708E+03  d E =-.227757E-42
  in kB       2.54459    -3.43498    -4.60797   -36.35985    -6.49137    -1.77413
  largest force 1201.2 meV/Å
point 2
DAV:  17    -0.468333275029E+03   -0.17024E-06   -0.16356E-06  2410   0.207E-02
   1 F= -.46833328E+03 E0= -.46833328E+03  d E =-.341816E-54
  in kB      -2.84404    -5.14064    -3.47365   -12.96231     0.31137     0.10431
  largest force 134.8 meV/Å
point 3
DAV:  11    -0.468340994416E+03   -0.18590E-05   -0.14772E-05  3920   0.433E-02
   1 F= -.46834099E+03 E0= -.46834099E+03  d E =-.826835E-40
  in kB      -4.53800    -2.71984    -3.62414   -11.54763     1.15219     0.29762
  largest force 102.6 meV/Å
point 4
DAV:  13    -0.468346497631E+03   -0.30726E-07   -0.13296E-05  4360   0.291E-02
   1 F= -.46834650E+03 E0= -.46834650E+03  d E =-.383102E-38
  in kB      -4.72612    -4.78891    -4.01706   -11.75705     1.04515     0.36991
  largest force 87.5 meV/Å
point 5
DAV:  11    -0.468348819583E+03    0.19753E-05   -0.77759E-06  3290   0.302E-02
   1 F= -.46834882E+03 E0= -.46834882E+03  d E =-.891167E-34
  in kB      -4.22183    -4.75696    -3.91922   -12.28906     0.33905     0.01994
  largest force 43.0 meV/Å
point 6
DAV:  10    -0.468349910884E+03   -0.19788E-06   -0.29527E-06  2740   0.253E-02
   1 F= -.46834991E+03 E0= -.46834991E+03  d E =-.731640E-33
  in kB      -3.77032    -3.84841    -3.74815   -12.32128     0.48329     0.06375
  largest force 24.0 meV/Å
point 7
DAV:  11    -0.468350041380E+03   -0.19858E-05   -0.20468E-06  2410   0.210E-02
   1 F= -.46835004E+03 E0= -.46835004E+03  d E =-.272007E-32
  in kB      -3.83986    -3.89770    -3.70003   -12.09337     0.64856     0.16308
  largest force 32.6 meV/Å
point 8
DAV:   8    -0.468350505890E+03   -0.70155E-07   -0.91870E-06  3450   0.293E-02
   1 F= -.46835051E+03 E0= -.46835051E+03  d E =-.413865E-31
  in kB      -3.45556    -3.77088    -3.48287   -12.07945     0.57400     0.06676
  largest force 57.7 meV/Å
point 9
DAV:  17    -0.468313679079E+03    0.55584E-06   -0.10547E-06  2250   0.194E-02
   1 F= -.46831368E+03 E0= -.46831368E+03  d E =-.906594E-37
  in kB      -4.63826    -7.54719    -5.19645   -11.23169     0.61921    -0.86091
  largest force 245.1 meV/Å
point 10
DAV:  15    -0.468348598335E+03   -0.17842E-05   -0.11355E-05  3930   0.350E-02
   1 F= -.46834860E+03 E0= -.46834860E+03  d E =-.621292E-30
  in kB      -3.42507    -4.27649    -3.50657   -11.94723     0.48392    -0.12576
  largest force 25.2 meV/Å
point 11
DAV:   8    -0.468349722647E+03   -0.10272E-05   -0.22757E-06  2460   0.277E-02
   1 F= -.46834972E+03 E0= -.46834972E+03  d E =-.289746E-29
  in kB      -3.71950    -4.24185    -3.82683   -11.97711     0.43100    -0.02688
  largest force 15.0 meV/Å
```

The last point's cell, positions and forces are:

```
  volume of cell :      570.33
      direct lattice vectors                 reciprocal lattice vectors
     8.025161344  0.003609340 -0.089872073     0.124051488 -0.078021841 -0.052835128
     5.321142453  8.310021430  0.222058127    -0.000129374  0.120598756 -0.006709191
     3.932605097  0.478575767  8.526640635     0.001310891 -0.003963099  0.116897319

 POSITION                                       TOTAL-FORCE (eV/Angst)
 -----------------------------------------------------------------------------------
     10.41735      6.15312      1.65132        -0.011808      0.002034      0.000933
      8.77803      0.65007      0.81845        -0.008019      0.009997     -0.001745
     13.98678      6.56873      7.42461        -0.000506     -0.002409      0.002749
      7.07453      2.42600      0.46446         0.007147      0.010921      0.004778
      7.66532      3.45885      3.53455        -0.002209      0.001830      0.006228
      6.40066      1.33394      2.68416        -0.002188     -0.005791     -0.002769
      5.94915      4.88852      5.01801        -0.000035      0.002019      0.001995
      4.31101      2.55618      1.98268        -0.003615     -0.000402      0.001177
     10.16586      4.10518      6.87502         0.000022      0.005160     -0.001184
      2.81651      0.65765      2.76922         0.001130      0.000391      0.001804
      7.83727      3.54975      6.07210        -0.000810      0.001530      0.000515
     11.91524      6.41950      5.68127         0.006097      0.007856      0.001621
     16.39482      7.49030      8.57078         0.002168      0.007931     -0.008976
      3.69748      4.40246      0.29561        -0.005186      0.000827     -0.003979
      4.74291      0.40867      1.06623        -0.001717     -0.002769     -0.001377
      6.45827      2.40597      8.11662        -0.006124     -0.007443      0.003003
     12.76388      4.24679      7.60146         0.004858     -0.006621      0.000068
      5.90062      5.02520      1.35431         0.007623     -0.004270     -0.002067
      6.90203      0.86211      5.18870        -0.002355      0.000660      0.003744
     12.89637      7.18484      2.67705         0.004388     -0.002700     -0.002870
      8.76124      0.93172      6.96310        -0.005358     -0.000678     -0.002893
     11.69331      8.03689      7.84536        -0.000508     -0.002504     -0.005228
     10.21615      7.74233      3.81892         0.000924     -0.001061      0.003883
      9.72442      4.89212      4.36113        -0.001251     -0.001620     -0.000197
      9.31074      2.89351      1.55159         0.000652     -0.001356      0.002878
     14.23210      7.76144      5.02876         0.000610      0.001864      0.002596
      7.60732      6.16599      3.34303         0.008782     -0.010160     -0.006723
      9.99886      2.35329      4.64435        -0.000430      0.000651      0.003300
      4.54056      1.89366      4.33647         0.000260     -0.000227     -0.000725
      8.20703      6.18772      6.07318        -0.001174     -0.000820     -0.005065
     12.14112      1.99673      6.88702         0.000971      0.008567      0.006468
     12.03022      4.74814      3.06331         0.000187     -0.004152      0.002502
      4.63566      0.93081      2.80295         0.003348     -0.000607     -0.004067
     12.74225      2.69365      8.44979         0.005494     -0.005507     -0.005482
      7.83166      4.95718      4.73556        -0.000852     -0.001414      0.004351
     12.23958      5.84194      1.47668         0.002843      0.001585      0.011364
     12.95337      7.79355      6.50349        -0.002134      0.000690     -0.003137
     11.60853      3.77481      5.30644        -0.001665     -0.001711     -0.002020
      8.69090      1.24178      3.14112         0.001542     -0.002284     -0.002221
      8.75293      2.92748      8.26952        -0.001102      0.001992     -0.003229
 -----------------------------------------------------------------------------------
    total drift:                               -0.001788     -0.017622      0.005076
```

The levels, in eV, are:

```
on the mesh  k = 0.0000 0.0000 0.0000  highest filled -1.9059  lowest empty 3.5334
on the mesh  k = 0.0000 0.5000 0.0000  highest filled -1.9648  lowest empty 3.2932
```

The gap is 3.2932 − (-1.9059) = 5.1991 eV.

Step 5:

```
point 1
DAV:  12    -0.467850018490E+03   -0.11955E-05   -0.52452E-06  2910   0.475E-02
   1 F= -.46785002E+03 E0= -.46785002E+03  d E =-.399352E-67
  in kB       1.68655    -3.21496    -4.58319   -40.69078    -6.73016    -2.04720
  largest force 1200.4 meV/Å
point 2
DAV:  15    -0.468063540122E+03   -0.13518E-05   -0.11289E-05  3470   0.287E-02
   1 F= -.46806354E+03 E0= -.46806354E+03  d E =-.201600E-27
  in kB      -2.98694    -5.03314    -3.57199   -15.71172     0.26112     0.43637
  largest force 142.2 meV/Å
point 3
DAV:  35    -0.468071236998E+03    0.12557E-05   -0.18880E-06  2350   0.204E-02
   1 F= -.46807124E+03 E0= -.46807124E+03  d E =-.556412E-60
  in kB      -2.89840    -1.56192    -3.05752   -15.26701     1.41035     0.60132
  largest force 125.7 meV/Å
point 4
DAV:  13    -0.468081123128E+03   -0.20614E-06   -0.33336E-06  2810   0.240E-02
   1 F= -.46808112E+03 E0= -.46808112E+03  d E =-.382519E-21
  in kB      -4.23219    -4.52123    -3.94096   -16.34467     0.77155     0.17318
  largest force 54.9 meV/Å
point 5
DAV:  14    -0.468083921273E+03   -0.44871E-06   -0.11777E-06  2400   0.210E-02
   1 F= -.46808392E+03 E0= -.46808392E+03  d E =-.732848E-52
  in kB      -4.88100    -5.53228    -4.54005   -16.04789     0.01362    -0.33366
  largest force 109.0 meV/Å
point 6
DAV:  13    -0.468087820410E+03   -0.14233E-05   -0.36080E-06  2890   0.264E-02
   1 F= -.46808782E+03 E0= -.46808782E+03  d E =-.179909E-56
  in kB      -5.45243    -6.42705    -5.41692   -14.34746     0.23172    -0.11501
  largest force 226.0 meV/Å
point 7
DAV:  14    -0.468099556006E+03   -0.10437E-05   -0.16056E-06  2410   0.247E-02
   1 F= -.46809956E+03 E0= -.46809956E+03  d E =-.292736E-58
  in kB      -5.60249    -5.62212    -5.86538   -12.54661     1.18118     0.03249
  largest force 282.2 meV/Å
point 8
DAV:  14    -0.468112919111E+03   -0.19101E-05   -0.13827E-05  3910   0.316E-02
   1 F= -.46811292E+03 E0= -.46811292E+03  d E =-.112737E-24
  in kB      -4.78469    -4.61822    -5.33315   -11.16092     2.04974     0.56431
  largest force 212.0 meV/Å
point 9
DAV:  14    -0.468120783972E+03    0.36768E-06   -0.15924E-06  2420   0.253E-02
   1 F= -.46812078E+03 E0= -.46812078E+03  d E =-.359219E-24
  in kB      -4.69551    -4.43880    -5.01918   -10.97251     1.75488     0.22701
  largest force 228.8 meV/Å
point 10
DAV:  12    -0.468073188745E+03   -0.66167E-06   -0.57368E-06  3220   0.243E-02
   1 F= -.46807319E+03 E0= -.46807319E+03  d E =-.318593E-21
  in kB       3.27959     1.46185     3.90960   -16.24994    -1.46729    -0.99398
  largest force 893.0 meV/Å
point 11
DAV:  14    -0.468128084301E+03   -0.11300E-05   -0.16107E-06  2400   0.216E-02
   1 F= -.46812808E+03 E0= -.46812808E+03  d E =-.242856E-22
  in kB      -3.96642    -3.80558    -4.27815   -12.69873     0.39263     0.29491
  largest force 130.5 meV/Å
point 12
DAV:  10    -0.468129258910E+03   -0.13005E-05   -0.18720E-05  5340   0.352E-02
   1 F= -.46812926E+03 E0= -.46812926E+03  d E =-.355544E-23
  in kB      -3.60242    -4.05694    -3.14622   -12.76793     0.28668    -0.09638
  largest force 66.4 meV/Å
point 13
DAV:  10    -0.468129480273E+03   -0.12446E-05   -0.27423E-06  2480   0.261E-02
   1 F= -.46812948E+03 E0= -.46812948E+03  d E =-.127796E-22
  in kB      -3.46900    -4.05242    -3.75372   -12.74843     0.49007    -0.05703
  largest force 84.0 meV/Å
point 14
DAV:  10    -0.468128065377E+03   -0.18727E-05   -0.21211E-06  2590   0.232E-02
   1 F= -.46812807E+03 E0= -.46812807E+03  d E =-.330576E-20
  in kB      -3.57791    -4.12400    -4.36847   -12.53287     0.71679     0.15530
  largest force 114.3 meV/Å
point 15
DAV:  10    -0.468130028468E+03   -0.45347E-06   -0.17756E-06  2430   0.253E-02
   1 F= -.46813003E+03 E0= -.46813003E+03  d E =-.280242E-21
  in kB      -3.76625    -4.00307    -3.87569   -12.57605     0.54212     0.03353
  largest force 26.2 meV/Å
point 16
DAV:   9    -0.468129812976E+03    0.98902E-07   -0.24191E-06  2550   0.259E-02
   1 F= -.46812981E+03 E0= -.46812981E+03  d E =-.563528E-20
  in kB      -3.80268    -3.97977    -3.71970   -12.60432     0.54060     0.05055
  largest force 51.3 meV/Å
point 17
DAV:   8    -0.468129993435E+03   -0.89892E-06   -0.73620E-06  3300   0.293E-02
   1 F= -.46812999E+03 E0= -.46812999E+03  d E =-.163484E-20
  in kB      -3.75206    -4.07929    -3.76128   -12.60990     0.51020    -0.02544
  largest force 11.4 meV/Å
point 18
DAV:   8    -0.468130034122E+03    0.12062E-05   -0.68133E-06  3230   0.256E-02
   1 F= -.46813003E+03 E0= -.46813003E+03  d E =-.500684E-20
  in kB      -3.64857    -4.12104    -3.49888   -12.66648     0.49373    -0.10879
  largest force 41.9 meV/Å
point 19
DAV:   8    -0.468129994123E+03   -0.29081E-06   -0.13973E-05  4080   0.281E-02
   1 F= -.46812999E+03 E0= -.46812999E+03  d E =-.790511E-20
  in kB      -3.73324    -4.05611    -3.73916   -12.60896     0.51608    -0.01916
  largest force 16.9 meV/Å
```

The last point's cell, positions and forces are:

```
  volume of cell :      566.33
      direct lattice vectors                 reciprocal lattice vectors
     8.044832012  0.001866838 -0.128793849     0.123504542 -0.085200339 -0.051134111
     5.775509365  8.209685874  0.270536080    -0.000153228  0.122172179 -0.007800229
     3.914327643  0.550018732  8.537851860     0.001867926 -0.005156480  0.116601283

 POSITION                                       TOTAL-FORCE (eV/Angst)
 -----------------------------------------------------------------------------------
     10.67234      6.07186      1.47793         0.000768      0.000652     -0.002242
      0.87425      0.59316      0.93832         0.000076     -0.000824     -0.004816
     14.36664      6.37132      7.25091         0.004146      0.001232     -0.003708
      7.25344      2.38655      0.47469         0.001599      0.003639      0.002510
      7.92901      3.55194      3.45593        -0.007766      0.001476      0.000910
      6.68373      1.34152      2.99209        -0.005272      0.001839     -0.008017
      6.13162      4.97166      4.87231         0.001435      0.000459      0.004241
      4.74137      2.58231      1.91650        -0.014632     -0.001920      0.002804
     10.32599      4.13947      6.86800         0.000019     -0.003065     -0.003414
      3.08116      0.80689      2.61096        -0.005665     -0.014162      0.007258
      7.98114      3.65451      6.02291        -0.000798     -0.003291      0.001451
     12.07129      6.32948      5.88015        -0.000010      0.002472      0.002376
     16.72553      7.43586      8.48376        -0.000184      0.005255      0.003023
      3.98888      4.30489      0.24084         0.002446      0.003152      0.000195
      5.18177      0.40917      1.13362        -0.011291      0.000045     -0.002565
      6.58409      2.37880      8.14248         0.000679      0.005257     -0.000740
     12.93170      4.23467      7.55025        -0.001261      0.005569      0.004941
      6.14959      4.93022      1.41346         0.000017      0.003583     -0.001847
      6.39155      0.86706      5.71705         0.003247     -0.001407      0.002374
     13.15398      7.08048      2.59096         0.005183      0.004585      0.000735
      8.67007      0.84353      7.00896         0.002494      0.004686     -0.001758
     12.23413      7.67844      8.28996         0.015492      0.004357     -0.004811
     10.75368      7.68233      3.90033         0.004406     -0.006065     -0.005293
      9.93170      4.94332      4.33996         0.000350     -0.007739     -0.004997
      9.50694      2.87282      1.47752         0.003033     -0.003271      0.005819
     14.21567      7.81729      5.02731         0.000756      0.004075     -0.002436
      7.84910      6.30989      3.31034        -0.002172     -0.001347      0.000308
     10.16313      2.38037      4.66304        -0.001928     -0.004287     -0.004401
      4.63235      2.00233      4.29524        -0.002084     -0.007759      0.001609
      8.43182      6.31541      5.95246         0.007822     -0.002449      0.001027
     12.22409      2.00256      6.88435        -0.000994      0.003121      0.001423
     12.16568      4.67644      2.98965         0.004754      0.004789     -0.000571
      4.91227      0.98795      2.83066        -0.001526     -0.001102      0.000390
     12.89211      2.68528      8.41113        -0.001892      0.000565     -0.001323
      8.02337      5.03905      4.66872        -0.001508     -0.003524      0.001898
     12.50721      5.75761      1.40282         0.003973      0.007705      0.002651
     13.18229      7.67882      6.69015         0.002104      0.003284      0.003012
     11.79565      3.87422      5.29746        -0.002405     -0.003355      0.000514
      8.99783      1.28525      3.09445        -0.001387     -0.006191      0.001347
      8.95193      2.90245      8.21228        -0.002029     -0.000040      0.000122
 -----------------------------------------------------------------------------------
    total drift:                                0.024056     -0.027187      0.001386
```

The levels, in eV, are:

```
on the mesh  k = 0.0000 0.5000 0.5000  highest filled -1.9097  lowest empty 3.3689
on the mesh  k = 0.0000 0.5000 0.0000  highest filled -1.9469  lowest empty 3.2470
```

The gap is 3.2470 − (-1.9097) = 5.1567 eV.

Step 6:

```
point 1
DAV:  15    -0.467595218979E+03    0.41029E-06   -0.30666E-06  2750   0.221E-02
   1 F= -.46759522E+03 E0= -.46759522E+03  d E =-.544549E-77
  in kB       3.85598    -1.79912    -5.69482   -44.08008    -5.72302    -0.33204
  largest force 1449.0 meV/Å
point 2
DAV:  14    -0.467828287720E+03   -0.56728E-06   -0.53700E-06  3440   0.234E-02
   1 F= -.46782829E+03 E0= -.46782829E+03  d E =-.362695E-44
  in kB      -2.67215    -5.57840    -5.53486   -16.88207     0.24046     0.70438
  largest force 192.9 meV/Å
point 3
DAV:  18    -0.467832929949E+03    0.19350E-06   -0.12163E-06  2400   0.189E-02
   1 F= -.46783293E+03 E0= -.46783293E+03  d E =-.140763E-25
  in kB      -4.13569    -0.88354    -2.62158   -16.21204     1.62082     0.09890
  largest force 195.4 meV/Å
point 4
DAV:  15    -0.467843371061E+03   -0.19808E-05   -0.68142E-06  3320   0.307E-02
   1 F= -.46784337E+03 E0= -.46784337E+03  d E =-.200847E-25
  in kB      -3.47980    -3.87857    -3.25010   -17.62324     0.51314     0.21447
  largest force 39.2 meV/Å
point 5
DAV:  11    -0.467844720928E+03   -0.14454E-05   -0.40822E-06  2770   0.264E-02
   1 F= -.46784472E+03 E0= -.46784472E+03  d E =-.121855E-27
  in kB      -4.41734    -3.88572    -4.20777   -17.34089     0.61964     0.02977
  largest force 44.5 meV/Å
point 6
DAV:  12    -0.467845543035E+03   -0.10600E-05   -0.10717E-06  2400   0.206E-02
   1 F= -.46784554E+03 E0= -.46784554E+03  d E =-.595987E-28
  in kB      -4.33677    -4.24247    -4.24738   -17.11418     0.57481     0.29909
  largest force 39.7 meV/Å
point 7
DAV:  10    -0.467845954319E+03   -0.14734E-05   -0.18001E-06  2400   0.270E-02
   1 F= -.46784595E+03 E0= -.46784595E+03  d E =-.609398E-26
  in kB      -3.61321    -4.37560    -3.93046   -17.29845     0.56032     0.39392
  largest force 30.6 meV/Å
point 8
DAV:  10    -0.467846238430E+03    0.80581E-07   -0.17037E-06  2500   0.247E-02
   1 F= -.46784624E+03 E0= -.46784624E+03  d E =-.139539E-26
  in kB      -3.32669    -4.04956    -3.43760   -17.54896     0.50570     0.16800
  largest force 22.0 meV/Å
point 9
DAV:   9    -0.467845620636E+03   -0.12404E-05   -0.15338E-05  4300   0.327E-02
   1 F= -.46784562E+03 E0= -.46784562E+03  d E =-.293148E-25
  in kB      -3.47038    -3.81667    -3.49874   -17.45240     0.44791     0.14753
  largest force 16.5 meV/Å
```

The last point's cell, positions and forces are:

```
  volume of cell :      566.25
      direct lattice vectors                 reciprocal lattice vectors
     8.040986299  0.002034492 -0.107170514     0.123705918 -0.091564370 -0.051027988
     6.211236250  8.217348170  0.312580908    -0.000139993  0.122110948 -0.008185542
     3.952768135  0.577431959  8.546459168     0.001556362 -0.005614319  0.116667023

 POSITION                                       TOTAL-FORCE (eV/Angst)
 -----------------------------------------------------------------------------------
     11.01675      6.11411      1.45534        -0.000387     -0.004547     -0.000369
      0.95679      0.61838      0.99951        -0.001012      0.000952      0.003026
     14.69464      6.30653      7.26450         0.004385     -0.010573      0.009102
      7.34202      2.40257      0.51033         0.003806      0.006676     -0.001034
      8.10040      3.56216      3.52259         0.001783      0.003784      0.001318
      6.79738      1.36599      2.99953        -0.002579     -0.006757      0.002171
      6.35583      5.06032      4.86838         0.001377      0.003595      0.001832
      4.83439      2.57284      1.88412         0.004560     -0.002999      0.001729
     10.49384      4.16960      6.88904         0.002811      0.005780      0.000991
      3.18616      0.82345      2.63110         0.002834      0.002271     -0.000763
      8.14411      3.72026      6.06758         0.000278      0.002286     -0.000424
     12.36965      6.38713      5.98160         0.005270      0.001391      0.000941
      9.13181      7.41333      8.61999        -0.004653      0.000137     -0.001301
      4.31178      4.31414      0.22378         0.001161      0.000942     -0.000322
      5.29566      0.39510      1.15080        -0.000998     -0.003925      0.001007
      6.72641      2.42672      8.20552        -0.002138     -0.003317      0.001931
     13.07929      4.27947      7.62894         0.003347      0.004919     -0.001073
      6.45690      4.85470      1.49120         0.003032      0.003203     -0.001842
      6.40237      0.92362      5.76857        -0.003670      0.008571      0.003768
     13.52029      7.05913      2.61047        -0.004892     -0.004533     -0.000748
      8.68656      0.77423      7.03244        -0.002595      0.000701     -0.001456
     12.65610      7.72277      8.37255        -0.002528     -0.005839     -0.002891
     11.27451      7.72205      3.97119        -0.002657      0.000518      0.000619
     10.14971      4.93015      4.33136         0.002262     -0.000905     -0.002223
      9.59932      2.88990      1.54950         0.001125      0.002247     -0.003238
     14.57280      7.81744      5.07172        -0.002050     -0.001979     -0.000440
      8.13945      6.34526      3.31664         0.001747      0.000899      0.001156
     10.31509      2.39345      4.75132         0.000366     -0.002567      0.000222
      4.74966      2.05341      4.27793        -0.002981      0.000745     -0.000851
      8.74239      6.36174      5.94344         0.000819      0.003679     -0.005496
     12.36880      2.05054      6.95377        -0.001943     -0.000266      0.002376
     12.41604      4.69502      3.02568        -0.000667     -0.002578     -0.001405
      5.02668      1.00675      2.83452         0.001967      0.000809      0.001155
     13.02856      2.73121      8.48995        -0.001278     -0.008344      0.001988
      8.24452      5.08346      4.69272         0.001847      0.006420     -0.004581
     12.84517      5.74768      1.43862        -0.001176      0.003664      0.000660
     13.56766      7.68548      6.75231        -0.012453     -0.006913     -0.008269
     11.98319      3.91019      5.35149         0.004383     -0.003632     -0.003159
      9.12402      1.31720      3.17966         0.003153      0.008704      0.006743
      9.11717      2.87774      8.20004        -0.001654     -0.003220     -0.000848
 -----------------------------------------------------------------------------------
    total drift:                                0.010554      0.016224      0.005496
```

The levels, in eV, are:

```
on the mesh  k = 0.0000 0.5000 0.5000  highest filled -1.9594  lowest empty 3.2891
on the mesh  k = 0.0000 0.5000 0.0000  highest filled -1.9887  lowest empty 3.1845
```

The gap is 3.1845 − (-1.9594) = 5.1439 eV.

Step 7:

```
point 1
DAV:  16    -0.467212978562E+03    0.82736E-06   -0.12496E-06  2400   0.167E-02
   1 F= -.46721298E+03 E0= -.46721298E+03  d E =-.235192E-73
  in kB       3.94318    -1.33897    -6.11519   -49.35957    -5.47879    -0.35081
  largest force 1438.5 meV/Å
point 2
DAV:  15    -0.467446657517E+03    0.15282E-06   -0.14274E-06  2490   0.184E-02
   1 F= -.46744666E+03 E0= -.46744666E+03  d E =-.797512E-43
  in kB      -3.02036    -5.48976    -5.45801   -20.87452     0.33399     0.60374
  largest force 204.2 meV/Å
point 3
DAV:  19    -0.467453016391E+03   -0.11902E-05   -0.93440E-07  2400   0.223E-02
   1 F= -.46745302E+03 E0= -.46745302E+03  d E =-.105909E-30
  in kB      -3.41162    -0.51282    -2.72103   -21.63090     1.23570     0.48024
  largest force 171.4 meV/Å
point 4
DAV:  15    -0.467462914032E+03    0.49842E-06   -0.14237E-06  2400   0.219E-02
   1 F= -.46746291E+03 E0= -.46746291E+03  d E =-.549261E-29
  in kB      -5.14047    -5.84282    -5.09269   -22.33095     0.38604     0.33395
  largest force 56.8 meV/Å
point 5
DAV:  14    -0.467462155024E+03   -0.14066E-05   -0.52274E-06  2990   0.269E-02
   1 F= -.46746216E+03 E0= -.46746216E+03  d E =-.650787E-32
  in kB      -2.64784    -1.59933    -1.35784   -22.84249     0.57418     0.22720
  largest force 81.3 meV/Å
point 6
DAV:   9    -0.467465016961E+03    0.14809E-05   -0.17266E-05  4570   0.387E-02
   1 F= -.46746502E+03 E0= -.46746502E+03  d E =-.855878E-30
  in kB      -3.09974    -3.27116    -3.04332   -22.60707     0.44763     0.49942
  largest force 26.9 meV/Å
point 7
DAV:  13    -0.467463348729E+03    0.60691E-06   -0.13459E-06  2370   0.223E-02
   1 F= -.46746335E+03 E0= -.46746335E+03  d E =-.113933E-26
  in kB      -3.93275    -4.77129    -4.87200   -22.10979     0.58388     0.20114
  largest force 51.2 meV/Å
point 8
DAV:  10    -0.467462749084E+03    0.17456E-05   -0.16709E-06  2460   0.220E-02
   1 F= -.46746275E+03 E0= -.46746275E+03  d E =-.156981E-26
  in kB      -3.73410    -4.45650    -4.43365   -21.88152     0.46347     0.34617
  largest force 41.2 meV/Å
point 9
DAV:  10    -0.467463423395E+03   -0.71748E-06   -0.20197E-06  2560   0.245E-02
   1 F= -.46746342E+03 E0= -.46746342E+03  d E =-.427734E-28
  in kB      -3.20112    -3.28266    -2.73515   -22.07284     0.40759     0.49308
  largest force 45.4 meV/Å
point 10
DAV:  10    -0.467464593924E+03   -0.11589E-06   -0.11717E-06  2400   0.238E-02
   1 F= -.46746459E+03 E0= -.46746459E+03  d E =-.191748E-27
  in kB      -3.36477    -3.50944    -3.24165   -22.12487     0.48520     0.39212
  largest force 17.0 meV/Å
point 11
DAV:  11    -0.467462365135E+03    0.63139E-06   -0.11536E-06  2400   0.194E-02
   1 F= -.46746237E+03 E0= -.46746237E+03  d E =-.179229E-25
  in kB      -4.17918    -4.61524    -4.48187   -22.25515     0.59832     0.19927
  largest force 34.8 meV/Å
point 12
DAV:   9    -0.467464608686E+03    0.10077E-05   -0.50041E-06  2990   0.301E-02
   1 F= -.46746461E+03 E0= -.46746461E+03  d E =-.346290E-26
  in kB      -3.80223    -4.19405    -3.98727   -22.20143     0.54200     0.32561
  largest force 11.3 meV/Å
```

The last point's cell, positions and forces are:

```
  volume of cell :      568.89
      direct lattice vectors                 reciprocal lattice vectors
     8.039202868  0.002514041 -0.074798441     0.123946245 -0.097542866 -0.051020026
     6.649699163  8.257884338  0.366670498    -0.000117940  0.121572773 -0.008589826
     4.005264905  0.609104375  8.565729788     0.001087383 -0.006055900  0.116666465

 POSITION                                       TOTAL-FORCE (eV/Angst)
 -----------------------------------------------------------------------------------
     11.36298      6.18478      1.47460         0.000519     -0.000875      0.000441
      1.04748      0.65645      1.06968        -0.001986     -0.000354      0.000370
     15.04097      6.29917      7.32446         0.003978     -0.007814     -0.003315
      7.42798      2.41029      0.54058        -0.000805      0.001922      0.001742
      8.26789      3.57392      3.62969        -0.000516      0.001716      0.002544
      6.91253      1.36730      3.00447         0.001384      0.002931      0.001136
      6.59612      5.17473      4.88906         0.002831     -0.003362     -0.002018
      4.95289      2.57971      1.86951         0.000817     -0.001812     -0.001886
     10.68197      4.20662      6.93060        -0.002250     -0.001513     -0.002378
      3.28496      0.88121      2.65489        -0.000375     -0.001609      0.000099
      8.32102      3.81789      6.14479        -0.000733      0.000480     -0.003541
     12.71165      6.50401      6.10422        -0.005075     -0.000769     -0.003659
      9.57687      7.40602      8.64845        -0.000007     -0.000814      0.001957
      4.61671      4.32968      0.23395         0.000274     -0.001408      0.001028
      5.38054      0.38893      1.16893        -0.000541      0.002645     -0.000731
      6.88557      2.48508      8.28430         0.003001     -0.002124      0.000460
     13.24758      4.33270      7.72059         0.001177     -0.003423     -0.001506
      6.75768      4.80042      1.56529         0.001392      0.003237     -0.003973
      6.46454      1.00330      5.80608        -0.001300      0.004540     -0.003044
     13.88449      7.04834      2.65366        -0.000106     -0.000585     -0.000061
      8.72141      0.72900      7.06760         0.000919     -0.004314     -0.000203
     13.08899      7.83170      8.46153         0.000951      0.003394      0.002183
     11.77241      7.80884      4.06652        -0.000113      0.002804     -0.000484
     10.37445      4.89993      4.34139        -0.001490     -0.001058      0.000709
      9.67751      2.92696      1.62776         0.000638      0.000235      0.003328
     14.97726      7.85811      5.14167         0.001312      0.001226      0.001523
      8.45007      6.37062      3.32804        -0.000485     -0.002283      0.002135
     10.47841      2.40202      4.87324        -0.001408     -0.000768     -0.000386
      4.87769      2.11356      4.26910        -0.000372     -0.000956      0.000216
      9.08021      6.42232      5.94514        -0.000712     -0.002474      0.001944
     12.53724      2.10380      7.04027        -0.001811      0.000273      0.000770
     12.67899      4.72345      3.08066        -0.001486      0.002042     -0.000411
      5.13799      1.03276      2.84274        -0.001200      0.001409     -0.000273
     13.18287      2.78702      8.58754        -0.001044      0.000420     -0.003274
      8.47956      5.14469      4.73793        -0.002851     -0.002586     -0.001685
     13.17768      5.75018      1.49590        -0.001962     -0.002703      0.003987
     13.98353      7.74490      6.83312         0.005900      0.009402      0.002123
     12.18389      3.93585      5.42567         0.000253     -0.000527      0.003484
      9.24631      1.37170      3.28358         0.001672      0.003507      0.000738
      9.28815      2.87764      8.21178         0.001612      0.001947     -0.000091
 -----------------------------------------------------------------------------------
    total drift:                                0.024577      0.038976     -0.028336
```

The levels, in eV, are:

```
on the mesh  k = 0.0000 0.5000 0.5000  highest filled -2.0260  lowest empty 3.1676
on the mesh  k = 0.0000 0.5000 0.0000  highest filled -2.0320  lowest empty 3.0745
```

The gap is 3.0745 − (-2.0260) = 5.1005 eV.

Step 8:

```
point 1
DAV:  14    -0.466738453641E+03   -0.13081E-05   -0.11633E-06  2400   0.178E-02
   1 F= -.46673845E+03 E0= -.46673845E+03  d E =-.136914E-68
  in kB       3.71215    -1.05669    -6.61064   -53.92861    -5.01287    -0.53156
  largest force 1357.7 meV/Å
point 2
DAV:  13    -0.466991557832E+03   -0.11721E-05   -0.57728E-06  3590   0.215E-02
   1 F= -.46699156E+03 E0= -.46699156E+03  d E =-.392982E-23
  in kB      -1.85145    -2.71667    -4.48184   -25.89626     0.17056     1.34234
  largest force 207.6 meV/Å
point 3
DAV:  12    -0.467001174023E+03    0.10793E-05   -0.36467E-06  2690   0.286E-02
   1 F= -.46700117E+03 E0= -.46700117E+03  d E =-.203516E-48
  in kB      -3.80442    -1.74493    -3.42217   -24.29386     1.23156     0.68809
  largest force 263.3 meV/Å
point 4
DAV:  13    -0.467021851000E+03    0.40216E-06   -0.42127E-06  2940   0.265E-02
   1 F= -.46702185E+03 E0= -.46702185E+03  d E =-.124841E-41
  in kB      -5.49467    -2.28484    -2.72704   -22.14930     1.51175     0.97534
  largest force 459.5 meV/Å
point 5
DAV:  13    -0.467047352720E+03    0.16361E-05   -0.29106E-06  2650   0.252E-02
   1 F= -.46704735E+03 E0= -.46704735E+03  d E =-.822941E-35
  in kB      -6.69082    -3.31685    -2.33403   -20.46573     1.40485     1.15902
  largest force 474.0 meV/Å
point 6
DAV:  17    -0.467081409737E+03   -0.13741E-05   -0.78149E-07  2400   0.172E-02
   1 F= -.46708141E+03 E0= -.46708141E+03  d E =-.177972E-16
  in kB      -7.12509    -4.62413    -3.04254   -18.11444     1.08075     1.74568
  largest force 591.8 meV/Å
point 7
DAV:  13    -0.467084573554E+03    0.11445E-05   -0.24579E-06  2570   0.270E-02
   1 F= -.46708457E+03 E0= -.46708457E+03  d E =-.672359-128
  in kB      -7.25051    -9.93425    -5.93712   -18.52490    -1.19962    -0.47469
  largest force 1366.7 meV/Å
point 8
DAV:  15    -0.467191774094E+03    0.36240E-06   -0.29500E-06  2900   0.228E-02
   1 F= -.46719177E+03 E0= -.46719177E+03  d E =-.320775-145
  in kB      -2.95202    -6.09096    -5.77161   -14.14302     1.11379     1.49185
  largest force 292.6 meV/Å
point 9
DAV:  17    -0.467260996078E+03    0.17494E-05   -0.13656E-06  2500   0.219E-02
   1 F= -.46726100E+03 E0= -.46726100E+03  d E =-.700487-163
  in kB      -3.28027    -1.91577    -5.39860   -11.05696     2.32241     1.63953
  largest force 379.7 meV/Å
point 10
DAV:  15    -0.467323661324E+03    0.14945E-05   -0.21754E-06  2630   0.241E-02
   1 F= -.46732366E+03 E0= -.46732366E+03  d E =-.193006E-15
  in kB      -6.33376    -1.36114    -3.40296   -10.87548     2.00335    -0.61458
  largest force 318.6 meV/Å
point 11
DAV:  12    -0.467375604083E+03   -0.34124E-06   -0.11969E-05  3900   0.363E-02
   1 F= -.46737560E+03 E0= -.46737560E+03  d E =-.125941E-11
  in kB      -6.35413    -4.24525    -6.13237   -10.22654     1.82593    -0.93109
  largest force 359.9 meV/Å
point 12
DAV:  14    -0.467399291036E+03   -0.65194E-06   -0.55063E-06  3070   0.284E-02
   1 F= -.46739929E+03 E0= -.46739929E+03  d E =-.435409-167
  in kB      -2.30420    -1.27240    -3.65933    -8.15983     0.59863    -0.38033
  largest force 574.0 meV/Å
point 13
DAV:  17    -0.467415252491E+03    0.60480E-06   -0.12517E-06  2410   0.172E-02
   1 F= -.46741525E+03 E0= -.46741525E+03  d E =-.111358-172
  in kB      -3.63733    -4.48605    -2.98985    -7.18043     1.05356     0.02883
  largest force 408.7 meV/Å
point 14
DAV:  15    -0.467388041813E+03   -0.76696E-06   -0.14075E-06  2400   0.245E-02
   1 F= -.46738804E+03 E0= -.46738804E+03  d E =-.619556-153
  in kB      -3.10191    -3.70684    -2.24729   -11.16591     2.16954    -0.03992
  largest force 565.8 meV/Å
point 15
DAV:  14    -0.467433190591E+03    0.67215E-06   -0.35945E-06  2850   0.236E-02
   1 F= -.46743319E+03 E0= -.46743319E+03  d E =-.365046-153
  in kB      -3.87480    -3.44748    -4.34788    -7.75280     0.49069    -0.03837
  largest force 125.0 meV/Å
point 16
DAV:  11    -0.467438290909E+03    0.99356E-06   -0.34617E-06  2920   0.267E-02
   1 F= -.46743829E+03 E0= -.46743829E+03  d E =-.178319-153
  in kB      -2.79878    -2.44223    -2.80936    -8.38792     0.89560    -0.28129
  largest force 263.5 meV/Å
point 17
DAV:  14    -0.467438646435E+03    0.16763E-05   -0.10942E-06  2400   0.186E-02
   1 F= -.46743865E+03 E0= -.46743865E+03  d E =-.121371-139
  in kB      -4.57208    -3.81360    -3.74867    -7.21687     0.44424     0.34240
  largest force 451.1 meV/Å
point 18
DAV:  12    -0.467435570555E+03    0.12484E-05   -0.16022E-05  4500   0.349E-02
   1 F= -.46743557E+03 E0= -.46743557E+03  d E =-.807787-135
  in kB      -5.31447    -7.21745    -6.20292    -9.12699     1.06168    -0.28640
  largest force 428.2 meV/Å
point 19
DAV:  11    -0.467438671070E+03   -0.31089E-06   -0.90341E-06  3810   0.332E-02
   1 F= -.46743867E+03 E0= -.46743867E+03  d E =-.755562-139
  in kB      -4.51769    -3.74414    -3.70180    -7.21846     0.43939     0.33758
  largest force 451.5 meV/Å
```

The last point's cell, positions and forces are:

```
  volume of cell :      598.34
      direct lattice vectors                 reciprocal lattice vectors
     7.901963529  0.007815776  0.265145528     0.128427408 -0.093404235 -0.053173328
     6.994944677  9.041796101  1.011796070     0.000346364  0.111853602 -0.013619598
     4.319835958  1.035546502  8.614486322    -0.003993552 -0.010262634  0.119319816

 POSITION                                       TOTAL-FORCE (eV/Angst)
 -----------------------------------------------------------------------------------
     11.64438      6.67932      2.30943         0.019110     -0.027737      0.013202
      8.96938      1.06276      1.57554        -0.016235     -0.033335      0.006228
     15.43540      7.60644      8.30043         0.007738      0.015539     -0.031329
      7.31524      2.76021      1.03147        -0.012150     -0.000402     -0.020560
      8.19461      4.23725      4.17587         0.011724     -0.024870      0.019608
      6.76581      1.10452      3.29067         0.036903      0.006814     -0.025586
      6.93824      6.18161      5.51355         0.006372      0.000206     -0.017716
      4.89627      2.63155      2.43153        -0.022985     -0.008401      0.002220
     10.98193      4.56819      7.29765         0.033729      0.007303     -0.035876
      3.10019      1.03645      3.04323        -0.027397      0.014477     -0.018097
      8.55590      4.53319      6.67528         0.003618     -0.070463      0.010154
     13.37639      8.57854      6.83942        -0.307757     -0.183112     -0.198607
     10.13600      8.23160      8.93473        -0.006452     -0.066848      0.107917
      4.88512      4.65076      0.75647         0.034827      0.008269      0.000779
      5.10685      0.48255      1.41252         0.010605     -0.001076     -0.006391
      7.22688      3.17557      8.54056         0.006983     -0.027932     -0.002633
     13.45879      4.92215      8.02141        -0.008998      0.000014      0.005958
      7.21743      5.37851      1.74048        -0.103749      0.015878     -0.002593
      7.48315      1.93172      5.83806        -0.033408      0.199500     -0.012130
     14.07442      7.56997      3.27468        -0.008730     -0.044701     -0.025833
      9.30003      1.25502      7.45132        -0.058711     -0.017895     -0.038550
     13.83534      9.61429      9.28753        -0.066506      0.071040      0.084369
     11.81381      8.34658      4.75168         0.007438     -0.014583      0.018614
     10.57067      5.21325      4.75203         0.054114     -0.029590     -0.011908
      9.56907      3.41301      1.98730        -0.000669     -0.030810     -0.006612
     15.93474      9.07837      6.11277        -0.008039      0.102610      0.022353
      8.83357      6.88807      3.71772         0.015256      0.070042     -0.038269
     10.46053      2.78265      5.35146         0.031937      0.000011     -0.026727
      4.87194      1.75259      4.76947         0.010904      0.074168      0.091010
      9.56018      6.96793      6.39626         0.025853      0.054779      0.049197
     12.78796      2.58676      7.66004         0.005084     -0.016399      0.013943
      5.24069      5.04523      3.44331         0.011403      0.049189     -0.048077
      4.96244      0.90168      3.16093        -0.023311      0.050061      0.029845
     13.37665      3.54254      9.10671         0.035611      0.034062      0.020010
      8.75070      5.79585      5.21215        -0.100802      0.017880     -0.034224
      5.54234      6.20927      1.88548         0.055202      0.025319     -0.040646
     14.81939      9.27102      7.75417         0.412557     -0.056438      0.174435
     12.28197      3.93623      5.73971        -0.064420     -0.050757     -0.027278
      8.96816      1.94602      3.78744         0.063257     -0.123379     -0.033816
      9.51401      3.55342      8.72995        -0.029906      0.011565      0.033617
 -----------------------------------------------------------------------------------
    total drift:                                0.059967      0.069042     -0.012113
```

The levels, in eV, are:

```
on the mesh  k = 0.3333 0.5000 0.5000  highest filled -2.3856  lowest empty 3.0858
on the mesh  k = 0.0000 0.5000 0.0000  highest filled -2.4119  lowest empty 2.8822
```

The gap is 2.8822 − (-2.3856) = 5.2678 eV.

The table follows the longest of each kind of bond that the unstrained crystal has, which are the contacts within 1.2 times an atom's nearest distance and under 1 Å longer than the sum of the covalent radii, or else under 1.1 times that sum, counting only a cation's distances to anions. Together, the steps are:

| strain (%) | stress (GPa) | energy (meV/atom) | volume (Å³/atom) | space group | gap on the mesh (eV) | longest Bi–F (Å) | longest Ge–F (Å) | longest Sb–F (Å) |
| --- | --- | --- | --- | --- | --- | --- | --- | --- |
| 0.00 | -0.043 | 0.00 | 14.704 | P1 | 5.280 | 2.602 | 1.859 | 1.954 |
| 5.32 | -0.072 | -0.59 | 14.497 | P1 | 5.249 | 2.587 | 1.861 | 1.950 |
| 10.53 | 0.285 | -0.18 | 14.351 | P1 | 5.214 | 2.706 | 1.863 | 1.956 |
| 15.71 | 0.720 | 2.06 | 14.267 | P1 | 5.198 | 2.980 | 1.858 | 1.973 |
| 20.88 | 1.197 | 6.57 | 14.258 | P1 | 5.199 | 3.225 | 1.849 | 1.986 |
| 26.10 | 1.260 | 12.06 | 14.158 | P1 | 5.157 | 3.721 | 1.853 | 1.999 |
| 31.20 | 1.745 | 19.17 | 14.156 | P1 | 5.144 | 3.777 | 1.861 | 2.010 |
| 36.32 | 2.220 | 28.70 | 14.222 | P1 | 5.101 | 3.773 | 1.869 | 2.017 |
| 40.95 | 0.722 | 29.35 | 14.958 | P1 | 5.268 | 4.895 | 1.879 | 2.034 |

At step 8 the atoms were still moving when the relaxation stopped, with a force of 451 meV/Å, so that row is no relaxed state. In the relaxed steps the other five stresses stay within 0.027 GPa of the unstrained cell's. The first step's rise in stress over its strain is -0.5 GPa. The work of a step is the mean of stress times volume at its two ends, times its logarithmic strain, summed over the components. Up to step 7 that comes to 29.0 meV per atom, against a rise in energy of 28.7.

The stress was at its highest in the last relaxed step, and the next step did not settle, so that stress, 2.22 GPa at a strain of 36.3%, is only a lower bound on this path's strength.

### All the loads

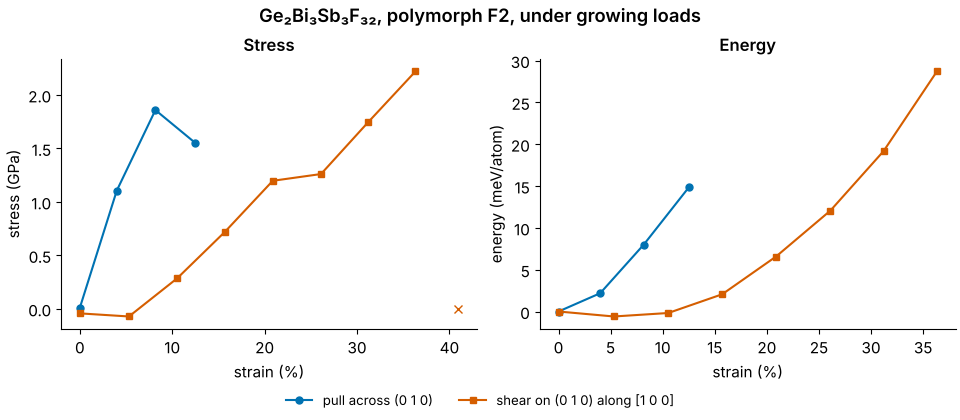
The stress (left) and the energy (right) of polymorph F2 along each load, with the other strains and the atoms relaxed at every step. A curve's peak, which lies near its highest point, is its ideal strength. A curve that ends without a peak gives only a lower bound on its strength. A cross at zero stress marks the strain of a further step, which isn't drawn since its atoms didn't settle.

This structure's mechanical stability is undecided, so a strain that broke its symmetry might meet no resistance. In the pull across (0 1 0), step 1 stopped short of the limits, with a force of 27 meV/Å. In the shear on (0 1 0) along [1 0 0], step 5 stopped short of the limits, with a force of 17 meV/Å. In the shear on (0 1 0) along [1 0 0], the atoms were still moving when the last step stopped, with a force of 451 meV/Å. By then the volume had changed by +5.2% in that step, so the structure may have been changing into another. These strengths are for a perfect crystal at 0 K, with its symmetry kept, and along these loads alone. The weakest direction may be another, and vibrations and flaws would lower them all. Their ranges come from the steps' size alone, and leave out the k-mesh and the functional's error.

These runs' unstrained cell had stopped short of its minimum: a later relaxation ended slightly lower, with some atoms well away from their places here. So the values may be off by more than their error bars or ranges, most of all for the softest strains.

## Vibrations at the zone centre, in DFT: polymorph F2 of Ge2Bi3Sb3F32

The state of this polymorph that was run is F2-1.

### The relaxed cell

Frequencies are curvatures of the energy at its minimum, and a low one moves a lot with a small error in the structure. So the cell and the atoms were relaxed again with the settings that give the forces: r²SCAN+rVV10 in our DFT code, with projector-augmented waves up to 500 eV and a mesh of 4×3×3 k-points through Γ. All the runs here are without spin polarisation or spin–orbit coupling. Our DFT code's steps follow, between which the energy can also shift slightly as the basis follows the cell. The aim was forces under 0.004 eV/Å and stresses under 0.01 GPa.

| Step | Energy above the lowest (meV/atom) | Largest force component (eV/Å) | Pressure (GPa) |
| --- | --- | --- | --- |
| 1 | 1.105 | 0.1909 | -0.524 |
| 2 | 0.925 | 0.1006 | -0.095 |
| 3 | 0.900 | 0.0159 | 0.009 |
| 4 | 0.876 | 0.0195 | 0.031 |
| 5 | 0.817 | 0.0706 | 0.005 |
| 6 | 0.741 | 0.1211 | -0.123 |
| 7 | 0.648 | 0.1068 | -0.077 |
| 8 | 0.428 | 0.1407 | -0.280 |
| 9 | 0.214 | 0.0754 | -0.104 |
| 10 | 0.095 | 0.0495 | 0.046 |
| 11 | 0.056 | 0.0465 | 0.013 |
| 12 | 0.016 | 0.0189 | -0.030 |
| 13 | 0.006 | 0.0133 | -0.018 |
| 14 | 0.004 | 0.0099 | -0.005 |
| 15 | 0.002 | 0.0027 | 0.000 |
| 16 | 0.000 | 0.0027 | 0.000 |
| 17 | 0.382 | 0.0023 | 0.006 |
| 18 | 0.389 | 0.0065 | 0.004 |
| 19 | 0.393 | 0.0070 | -0.002 |
| 20 | 0.396 | 0.0036 | -0.004 |
| 21 | 0.379 | 0.0037 | -0.005 |

The volume went from 14.733 to 14.444 Å³ per atom. The total energy at rest is -2280.6944 eV per atom, which compares only with runs of the same build and settings. The space group is P1 and the point group 1. The gap on this mesh is 5.32 eV. The primitive cell that it returned, averaged over that symmetry, has these vectors, as rows in Å. They fix the Cartesian axes x, y and z of every tensor below:

```
 8.0700   0.2662  -0.0760
 3.8300   8.5519   0.1154
 3.9500   0.4949   8.4667
```

| Atom | Fractional coordinates in the primitive cell |
| --- | --- |
| F1 | 0.75027 0.78544 0.18560 |
| F2 | 0.93961 0.08214 0.09609 |
| F3 | 0.81891 0.77703 0.87350 |
| F4 | 0.64300 0.29890 0.05860 |
| F5 | 0.49896 0.36178 0.42857 |
| F6 | 0.54780 0.11088 0.31871 |
| F7 | 0.11488 0.53519 0.56770 |
| F8 | 0.24291 0.30105 0.24838 |
| F9 | 0.58586 0.44883 0.80587 |
| F10 | 0.11798 0.07823 0.31294 |
| F11 | 0.35155 0.40512 0.72088 |
| F12 | 0.70910 0.71814 0.66151 |
| F13 | 0.09318 0.81025 0.97352 |
| F14 | 0.06308 0.52426 0.03843 |
| F15 | 0.45237 0.05764 0.12225 |
| F16 | 0.15752 0.23643 0.94872 |
| F17 | 0.85817 0.46429 0.89318 |
| F18 | 0.29068 0.56730 0.12305 |
| F19 | 0.54024 1.03868 0.61076 |
| F20 | -0.01370 0.83538 0.29086 |
| F21 | 0.63022 0.09527 0.82208 |
| F22 | 0.42644 0.90159 0.90388 |
| F23 | 0.39472 0.90491 0.41860 |
| F24 | 0.59961 0.55772 0.51268 |
| F25 | 0.83661 0.33993 0.18820 |
| F26 | 0.89436 0.91919 0.58184 |
| F27 | 0.34926 0.66832 0.35036 |
| F28 | 0.80004 0.25397 0.54414 |
| F29 | 0.17836 0.18930 0.51451 |
| F30 | 0.21786 0.72012 0.67234 |
| F31 | 0.94914 0.20396 0.81140 |
| F32 | 0.95297 0.56212 0.34767 |
| Ge1 | 0.32886 0.09243 0.33119 |
| Ge2 | 0.90256 0.27514 0.99521 |
| Sb1 | 0.35314 0.55429 0.54004 |
| Sb2 | 0.01595 0.69111 0.15777 |
| Sb3 | 0.66559 0.89930 0.75374 |
| Bi1 | 0.86947 0.41534 0.62418 |
| Bi2 | 0.80056 0.12058 0.37188 |
| Bi3 | 0.39429 0.31717 0.98152 |

### Displaced cells and force constants

Each atom that symmetry doesn't relate to an earlier one was moved by 0.015 Å, in as many directions as its site's symmetry needs, and in both senses unless symmetry turns one into the other. That takes 240 cells, where there would be 240 without symmetry. Our DFT code returned these energies in eV (at zero smearing) and forces along x, y and z in eV/Å, with the shifts in Å:

```
at rest; energy -91227.777766
F1 0.00071 0.00005 0.00011
F2 -0.00115 -0.00071 0.00108
F3 -0.00045 -0.00005 0.00041
F4 -0.00154 0.00028 0.00017
F5 0.00032 0.00020 -0.00076
F6 0.00147 0.00006 0.00022
F7 0.00096 0.00016 -0.00017
F8 -0.00016 0.00030 -0.00148
F9 -0.00202 -0.00184 0.00058
F10 -0.00062 -0.00001 -0.00007
F11 0.00060 -0.00049 0.00033
F12 -0.00002 0.00023 -0.00026
F13 0.00057 0.00029 0.00005
F14 0.00120 -0.00026 -0.00001
F15 0.00007 0.00085 -0.00041
F16 -0.00051 0.00156 0.00045
F17 0.00036 0.00002 -0.00014
F18 0.00093 -0.00074 -0.00012
F19 0.00022 -0.00005 -0.00022
F20 0.00031 0.00068 0.00049
F21 0.00034 0.00040 -0.00065
F22 -0.00038 -0.00002 -0.00014
F23 -0.00032 -0.00022 -0.00002
F24 -0.00080 0.00088 -0.00066
F25 -0.00069 -0.00009 0.00239
F26 -0.00115 0.00148 0.00014
F27 -0.00005 -0.00005 0.00008
F28 -0.00157 -0.00297 -0.00088
F29 0.00030 -0.00052 -0.00075
F30 -0.00005 -0.00084 -0.00042
F31 -0.00038 -0.00029 -0.00051
F32 0.00018 0.00040 -0.00004
Ge1 0.00136 0.00105 0.00130
Ge2 0.00365 -0.00199 0.00015
Sb1 0.00113 0.00099 0.00039
Sb2 -0.00278 -0.00193 -0.00055
Sb3 0.00176 -0.00040 -0.00180
Bi1 -0.00049 0.00154 0.00159
Bi2 -0.00171 0.00053 -0.00159
Bi3 0.00039 0.00153 0.00173

F1 moved by 0.01499 0.00049 -0.00014; energy -91227.775051
F1 -0.37153 0.15459 0.05260
F2 -0.00122 0.00095 0.00110
F3 0.00107 -0.00086 0.00577
F4 -0.00150 0.00026 0.00037
F5 0.00016 0.00104 -0.00072
F6 -0.00057 -0.00150 -0.00027
F7 0.00186 0.00026 -0.00009
F8 0.00029 -0.00192 -0.00153
F9 -0.00263 -0.00191 0.00095
F10 0.00175 -0.00024 -0.00006
F11 0.00078 -0.00053 0.00008
F12 0.00040 0.00095 0.00048
F13 0.00874 -0.00088 -0.00899
F14 -0.00076 -0.00433 -0.00157
F15 0.00308 -0.00597 0.00086
F16 -0.00045 0.00140 0.00039
F17 0.00042 0.00063 0.00039
F18 0.00531 -0.00582 -0.00143
F19 -0.00005 -0.00014 -0.00008
F20 0.01539 0.00722 0.00803
F21 0.00044 -0.00080 -0.00055
F22 0.00089 -0.00015 0.00001
F23 0.00387 -0.00532 -0.00516
F24 -0.00087 0.00163 -0.00173
F25 -0.00057 0.00111 0.00236
F26 -0.00150 0.00134 0.00206
F27 0.00145 0.00033 -0.00099
F28 -0.00125 -0.00270 -0.00060
F29 0.00079 -0.00212 -0.00168
F30 0.00000 -0.00104 -0.00134
F31 -0.00028 -0.00018 -0.00027
F32 0.00116 -0.00925 0.00809
Ge1 -0.00271 0.01092 0.00399
Ge2 0.00392 -0.00473 -0.00027
Sb1 -0.00213 -0.00059 0.00376
Sb2 0.33778 -0.13824 -0.05353
Sb3 -0.00079 0.00140 -0.00692
Bi1 0.00053 0.00250 -0.00123
Bi2 -0.00033 -0.00568 -0.00378
Bi3 -0.00093 0.00836 0.00148

F1 moved by -0.01499 -0.00049 0.00014; energy -91227.775147
F1 0.34908 -0.14176 -0.04801
F2 -0.00109 -0.00237 0.00105
F3 -0.00192 0.00075 -0.00494
F4 -0.00159 0.00028 -0.00002
F5 0.00048 -0.00064 -0.00079
F6 0.00354 0.00157 0.00068
F7 0.00004 0.00006 -0.00025
F8 -0.00060 0.00252 -0.00142
F9 -0.00141 -0.00178 0.00020
F10 -0.00299 0.00023 -0.00007
F11 0.00042 -0.00045 0.00058
F12 -0.00044 -0.00049 -0.00101
F13 -0.00743 0.00155 0.00868
F14 0.00298 0.00379 0.00153
F15 -0.00298 0.00781 -0.00172
F16 -0.00058 0.00171 0.00051
F17 0.00031 -0.00060 -0.00067
F18 -0.00349 0.00435 0.00120
F19 0.00048 0.00005 -0.00036
F20 -0.01418 -0.00558 -0.00670
F21 0.00025 0.00160 -0.00075
F22 -0.00163 0.00012 -0.00031
F23 -0.00455 0.00496 0.00526
F24 -0.00072 0.00013 0.00041
F25 -0.00080 -0.00129 0.00241
F26 -0.00080 0.00161 -0.00178
F27 -0.00156 -0.00045 0.00117
F28 -0.00188 -0.00324 -0.00116
F29 -0.00018 0.00109 0.00017
F30 -0.00010 -0.00064 0.00050
F31 -0.00048 -0.00041 -0.00074
F32 -0.00094 0.00989 -0.00794
Ge1 0.00537 -0.00888 -0.00140
Ge2 0.00338 0.00076 0.00057
Sb1 0.00437 0.00260 -0.00303
Sb2 -0.31987 0.12137 0.04784
Sb3 0.00429 -0.00218 0.00333
Bi1 -0.00151 0.00057 0.00440
Bi2 -0.00301 0.00670 0.00060
Bi3 0.00172 -0.00532 0.00199

F1 moved by 0.00613 0.01369 0.00018; energy -91227.777526
F1 -0.00860 -0.03158 0.00016
F2 -0.00048 0.00179 0.00047
F3 0.00013 -0.00135 0.00232
F4 -0.00231 0.00090 -0.00014
F5 0.00021 0.00147 -0.00036
F6 0.00022 0.00327 0.00185
F7 0.00060 0.00003 -0.00025
F8 -0.00073 0.00183 -0.00194
F9 -0.00177 -0.00197 0.00033
F10 -0.00002 0.00045 -0.00002
F11 0.00058 -0.00039 0.00060
F12 0.00002 -0.00030 -0.00018
F13 0.00695 -0.00532 -0.00599
F14 -0.00939 0.01056 0.00788
F15 -0.00239 0.00405 -0.00146
F16 0.00011 0.00249 0.00038
F17 0.00067 0.00068 0.00004
F18 0.00046 -0.00244 -0.00003
F19 0.00032 -0.00015 0.00027
F20 0.01428 -0.00026 0.00547
F21 0.00033 0.00121 -0.00020
F22 0.00007 -0.00017 -0.00025
F23 -0.00182 -0.00048 0.00114
F24 -0.00006 0.00112 -0.00142
F25 -0.00010 0.00189 0.00200
F26 -0.00132 0.00133 0.00124
F27 0.00060 -0.00037 -0.00020
F28 -0.00049 -0.00162 0.00004
F29 -0.00009 0.00026 -0.00028
F30 -0.00004 -0.00143 -0.00073
F31 -0.00049 0.00065 -0.00118
F32 -0.01030 0.00535 -0.00811
Ge1 0.00463 -0.00123 0.00051
Ge2 0.00232 -0.00696 0.00098
Sb1 -0.00041 0.00124 0.00092
Sb2 0.00825 0.02530 -0.00164
Sb3 0.00108 0.00106 -0.00325
Bi1 -0.00075 -0.00082 0.00378
Bi2 -0.00470 -0.00657 -0.00451
Bi3 0.00444 -0.00351 0.00174

F1 moved by -0.00613 -0.01369 -0.00018; energy -91227.777516
F1 0.01230 0.03061 -0.00040
F2 -0.00181 -0.00319 0.00167
F3 -0.00102 0.00126 -0.00148
F4 -0.00077 -0.00035 0.00049
F5 0.00044 -0.00106 -0.00115
F6 0.00271 -0.00306 -0.00136
F7 0.00130 0.00029 -0.00009
F8 0.00041 -0.00122 -0.00102
F9 -0.00226 -0.00171 0.00082
F10 -0.00122 -0.00047 -0.00012
F11 0.00061 -0.00058 0.00006
F12 -0.00005 0.00076 -0.00035
F13 -0.00583 0.00582 0.00604
F14 0.01197 -0.01122 -0.00805
F15 0.00248 -0.00230 0.00063
F16 -0.00113 0.00063 0.00051
F17 0.00006 -0.00064 -0.00032
F18 0.00135 0.00101 -0.00021
F19 0.00012 0.00006 -0.00069
F20 -0.01340 0.00153 -0.00439
F21 0.00035 -0.00043 -0.00110
F22 -0.00082 0.00014 -0.00004
F23 0.00119 0.00002 -0.00118
F24 -0.00154 0.00064 0.00011
F25 -0.00127 -0.00207 0.00277
F26 -0.00098 0.00161 -0.00097
F27 -0.00071 0.00026 0.00036
F28 -0.00264 -0.00432 -0.00180
F29 0.00069 -0.00128 -0.00122
F30 -0.00006 -0.00024 -0.00011
F31 -0.00027 -0.00123 0.00015
F32 0.01076 -0.00448 0.00808
Ge1 -0.00187 0.00330 0.00207
Ge2 0.00497 0.00298 -0.00064
Sb1 0.00268 0.00073 -0.00016
Sb2 -0.01652 -0.02799 0.00100
Sb3 0.00244 -0.00184 -0.00036
Bi1 -0.00024 0.00387 -0.00057
Bi2 0.00124 0.00764 0.00129
Bi3 -0.00366 0.00653 0.00173

F1 moved by 0.00633 0.00079 0.01357; energy -91227.777286
F1 -0.09921 0.03902 -0.02692
F2 -0.00127 -0.00023 0.00019
F3 0.00434 -0.00131 0.01054
F4 -0.00204 0.00025 0.00001
F5 0.00016 0.00055 -0.00059
F6 0.00057 0.00125 0.00021
F7 0.00175 0.00030 0.00038
F8 0.00003 -0.00047 -0.00264
F9 -0.00314 -0.00192 0.00193
F10 0.00007 0.00022 -0.00039
F11 0.00060 -0.00069 0.00113
F12 0.00103 0.00157 0.00156
F13 -0.00925 0.00039 0.00076
F14 -0.00548 0.00808 0.00110
F15 0.00166 -0.00191 -0.00174
F16 -0.00018 0.00179 0.00042
F17 0.00074 0.00055 0.00053
F18 0.00151 -0.00176 -0.00216
F19 0.00043 -0.00024 0.00076
F20 0.01594 0.00488 0.00175
F21 0.00059 -0.00048 -0.00023
F22 0.00029 -0.00032 0.00027
F23 -0.00308 0.00161 0.00123
F24 -0.00173 0.00075 -0.00014
F25 -0.00065 0.00051 0.00137
F26 -0.00141 0.00099 0.00263
F27 0.00039 -0.00010 -0.00002
F28 -0.00130 -0.00287 -0.00034
F29 0.00029 -0.00049 -0.00067
F30 -0.00020 -0.00043 0.00029
F31 -0.00007 -0.00070 0.00045
F32 0.00997 -0.01545 0.00737
Ge1 0.00162 0.00189 0.00441
Ge2 0.00326 -0.00322 0.00052
Sb1 0.00132 0.00056 -0.00142
Sb2 0.08522 -0.03503 0.01181
Sb3 -0.00267 0.00195 -0.00931
Bi1 0.00001 0.00321 -0.00430
Bi2 -0.00249 -0.00440 -0.00272
Bi3 0.00237 0.00174 0.00195

F1 moved by -0.00633 -0.00079 -0.01357; energy -91227.777266
F1 0.10140 -0.03886 0.02845
F2 -0.00103 -0.00119 0.00195
F3 -0.00539 0.00122 -0.01016
F4 -0.00105 0.00030 0.00034
F5 0.00049 -0.00015 -0.00092
F6 0.00237 -0.00112 0.00022
F7 0.00016 0.00002 -0.00072
F8 -0.00035 0.00107 -0.00032
F9 -0.00090 -0.00177 -0.00078
F10 -0.00131 -0.00023 0.00025
F11 0.00059 -0.00029 -0.00047
F12 -0.00109 -0.00112 -0.00210
F13 0.01040 0.00023 -0.00062
F14 0.00788 -0.00860 -0.00107
F15 -0.00154 0.00366 0.00093
F16 -0.00084 0.00133 0.00048
F17 -0.00001 -0.00052 -0.00080
F18 0.00030 0.00033 0.00191
F19 0.00001 0.00016 -0.00119
F20 -0.01490 -0.00343 -0.00076
F21 0.00010 0.00130 -0.00106
F22 -0.00106 0.00030 -0.00054
F23 0.00239 -0.00203 -0.00126
F24 0.00012 0.00102 -0.00118
F25 -0.00072 -0.00069 0.00340
F26 -0.00088 0.00197 -0.00239
F27 -0.00048 -0.00001 0.00018
F28 -0.00183 -0.00307 -0.00142
F29 0.00032 -0.00054 -0.00084
F30 0.00011 -0.00124 -0.00113
F31 -0.00069 0.00011 -0.00146
F32 -0.00941 0.01586 -0.00734
Ge1 0.00110 0.00019 -0.00183
Ge2 0.00402 -0.00075 -0.00022
Sb1 0.00092 0.00143 0.00219
Sb2 -0.09199 0.03136 -0.01395
Sb3 0.00624 -0.00280 0.00572
Bi1 -0.00098 -0.00012 0.00746
Bi2 -0.00093 0.00544 -0.00045
Bi3 -0.00156 0.00125 0.00151

F2 moved by 0.01499 0.00049 -0.00014; energy -91227.777286
F1 0.00066 0.00088 -0.00002
F2 -0.06218 -0.01846 0.00504
F3 -0.00003 -0.00007 0.00053
F4 0.02307 -0.02494 0.00506
F5 -0.00023 0.00082 -0.00049
F6 0.00470 -0.00025 -0.00375
F7 0.00065 0.00016 -0.00019
F8 0.00071 0.00038 -0.00144
F9 -0.00132 -0.00195 0.00099
F10 0.00317 0.00058 0.00414
F11 0.00109 -0.00010 0.00014
F12 0.00000 -0.00027 -0.00052
F13 -0.00079 0.00310 0.00084
F14 0.00196 0.00036 0.00019
F15 0.00127 0.00096 -0.00051
F16 0.02179 0.01937 -0.01506
F17 -0.00157 0.00027 -0.00061
F18 0.00143 -0.00084 -0.00022
F19 0.00011 -0.00047 0.00023
F20 -0.00158 0.00002 0.00026
F21 0.00105 0.00086 -0.00038
F22 0.00048 -0.00042 -0.00079
F23 0.00053 -0.00012 -0.00006
F24 -0.00045 0.00088 -0.00053
F25 -0.00615 0.01405 0.00881
F26 -0.00098 0.00170 -0.00009
F27 -0.00009 -0.00004 0.00013
F28 -0.00222 -0.00393 -0.00145
F29 0.00089 -0.00030 -0.00050
F30 -0.00003 -0.00070 -0.00036
F31 -0.00255 -0.00342 0.00571
F32 0.00024 0.00051 -0.00004
Ge1 -0.00588 0.00019 0.00149
Ge2 0.02874 0.00930 -0.00351
Sb1 0.00116 0.00036 0.00045
Sb2 -0.00220 -0.00448 0.00031
Sb3 -0.00059 0.00005 -0.00129
Bi1 -0.00025 0.00295 0.00027
Bi2 0.00962 0.00323 -0.00199
Bi3 -0.01422 -0.00020 -0.00079

F2 moved by -0.01499 -0.00049 0.00014; energy -91227.777320
F1 0.00075 -0.00080 0.00025
F2 0.06024 0.01758 -0.00278
F3 -0.00088 -0.00003 0.00029
F4 -0.02651 0.02620 -0.00482
F5 0.00089 -0.00043 -0.00104
F6 -0.00189 0.00038 0.00433
F7 0.00126 0.00016 -0.00016
F8 -0.00104 0.00022 -0.00152
F9 -0.00270 -0.00174 0.00014
F10 -0.00427 -0.00058 -0.00414
F11 0.00011 -0.00087 0.00050
F12 -0.00004 0.00073 -0.00001
F13 0.00195 -0.00250 -0.00073
F14 0.00043 -0.00089 -0.00020
F15 -0.00114 0.00074 -0.00031
F16 -0.02241 -0.01577 0.01548
F17 0.00229 -0.00026 0.00035
F18 0.00044 -0.00064 -0.00003
F19 0.00034 0.00039 -0.00069
F20 0.00222 0.00135 0.00072
F21 -0.00037 -0.00007 -0.00093
F22 -0.00122 0.00039 0.00048
F23 -0.00117 -0.00033 0.00002
F24 -0.00114 0.00088 -0.00080
F25 0.00458 -0.01436 -0.00414
F26 -0.00132 0.00128 0.00033
F27 -0.00001 -0.00007 0.00003
F28 -0.00096 -0.00205 -0.00034
F29 -0.00029 -0.00071 -0.00098
F30 -0.00006 -0.00098 -0.00049
F31 0.00187 0.00278 -0.00661
F32 0.00011 0.00028 -0.00002
Ge1 0.00862 0.00189 0.00109
Ge2 -0.02170 -0.01474 0.00447
Sb1 0.00109 0.00165 0.00034
Sb2 -0.00334 0.00072 -0.00142
Sb3 0.00411 -0.00084 -0.00226
Bi1 -0.00072 0.00019 0.00287
Bi2 -0.01308 -0.00237 -0.00157
Bi3 0.01499 0.00323 0.00428

F2 moved by 0.00613 0.01369 0.00018; energy -91227.775759
F1 0.00211 0.00218 -0.00025
F2 -0.03300 -0.28034 0.06215
F3 -0.00017 0.00021 0.00066
F4 -0.01913 0.00520 -0.00201
F5 0.00035 -0.00132 -0.00039
F6 0.00497 -0.00114 -0.00214
F7 0.00096 0.00063 -0.00055
F8 0.00023 -0.00076 -0.00027
F9 -0.00156 -0.00116 -0.00109
F10 -0.00118 -0.00119 0.00084
F11 0.00074 0.00070 -0.00125
F12 0.00011 0.00101 -0.00025
F13 0.00223 0.01705 0.00465
F14 0.00239 0.00388 0.00097
F15 0.00070 -0.00044 0.00054
F16 0.02429 0.01395 -0.01480
F17 -0.00093 0.00276 -0.00361
F18 -0.00023 0.00254 0.00059
F19 0.00039 -0.00016 -0.00041
F20 -0.00035 0.01426 -0.00919
F21 0.00053 -0.00110 -0.00111
F22 -0.00083 -0.00039 0.00029
F23 0.00011 -0.00028 -0.00023
F24 -0.00117 0.00132 -0.00059
F25 0.00780 0.04322 0.02855
F26 -0.00093 0.00122 0.00007
F27 -0.00052 0.00053 -0.00003
F28 -0.00514 -0.00662 -0.00351
F29 0.00082 -0.00150 -0.00170
F30 -0.00006 -0.00006 -0.00011
F31 -0.00389 -0.00086 -0.00648
F32 0.00099 0.00279 -0.00132
Ge1 -0.00204 0.00374 0.00125
Ge2 0.01976 0.17674 -0.07690
Sb1 0.00224 -0.00192 0.00111
Sb2 -0.00690 -0.02116 0.00074
Sb3 0.00150 0.00044 -0.00182
Bi1 0.00073 0.00045 0.00606
Bi2 0.00694 0.02523 0.02052
Bi3 -0.00291 0.00035 0.00102

F2 moved by -0.00613 -0.01369 -0.00018; energy -91227.775851
F1 -0.00072 -0.00211 0.00049
F2 0.03075 0.26581 -0.05285
F3 -0.00075 -0.00030 0.00014
F4 0.01596 -0.00479 0.00239
F5 0.00030 0.00167 -0.00112
F6 -0.00201 0.00128 0.00260
F7 0.00095 -0.00031 0.00021
F8 -0.00055 0.00134 -0.00267
F9 -0.00246 -0.00254 0.00223
F10 -0.00013 0.00116 -0.00099
F11 0.00045 -0.00168 0.00190
F12 -0.00015 -0.00054 -0.00028
F13 -0.00113 -0.01714 -0.00488
F14 0.00002 -0.00443 -0.00100
F15 -0.00057 0.00214 -0.00134
F16 -0.02459 -0.01058 0.01519
F17 0.00164 -0.00276 0.00333
F18 0.00212 -0.00406 -0.00084
F19 0.00008 0.00012 -0.00010
F20 0.00109 -0.01331 0.01057
F21 0.00015 0.00188 -0.00021
F22 0.00008 0.00036 -0.00058
F23 -0.00076 -0.00015 0.00019
F24 -0.00043 0.00044 -0.00073
F25 -0.00881 -0.04148 -0.02268
F26 -0.00138 0.00179 0.00014
F27 0.00042 -0.00064 0.00020
F28 0.00189 0.00057 0.00168
F29 -0.00022 0.00046 0.00020
F30 -0.00004 -0.00162 -0.00075
F31 0.00312 0.00017 0.00551
F32 -0.00064 -0.00202 0.00129
Ge1 0.00482 -0.00164 0.00131
Ge2 -0.01333 -0.16836 0.06928
Sb1 0.00002 0.00393 -0.00034
Sb2 0.00134 0.01749 -0.00188
Sb3 0.00204 -0.00128 -0.00171
Bi1 -0.00169 0.00272 -0.00291
Bi2 -0.01046 -0.02429 -0.02346
Bi3 0.00358 0.00273 0.00244

F2 moved by 0.00633 0.00079 0.01357; energy -91227.776961
F1 0.00079 -0.00011 -0.00083
F2 -0.02684 0.03719 -0.10921
F3 -0.00014 -0.00046 0.00166
F4 0.01859 -0.01713 -0.00343
F5 -0.00276 0.00733 0.00118
F6 -0.00378 0.00018 -0.00137
F7 0.00050 0.00010 0.00043
F8 0.00041 0.00167 -0.00333
F9 -0.00190 -0.00270 0.00314
F10 0.00790 0.00078 0.00162
F11 0.00070 -0.00124 0.00305
F12 -0.00059 -0.00156 0.00022
F13 0.00098 0.00844 -0.00081
F14 0.00174 -0.00089 -0.00099
F15 0.00060 0.00160 -0.00313
F16 -0.01473 -0.00515 -0.00014
F17 -0.00004 -0.00375 0.00065
F18 0.00129 -0.00181 -0.00143
F19 -0.00303 -0.00424 0.00807
F20 -0.00117 -0.01079 0.00281
F21 0.00134 0.00269 0.00162
F22 -0.00121 0.00006 0.00135
F23 0.00013 -0.00065 0.00018
F24 0.00064 0.00121 0.00011
F25 -0.00017 0.02276 -0.00187
F26 -0.00039 -0.00379 0.00737
F27 -0.00001 0.00031 0.00006
F28 0.01279 0.01040 0.00976
F29 0.00028 0.00115 0.00181
F30 0.00021 -0.00096 0.00016
F31 0.00885 -0.01763 0.03318
F32 -0.00011 -0.00077 0.00065
Ge1 -0.00183 -0.00138 0.00320
Ge2 0.01386 -0.02980 0.04708
Sb1 0.00102 -0.00158 -0.00439
Sb2 -0.00145 0.00110 0.00814
Sb3 0.00205 0.00207 -0.01279
Bi1 -0.00792 0.00575 -0.01191
Bi2 -0.00235 -0.00050 0.01687
Bi3 -0.00425 0.00209 0.00125

F2 moved by -0.00633 -0.00079 -0.01357; energy -91227.776959
F1 0.00063 0.00022 0.00104
F2 0.02433 -0.04137 0.10907
F3 -0.00076 0.00035 -0.00081
F4 -0.02150 0.01768 0.00399
F5 0.00335 -0.00679 -0.00269
F6 0.00671 -0.00007 0.00173
F7 0.00143 0.00022 -0.00077
F8 -0.00072 -0.00106 0.00035
F9 -0.00218 -0.00100 -0.00192
F10 -0.00893 -0.00077 -0.00167
F11 0.00049 0.00024 -0.00234
F12 0.00055 0.00201 -0.00073
F13 0.00017 -0.00792 0.00094
F14 0.00065 0.00035 0.00096
F15 -0.00046 0.00011 0.00228
F16 0.01343 0.00806 0.00129
F17 0.00079 0.00374 -0.00084
F18 0.00058 0.00031 0.00116
F19 0.00339 0.00405 -0.00832
F20 0.00177 0.01188 -0.00175
F21 -0.00065 -0.00186 -0.00287
F22 0.00044 -0.00009 -0.00159
F23 -0.00076 0.00020 -0.00024
F24 -0.00225 0.00057 -0.00144
F25 -0.00131 -0.02281 0.00629
F26 -0.00188 0.00663 -0.00699
F27 -0.00009 -0.00040 0.00008
F28 -0.01567 -0.01609 -0.01137
F29 0.00034 -0.00218 -0.00334
F30 -0.00030 -0.00072 -0.00100
F31 -0.00979 0.01746 -0.03504
F32 0.00046 0.00157 -0.00076
Ge1 0.00448 0.00345 -0.00049
Ge2 -0.00615 0.02823 -0.04722
Sb1 0.00122 0.00353 0.00513
Sb2 -0.00410 -0.00498 -0.00910
Sb3 0.00148 -0.00280 0.00897
Bi1 0.00689 -0.00281 0.01503
Bi2 -0.00115 0.00187 -0.01717
Bi3 0.00506 0.00098 0.00215

F3 moved by 0.01499 0.00049 -0.00014; energy -91227.776189
F1 0.00216 -0.00010 0.00468
F2 -0.00073 -0.00056 0.00119
F3 -0.21441 0.13008 -0.13967
F4 -0.00150 0.00032 0.00017
F5 0.00047 -0.00028 -0.00088
F6 0.00157 0.00010 0.00053
F7 -0.00025 -0.00063 -0.00064
F8 -0.00010 -0.00004 -0.00146
F9 -0.00164 -0.00136 0.00038
F10 -0.00088 -0.00006 -0.00011
F11 0.00097 -0.00163 0.00061
F12 0.00682 0.00557 0.01105
F13 0.00675 0.00023 0.00306
F14 0.00359 -0.00315 0.00125
F15 -0.00046 0.00059 -0.00070
F16 -0.00014 0.00062 0.00016
F17 -0.00017 0.00128 -0.00054
F18 0.00205 -0.00154 -0.00011
F19 0.00068 -0.00344 0.00409
F20 0.00101 0.00155 0.00164
F21 -0.00424 -0.00179 -0.00151
F22 0.01282 -0.00870 0.00104
F23 -0.00026 0.00015 0.00004
F24 0.00101 0.00059 -0.00078
F25 -0.00069 -0.00046 0.00248
F26 -0.00616 0.00286 -0.00312
F27 -0.00013 -0.00014 -0.00064
F28 -0.00113 -0.00278 -0.00052
F29 0.00017 -0.00012 -0.00034
F30 0.00408 -0.00360 -0.00529
F31 -0.00030 -0.00001 -0.00096
F32 0.00037 -0.00017 0.00150
Ge1 0.00169 0.00082 0.00099
Ge2 0.00273 -0.00101 0.00062
Sb1 -0.00053 0.00548 0.00446
Sb2 -0.00973 0.00059 -0.00827
Sb3 0.19639 -0.12236 0.12551
Bi1 0.00023 -0.00279 0.00058
Bi2 -0.00130 0.00095 -0.00365
Bi3 -0.00082 0.00493 0.00316

F3 moved by -0.01499 -0.00049 0.00014; energy -91227.776170
F1 -0.00078 0.00021 -0.00440
F2 -0.00157 -0.00084 0.00097
F3 0.22053 -0.13840 0.14910
F4 -0.00157 0.00023 0.00018
F5 0.00018 0.00068 -0.00064
F6 0.00139 0.00001 -0.00009
F7 0.00215 0.00095 0.00031
F8 -0.00021 0.00063 -0.00150
F9 -0.00240 -0.00233 0.00077
F10 -0.00036 0.00004 -0.00003
F11 0.00023 0.00064 0.00005
F12 -0.00703 -0.00528 -0.01191
F13 -0.00540 0.00036 -0.00285
F14 -0.00115 0.00256 -0.00123
F15 0.00061 0.00110 -0.00013
F16 -0.00090 0.00250 0.00074
F17 0.00090 -0.00121 0.00026
F18 -0.00017 0.00004 -0.00014
F19 -0.00020 0.00333 -0.00451
F20 -0.00037 -0.00017 -0.00063
F21 0.00503 0.00249 0.00024
F22 -0.01412 0.00898 -0.00125
F23 -0.00039 -0.00059 -0.00010
F24 -0.00261 0.00117 -0.00055
F25 -0.00069 0.00028 0.00230
F26 0.00396 -0.00001 0.00350
F27 0.00003 0.00003 0.00078
F28 -0.00201 -0.00317 -0.00124
F29 0.00044 -0.00092 -0.00117
F30 -0.00406 0.00187 0.00430
F31 -0.00046 -0.00057 -0.00005
F32 -0.00002 0.00097 -0.00156
Ge1 0.00104 0.00127 0.00163
Ge2 0.00458 -0.00302 -0.00030
Sb1 0.00282 -0.00345 -0.00365
Sb2 0.00413 -0.00442 0.00705
Sb3 -0.19973 0.12982 -0.13759
Bi1 -0.00122 0.00590 0.00258
Bi2 -0.00215 0.00015 0.00041
Bi3 0.00156 -0.00181 0.00033

F3 moved by 0.00613 0.01369 0.00018; energy -91227.777384
F1 0.00069 -0.00098 0.00124
F2 -0.00100 -0.00038 0.00074
F3 0.03395 -0.07103 0.04005
F4 -0.00011 0.00096 -0.00019
F5 0.00004 0.00105 -0.00050
F6 0.00138 0.00008 0.00036
F7 -0.00001 0.00073 0.00074
F8 -0.00025 0.00048 -0.00067
F9 -0.00087 -0.00087 -0.00012
F10 -0.00063 0.00009 -0.00008
F11 0.00012 0.00027 -0.00022
F12 0.00953 -0.00072 0.01031
F13 0.00231 -0.00051 0.00116
F14 -0.00047 0.00110 -0.00037
F15 -0.00019 0.00134 0.00082
F16 -0.00181 0.00219 0.00036
F17 0.00180 0.00920 -0.00178
F18 0.00103 -0.00033 0.00020
F19 -0.00107 -0.00065 -0.00086
F20 0.00011 0.00025 0.00033
F21 -0.00720 0.02025 -0.00181
F22 -0.00011 -0.00578 -0.00006
F23 -0.00020 -0.00055 0.00023
F24 -0.00019 0.00114 -0.00062
F25 -0.00071 0.00080 0.00121
F26 -0.00433 0.00241 -0.00984
F27 -0.00007 -0.00020 0.00011
F28 -0.00032 -0.00142 -0.00081
F29 0.00013 0.00014 -0.00018
F30 -0.00018 -0.00172 -0.00062
F31 0.00030 0.00153 -0.00017
F32 0.00009 0.00024 0.00055
Ge1 0.00120 0.00097 -0.00031
Ge2 0.00332 -0.00720 0.00246
Sb1 0.00280 0.00035 -0.00028
Sb2 -0.00148 -0.00006 -0.00089
Sb3 -0.03524 0.05887 -0.03904
Bi1 -0.00326 -0.00482 -0.00069
Bi2 -0.00078 -0.00188 0.00100
Bi3 0.00171 -0.00531 -0.00174

F3 moved by -0.00613 -0.01369 -0.00018; energy -91227.777384
F1 0.00071 0.00108 -0.00102
F2 -0.00130 -0.00104 0.00142
F3 -0.03515 0.07268 -0.03980
F4 -0.00298 -0.00041 0.00055
F5 0.00061 -0.00065 -0.00102
F6 0.00157 0.00002 0.00008
F7 0.00193 -0.00041 -0.00110
F8 -0.00006 0.00011 -0.00227
F9 -0.00316 -0.00281 0.00126
F10 -0.00062 -0.00011 -0.00005
F11 0.00108 -0.00124 0.00087
F12 -0.00970 0.00125 -0.01101
F13 -0.00113 0.00108 -0.00105
F14 0.00289 -0.00162 0.00037
F15 0.00033 0.00036 -0.00163
F16 0.00080 0.00091 0.00054
F17 -0.00116 -0.00953 0.00155
F18 0.00083 -0.00114 -0.00044
F19 0.00153 0.00052 0.00048
F20 0.00053 0.00113 0.00066
F21 0.00765 -0.01891 0.00043
F22 -0.00056 0.00572 -0.00019
F23 -0.00044 0.00010 -0.00027
F24 -0.00141 0.00063 -0.00071
F25 -0.00066 -0.00099 0.00358
F26 0.00202 0.00046 0.01007
F27 -0.00003 0.00009 0.00004
F28 -0.00282 -0.00452 -0.00096
F29 0.00048 -0.00117 -0.00133
F30 0.00007 0.00006 -0.00022
F31 -0.00107 -0.00213 -0.00087
F32 0.00026 0.00057 -0.00061
Ge1 0.00153 0.00115 0.00290
Ge2 0.00396 0.00327 -0.00219
Sb1 -0.00056 0.00161 0.00108
Sb2 -0.00412 -0.00385 -0.00024
Sb3 0.03942 -0.06145 0.03623
Bi1 0.00229 0.00788 0.00391
Bi2 -0.00266 0.00299 -0.00423
Bi3 -0.00092 0.00834 0.00517

F3 moved by 0.00633 0.00079 0.01357; energy -91227.775793
F1 0.00634 -0.00049 0.01032
F2 -0.00086 -0.00044 0.00228
F3 -0.21666 0.14819 -0.19637
F4 -0.00139 0.00025 0.00020
F5 0.00053 -0.00043 -0.00082
F6 0.00280 0.00038 0.00097
F7 -0.00021 0.00057 0.00011
F8 -0.00016 0.00028 -0.00108
F9 -0.00135 -0.00131 -0.00050
F10 -0.00195 -0.00024 0.00072
F11 0.00063 -0.00062 -0.00044
F12 0.01288 0.00609 0.00963
F13 0.00600 0.00024 0.00224
F14 0.00405 -0.00382 0.00106
F15 -0.00049 0.00204 0.00098
F16 -0.00037 0.00098 0.00027
F17 -0.00026 -0.00080 -0.00129
F18 0.00183 -0.00153 0.00016
F19 0.00224 -0.00355 0.00227
F20 0.00183 0.00255 0.00299
F21 -0.00182 -0.00096 -0.00563
F22 0.00025 -0.00159 -0.00478
F23 -0.00048 0.00004 0.00075
F24 0.00019 0.00097 -0.00038
F25 -0.00086 -0.00122 0.00390
F26 -0.00053 -0.00977 0.01652
F27 -0.00024 -0.00021 0.00063
F28 -0.00131 -0.00329 -0.00055
F29 0.00004 -0.00006 -0.00005
F30 -0.00086 -0.00080 -0.00112
F31 -0.00069 -0.00028 -0.00167
F32 0.00063 -0.00068 0.00252
Ge1 0.00229 0.00021 -0.00249
Ge2 0.00322 -0.00015 -0.00010
Sb1 0.00174 0.00164 0.00109
Sb2 -0.01320 0.00145 -0.00992
Sb3 0.20106 -0.13807 0.17052
Bi1 -0.00004 -0.00366 0.00193
Bi2 -0.00373 0.00463 -0.00954
Bi3 -0.00109 0.00346 0.00464

F3 moved by -0.00633 -0.00079 -0.01357; energy -91227.775730
F1 -0.00477 0.00060 -0.00965
F2 -0.00144 -0.00097 -0.00014
F3 0.22835 -0.15951 0.20485
F4 -0.00169 0.00030 0.00014
F5 0.00012 0.00084 -0.00069
F6 0.00014 -0.00026 -0.00054
F7 0.00213 -0.00024 -0.00044
F8 -0.00015 0.00031 -0.00188
F9 -0.00270 -0.00239 0.00166
F10 0.00072 0.00022 -0.00086
F11 0.00056 -0.00035 0.00109
F12 -0.01345 -0.00590 -0.01053
F13 -0.00471 0.00035 -0.00212
F14 -0.00158 0.00321 -0.00105
F15 0.00063 -0.00034 -0.00181
F16 -0.00066 0.00213 0.00062
F17 0.00099 0.00090 0.00099
F18 0.00005 0.00003 -0.00042
F19 -0.00178 0.00343 -0.00264
F20 -0.00119 -0.00117 -0.00200
F21 0.00260 0.00165 0.00440
F22 -0.00097 0.00152 0.00466
F23 -0.00017 -0.00048 -0.00079
F24 -0.00181 0.00080 -0.00094
F25 -0.00052 0.00105 0.00086
F26 -0.00165 0.01304 -0.01676
F27 0.00014 0.00010 -0.00047
F28 -0.00183 -0.00264 -0.00120
F29 0.00057 -0.00097 -0.00146
F30 0.00074 -0.00085 0.00032
F31 -0.00007 -0.00031 0.00067
F32 -0.00027 0.00146 -0.00258
Ge1 0.00045 0.00187 0.00510
Ge2 0.00407 -0.00386 0.00045
Sb1 0.00056 0.00031 -0.00038
Sb2 0.00752 -0.00526 0.00878
Sb3 -0.21014 0.14854 -0.18172
Bi1 -0.00096 0.00680 0.00120
Bi2 0.00033 -0.00362 0.00638
Bi3 0.00184 -0.00034 -0.00111

F4 moved by 0.01499 0.00049 -0.00014; energy -91227.776084
F1 0.00077 -0.00078 -0.00041
F2 0.02395 -0.03149 0.01282
F3 -0.00047 0.00155 0.00049
F4 -0.22582 0.02803 0.03062
F5 -0.00112 0.00243 0.00196
F6 -0.00351 0.00242 -0.00379
F7 0.00292 -0.00001 -0.00049
F8 0.00324 0.00349 -0.00835
F9 -0.00759 -0.00657 0.01435
F10 0.00422 0.00008 -0.00035
F11 0.00412 -0.00637 0.01352
F12 -0.00029 0.00113 -0.00022
F13 0.00035 -0.00278 0.00063
F14 0.00813 -0.01196 -0.00619
F15 0.00211 0.00493 -0.00548
F16 0.03105 0.00407 -0.00256
F17 0.01529 0.01479 -0.02192
F18 0.00570 -0.00846 -0.00299
F19 -0.00013 -0.00033 0.00190
F20 -0.00019 -0.00336 -0.00022
F21 -0.00031 0.00783 0.00345
F22 0.00023 0.00064 0.00004
F23 0.00000 -0.00005 -0.00093
F24 -0.00258 0.00111 0.00052
F25 0.03471 0.00220 0.02798
F26 -0.00113 0.00059 0.00271
F27 -0.00027 0.00011 0.00025
F28 -0.00121 -0.00226 0.00084
F29 0.00102 -0.00070 -0.00396
F30 0.00020 -0.00184 -0.00008
F31 0.00272 -0.00459 -0.02461
F32 0.00102 0.00080 -0.00275
Ge1 -0.00184 -0.00410 0.01213
Ge2 0.09675 -0.00446 -0.02112
Sb1 0.00046 0.00364 -0.00710
Sb2 -0.00421 0.00980 0.00504
Sb3 0.00041 -0.00691 -0.00576
Bi1 0.00898 -0.00396 0.00873
Bi2 0.00108 0.00794 -0.02074
Bi3 0.00126 0.00341 0.00204

F4 moved by -0.01499 -0.00049 0.00014; energy -91227.776194
F1 0.00064 0.00091 0.00064
F2 -0.02606 0.02926 -0.01048
F3 -0.00044 -0.00166 0.00033
F4 0.20994 -0.02583 -0.02456
F5 0.00176 -0.00207 -0.00355
F6 0.00658 -0.00223 0.00412
F7 -0.00104 0.00033 0.00013
F8 -0.00368 -0.00295 0.00556
F9 0.00376 0.00287 -0.01314
F10 -0.00550 -0.00011 0.00023
F11 -0.00297 0.00551 -0.01315
F12 0.00025 -0.00068 -0.00031
F13 0.00080 0.00339 -0.00054
F14 -0.00581 0.01167 0.00630
F15 -0.00199 -0.00333 0.00474
F16 -0.03257 -0.00105 0.00347
F17 -0.01450 -0.01438 0.02129
F18 -0.00383 0.00711 0.00280
F19 0.00057 0.00024 -0.00235
F20 0.00082 0.00474 0.00122
F21 0.00104 -0.00713 -0.00480
F22 -0.00099 -0.00068 -0.00033
F23 -0.00062 -0.00038 0.00089
F24 0.00100 0.00065 -0.00185
F25 -0.03505 -0.00212 -0.02233
F26 -0.00116 0.00236 -0.00245
F27 0.00018 -0.00022 -0.00011
F28 -0.00193 -0.00368 -0.00260
F29 -0.00040 -0.00033 0.00249
F30 -0.00029 0.00019 -0.00078
F31 -0.00374 0.00393 0.02358
F32 -0.00067 0.00001 0.00272
Ge1 0.00440 0.00626 -0.00964
Ge2 -0.07360 -0.00117 0.01604
Sb1 0.00179 -0.00169 0.00805
Sb2 -0.00141 -0.01380 -0.00621
Sb3 0.00313 0.00618 0.00219
Bi1 -0.00994 0.00713 -0.00574
Bi2 -0.00428 -0.00689 0.01766
Bi3 -0.00417 -0.00033 0.00048

F4 moved by 0.00613 0.01369 0.00018; energy -91227.777271
F1 0.00071 0.00033 -0.00015
F2 -0.01443 0.00246 -0.00149
F3 -0.00044 0.00127 0.00037
F4 -0.06457 -0.04331 0.01688
F5 0.00007 0.00032 0.00072
F6 0.00128 0.00332 -0.00694
F7 0.00186 0.00015 -0.00045
F8 0.00112 0.00043 -0.00378
F9 -0.00775 -0.00244 -0.00401
F10 0.00110 -0.00028 -0.00048
F11 0.00190 -0.00301 0.00588
F12 -0.00004 0.00118 -0.00037
F13 0.00020 0.00045 -0.00018
F14 0.00433 -0.00607 -0.00323
F15 0.00303 0.00220 -0.00283
F16 0.01048 0.00103 -0.00040
F17 0.01709 0.00921 -0.01972
F18 -0.00275 0.00070 0.00007
F19 0.00012 0.00017 0.00034
F20 0.00013 0.00058 0.00023
F21 0.00110 0.00311 0.00099
F22 -0.00018 0.00068 -0.00006
F23 0.00004 0.00040 -0.00070
F24 -0.00149 0.00106 -0.00040
F25 0.02045 -0.00389 0.01695
F26 -0.00112 0.00152 0.00094
F27 -0.00009 0.00021 0.00054
F28 -0.00243 -0.00420 -0.00096
F29 0.00096 -0.00134 -0.00213
F30 0.00005 -0.00094 -0.00018
F31 -0.00478 -0.00471 0.00146
F32 0.00019 0.00070 -0.00078
Ge1 -0.00213 0.00007 0.00707
Ge2 0.02774 0.02222 -0.00338
Sb1 0.00078 0.00164 -0.00331
Sb2 -0.00049 -0.00162 0.00165
Sb3 0.00092 -0.00577 -0.00334
Bi1 0.00199 0.00413 0.00711
Bi2 0.00150 0.00737 -0.00411
Bi3 0.00355 0.01069 0.00218

F4 moved by -0.00613 -0.01369 -0.00018; energy -91227.777284
F1 0.00071 -0.00022 0.00038
F2 0.01212 -0.00371 0.00358
F3 -0.00047 -0.00137 0.00045
F4 0.06042 0.04396 -0.01655
F5 0.00059 0.00007 -0.00224
F6 0.00169 -0.00325 0.00754
F7 0.00005 0.00017 0.00010
F8 -0.00147 0.00017 0.00087
F9 0.00374 -0.00131 0.00520
F10 -0.00236 0.00026 0.00035
F11 -0.00071 0.00205 -0.00528
F12 0.00000 -0.00072 -0.00016
F13 0.00094 0.00014 0.00028
F14 -0.00196 0.00561 0.00326
F15 -0.00301 -0.00057 0.00208
F16 -0.01159 0.00206 0.00131
F17 -0.01593 -0.00894 0.01894
F18 0.00459 -0.00216 -0.00029
F19 0.00032 -0.00026 -0.00078
F20 0.00050 0.00080 0.00075
F21 -0.00045 -0.00235 -0.00232
F22 -0.00059 -0.00071 -0.00023
F23 -0.00068 -0.00085 0.00066
F24 -0.00010 0.00070 -0.00092
F25 -0.02149 0.00360 -0.01192
F26 -0.00117 0.00144 -0.00068
F27 -0.00001 -0.00032 -0.00039
F28 -0.00072 -0.00175 -0.00081
F29 -0.00036 0.00032 0.00065
F30 -0.00014 -0.00073 -0.00067
F31 0.00393 0.00417 -0.00223
F32 0.00016 0.00011 0.00072
Ge1 0.00487 0.00203 -0.00457
Ge2 -0.01970 -0.02662 0.00343
Sb1 0.00146 0.00035 0.00412
Sb2 -0.00512 -0.00230 -0.00277
Sb3 0.00262 0.00501 -0.00023
Bi1 -0.00295 -0.00097 -0.00399
Bi2 -0.00490 -0.00630 0.00104
Bi3 -0.00285 -0.00760 0.00133

F4 moved by 0.00633 0.00079 0.01357; energy -91227.777047
F1 0.00092 -0.00067 -0.00035
F2 0.01293 -0.01707 -0.00005
F3 -0.00045 0.00028 0.00049
F4 -0.06771 0.01616 -0.07461
F5 0.00010 0.00261 0.00268
F6 -0.00406 -0.00551 0.00690
F7 0.00053 -0.00014 0.00051
F8 -0.00189 0.00137 -0.00502
F9 0.00286 -0.01158 0.02024
F10 0.00210 -0.00017 0.00004
F11 0.00237 -0.00284 0.00661
F12 -0.00033 -0.00042 -0.00019
F13 0.00026 -0.00075 -0.00040
F14 0.00436 -0.00702 -0.00386
F15 -0.00027 0.00239 -0.00378
F16 0.01238 0.00313 -0.00212
F17 -0.00249 -0.00071 -0.00523
F18 0.00014 -0.00177 -0.00143
F19 0.00014 -0.00061 0.00182
F20 -0.00002 -0.00126 0.00004
F21 0.00086 0.00368 0.00105
F22 -0.00007 0.00022 -0.00020
F23 -0.00074 -0.00074 0.00021
F24 0.00013 0.00079 0.00094
F25 0.03017 0.00225 0.01641
F26 -0.00112 0.00057 0.00235
F27 -0.00009 0.00019 0.00091
F28 0.00045 -0.00102 0.00188
F29 -0.00041 0.00095 0.00073
F30 0.00014 -0.00130 0.00009
F31 -0.01221 0.00389 0.01142
F32 0.00021 -0.00003 0.00025
Ge1 0.00489 0.00028 0.00270
Ge2 0.00145 0.00206 0.03134
Sb1 0.00017 0.00037 -0.00732
Sb2 -0.00130 0.00335 0.00283
Sb3 0.00092 -0.00241 -0.00466
Bi1 0.00340 0.00231 -0.00616
Bi2 -0.00637 0.00754 -0.01612
Bi3 0.01767 0.00166 0.01905

F4 moved by -0.00633 -0.00079 -0.01357; energy -91227.777057
F1 0.00049 0.00078 0.00057
F2 -0.01530 0.01557 0.00196
F3 -0.00045 -0.00039 0.00033
F4 0.06595 -0.01599 0.07528
F5 0.00056 -0.00219 -0.00416
F6 0.00691 0.00547 -0.00633
F7 0.00137 0.00046 -0.00085
F8 0.00158 -0.00080 0.00212
F9 -0.00712 0.00841 -0.01986
F10 -0.00334 0.00015 -0.00018
F11 -0.00120 0.00188 -0.00600
F12 0.00030 0.00088 -0.00034
F13 0.00087 0.00134 0.00050
F14 -0.00201 0.00661 0.00389
F15 0.00043 -0.00070 0.00297
F16 -0.01362 -0.00005 0.00301
F17 0.00305 0.00063 0.00516
F18 0.00176 0.00029 0.00119
F19 0.00030 0.00051 -0.00225
F20 0.00065 0.00264 0.00094
F21 -0.00019 -0.00293 -0.00237
F22 -0.00069 -0.00026 -0.00009
F23 0.00010 0.00028 -0.00025
F24 -0.00173 0.00098 -0.00228
F25 -0.03061 -0.00224 -0.01137
F26 -0.00117 0.00237 -0.00208
F27 -0.00001 -0.00030 -0.00076
F28 -0.00358 -0.00491 -0.00364
F29 0.00101 -0.00198 -0.00221
F30 -0.00023 -0.00037 -0.00094
F31 0.01171 -0.00460 -0.01247
F32 0.00014 0.00084 -0.00031
Ge1 -0.00216 0.00183 -0.00012
Ge2 0.00579 -0.00606 -0.03079
Sb1 0.00211 0.00158 0.00811
Sb2 -0.00429 -0.00728 -0.00395
Sb3 0.00260 0.00167 0.00105
Bi1 -0.00452 0.00083 0.00924
Bi2 0.00292 -0.00639 0.01296
Bi3 -0.01839 0.00142 -0.01568

F5 moved by 0.01499 0.00049 -0.00014; energy -91227.777340
F1 0.00057 0.00003 0.00000
F2 -0.00173 -0.00044 -0.00181
F3 -0.00031 -0.00040 0.00057
F4 -0.00295 0.00060 0.00060
F5 -0.05720 -0.00028 -0.00474
F6 0.00137 0.00718 0.00320
F7 0.01396 -0.01081 -0.01088
F8 0.00092 0.00124 -0.00079
F9 -0.00184 -0.00204 0.00067
F10 0.00465 0.00032 -0.00050
F11 -0.00544 0.00063 -0.00144
F12 0.00055 0.00005 -0.00026
F13 0.00062 -0.00003 -0.00017
F14 0.00157 -0.00022 -0.00009
F15 0.00050 0.00118 -0.00042
F16 0.00059 0.00149 -0.00049
F17 0.00039 0.00055 -0.00087
F18 0.00183 -0.00140 0.00011
F19 -0.00070 0.00044 0.00018
F20 -0.00018 -0.00391 -0.00160
F21 0.00012 0.00060 -0.00027
F22 -0.00036 -0.00008 -0.00015
F23 -0.00009 -0.00025 0.00003
F24 0.00688 0.01325 0.00641
F25 0.00234 -0.00243 -0.00675
F26 -0.00117 -0.00031 0.00288
F27 -0.00412 -0.00652 0.00155
F28 0.01062 -0.00479 0.00402
F29 0.00252 0.00036 -0.00070
F30 -0.00131 -0.00145 -0.00089
F31 -0.00036 -0.00012 -0.00075
F32 0.00103 -0.00001 0.00019
Ge1 -0.00336 -0.00185 -0.00001
Ge2 0.00568 -0.00267 0.00437
Sb1 0.02908 0.01655 0.01106
Sb2 -0.00382 0.00077 0.00033
Sb3 0.00264 0.00073 -0.00290
Bi1 -0.01298 -0.00200 0.00093
Bi2 0.00908 -0.00455 -0.00156
Bi3 0.00039 0.00058 0.00094

F5 moved by -0.01499 -0.00049 0.00014; energy -91227.777331
F1 0.00084 0.00007 0.00022
F2 -0.00058 -0.00097 0.00395
F3 -0.00059 0.00030 0.00025
F4 -0.00015 -0.00005 -0.00026
F5 0.05770 0.00235 0.00405
F6 0.00157 -0.00716 -0.00281
F7 -0.01229 0.01147 0.01081
F8 -0.00125 -0.00065 -0.00220
F9 -0.00222 -0.00165 0.00049
F10 -0.00588 -0.00034 0.00036
F11 0.00660 -0.00166 0.00182
F12 -0.00059 0.00043 -0.00026
F13 0.00051 0.00060 0.00027
F14 0.00083 -0.00029 0.00006
F15 -0.00036 0.00052 -0.00041
F16 -0.00160 0.00162 0.00138
F17 0.00033 -0.00051 0.00059
F18 0.00004 -0.00008 -0.00036
F19 0.00113 -0.00052 -0.00061
F20 0.00081 0.00523 0.00257
F21 0.00056 0.00020 -0.00102
F22 -0.00040 0.00005 -0.00013
F23 -0.00055 -0.00022 -0.00008
F24 -0.00831 -0.01111 -0.00758
F25 -0.00364 0.00220 0.01128
F26 -0.00112 0.00325 -0.00260
F27 0.00410 0.00629 -0.00142
F28 -0.01336 -0.00127 -0.00559
F29 -0.00194 -0.00142 -0.00081
F30 0.00122 -0.00028 0.00000
F31 -0.00039 -0.00047 -0.00026
F32 -0.00068 0.00082 -0.00026
Ge1 0.00609 0.00401 0.00264
Ge2 0.00162 -0.00131 -0.00404
Sb1 -0.02719 -0.01597 -0.01104
Sb2 -0.00174 -0.00463 -0.00141
Sb3 0.00089 -0.00153 -0.00072
Bi1 0.01201 0.00501 0.00221
Bi2 -0.01245 0.00524 -0.00172
Bi3 0.00043 0.00244 0.00261

F5 moved by 0.00613 0.01369 0.00018; energy -91227.776230
F1 0.00137 0.00097 0.00002
F2 -0.00070 -0.00244 0.00671
F3 -0.00087 0.00086 0.00001
F4 0.00000 -0.00040 0.00186
F5 -0.01784 -0.21726 -0.10577
F6 0.01225 0.01539 0.00685
F7 -0.00884 -0.00189 0.00354
F8 0.00049 -0.00157 0.00134
F9 -0.00179 -0.00306 0.00275
F10 -0.01316 -0.00033 0.00108
F11 0.00055 -0.00697 0.01326
F12 0.00070 0.00291 0.00043
F13 0.00062 0.00083 0.00074
F14 0.00124 -0.00059 0.00019
F15 0.00045 0.00049 0.00226
F16 -0.00167 0.00081 0.00152
F17 0.00036 -0.00100 0.00124
F18 0.00026 -0.00081 -0.00034
F19 -0.00072 0.00402 -0.00397
F20 0.00095 0.00934 0.00424
F21 0.00002 -0.00050 -0.00145
F22 -0.00027 0.00072 -0.00079
F23 0.00054 0.00411 -0.00149
F24 0.01973 0.01113 0.00891
F25 -0.00134 -0.00303 0.00407
F26 -0.00218 0.00531 -0.00526
F27 -0.00605 0.02253 -0.00306
F28 -0.00503 -0.00942 -0.00398
F29 0.00233 -0.00187 -0.00263
F30 -0.00032 0.00350 0.00437
F31 0.00018 -0.00164 0.00150
F32 0.00109 0.00133 -0.00187
Ge1 -0.00371 -0.00301 0.00177
Ge2 0.00425 0.00208 -0.00583
Sb1 0.00898 0.16867 0.07799
Sb2 -0.00363 -0.00671 -0.00108
Sb3 0.00275 -0.00667 0.00304
Bi1 -0.00437 0.01232 -0.00041
Bi2 0.01541 -0.00498 -0.00518
Bi3 -0.00205 0.00685 -0.00658

F5 moved by -0.00613 -0.01369 -0.00018; energy -91227.776269
F1 0.00004 -0.00088 0.00020
F2 -0.00161 0.00107 -0.00461
F3 -0.00003 -0.00097 0.00082
F4 -0.00308 0.00097 -0.00151
F5 0.01954 0.20653 0.09681
F6 -0.00969 -0.01597 -0.00677
F7 0.01074 0.00202 -0.00396
F8 -0.00081 0.00221 -0.00432
F9 -0.00226 -0.00064 -0.00160
F10 0.01210 0.00035 -0.00124
F11 0.00058 0.00577 -0.01279
F12 -0.00073 -0.00247 -0.00096
F13 0.00051 -0.00026 -0.00065
F14 0.00115 0.00006 -0.00021
F15 -0.00031 0.00124 -0.00313
F16 0.00064 0.00232 -0.00062
F17 0.00037 0.00104 -0.00151
F18 0.00162 -0.00070 0.00009
F19 0.00118 -0.00420 0.00360
F20 -0.00033 -0.00804 -0.00328
F21 0.00067 0.00132 0.00016
F22 -0.00048 -0.00075 0.00051
F23 -0.00119 -0.00457 0.00146
F24 -0.02067 -0.00902 -0.00997
F25 -0.00009 0.00293 0.00082
F26 -0.00011 -0.00238 0.00558
F27 0.00570 -0.02197 0.00297
F28 0.00176 0.00354 0.00219
F29 -0.00175 0.00086 0.00115
F30 0.00021 -0.00523 -0.00523
F31 -0.00094 0.00105 -0.00250
F32 -0.00073 -0.00055 0.00180
Ge1 0.00649 0.00502 0.00083
Ge2 0.00303 -0.00614 0.00609
Sb1 -0.00772 -0.15480 -0.06914
Sb2 -0.00193 0.00293 0.00001
Sb3 0.00075 0.00589 -0.00670
Bi1 0.00333 -0.00918 0.00357
Bi2 -0.01880 0.00547 0.00189
Bi3 0.00284 -0.00386 0.01011

F5 moved by 0.00633 0.00079 0.01357; energy -91227.776843
F1 0.00070 0.00047 0.00020
F2 -0.00110 -0.00047 0.00199
F3 -0.00054 0.00016 0.00043
F4 0.00049 0.00069 0.00263
F5 -0.02517 -0.11033 -0.11753
F6 0.00713 0.01031 0.00303
F7 -0.00286 0.00077 -0.00269
F8 0.00058 -0.00007 0.00120
F9 -0.00088 -0.00238 0.00201
F10 -0.00434 -0.00028 0.00014
F11 0.00215 0.00650 0.03652
F12 0.00043 0.00129 0.00011
F13 0.00067 0.00033 0.00071
F14 0.00130 0.00017 0.00096
F15 0.00038 0.00019 0.00162
F16 -0.00207 0.00139 0.00217
F17 0.00033 -0.00053 0.00159
F18 0.00176 -0.00074 0.00044
F19 0.00050 -0.00054 -0.00128
F20 0.00079 0.00298 0.00159
F21 0.00028 -0.00037 -0.00061
F22 -0.00048 0.00007 0.00005
F23 0.00000 0.00101 -0.00085
F24 0.00894 0.00966 0.00094
F25 -0.00609 0.00195 0.01012
F26 -0.00121 0.00300 -0.00269
F27 -0.00110 -0.00809 -0.00428
F28 0.00483 -0.00749 -0.00148
F29 0.00167 -0.00158 -0.00235
F30 -0.00051 0.00224 0.00043
F31 -0.00013 -0.00071 0.00093
F32 0.00088 0.00093 -0.00136
Ge1 -0.00297 -0.00060 0.00207
Ge2 0.00489 -0.00282 -0.00743
Sb1 0.01196 0.09839 0.08009
Sb2 -0.00458 -0.00339 -0.00163
Sb3 0.00121 -0.00103 -0.00090
Bi1 -0.00554 0.00426 0.00080
Bi2 0.01216 -0.01006 0.00292
Bi3 -0.00445 0.00475 -0.01062

F5 moved by -0.00633 -0.00079 -0.01357; energy -91227.776869
F1 0.00071 -0.00036 0.00003
F2 -0.00120 -0.00097 0.00022
F3 -0.00037 -0.00026 0.00039
F4 -0.00355 -0.00015 -0.00234
F5 0.02648 0.10601 0.11393
F6 -0.00430 -0.01048 -0.00262
F7 0.00480 -0.00051 0.00227
F8 -0.00093 0.00064 -0.00414
F9 -0.00313 -0.00131 -0.00089
F10 0.00306 0.00026 -0.00028
F11 -0.00099 -0.00721 -0.03450
F12 -0.00046 -0.00082 -0.00064
F13 0.00046 0.00026 -0.00061
F14 0.00110 -0.00067 -0.00096
F15 -0.00024 0.00150 -0.00243
F16 0.00103 0.00172 -0.00127
F17 0.00040 0.00058 -0.00188
F18 0.00010 -0.00073 -0.00068
F19 -0.00006 0.00046 0.00084
F20 -0.00014 -0.00157 -0.00058
F21 0.00040 0.00114 -0.00071
F22 -0.00028 -0.00010 -0.00034
F23 -0.00065 -0.00147 0.00081
F24 -0.01035 -0.00771 -0.00231
F25 0.00486 -0.00213 -0.00541
F26 -0.00109 -0.00005 0.00296
F27 0.00102 0.00794 0.00441
F28 -0.00780 0.00150 -0.00027
F29 -0.00107 0.00055 0.00086
F30 0.00041 -0.00394 -0.00133
F31 -0.00063 0.00012 -0.00196
F32 -0.00053 -0.00012 0.00129
Ge1 0.00577 0.00274 0.00049
Ge2 0.00238 -0.00112 0.00777
Sb1 -0.01046 -0.09188 -0.07809
Sb2 -0.00099 -0.00052 0.00048
Sb3 0.00232 0.00024 -0.00267
Bi1 0.00453 -0.00120 0.00241
Bi2 -0.01580 0.01129 -0.00630
Bi3 0.00520 -0.00166 0.01403

F6 moved by 0.01499 0.00049 -0.00014; energy -91227.775658
F1 -0.00141 -0.00023 0.00018
F2 0.00206 0.00178 -0.00642
F3 -0.00035 -0.00023 0.00186
F4 -0.00666 0.00253 -0.00386
F5 0.00002 0.01277 0.00530
F6 -0.27841 -0.03954 -0.00659
F7 0.00125 0.00034 -0.00027
F8 0.02174 -0.01963 0.01321
F9 -0.00357 -0.00207 0.00209
F10 0.04428 -0.00175 -0.00575
F11 0.00115 -0.00085 0.00347
F12 -0.00099 -0.00124 -0.00010
F13 0.00025 -0.00067 -0.00031
F14 0.00213 -0.00162 0.00003
F15 0.02562 0.00396 0.03161
F16 0.00311 0.00170 -0.00054
F17 0.00027 0.00021 -0.00101
F18 0.00112 -0.00320 -0.00050
F19 0.00044 -0.00282 0.00801
F20 -0.00064 -0.00574 -0.00284
F21 0.00044 0.00301 0.00330
F22 -0.00043 0.00018 0.00173
F23 0.02215 0.02441 -0.01172
F24 0.00000 0.00278 -0.00035
F25 -0.00100 0.00400 -0.00458
F26 -0.00129 -0.00477 0.00942
F27 0.00066 0.00251 -0.00043
F28 0.01414 0.01369 0.01522
F29 0.02071 -0.01444 -0.02111
F30 0.00070 0.00026 -0.00087
F31 -0.00052 -0.00036 -0.00311
F32 0.00019 -0.00153 -0.00030
Ge1 0.13078 0.02222 -0.01140
Ge2 0.00332 -0.00591 0.01030
Sb1 0.00075 -0.00845 -0.00233
Sb2 -0.00018 0.00680 0.00220
Sb3 0.00373 0.00090 -0.01267
Bi1 -0.01126 0.00304 0.00451
Bi2 0.00174 -0.00267 0.00030
Bi3 0.00394 0.01063 -0.01566

F6 moved by -0.01499 -0.00049 0.00014; energy -91227.775518
F1 0.00277 0.00043 0.00009
F2 -0.00429 -0.00318 0.00838
F3 -0.00056 0.00012 -0.00101
F4 0.00344 -0.00205 0.00435
F5 0.00052 -0.01230 -0.00679
F6 0.30043 0.04217 0.00500
F7 0.00069 -0.00001 -0.00008
F8 -0.02239 0.02085 -0.01643
F9 -0.00048 -0.00161 -0.00090
F10 -0.04472 0.00166 0.00545
F11 0.00004 -0.00014 -0.00281
F12 0.00093 0.00172 -0.00042
F13 0.00086 0.00124 0.00042
F14 0.00027 0.00113 -0.00004
F15 -0.02572 -0.00249 -0.03330
F16 -0.00411 0.00141 0.00142
F17 0.00044 -0.00018 0.00075
F18 0.00076 0.00171 0.00025
F19 -0.00015 0.00276 -0.00848
F20 0.00123 0.00701 0.00378
F21 0.00023 -0.00221 -0.00459
F22 -0.00032 -0.00021 -0.00202
F23 -0.02281 -0.02548 0.01199
F24 -0.00163 -0.00100 -0.00098
F25 -0.00042 -0.00411 0.00922
F26 -0.00106 0.00759 -0.00895
F27 -0.00075 -0.00261 0.00057
F28 -0.01700 -0.01924 -0.01661
F29 -0.02023 0.01361 0.02003
F30 -0.00079 -0.00194 0.00002
F31 -0.00025 -0.00023 0.00212
F32 0.00016 0.00235 0.00020
Ge1 -0.15073 -0.02299 0.01561
Ge2 0.00414 0.00189 -0.00993
Sb1 0.00151 0.01048 0.00315
Sb2 -0.00525 -0.01072 -0.00329
Sb3 -0.00006 -0.00173 0.00901
Bi1 0.01014 -0.00008 -0.00138
Bi2 -0.00155 0.00392 -0.00282
Bi3 -0.00331 -0.00753 0.01901

F6 moved by 0.00613 0.01369 0.00018; energy -91227.776836
F1 -0.00165 0.00368 0.00177
F2 -0.00016 -0.00080 -0.00166
F3 -0.00037 -0.00011 0.00131
F4 -0.00172 0.00358 -0.00795
F5 0.00652 0.01842 0.00869
F6 -0.14936 -0.06943 0.00010
F7 0.00074 0.00086 0.00004
F8 -0.00553 -0.00188 -0.00207
F9 -0.00273 -0.00161 0.00101
F10 0.02231 -0.00206 -0.00268
F11 0.00087 -0.00037 0.00252
F12 -0.00059 0.00020 -0.00026
F13 -0.00002 0.00014 0.00022
F14 0.00126 0.00043 0.00025
F15 0.01857 -0.00273 0.02134
F16 0.00085 0.00133 0.00009
F17 0.00063 0.00046 -0.00078
F18 0.00053 -0.00088 -0.00036
F19 -0.00124 -0.00196 0.00042
F20 -0.00140 -0.00223 -0.00106
F21 0.00011 0.00055 0.00090
F22 -0.00040 0.00015 0.00071
F23 0.02847 0.02223 -0.01333
F24 0.00049 0.00282 -0.00048
F25 -0.00061 0.00076 0.00016
F26 -0.00129 -0.00196 0.00528
F27 0.00044 0.00289 -0.00060
F28 0.00447 0.00356 0.00531
F29 0.00312 -0.00809 -0.00521
F30 0.00056 0.00061 -0.00074
F31 -0.00028 -0.00052 -0.00179
F32 -0.00023 0.00094 -0.00081
Ge1 0.07216 0.03600 -0.00645
Ge2 0.00082 -0.00247 0.00498
Sb1 0.00008 -0.01072 -0.00265
Sb2 0.00245 -0.00382 -0.00060
Sb3 0.00401 -0.00009 -0.00640
Bi1 -0.00394 0.00058 0.00237
Bi2 -0.00151 0.00392 0.00015
Bi3 0.00358 0.00762 -0.00176

F6 moved by -0.00613 -0.01369 -0.00018; energy -91227.776808
F1 0.00307 -0.00365 -0.00158
F2 -0.00215 -0.00063 0.00378
F3 -0.00055 0.00002 -0.00048
F4 -0.00137 -0.00298 0.00812
F5 -0.00557 -0.01728 -0.00980
F6 0.15720 0.06927 -0.00032
F7 0.00113 -0.00055 -0.00038
F8 0.00537 0.00232 -0.00076
F9 -0.00131 -0.00208 0.00014
F10 -0.02334 0.00207 0.00249
F11 0.00033 -0.00064 -0.00180
F12 0.00055 0.00026 -0.00027
F13 0.00115 0.00044 -0.00012
F14 0.00114 -0.00096 -0.00027
F15 -0.01860 0.00457 -0.02251
F16 -0.00187 0.00178 0.00080
F17 0.00009 -0.00042 0.00050
F18 0.00133 -0.00062 0.00011
F19 0.00162 0.00190 -0.00094
F20 0.00201 0.00357 0.00203
F21 0.00057 0.00026 -0.00220
F22 -0.00035 -0.00017 -0.00100
F23 -0.03004 -0.02351 0.01387
F24 -0.00203 -0.00104 -0.00083
F25 -0.00076 -0.00095 0.00462
F26 -0.00102 0.00487 -0.00493
F27 -0.00055 -0.00298 0.00073
F28 -0.00757 -0.00945 -0.00705
F29 -0.00229 0.00700 0.00356
F30 -0.00065 -0.00230 -0.00010
F31 -0.00048 -0.00007 0.00076
F32 0.00058 -0.00015 0.00074
Ge1 -0.07437 -0.03330 0.00943
Ge2 0.00647 -0.00150 -0.00463
Sb1 0.00221 0.01267 0.00336
Sb2 -0.00801 -0.00003 -0.00050
Sb3 -0.00042 -0.00074 0.00276
Bi1 0.00289 0.00256 0.00084
Bi2 -0.00159 -0.00299 -0.00328
Bi3 -0.00280 -0.00453 0.00508

F6 moved by 0.00633 0.00079 0.01357; energy -91227.776937
F1 -0.00074 0.00189 0.00033
F2 -0.00349 -0.00044 -0.00186
F3 -0.00011 -0.00013 0.00166
F4 -0.00687 -0.00443 0.00664
F5 0.00307 0.01180 0.00343
F6 -0.12745 -0.01578 -0.06258
F7 0.00095 0.00039 -0.00008
F8 0.01465 -0.01190 0.00269
F9 -0.00412 -0.00261 0.00361
F10 0.02225 -0.00074 -0.00446
F11 0.00120 -0.00107 0.00326
F12 -0.00025 -0.00086 0.00015
F13 0.00021 -0.00003 0.00017
F14 0.00184 -0.00115 -0.00009
F15 0.03288 0.00610 0.02849
F16 0.00146 0.00142 0.00048
F17 0.00005 -0.00045 0.00052
F18 0.00111 -0.00231 -0.00061
F19 0.00736 -0.00544 0.01557
F20 -0.00072 -0.00259 -0.00173
F21 0.00128 0.00303 0.00312
F22 -0.00050 -0.00002 0.00235
F23 0.00158 0.00286 -0.00750
F24 -0.00017 0.00178 -0.00039
F25 -0.00130 0.00226 -0.00277
F26 -0.00045 -0.00129 0.00384
F27 -0.00009 0.00110 -0.00055
F28 0.00449 0.00410 0.00614
F29 -0.00492 0.00007 -0.00153
F30 0.00021 -0.00056 -0.00035
F31 -0.00042 -0.00017 0.00051
F32 0.00020 -0.00019 -0.00115
Ge1 0.04422 0.00787 0.01862
Ge2 0.00743 -0.00206 0.00188
Sb1 0.00119 -0.00380 -0.00236
Sb2 -0.00009 0.00073 0.00168
Sb3 -0.00114 0.00183 -0.01207
Bi1 -0.00280 -0.00059 -0.00046
Bi2 0.00901 0.00086 0.00763
Bi3 -0.00101 0.01053 -0.01223

F6 moved by -0.00633 -0.00079 -0.01357; energy -91227.776911
F1 0.00214 -0.00178 -0.00009
F2 0.00115 -0.00098 0.00398
F3 -0.00079 0.00002 -0.00083
F4 0.00388 0.00510 -0.00640
F5 -0.00237 -0.01112 -0.00490
F6 0.13178 0.01588 0.06273
F7 0.00097 -0.00007 -0.00027
F8 -0.01509 0.01268 -0.00552
F9 0.00010 -0.00108 -0.00248
F10 -0.02311 0.00070 0.00430
F11 -0.00001 0.00010 -0.00260
F12 0.00020 0.00128 -0.00069
F13 0.00092 0.00061 -0.00007
F14 0.00056 0.00065 0.00009
F15 -0.03398 -0.00480 -0.03036
F16 -0.00250 0.00170 0.00042
F17 0.00067 0.00049 -0.00080
F18 0.00076 0.00083 0.00037
F19 -0.00666 0.00513 -0.01529
F20 0.00133 0.00392 0.00270
F21 -0.00057 -0.00220 -0.00441
F22 -0.00027 -0.00003 -0.00262
F23 -0.00193 -0.00311 0.00741
F24 -0.00143 0.00000 -0.00094
F25 -0.00009 -0.00241 0.00749
F26 -0.00183 0.00421 -0.00357
F27 0.00000 -0.00118 0.00070
F28 -0.00757 -0.00996 -0.00782
F29 0.00566 -0.00121 -0.00014
F30 -0.00030 -0.00110 -0.00050
F31 -0.00035 -0.00043 -0.00154
F32 0.00015 0.00099 0.00108
Ge1 -0.04356 -0.00593 -0.01517
Ge2 -0.00009 -0.00189 -0.00155
Sb1 0.00106 0.00572 0.00315
Sb2 -0.00543 -0.00461 -0.00280
Sb3 0.00461 -0.00253 0.00846
Bi1 0.00174 0.00373 0.00369
Bi2 -0.01152 0.00027 -0.01090
Bi3 0.00176 -0.00758 0.01567

F7 moved by 0.01499 0.00049 -0.00014; energy -91227.775350
F1 0.00165 -0.00076 0.00060
F2 -0.00146 -0.00054 0.00069
F3 -0.00165 -0.00057 -0.00028
F4 0.00043 0.00041 -0.00122
F5 0.01365 -0.01659 -0.01027
F6 0.00176 -0.00027 0.00009
F7 -0.32604 -0.03232 0.03466
F8 -0.00073 0.00043 0.00044
F9 0.01227 -0.00355 -0.01401
F10 0.00012 0.00111 0.00030
F11 0.02186 -0.01468 0.02093
F12 0.00503 -0.00795 -0.00430
F13 0.00044 0.00022 0.00133
F14 0.00106 -0.00015 0.00147
F15 -0.00006 0.00133 -0.00072
F16 -0.00207 0.00157 0.00064
F17 0.00020 0.00192 -0.00453
F18 -0.00020 -0.00085 0.00022
F19 0.00045 -0.00144 0.00029
F20 -0.00060 -0.00027 0.00098
F21 0.00069 0.00005 -0.00078
F22 0.00002 -0.00058 -0.00108
F23 0.00020 0.00273 -0.00051
F24 0.01892 -0.00272 0.00035
F25 -0.00032 -0.00048 0.00068
F26 -0.00226 0.00070 0.00102
F27 0.00905 0.00693 -0.01287
F28 0.01437 0.01098 0.00924
F29 -0.00127 0.00392 0.00278
F30 0.01217 0.00896 0.00480
F31 -0.00293 0.00238 -0.00554
F32 0.00539 -0.00238 0.00965
Ge1 0.00224 -0.00474 -0.00148
Ge2 0.00570 -0.00358 0.00707
Sb1 0.24166 0.03844 -0.03171
Sb2 -0.00110 0.00209 -0.00865
Sb3 0.00392 0.00737 0.00145
Bi1 -0.01662 -0.00375 0.00588
Bi2 -0.00977 0.00484 -0.00398
Bi3 -0.00618 0.00174 -0.00362

F7 moved by -0.01499 -0.00049 0.00014; energy -91227.775439
F1 -0.00024 0.00087 -0.00038
F2 -0.00084 -0.00088 0.00146
F3 0.00078 0.00044 0.00109
F4 -0.00350 0.00014 0.00159
F5 -0.01298 0.01674 0.00857
F6 0.00116 0.00038 0.00034
F7 0.30447 0.03009 -0.03164
F8 0.00043 0.00017 -0.00336
F9 -0.01658 -0.00007 0.01551
F10 -0.00135 -0.00114 -0.00044
F11 -0.02037 0.01335 -0.01980
F12 -0.00522 0.00866 0.00389
F13 0.00069 0.00035 -0.00123
F14 0.00134 -0.00036 -0.00150
F15 0.00021 0.00036 -0.00009
F16 0.00103 0.00155 0.00025
F17 0.00058 -0.00186 0.00428
F18 0.00208 -0.00063 -0.00045
F19 0.00000 0.00135 -0.00072
F20 0.00126 0.00161 0.00002
F21 -0.00002 0.00070 -0.00052
F22 -0.00077 0.00055 0.00080
F23 -0.00084 -0.00320 0.00047
F24 -0.02070 0.00454 -0.00170
F25 -0.00106 0.00030 0.00410
F26 0.00000 0.00218 -0.00076
F27 -0.00928 -0.00687 0.01273
F28 -0.01789 -0.01730 -0.01129
F29 0.00194 -0.00498 -0.00431
F30 -0.01220 -0.01032 -0.00544
F31 0.00225 -0.00302 0.00465
F32 -0.00516 0.00324 -0.00998
Ge1 0.00047 0.00683 0.00407
Ge2 0.00153 -0.00045 -0.00680
Sb1 -0.21432 -0.03333 0.02878
Sb2 -0.00454 -0.00598 0.00754
Sb3 -0.00054 -0.00811 -0.00503
Bi1 0.01472 0.00640 -0.00253
Bi2 0.00644 -0.00367 0.00087
Bi3 0.00704 0.00135 0.00697

F7 moved by 0.00613 0.01369 0.00018; energy -91227.776941
F1 0.00119 -0.00046 0.00043
F2 -0.00130 -0.00017 0.00086
F3 -0.00169 0.00064 0.00083
F4 -0.00091 0.00039 -0.00060
F5 -0.00455 -0.00389 0.00064
F6 0.00174 0.00056 0.00029
F7 -0.15643 -0.05159 0.02105
F8 -0.00024 0.00047 -0.00033
F9 0.00767 -0.00328 -0.01061
F10 -0.00045 0.00118 0.00028
F11 -0.00045 -0.00800 0.00348
F12 -0.00180 -0.00252 -0.00064
F13 0.00051 0.00011 0.00116
F14 0.00121 -0.00108 0.00054
F15 0.00002 0.00190 -0.00072
F16 -0.00113 0.00166 0.00027
F17 0.00042 0.00038 -0.00298
F18 0.00037 -0.00169 -0.00032
F19 -0.00031 0.00052 -0.00055
F20 -0.00065 0.00111 0.00035
F21 0.00055 0.00185 -0.00022
F22 -0.00039 0.00023 -0.00044
F23 0.00011 0.00290 -0.00067
F24 0.01276 -0.00300 0.00022
F25 -0.00065 -0.00008 0.00166
F26 -0.00299 0.00420 0.00034
F27 0.01317 0.00254 -0.01368
F28 0.00844 0.00685 0.00579
F29 0.00066 0.00396 0.00227
F30 0.01849 0.00676 0.00528
F31 -0.00185 0.00121 -0.00356
F32 0.00193 -0.00247 0.00482
Ge1 0.00135 -0.00600 -0.00161
Ge2 0.00465 -0.00302 0.00469
Sb1 0.10817 0.04559 -0.01426
Sb2 -0.00115 0.00208 -0.00395
Sb3 0.00617 -0.00285 -0.00262
Bi1 -0.00589 0.00551 0.00414
Bi2 -0.00383 -0.00344 -0.00321
Bi3 -0.00293 0.00090 0.00157

F7 moved by -0.00613 -0.01369 -0.00018; energy -91227.776933
F1 0.00022 0.00056 -0.00020
F2 -0.00100 -0.00124 0.00130
F3 0.00079 -0.00075 -0.00001
F4 -0.00218 0.00016 0.00097
F5 0.00503 0.00444 -0.00209
F6 0.00122 -0.00045 0.00014
F7 0.15345 0.05244 -0.02057
F8 -0.00007 0.00013 -0.00265
F9 -0.01193 -0.00039 0.01202
F10 -0.00081 -0.00121 -0.00043
F11 0.00133 0.00712 -0.00300
F12 0.00183 0.00299 0.00010
F13 0.00062 0.00046 -0.00105
F14 0.00118 0.00056 -0.00056
F15 0.00012 -0.00020 -0.00010
F16 0.00011 0.00145 0.00062
F17 0.00031 -0.00033 0.00274
F18 0.00151 0.00020 0.00009
F19 0.00075 -0.00061 0.00012
F20 0.00129 0.00025 0.00065
F21 0.00013 -0.00107 -0.00108
F22 -0.00035 -0.00027 0.00015
F23 -0.00075 -0.00337 0.00061
F24 -0.01454 0.00479 -0.00158
F25 -0.00073 -0.00009 0.00313
F26 0.00069 -0.00123 -0.00007
F27 -0.01313 -0.00266 0.01349
F28 -0.01177 -0.01299 -0.00770
F29 -0.00009 -0.00512 -0.00385
F30 -0.01808 -0.00817 -0.00588
F31 0.00112 -0.00181 0.00260
F32 -0.00155 0.00332 -0.00493
Ge1 0.00136 0.00814 0.00430
Ge2 0.00262 -0.00098 -0.00445
Sb1 -0.10028 -0.04428 0.01424
Sb2 -0.00445 -0.00595 0.00282
Sb3 -0.00266 0.00212 -0.00097
Bi1 0.00442 -0.00263 -0.00091
Bi2 0.00052 0.00446 0.00005
Bi3 0.00379 0.00215 0.00194

F7 moved by 0.00633 0.00079 0.01357; energy -91227.777239
F1 0.00118 -0.00042 0.00084
F2 -0.00128 -0.00101 0.00154
F3 -0.00146 0.00090 0.00058
F4 -0.00098 0.00017 0.00039
F5 -0.00465 0.00155 -0.00274
F6 0.00152 0.00020 0.00030
F7 -0.10436 -0.00661 -0.02883
F8 -0.00028 0.00070 0.00053
F9 0.00370 -0.00248 -0.00437
F10 -0.00064 0.00015 0.00006
F11 0.02372 -0.01232 0.01229
F12 -0.00012 -0.00128 -0.00182
F13 0.00064 0.00009 0.00137
F14 0.00157 0.00056 0.00176
F15 -0.00001 0.00073 0.00035
F16 -0.00093 0.00123 0.00118
F17 -0.00161 -0.00155 0.00182
F18 0.00118 -0.00033 0.00123
F19 0.00026 -0.00026 -0.00060
F20 0.00055 -0.00018 0.00122
F21 0.00043 0.00041 -0.00055
F22 -0.00054 -0.00010 -0.00018
F23 -0.00036 0.00032 -0.00046
F24 0.00418 -0.00005 -0.00192
F25 -0.00059 -0.00015 0.00321
F26 -0.00149 0.00178 -0.00076
F27 -0.01057 -0.00463 0.00186
F28 0.00165 -0.00029 0.00090
F29 0.00055 0.00095 -0.00023
F30 0.01175 0.00695 -0.00117
F31 -0.00156 0.00044 -0.00259
F32 0.00702 -0.00079 0.00676
Ge1 0.00142 -0.00110 0.00004
Ge2 0.00512 0.00016 -0.00100
Sb1 0.07675 0.01282 0.01766
Sb2 -0.00458 0.00041 -0.00921
Sb3 0.00396 -0.00047 0.00005
Bi1 -0.00538 0.00101 0.00797
Bi2 -0.00225 0.00064 -0.00161
Bi3 -0.00353 0.00187 -0.00588

F7 moved by -0.00633 -0.00079 -0.01357; energy -91227.777229
F1 0.00022 0.00053 -0.00062
F2 -0.00102 -0.00041 0.00062
F3 0.00055 -0.00099 0.00025
F4 -0.00209 0.00038 -0.00003
F5 0.00520 -0.00107 0.00129
F6 0.00144 -0.00008 0.00014
F7 0.10516 0.00685 0.02940
F8 -0.00004 -0.00012 -0.00348
F9 -0.00777 -0.00120 0.00555
F10 -0.00061 -0.00017 -0.00020
F11 -0.02188 0.01096 -0.01138
F12 0.00011 0.00175 0.00130
F13 0.00049 0.00049 -0.00127
F14 0.00083 -0.00108 -0.00178
F15 0.00015 0.00096 -0.00116
F16 -0.00010 0.00189 -0.00028
F17 0.00231 0.00157 -0.00204
F18 0.00070 -0.00115 -0.00148
F19 0.00018 0.00017 0.00016
F20 0.00008 0.00158 -0.00023
F21 0.00025 0.00037 -0.00076
F22 -0.00022 0.00007 -0.00011
F23 -0.00029 -0.00078 0.00041
F24 -0.00585 0.00182 0.00059
F25 -0.00079 -0.00003 0.00158
F26 -0.00080 0.00117 0.00102
F27 0.01050 0.00457 -0.00168
F28 -0.00479 -0.00565 -0.00269
F29 0.00006 -0.00200 -0.00128
F30 -0.01162 -0.00840 0.00030
F31 0.00081 -0.00104 0.00159
F32 -0.00697 0.00164 -0.00709
Ge1 0.00131 0.00324 0.00255
Ge2 0.00216 -0.00414 0.00128
Sb1 -0.07405 -0.01080 -0.01788
Sb2 -0.00100 -0.00434 0.00819
Sb3 -0.00044 -0.00031 -0.00364
Bi1 0.00466 0.00217 -0.00486
Bi2 -0.00114 0.00038 -0.00160
Bi3 0.00429 0.00121 0.00931

F8 moved by 0.01499 0.00049 -0.00014; energy -91227.777413
F1 0.00110 -0.00069 0.00016
F2 -0.00027 -0.00073 0.00136
F3 -0.00041 -0.00017 0.00039
F4 0.00214 0.00015 -0.00340
F5 0.00144 0.00032 -0.00047
F6 0.02357 -0.01612 0.00699
F7 0.00036 0.00033 -0.00003
F8 -0.04751 0.01745 0.00754
F9 -0.00238 -0.00249 0.00122
F10 0.01618 0.01878 -0.00678
F11 0.00000 0.00077 -0.00179
F12 -0.00002 0.00000 -0.00036
F13 0.00024 0.00026 0.00002
F14 0.00090 -0.00305 0.00282
F15 -0.00913 -0.00404 -0.00307
F16 -0.00177 0.00135 0.00172
F17 0.00078 0.00026 -0.00035
F18 -0.00061 0.00513 -0.00218
F19 0.00071 -0.00021 -0.00004
F20 0.00042 0.00048 0.00070
F21 0.00075 -0.00028 -0.00103
F22 -0.00050 -0.00011 -0.00014
F23 -0.00192 -0.00057 0.00022
F24 -0.00005 0.00094 -0.00077
F25 0.00140 0.00050 0.00318
F26 -0.00077 0.00139 -0.00018
F27 -0.00001 0.00026 0.00006
F28 -0.00063 -0.00260 -0.00112
F29 -0.00776 -0.00036 -0.00045
F30 -0.00002 -0.00061 -0.00039
F31 -0.00020 -0.00021 -0.00123
F32 0.00057 -0.00745 -0.00159
Ge1 0.02845 -0.00951 0.00396
Ge2 -0.00139 -0.00239 -0.00079
Sb1 0.00019 -0.00121 0.00029
Sb2 0.00033 0.00130 -0.00241
Sb3 0.00151 0.00050 -0.00142
Bi1 0.00028 0.00207 0.00465
Bi2 -0.01716 0.00001 -0.00076
Bi3 0.01122 0.00057 -0.00448

F8 moved by -0.01499 -0.00049 0.00014; energy -91227.777415
F1 0.00030 0.00080 0.00006
F2 -0.00203 -0.00069 0.00080
F3 -0.00050 0.00008 0.00044
F4 -0.00507 0.00039 0.00362
F5 -0.00078 0.00010 -0.00102
F6 -0.02012 0.01570 -0.00635
F7 0.00156 -0.00001 -0.00030
F8 0.04747 -0.01734 -0.01095
F9 -0.00175 -0.00124 0.00000
F10 -0.01763 -0.01933 0.00680
F11 0.00122 -0.00178 0.00250
F12 -0.00001 0.00047 -0.00016
F13 0.00089 0.00033 0.00008
F14 0.00149 0.00261 -0.00290
F15 0.00916 0.00606 0.00249
F16 0.00074 0.00176 -0.00086
F17 -0.00006 -0.00021 0.00006
F18 0.00246 -0.00655 0.00191
F19 -0.00027 0.00011 -0.00037
F20 0.00021 0.00089 0.00029
F21 -0.00006 0.00114 -0.00022
F22 -0.00024 0.00009 -0.00014
F23 0.00127 0.00015 -0.00027
F24 -0.00155 0.00083 -0.00054
F25 -0.00282 -0.00069 0.00159
F26 -0.00153 0.00155 0.00047
F27 -0.00009 -0.00037 0.00010
F28 -0.00250 -0.00334 -0.00061
F29 0.00838 -0.00059 -0.00140
F30 -0.00008 -0.00107 -0.00046
F31 -0.00056 -0.00039 0.00018
F32 -0.00018 0.00834 0.00155
Ge1 -0.02607 0.01242 -0.00159
Ge2 0.00868 -0.00157 0.00117
Sb1 0.00206 0.00319 0.00044
Sb2 -0.00588 -0.00524 0.00133
Sb3 0.00200 -0.00133 -0.00224
Bi1 -0.00127 0.00104 -0.00152
Bi2 0.01374 0.00107 -0.00249
Bi3 -0.01059 0.00263 0.00852

F8 moved by 0.00613 0.01369 0.00018; energy -91227.776404
F1 -0.00121 0.00217 0.00018
F2 -0.00067 -0.00179 0.00251
F3 -0.00075 0.00024 0.00052
F4 0.00275 -0.00095 -0.00151
F5 0.00171 -0.00196 -0.00124
F6 -0.00785 -0.00025 -0.00107
F7 0.00086 0.00034 0.00026
F8 0.00254 -0.19925 0.01701
F9 -0.00003 -0.00050 -0.00126
F10 0.02713 0.02048 -0.00855
F11 -0.00047 0.00138 -0.00326
F12 0.00004 0.00084 -0.00011
F13 -0.00015 0.00214 -0.00072
F14 -0.00090 0.00248 -0.00328
F15 -0.01024 0.03688 0.03205
F16 -0.00310 0.00040 0.00126
F17 0.00044 -0.00016 -0.00054
F18 0.00317 0.01769 -0.00800
F19 -0.00012 0.00045 -0.00156
F20 0.00098 0.00422 0.00203
F21 0.00038 -0.00616 -0.00232
F22 -0.00037 0.00046 0.00056
F23 -0.00148 0.00282 -0.00205
F24 -0.00051 0.00094 -0.00065
F25 -0.00009 -0.00138 0.00397
F26 -0.00066 0.00205 -0.00119
F27 0.00045 0.00068 0.00029
F28 -0.00189 -0.00522 -0.00265
F29 -0.00176 -0.00542 -0.02220
F30 0.00004 0.00009 -0.00058
F31 -0.00006 -0.00130 -0.00182
F32 -0.00678 0.01369 0.00531
Ge1 0.00187 0.10039 -0.02456
Ge2 0.00121 0.00093 -0.00033
Sb1 -0.00061 -0.00167 0.00148
Sb2 0.00458 -0.01752 -0.00020
Sb3 0.00316 -0.00105 -0.00173
Bi1 -0.00184 0.00841 0.00184
Bi2 -0.00988 0.00445 0.00030
Bi3 0.00007 0.01996 0.02181

F8 moved by -0.00613 -0.01369 -0.00018; energy -91227.776360
F1 0.00262 -0.00207 0.00005
F2 -0.00163 0.00040 -0.00037
F3 -0.00016 -0.00033 0.00030
F4 -0.00583 0.00149 0.00182
F5 -0.00105 0.00239 -0.00025
F6 0.01070 0.00051 0.00146
F7 0.00106 -0.00003 -0.00058
F8 -0.00452 0.20909 -0.02357
F9 -0.00420 -0.00330 0.00257
F10 -0.02948 -0.02136 0.00876
F11 0.00171 -0.00242 0.00405
F12 -0.00008 -0.00039 -0.00042
F13 0.00127 -0.00154 0.00079
F14 0.00323 -0.00302 0.00319
F15 0.01086 -0.03638 -0.03396
F16 0.00210 0.00272 -0.00037
F17 0.00027 0.00019 0.00026
F18 -0.00110 -0.01839 0.00739
F19 0.00055 -0.00054 0.00114
F20 -0.00036 -0.00283 -0.00103
F21 0.00031 0.00705 0.00104
F22 -0.00038 -0.00048 -0.00085
F23 0.00086 -0.00323 0.00200
F24 -0.00109 0.00082 -0.00066
F25 -0.00127 0.00121 0.00079
F26 -0.00164 0.00091 0.00148
F27 -0.00054 -0.00080 -0.00012
F28 -0.00123 -0.00070 0.00090
F29 0.00244 0.00463 0.02074
F30 -0.00013 -0.00178 -0.00027
F31 -0.00070 0.00071 0.00080
F32 0.00687 -0.01258 -0.00517
Ge1 0.00288 -0.10708 0.03127
Ge2 0.00607 -0.00493 0.00066
Sb1 0.00282 0.00371 -0.00082
Sb2 -0.00999 0.01357 -0.00088
Sb3 0.00036 0.00022 -0.00187
Bi1 0.00093 -0.00531 0.00126
Bi2 0.00663 -0.00347 -0.00352
Bi3 0.00088 -0.01663 -0.01805

F8 moved by 0.00633 0.00079 0.01357; energy -91227.776751
F1 0.00073 -0.00057 -0.00097
F2 -0.00080 0.00046 -0.00064
F3 -0.00045 0.00071 0.00076
F4 -0.00622 0.00070 -0.00194
F5 0.00142 0.00265 0.00157
F6 0.02365 -0.01322 0.00094
F7 0.00243 0.00061 0.00108
F8 -0.01342 0.01884 -0.14255
F9 -0.01868 -0.01003 0.01600
F10 -0.00496 -0.00033 -0.00515
F11 0.00481 -0.00624 0.01260
F12 0.00009 0.00099 0.00069
F13 0.00055 -0.00047 -0.00023
F14 0.00257 -0.00600 0.00001
F15 -0.00674 0.02352 -0.00246
F16 0.00485 0.00217 0.00008
F17 0.00065 0.00007 0.00079
F18 -0.00009 -0.00492 -0.00168
F19 0.00171 -0.00076 0.00239
F20 0.00031 -0.00039 -0.00057
F21 0.00072 0.01286 0.00556
F22 0.00021 0.00040 0.00035
F23 -0.00060 -0.00355 -0.00109
F24 -0.00160 0.00087 0.00035
F25 -0.00042 0.00058 0.00012
F26 -0.00152 0.00117 0.00244
F27 -0.00005 -0.00004 0.00021
F28 -0.00221 -0.00128 0.00138
F29 -0.00413 -0.01478 0.05625
F30 0.00008 -0.00190 0.00032
F31 -0.00042 0.00061 0.00258
F32 -0.00204 0.00513 -0.00274
Ge1 0.01205 0.00033 0.03399
Ge2 0.00143 -0.00397 0.00047
Sb1 -0.00147 0.00250 -0.00873
Sb2 -0.00292 0.00312 0.00736
Sb3 -0.00178 -0.00481 -0.00833
Bi1 0.01245 -0.01066 -0.01489
Bi2 -0.00678 -0.00079 -0.00220
Bi3 0.00661 0.00641 0.04585

F8 moved by -0.00633 -0.00079 -0.01357; energy -91227.776785
F1 0.00067 0.00069 0.00121
F2 -0.00150 -0.00189 0.00282
F3 -0.00045 -0.00081 0.00006
F4 0.00318 -0.00016 0.00236
F5 -0.00075 -0.00230 -0.00313
F6 -0.02058 0.01320 -0.00062
F7 -0.00053 -0.00028 -0.00144
F8 0.01191 -0.01610 0.14178
F9 0.01495 0.00653 -0.01511
F10 0.00409 0.00057 0.00492
F11 -0.00369 0.00535 -0.01213
F12 -0.00012 -0.00050 -0.00122
F13 0.00059 0.00106 0.00035
F14 -0.00023 0.00564 -0.00009
F15 0.00703 -0.02190 0.00208
F16 -0.00592 0.00093 0.00083
F17 0.00008 -0.00004 -0.00105
F18 0.00198 0.00344 0.00150
F19 -0.00127 0.00068 -0.00286
F20 0.00032 0.00177 0.00157
F21 -0.00004 -0.01229 -0.00692
F22 -0.00097 -0.00043 -0.00062
F23 -0.00005 0.00314 0.00099
F24 0.00000 0.00091 -0.00170
F25 -0.00094 -0.00078 0.00469
F26 -0.00076 0.00178 -0.00222
F27 -0.00006 -0.00006 -0.00007
F28 -0.00095 -0.00471 -0.00321
F29 0.00457 0.01293 -0.05609
F30 -0.00018 0.00024 -0.00118
F31 -0.00034 -0.00120 -0.00358
F32 0.00241 -0.00441 0.00260
Ge1 -0.00921 0.00003 -0.03089
Ge2 0.00587 0.00002 -0.00027
Sb1 0.00373 -0.00059 0.00965
Sb2 -0.00265 -0.00704 -0.00857
Sb3 0.00533 0.00405 0.00474
Bi1 -0.01348 0.01375 0.01822
Bi2 0.00323 0.00191 -0.00089
Bi3 -0.00529 -0.00313 -0.04655

F9 moved by 0.01499 0.00049 -0.00014; energy -91227.776851
F1 0.00006 0.00062 -0.00088
F2 -0.00049 -0.00046 0.00085
F3 -0.00009 0.00107 0.00095
F4 -0.00736 -0.00348 0.00797
F5 0.00052 0.00029 0.00035
F6 -0.00009 0.00001 -0.00143
F7 0.01528 0.00454 -0.00076
F8 -0.00078 0.00319 -0.02031
F9 -0.11944 -0.00597 0.05597
F10 0.00081 0.00003 -0.00193
F11 0.02634 0.00081 0.01413
F12 0.00181 0.00636 0.00042
F13 0.00078 -0.00059 -0.00026
F14 0.00338 -0.00570 -0.00278
F15 -0.00132 0.01009 -0.01029
F16 0.01393 0.00194 0.00152
F17 0.01576 -0.00314 0.00807
F18 0.00265 -0.00406 -0.00392
F19 0.00055 0.00078 0.00041
F20 0.00067 0.00081 -0.00034
F21 0.00011 0.00602 0.00307
F22 -0.00034 0.00102 0.00083
F23 -0.00028 -0.00130 -0.00194
F24 -0.00557 0.00007 0.00398
F25 -0.00024 -0.00065 0.00246
F26 -0.00100 0.00210 0.00071
F27 0.00039 0.00031 -0.00063
F28 -0.00991 -0.00763 -0.00150
F29 0.00587 -0.01419 -0.01217
F30 0.00145 -0.00146 0.00133
F31 0.00652 -0.00582 0.00483
F32 0.00104 0.00675 -0.01220
Ge1 0.00151 0.00028 0.02063
Ge2 -0.00451 0.00455 -0.01011
Sb1 -0.00776 0.00690 -0.01199
Sb2 -0.00546 0.00039 0.00975
Sb3 -0.00071 -0.00948 -0.00732
Bi1 0.04972 -0.00206 -0.04413
Bi2 0.00018 0.00187 0.00118
Bi3 0.01600 0.00518 0.00548

F9 moved by -0.01499 -0.00049 0.00014; energy -91227.776920
F1 0.00134 -0.00051 0.00110
F2 -0.00183 -0.00094 0.00131
F3 -0.00083 -0.00117 -0.00013
F4 0.00417 0.00410 -0.00772
F5 0.00014 0.00011 -0.00188
F6 0.00308 0.00010 0.00187
F7 -0.01343 -0.00421 0.00043
F8 0.00046 -0.00258 0.01751
F9 0.11421 0.00425 -0.05214
F10 -0.00209 -0.00005 0.00180
F11 -0.02627 -0.00200 -0.01400
F12 -0.00185 -0.00587 -0.00096
F13 0.00036 0.00117 0.00035
F14 -0.00096 0.00517 0.00276
F15 0.00148 -0.00853 0.00957
F16 -0.01497 0.00116 -0.00063
F17 -0.01445 0.00317 -0.00809
F18 -0.00074 0.00259 0.00366
F19 -0.00011 -0.00088 -0.00084
F20 -0.00003 0.00057 0.00133
F21 0.00060 -0.00524 -0.00440
F22 -0.00042 -0.00107 -0.00111
F23 -0.00036 0.00083 0.00190
F24 0.00408 0.00167 -0.00518
F25 -0.00115 0.00046 0.00232
F26 -0.00129 0.00085 -0.00044
F27 -0.00047 -0.00042 0.00079
F28 0.00671 0.00172 -0.00012
F29 -0.00522 0.01308 0.01067
F30 -0.00153 -0.00019 -0.00218
F31 -0.00721 0.00509 -0.00584
F32 -0.00069 -0.00589 0.01205
Ge1 0.00120 0.00188 -0.01809
Ge2 0.01200 -0.00849 0.01036
Sb1 0.00983 -0.00502 0.01286
Sb2 -0.00014 -0.00428 -0.01081
Sb3 0.00426 0.00872 0.00371
Bi1 -0.04786 0.00451 0.04332
Bi2 -0.00362 -0.00083 -0.00439
Bi3 -0.01639 -0.00302 -0.00072

F9 moved by 0.00613 0.01369 0.00018; energy -91227.777283
F1 0.00040 0.00017 -0.00030
F2 -0.00100 0.00011 0.00020
F3 0.00011 0.00116 0.00092
F4 -0.00802 0.00009 -0.00436
F5 0.00026 -0.00084 -0.00067
F6 0.00064 0.00037 -0.00109
F7 0.00497 0.00109 -0.00025
F8 -0.00109 0.00321 -0.01681
F9 -0.05115 -0.04507 0.03037
F10 0.00032 0.00053 -0.00117
F11 0.01389 -0.00361 0.00793
F12 0.00445 0.00701 -0.00166
F13 0.00002 0.00005 0.00073
F14 0.00334 -0.00680 -0.00212
F15 -0.00094 0.00695 -0.00613
F16 0.00976 0.00188 0.00131
F17 0.00955 -0.00501 0.00496
F18 -0.00030 -0.00266 0.00045
F19 0.00063 0.00133 -0.00026
F20 0.00040 0.00135 0.00043
F21 0.00173 0.00578 0.00140
F22 0.00027 0.00176 0.00037
F23 -0.00039 -0.00005 -0.00155
F24 -0.00566 0.00003 -0.00518
F25 -0.00060 -0.00067 0.00205
F26 -0.00067 0.00283 -0.00005
F27 -0.00036 0.00008 -0.00056
F28 -0.00667 -0.00412 0.00374
F29 0.00377 -0.00848 -0.00832
F30 -0.00088 -0.00127 -0.00062
F31 -0.00338 -0.00111 0.00237
F32 0.00044 0.00214 -0.00403
Ge1 0.00192 -0.00270 0.01376
Ge2 0.00172 0.00513 -0.00299
Sb1 0.00427 0.00737 -0.00217
Sb2 -0.00086 0.00027 0.00220
Sb3 -0.00323 -0.01288 -0.00585
Bi1 0.00219 0.01921 0.00318
Bi2 -0.00203 -0.00021 0.00040
Bi3 0.02218 0.02557 -0.01061

F9 moved by -0.00613 -0.01369 -0.00018; energy -91227.777353
F1 0.00102 -0.00007 0.00054
F2 -0.00131 -0.00152 0.00196
F3 -0.00101 -0.00127 -0.00009
F4 0.00497 0.00055 0.00466
F5 0.00039 0.00126 -0.00084
F6 0.00233 -0.00026 0.00153
F7 -0.00322 -0.00083 -0.00008
F8 0.00079 -0.00266 0.01412
F9 0.04894 0.04191 -0.03111
F10 -0.00157 -0.00055 0.00104
F11 -0.01298 0.00274 -0.00742
F12 -0.00435 -0.00636 0.00102
F13 0.00111 0.00053 -0.00063
F14 -0.00099 0.00638 0.00214
F15 0.00110 -0.00530 0.00533
F16 -0.01087 0.00121 -0.00044
F17 -0.00873 0.00498 -0.00520
F18 0.00217 0.00121 -0.00068
F19 -0.00020 -0.00140 -0.00018
F20 0.00023 0.00001 0.00056
F21 -0.00110 -0.00508 -0.00269
F22 -0.00103 -0.00179 -0.00066
F23 -0.00025 -0.00039 0.00151
F24 0.00408 0.00167 0.00392
F25 -0.00078 0.00049 0.00273
F26 -0.00160 0.00014 0.00030
F27 0.00027 -0.00019 0.00073
F28 0.00354 -0.00183 -0.00559
F29 -0.00318 0.00752 0.00688
F30 0.00078 -0.00042 -0.00024
F31 0.00261 0.00054 -0.00341
F32 -0.00010 -0.00139 0.00408
Ge1 0.00080 0.00485 -0.01127
Ge2 0.00569 -0.00911 0.00335
Sb1 -0.00205 -0.00538 0.00293
Sb2 -0.00471 -0.00415 -0.00338
Sb3 0.00672 0.01205 0.00227
Bi1 -0.00337 -0.01598 0.00028
Bi2 -0.00139 0.00124 -0.00360
Bi3 -0.02275 -0.02333 0.01559

F9 moved by 0.00633 0.00079 0.01357; energy -91227.777154
F1 0.00080 -0.00014 0.00091
F2 -0.00039 -0.00248 0.00337
F3 -0.00045 -0.00014 -0.00032
F4 0.00902 -0.01214 0.01821
F5 0.00042 0.00232 0.00102
F6 0.00217 -0.00017 0.00192
F7 -0.00629 -0.00338 0.00108
F8 0.00033 -0.00086 0.00554
F9 -0.00415 0.00522 -0.08808
F10 -0.00128 0.00009 0.00145
F11 0.01653 0.00339 0.00023
F12 -0.00064 -0.00214 -0.00192
F13 0.00026 0.00082 -0.00011
F14 0.00004 0.00297 0.00141
F15 0.00074 -0.00332 0.00488
F16 -0.00742 0.00054 -0.00037
F17 0.01018 0.00004 -0.00120
F18 -0.00224 0.00215 0.00415
F19 -0.00002 -0.00001 -0.00076
F20 0.00027 0.00128 0.00161
F21 0.00088 -0.00204 -0.00342
F22 -0.00008 -0.00023 -0.00109
F23 -0.00046 -0.00024 0.00136
F24 0.00585 -0.00386 0.01371
F25 0.00037 -0.00023 0.00555
F26 -0.00083 0.00119 -0.00037
F27 0.00067 -0.00082 0.00199
F28 0.00003 0.00358 0.00707
F29 -0.00232 0.00674 0.00530
F30 0.00035 -0.00230 -0.00123
F31 0.00083 -0.00150 -0.00666
F32 -0.00060 -0.00217 0.00571
Ge1 0.00216 0.00155 -0.00992
Ge2 -0.00324 0.00234 0.00050
Sb1 -0.00526 0.00298 -0.00376
Sb2 0.00041 -0.00441 -0.00719
Sb3 0.00200 0.00188 0.00324
Bi1 -0.01806 0.00447 0.03746
Bi2 -0.00459 -0.00228 -0.00935
Bi3 0.00400 0.00130 0.00807

F9 moved by -0.00633 -0.00079 -0.01357; energy -91227.777167
F1 0.00062 0.00024 -0.00068
F2 -0.00189 0.00105 -0.00122
F3 -0.00046 0.00005 0.00114
F4 -0.01172 0.01214 -0.01712
F5 0.00022 -0.00193 -0.00253
F6 0.00075 0.00028 -0.00148
F7 0.00819 0.00371 -0.00143
F8 -0.00065 0.00148 -0.00860
F9 -0.00063 -0.00837 0.08952
F10 0.00007 -0.00010 -0.00159
F11 -0.01580 -0.00446 0.00045
F12 0.00059 0.00258 0.00140
F13 0.00087 -0.00025 0.00021
F14 0.00237 -0.00351 -0.00143
F15 -0.00060 0.00505 -0.00572
F16 0.00638 0.00257 0.00126
F17 -0.00922 0.00002 0.00092
F18 0.00404 -0.00359 -0.00430
F19 0.00046 -0.00008 0.00034
F20 0.00036 0.00008 -0.00062
F21 -0.00018 0.00284 0.00212
F22 -0.00067 0.00020 0.00080
F23 -0.00018 -0.00020 -0.00141
F24 -0.00767 0.00589 -0.01569
F25 -0.00172 0.00004 -0.00076
F26 -0.00147 0.00176 0.00064
F27 -0.00078 0.00072 -0.00184
F28 -0.00311 -0.00966 -0.00903
F29 0.00290 -0.00773 -0.00680
F30 -0.00045 0.00063 0.00040
F31 -0.00164 0.00090 0.00560
F32 0.00094 0.00292 -0.00570
Ge1 0.00058 0.00049 0.01252
Ge2 0.01045 -0.00630 -0.00009
Sb1 0.00763 -0.00099 0.00447
Sb2 -0.00593 0.00056 0.00607
Sb3 0.00153 -0.00266 -0.00685
Bi1 0.01797 -0.00150 -0.03458
Bi2 0.00116 0.00338 0.00615
Bi3 -0.00328 0.00177 -0.00456

F10 moved by 0.01499 0.00049 -0.00014; energy -91227.775759
F1 0.00308 -0.00033 -0.00020
F2 0.00266 -0.00315 0.00865
F3 -0.00073 0.00009 -0.00096
F4 0.00334 -0.00003 0.00090
F5 0.00604 -0.01599 -0.00654
F6 0.04557 0.00505 0.00424
F7 0.00171 0.00007 -0.00053
F8 0.01651 0.02515 -0.01574
F9 -0.00058 -0.00141 -0.00088
F10 -0.26915 -0.00633 0.01121
F11 -0.00015 -0.00014 -0.00316
F12 0.00090 0.00230 -0.00025
F13 0.00106 0.00126 0.00039
F14 0.00020 0.00084 0.00014
F15 0.02867 0.00507 -0.03297
F16 -0.00406 0.00125 0.00179
F17 0.00077 -0.00019 0.00106
F18 0.00072 0.00230 0.00020
F19 0.00446 0.00575 -0.01196
F20 0.00367 0.00832 0.00437
F21 -0.00033 -0.00249 -0.00507
F22 -0.00047 0.00011 -0.00200
F23 0.02988 -0.01957 0.01300
F24 -0.00203 -0.00096 -0.00102
F25 0.00138 -0.00472 0.00936
F26 -0.00031 0.00422 -0.00574
F27 -0.00061 -0.00256 0.00067
F28 -0.00793 -0.01141 -0.00926
F29 0.01117 0.01628 0.01898
F30 -0.00077 -0.00186 -0.00024
F31 -0.00004 -0.00038 0.00210
F32 0.00030 0.00217 0.00003
Ge1 0.09989 0.00072 0.01321
Ge2 0.00093 0.00197 -0.01157
Sb1 0.00256 0.01185 0.00500
Sb2 -0.00674 -0.01007 -0.00363
Sb3 0.00286 -0.00331 0.00991
Bi1 0.00807 -0.00129 -0.00146
Bi2 0.01868 -0.00079 -0.01080
Bi3 -0.00116 -0.00780 0.01873

F10 moved by -0.01499 -0.00049 0.00014; energy -91227.775844
F1 -0.00167 0.00043 0.00042
F2 -0.00505 0.00177 -0.00666
F3 -0.00018 -0.00019 0.00178
F4 -0.00643 0.00059 -0.00057
F5 -0.00549 0.01673 0.00512
F6 -0.04317 -0.00500 -0.00391
F7 0.00018 0.00027 0.00020
F8 -0.01680 -0.02399 0.01261
F9 -0.00346 -0.00229 0.00203
F10 0.25473 0.00358 -0.01386
F11 0.00135 -0.00084 0.00385
F12 -0.00093 -0.00186 -0.00027
F13 0.00008 -0.00068 -0.00030
F14 0.00220 -0.00136 -0.00015
F15 -0.02805 -0.00346 0.03114
F16 0.00307 0.00184 -0.00085
F17 -0.00004 0.00022 -0.00134
F18 0.00115 -0.00379 -0.00045
F19 -0.00407 -0.00598 0.01177
F20 -0.00307 -0.00705 -0.00342
F21 0.00103 0.00330 0.00377
F22 -0.00030 -0.00014 0.00176
F23 -0.03008 0.01841 -0.01260
F24 0.00045 0.00273 -0.00030
F25 -0.00271 0.00462 -0.00467
F26 -0.00192 -0.00130 0.00603
F27 0.00050 0.00252 -0.00056
F28 0.00498 0.00544 0.00745
F29 -0.01057 -0.01711 -0.02013
F30 0.00068 0.00019 -0.00061
F31 -0.00072 -0.00020 -0.00313
F32 0.00005 -0.00138 -0.00010
Ge1 -0.07866 0.00325 -0.00912
Ge2 0.00625 -0.00597 0.01191
Sb1 -0.00030 -0.01004 -0.00426
Sb2 0.00116 0.00624 0.00255
Sb3 0.00058 0.00260 -0.01363
Bi1 -0.00902 0.00446 0.00470
Bi2 -0.02777 0.00260 0.00912
Bi3 0.00204 0.01086 -0.01535

F10 moved by 0.00613 0.01369 0.00018; energy -91227.777083
F1 0.00144 0.00045 0.00028
F2 0.00105 -0.00313 0.00478
F3 -0.00062 0.00013 -0.00034
F4 0.00055 -0.00016 0.00029
F5 0.00297 -0.00690 -0.00351
F6 0.01805 0.00072 0.00191
F7 0.00226 0.00087 -0.00067
F8 0.02362 0.02399 -0.01652
F9 -0.00144 -0.00115 0.00007
F10 -0.11254 -0.04951 -0.00173
F11 0.00000 0.00037 -0.00190
F12 0.00056 0.00201 -0.00018
F13 0.00080 0.00101 0.00036
F14 0.00085 0.00110 0.00002
F15 0.00821 -0.00349 -0.00978
F16 -0.00222 0.00120 0.00052
F17 0.00055 0.00022 0.00015
F18 0.00088 0.00190 -0.00004
F19 0.00208 0.00162 -0.00429
F20 0.00441 0.00534 0.00269
F21 -0.00006 -0.00221 -0.00279
F22 -0.00064 -0.00010 -0.00052
F23 -0.00484 -0.00356 -0.00108
F24 -0.00232 0.00100 -0.00108
F25 -0.00377 -0.00120 0.00359
F26 0.00148 0.00246 -0.00413
F27 -0.00049 0.00032 -0.00055
F28 -0.00832 -0.00315 0.00206
F29 0.01156 0.00729 0.01360
F30 -0.00033 -0.00050 -0.00066
F31 -0.00022 -0.00047 0.00097
F32 0.00028 0.00260 -0.00054
Ge1 0.05655 0.02524 0.00678
Ge2 0.00330 0.00155 -0.00336
Sb1 0.00209 0.00108 0.00451
Sb2 -0.00490 -0.01029 -0.00282
Sb3 0.00146 -0.00062 0.00363
Bi1 0.00249 -0.00393 -0.00202
Bi2 -0.00351 0.00902 -0.00177
Bi3 -0.00127 -0.00111 0.01405

F10 moved by -0.00613 -0.01369 -0.00018; energy -91227.777101
F1 -0.00005 -0.00034 -0.00006
F2 -0.00338 0.00175 -0.00266
F3 -0.00029 -0.00023 0.00117
F4 -0.00362 0.00071 0.00005
F5 -0.00235 0.00737 0.00202
F6 -0.01508 -0.00065 -0.00147
F7 -0.00035 -0.00054 0.00033
F8 -0.02304 -0.02247 0.01310
F9 -0.00260 -0.00254 0.00107
F10 0.10696 0.04923 0.00146
F11 0.00120 -0.00134 0.00255
F12 -0.00060 -0.00155 -0.00035
F13 0.00033 -0.00043 -0.00026
F14 0.00155 -0.00162 -0.00004
F15 -0.00821 0.00504 0.00904
F16 0.00120 0.00191 0.00038
F17 0.00017 -0.00019 -0.00042
F18 0.00098 -0.00338 -0.00023
F19 -0.00165 -0.00171 0.00384
F20 -0.00394 -0.00409 -0.00174
F21 0.00075 0.00300 0.00150
F22 -0.00011 0.00007 0.00024
F23 0.00400 0.00324 0.00097
F24 0.00073 0.00077 -0.00024
F25 0.00242 0.00102 0.00118
F26 -0.00384 0.00048 0.00448
F27 0.00040 -0.00044 0.00071
F28 0.00518 -0.00283 -0.00380
F29 -0.01072 -0.00827 -0.01478
F30 0.00024 -0.00116 -0.00019
F31 -0.00054 -0.00012 -0.00199
F32 0.00006 -0.00180 0.00048
Ge1 -0.05022 -0.02365 -0.00395
Ge2 0.00397 -0.00554 0.00364
Sb1 0.00012 0.00086 -0.00375
Sb2 -0.00060 0.00644 0.00176
Sb3 0.00209 -0.00019 -0.00725
Bi1 -0.00343 0.00702 0.00519
Bi2 0.00023 -0.00805 -0.00152
Bi3 0.00205 0.00425 -0.01050

F10 moved by 0.00633 0.00079 0.01357; energy -91227.777109
F1 0.00170 -0.00003 -0.00033
F2 0.00417 -0.00257 0.00421
F3 -0.00060 0.00000 0.00063
F4 0.00026 -0.00017 0.00073
F5 0.00234 -0.00538 -0.00291
F6 0.01509 0.00186 -0.00007
F7 0.00165 0.00036 -0.00038
F8 0.00152 0.00528 -0.00975
F9 -0.00309 -0.00203 0.00230
F10 -0.10227 -0.01011 -0.04842
F11 0.00041 -0.00081 0.00020
F12 0.00024 0.00147 0.00030
F13 0.00088 0.00078 0.00033
F14 0.00095 -0.00039 -0.00019
F15 -0.00958 0.00139 -0.00001
F16 -0.00099 0.00054 0.00257
F17 0.00098 -0.00046 0.00142
F18 0.00090 0.00010 -0.00021
F19 0.00193 0.00235 -0.00436
F20 0.00253 0.00383 0.00144
F21 -0.00003 -0.00008 -0.00082
F22 -0.00082 0.00028 0.00022
F23 0.02052 -0.01338 0.00292
F24 -0.00175 0.00043 -0.00089
F25 0.00266 -0.00313 0.00456
F26 -0.00368 0.00182 0.00040
F27 -0.00050 -0.00101 -0.00028
F28 -0.00901 0.00031 0.00217
F29 0.01574 0.01513 0.01514
F30 -0.00037 -0.00158 -0.00023
F31 0.00032 -0.00031 0.00247
F32 0.00039 0.00138 -0.00093
Ge1 0.05960 0.00263 0.02973
Ge2 -0.00063 0.00174 -0.00826
Sb1 0.00218 0.00565 0.00205
Sb2 -0.00499 -0.00535 -0.00069
Sb3 0.00372 -0.00229 -0.00233
Bi1 0.00287 -0.00481 -0.00348
Bi2 -0.00746 0.00350 0.00788
Bi3 0.00221 0.00311 0.00287

F10 moved by -0.00633 -0.00079 -0.01357; energy -91227.777126
F1 -0.00029 0.00014 0.00055
F2 -0.00671 0.00119 -0.00217
F3 -0.00031 -0.00010 0.00019
F4 -0.00337 0.00073 -0.00037
F5 -0.00169 0.00579 0.00138
F6 -0.01205 -0.00174 0.00050
F7 0.00027 -0.00004 0.00003
F8 -0.00199 -0.00481 0.00683
F9 -0.00098 -0.00167 -0.00113
F10 0.09688 0.00982 0.04864
F11 0.00080 -0.00017 0.00046
F12 -0.00028 -0.00100 -0.00083
F13 0.00025 -0.00021 -0.00022
F14 0.00146 -0.00013 0.00018
F15 0.00966 0.00027 -0.00062
F16 -0.00003 0.00260 -0.00171
F17 -0.00026 0.00051 -0.00169
F18 0.00096 -0.00160 -0.00003
F19 -0.00150 -0.00246 0.00395
F20 -0.00194 -0.00249 -0.00044
F21 0.00072 0.00088 -0.00046
F22 0.00008 -0.00031 -0.00051
F23 -0.02079 0.01257 -0.00298
F24 0.00014 0.00133 -0.00044
F25 -0.00410 0.00303 0.00022
F26 0.00139 0.00112 -0.00012
F27 0.00039 0.00091 0.00043
F28 0.00581 -0.00616 -0.00389
F29 -0.01457 -0.01568 -0.01614
F30 0.00027 -0.00009 -0.00062
F31 -0.00110 -0.00027 -0.00349
F32 -0.00004 -0.00058 0.00085
Ge1 -0.05348 -0.00023 -0.02780
Ge2 0.00798 -0.00580 0.00861
Sb1 0.00007 -0.00367 -0.00126
Sb2 -0.00057 0.00153 -0.00041
Sb3 -0.00023 0.00149 -0.00129
Bi1 -0.00378 0.00784 0.00666
Bi2 0.00438 -0.00253 -0.01133
Bi3 -0.00145 0.00000 0.00049

F11 moved by 0.01499 0.00049 -0.00014; energy -91227.777282
F1 0.00089 -0.00004 0.00002
F2 -0.00065 -0.00071 0.00091
F3 -0.00010 -0.00070 0.00033
F4 0.00170 0.00010 0.00051
F5 -0.00567 0.00248 0.00363
F6 0.00200 0.00010 0.00059
F7 0.02164 -0.01051 0.01505
F8 -0.00064 -0.00064 0.00317
F9 0.02471 0.00100 0.00638
F10 -0.00132 -0.00030 0.00005
F11 -0.06564 0.00346 -0.02420
F12 0.00080 0.00039 -0.00048
F13 0.00045 0.00036 -0.00007
F14 0.00028 -0.00012 -0.00104
F15 -0.00004 -0.00108 0.00135
F16 0.00091 0.00435 -0.00456
F17 0.00241 0.00054 -0.00062
F18 0.00052 0.00037 0.00057
F19 -0.00019 0.00029 -0.00037
F20 0.00051 0.00079 0.00080
F21 0.00017 -0.00200 -0.00092
F22 -0.00045 -0.00006 -0.00028
F23 -0.00039 -0.00039 0.00029
F24 0.00214 0.00601 -0.00805
F25 -0.00054 -0.00007 0.00224
F26 -0.00107 0.00099 -0.00008
F27 -0.00114 -0.00052 0.00090
F28 0.00088 -0.00385 -0.00256
F29 0.00103 -0.00070 -0.00001
F30 -0.00522 -0.00254 -0.00055
F31 0.00061 -0.00045 -0.00041
F32 0.00096 0.00071 0.00004
Ge1 0.00092 0.00232 -0.00143
Ge2 -0.00100 -0.00267 0.00200
Sb1 0.02755 0.00151 -0.00009
Sb2 -0.00246 -0.00231 -0.00096
Sb3 0.00180 0.00183 -0.00042
Bi1 -0.01619 -0.00014 0.00602
Bi2 0.00023 0.00063 -0.00106
Bi3 0.00960 0.00159 0.00328

F11 moved by -0.01499 -0.00049 0.00014; energy -91227.777268
F1 0.00052 0.00015 0.00020
F2 -0.00165 -0.00071 0.00125
F3 -0.00080 0.00060 0.00049
F4 -0.00477 0.00044 -0.00014
F5 0.00634 -0.00202 -0.00494
F6 0.00096 0.00001 -0.00015
F7 -0.02029 0.01125 -0.01592
F8 0.00032 0.00123 -0.00609
F9 -0.02764 -0.00446 -0.00488
F10 0.00007 0.00028 -0.00018
F11 0.06613 -0.00381 0.02339
F12 -0.00084 0.00009 -0.00004
F13 0.00068 0.00022 0.00016
F14 0.00212 -0.00039 0.00102
F15 0.00019 0.00277 -0.00215
F16 -0.00196 -0.00130 0.00555
F17 -0.00169 -0.00051 0.00037
F18 0.00135 -0.00185 -0.00082
F19 0.00064 -0.00037 -0.00007
F20 0.00013 0.00059 0.00019
F21 0.00052 0.00276 -0.00037
F22 -0.00030 0.00003 -0.00001
F23 -0.00025 -0.00007 -0.00033
F24 -0.00370 -0.00411 0.00654
F25 -0.00083 -0.00011 0.00256
F26 -0.00121 0.00196 0.00034
F27 0.00107 0.00040 -0.00070
F28 -0.00400 -0.00213 0.00073
F29 -0.00041 -0.00035 -0.00151
F30 0.00515 0.00073 -0.00023
F31 -0.00137 -0.00015 -0.00060
F32 -0.00062 0.00011 -0.00012
Ge1 0.00179 -0.00019 0.00403
Ge2 0.00829 -0.00129 -0.00175
Sb1 -0.02527 -0.00063 0.00210
Sb2 -0.00310 -0.00157 -0.00012
Sb3 0.00171 -0.00262 -0.00317
Bi1 0.01523 0.00323 -0.00274
Bi2 -0.00360 0.00039 -0.00214
Bi3 -0.00890 0.00140 0.00027

F11 moved by 0.00613 0.01369 0.00018; energy -91227.776907
F1 0.00074 0.00013 -0.00009
F2 -0.00065 0.00031 0.00013
F3 -0.00136 0.00088 0.00065
F4 -0.00534 0.00011 0.00047
F5 -0.00083 -0.00558 0.00828
F6 0.00141 0.00038 -0.00005
F7 -0.00268 -0.00616 0.00070
F8 0.00066 0.00136 -0.00568
F9 0.01043 -0.00454 0.00626
F10 -0.00067 0.00058 -0.00050
F11 -0.01811 -0.11884 0.09062
F12 0.00034 0.00140 0.00024
F13 0.00057 0.00013 0.00113
F14 0.00141 -0.00213 0.00024
F15 0.00019 0.00239 -0.00195
F16 0.00530 0.00443 -0.00692
F17 0.00158 -0.00102 0.00073
F18 0.00121 -0.00289 -0.00104
F19 -0.00058 0.00272 0.00016
F20 0.00034 0.00124 0.00057
F21 -0.00084 0.00421 -0.00123
F22 -0.00028 0.00100 -0.00020
F23 -0.00016 0.00164 -0.00122
F24 0.00766 0.00179 -0.00767
F25 -0.00067 -0.00052 0.00099
F26 -0.00262 0.00267 0.00047
F27 -0.00134 0.00028 -0.00418
F28 -0.00328 -0.00451 -0.00060
F29 0.00081 -0.00041 -0.00122
F30 -0.00368 0.02014 -0.00883
F31 0.00080 -0.00091 0.00105
F32 0.00084 0.00048 -0.00120
Ge1 0.00135 -0.00322 0.00408
Ge2 -0.00079 -0.00115 0.00113
Sb1 0.00338 0.10127 -0.08505
Sb2 -0.00345 -0.00061 -0.00010
Sb3 0.00408 -0.00873 -0.00308
Bi1 -0.00560 0.00769 -0.00033
Bi2 -0.00038 -0.00075 -0.00214
Bi3 0.01020 0.00474 0.01536

F11 moved by -0.00613 -0.01369 -0.00018; energy -91227.776922
F1 0.00067 -0.00003 0.00032
F2 -0.00166 -0.00173 0.00204
F3 0.00046 -0.00099 0.00017
F4 0.00226 0.00045 -0.00012
F5 0.00149 0.00603 -0.00968
F6 0.00155 -0.00026 0.00048
F7 0.00470 0.00639 -0.00092
F8 -0.00097 -0.00076 0.00271
F9 -0.01426 0.00077 -0.00504
F10 -0.00057 -0.00059 0.00036
F11 0.02032 0.11530 -0.08522
F12 -0.00038 -0.00096 -0.00077
F13 0.00056 0.00044 -0.00103
F14 0.00098 0.00160 -0.00028
F15 -0.00004 -0.00065 0.00111
F16 -0.00648 -0.00139 0.00805
F17 -0.00086 0.00107 -0.00101
F18 0.00066 0.00141 0.00080
F19 0.00103 -0.00287 -0.00062
F20 0.00029 0.00012 0.00043
F21 0.00157 -0.00348 -0.00003
F22 -0.00047 -0.00104 -0.00008
F23 -0.00048 -0.00208 0.00116
F24 -0.00908 0.00000 0.00617
F25 -0.00071 0.00035 0.00381
F26 0.00033 0.00028 -0.00021
F27 0.00124 -0.00042 0.00435
F28 0.00013 -0.00140 -0.00116
F29 -0.00021 -0.00061 -0.00030
F30 0.00344 -0.02100 0.00778
F31 -0.00157 0.00033 -0.00207
F32 -0.00048 0.00033 0.00113
Ge1 0.00138 0.00529 -0.00145
Ge2 0.00815 -0.00286 -0.00086
Sb1 -0.00225 -0.09707 0.08110
Sb2 -0.00211 -0.00322 -0.00100
Sb3 -0.00058 0.00802 -0.00053
Bi1 0.00462 -0.00464 0.00350
Bi2 -0.00303 0.00175 -0.00103
Bi3 -0.00961 -0.00186 -0.01207

F11 moved by 0.00633 0.00079 0.01357; energy -91227.776347
F1 0.00055 0.00038 0.00096
F2 -0.00101 -0.00225 0.00382
F3 -0.00008 -0.00093 -0.00047
F4 0.01190 0.00032 0.00098
F5 -0.00368 0.01388 0.03635
F6 0.00454 0.00093 0.00194
F7 0.02770 -0.00955 0.00952
F8 -0.00208 -0.00311 0.01380
F9 0.02204 0.00126 -0.00311
F10 -0.00407 -0.00093 0.00136
F11 -0.05390 0.09431 -0.18885
F12 0.00038 -0.00072 -0.00161
F13 0.00059 0.00116 -0.00032
F14 0.00059 0.00424 0.00501
F15 -0.00042 -0.00614 0.00689
F16 -0.00781 -0.00103 0.00449
F17 0.00070 0.00128 -0.00178
F18 0.00091 0.00357 0.00267
F19 -0.00022 0.00030 -0.00163
F20 0.00095 0.00204 0.00218
F21 0.00023 -0.00567 -0.00336
F22 -0.00045 -0.00079 -0.00094
F23 -0.00035 -0.00186 0.00157
F24 -0.01083 -0.00093 -0.00043
F25 -0.00091 0.00051 0.00676
F26 -0.00036 0.00077 -0.00153
F27 0.00066 -0.00333 0.00497
F28 -0.00242 -0.00131 -0.00128
F29 0.00093 -0.00067 0.00149
F30 -0.00229 -0.00594 -0.00539
F31 -0.00072 -0.00006 -0.00317
F32 0.00008 0.00056 0.00293
Ge1 -0.00047 0.00701 -0.00946
Ge2 0.00322 -0.00205 -0.00100
Sb1 0.02208 -0.07489 0.12065
Sb2 -0.00333 -0.00808 -0.00831
Sb3 0.00205 0.00625 0.00505
Bi1 -0.00882 -0.00428 0.01377
Bi2 0.00488 -0.00863 -0.00790
Bi3 -0.00077 0.00439 -0.00660

F11 moved by -0.00633 -0.00079 -0.01357; energy -91227.776298
F1 0.00086 -0.00027 -0.00073
F2 -0.00128 0.00080 -0.00164
F3 -0.00081 0.00082 0.00128
F4 -0.01463 0.00024 -0.00064
F5 0.00445 -0.01382 -0.03910
F6 -0.00155 -0.00084 -0.00147
F7 -0.02637 0.01021 -0.00999
F8 0.00168 0.00365 -0.01636
F9 -0.02552 -0.00483 0.00412
F10 0.00279 0.00090 -0.00147
F11 0.05457 -0.10261 0.19755
F12 -0.00042 0.00118 0.00107
F13 0.00055 -0.00057 0.00039
F14 0.00177 -0.00466 -0.00491
F15 0.00054 0.00764 -0.00756
F16 0.00664 0.00410 -0.00359
F17 0.00005 -0.00121 0.00146
F18 0.00094 -0.00496 -0.00288
F19 0.00064 -0.00036 0.00120
F20 -0.00032 -0.00067 -0.00118
F21 0.00045 0.00636 0.00198
F22 -0.00030 0.00075 0.00063
F23 -0.00029 0.00137 -0.00157
F24 0.00915 0.00266 -0.00074
F25 -0.00044 -0.00069 -0.00195
F26 -0.00192 0.00216 0.00180
F27 -0.00073 0.00319 -0.00470
F28 -0.00077 -0.00459 -0.00044
F29 -0.00032 -0.00036 -0.00293
F30 0.00225 0.00399 0.00475
F31 -0.00004 -0.00052 0.00211
F32 0.00025 0.00025 -0.00296
Ge1 0.00320 -0.00476 0.01181
Ge2 0.00396 -0.00195 0.00142
Sb1 -0.01994 0.08496 -0.12855
Sb2 -0.00222 0.00411 0.00717
Sb3 0.00149 -0.00699 -0.00857
Bi1 0.00792 0.00733 -0.01052
Bi2 -0.00834 0.00970 0.00455
Bi3 0.00208 -0.00170 0.01114

F12 moved by 0.01499 0.00049 -0.00014; energy -91227.777124
F1 0.00116 -0.00014 0.00112
F2 -0.00116 -0.00053 0.00037
F3 0.00650 0.00718 0.01161
F4 -0.00178 0.00040 -0.00009
F5 0.00087 0.00081 -0.00053
F6 0.00048 -0.00012 0.00040
F7 0.00603 -0.00420 -0.00246
F8 -0.00017 0.00039 -0.00134
F9 -0.00017 0.00238 -0.00127
F10 0.00035 0.00026 -0.00022
F11 0.00142 -0.00043 0.00036
F12 -0.08318 -0.08737 -0.04510
F13 0.00132 0.00016 0.00008
F14 0.00166 -0.00049 0.00037
F15 -0.00004 0.00114 -0.00003
F16 -0.00030 0.00146 0.00034
F17 -0.00011 -0.00125 -0.00007
F18 0.00119 -0.00084 -0.00017
F19 -0.00414 -0.00341 -0.00014
F20 -0.00004 0.00019 0.00001
F21 0.00052 0.00500 0.00099
F22 -0.00503 -0.00517 -0.00508
F23 0.00022 -0.00080 0.00072
F24 0.00443 0.00382 0.00117
F25 -0.00056 0.00032 0.00189
F26 0.00672 0.01712 -0.00618
F27 0.00077 -0.00020 0.00008
F28 0.00027 -0.00079 0.00000
F29 -0.00046 0.00115 0.00078
F30 0.00171 -0.00122 -0.00069
F31 -0.00099 0.00047 -0.00252
F32 -0.00030 -0.00007 0.00144
Ge1 0.00055 0.00131 -0.00080
Ge2 0.00437 -0.00133 0.00152
Sb1 -0.00789 0.00083 0.00100
Sb2 -0.00406 -0.00028 -0.00271
Sb3 0.06614 0.07951 0.04101
Bi1 0.00416 -0.01081 -0.00032
Bi2 0.00056 -0.00352 0.00187
Bi3 -0.00105 -0.00092 0.00257

F12 moved by -0.01499 -0.00049 0.00014; energy -91227.777124
F1 0.00026 0.00025 -0.00089
F2 -0.00114 -0.00089 0.00178
F3 -0.00722 -0.00714 -0.01044
F4 -0.00129 0.00015 0.00044
F5 -0.00022 -0.00043 -0.00099
F6 0.00248 0.00023 0.00004
F7 -0.00399 0.00439 0.00204
F8 -0.00014 0.00020 -0.00161
F9 -0.00390 -0.00615 0.00246
F10 -0.00160 -0.00027 0.00007
F11 -0.00023 -0.00056 0.00031
F12 0.08326 0.08527 0.04335
F13 -0.00018 0.00042 0.00003
F14 0.00074 -0.00003 -0.00038
F15 0.00018 0.00056 -0.00079
F16 -0.00074 0.00164 0.00056
F17 0.00084 0.00130 -0.00021
F18 0.00067 -0.00064 -0.00008
F19 0.00456 0.00323 -0.00029
F20 0.00067 0.00118 0.00098
F21 0.00014 -0.00427 -0.00231
F22 0.00427 0.00509 0.00480
F23 -0.00087 0.00036 -0.00077
F24 -0.00616 -0.00215 -0.00257
F25 -0.00081 -0.00050 0.00288
F26 -0.00877 -0.01376 0.00628
F27 -0.00088 0.00009 0.00006
F28 -0.00338 -0.00513 -0.00176
F29 0.00107 -0.00218 -0.00228
F30 -0.00182 -0.00046 -0.00016
F31 0.00023 -0.00106 0.00151
F32 0.00065 0.00088 -0.00151
Ge1 0.00217 0.00077 0.00340
Ge2 0.00291 -0.00265 -0.00121
Sb1 0.01020 0.00119 -0.00021
Sb2 -0.00152 -0.00359 0.00160
Sb3 -0.06302 -0.07802 -0.04345
Bi1 -0.00530 0.01410 0.00351
Bi2 -0.00394 0.00459 -0.00507
Bi3 0.00184 0.00400 0.00088

F12 moved by 0.00613 0.01369 0.00018; energy -91227.775738
F1 0.00158 -0.00087 0.00161
F2 -0.00166 0.00037 -0.00080
F3 0.00757 -0.00040 0.00885
F4 -0.00085 0.00092 -0.00098
F5 0.00028 0.00322 0.00035
F6 -0.00029 0.00056 -0.00017
F7 -0.00456 -0.00091 0.00087
F8 -0.00039 0.00104 -0.00061
F9 0.00398 0.00406 -0.00521
F10 0.00162 0.00101 0.00018
F11 0.00101 0.00069 -0.00074
F12 -0.11042 -0.24923 -0.10891
F13 0.00093 -0.00053 0.00087
F14 0.00146 -0.00071 0.00083
F15 0.00017 0.00256 0.00059
F16 -0.00191 0.00295 0.00040
F17 -0.00143 0.00256 -0.00384
F18 0.00100 -0.00114 0.00041
F19 -0.00069 0.02059 -0.00685
F20 -0.00027 -0.00062 -0.00001
F21 0.00407 0.01242 0.00397
F22 -0.00422 0.00406 0.00934
F23 -0.00037 0.00026 0.00052
F24 0.00734 0.00327 0.00150
F25 -0.00064 0.00175 0.00029
F26 0.01363 0.01803 -0.01033
F27 0.00053 -0.00101 0.00102
F28 0.01119 0.00818 0.00560
F29 -0.00436 0.00849 0.00627
F30 0.00129 -0.00277 -0.00149
F31 -0.00308 0.00424 -0.00862
F32 -0.00046 -0.00141 0.00567
Ge1 0.00204 -0.00341 -0.00462
Ge2 0.00721 -0.00555 0.00707
Sb1 -0.00335 0.00258 0.00063
Sb2 -0.00360 0.00423 -0.00739
Sb3 0.08926 0.20073 0.09475
Bi1 -0.00496 -0.02194 -0.00178
Bi2 -0.00551 -0.01156 0.00771
Bi3 -0.00315 -0.00669 0.00304

F12 moved by -0.00613 -0.01369 -0.00018; energy -91227.775826
F1 -0.00018 0.00098 -0.00139
F2 -0.00064 -0.00181 0.00296
F3 -0.00846 0.00008 -0.00795
F4 -0.00223 -0.00036 0.00134
F5 0.00034 -0.00281 -0.00186
F6 0.00324 -0.00047 0.00059
F7 0.00643 0.00134 -0.00119
F8 0.00008 -0.00044 -0.00237
F9 -0.00819 -0.00792 0.00653
F10 -0.00286 -0.00105 -0.00034
F11 0.00016 -0.00166 0.00139
F12 0.10262 0.23268 0.09847
F13 0.00020 0.00112 -0.00078
F14 0.00093 0.00023 -0.00084
F15 -0.00003 -0.00089 -0.00142
F16 0.00090 0.00015 0.00050
F17 0.00218 -0.00249 0.00362
F18 0.00086 -0.00033 -0.00065
F19 0.00096 -0.02026 0.00631
F20 0.00090 0.00197 0.00102
F21 -0.00342 -0.01172 -0.00530
F22 0.00331 -0.00429 -0.00959
F23 -0.00025 -0.00076 -0.00056
F24 -0.00917 -0.00156 -0.00291
F25 -0.00073 -0.00193 0.00449
F26 -0.01547 -0.01480 0.01038
F27 -0.00065 0.00091 -0.00087
F28 -0.01461 -0.01430 -0.00751
F29 0.00510 -0.00975 -0.00796
F30 -0.00140 0.00112 0.00066
F31 0.00239 -0.00491 0.00781
F32 0.00083 0.00228 -0.00581
Ge1 0.00065 0.00564 0.00735
Ge2 0.00003 0.00152 -0.00685
Sb1 0.00576 -0.00070 0.00011
Sb2 -0.00195 -0.00819 0.00630
Sb3 -0.07783 -0.18375 -0.08808
Bi1 0.00404 0.02459 0.00487
Bi2 0.00217 0.01275 -0.01082
Bi3 0.00399 0.00978 0.00038

F12 moved by 0.00633 0.00079 0.01357; energy -91227.776771
F1 0.00163 -0.00031 0.00211
F2 -0.00140 -0.00048 0.00130
F3 0.01322 0.00890 0.01040
F4 -0.00156 0.00022 0.00008
F5 0.00052 0.00127 -0.00027
F6 0.00115 -0.00006 0.00063
F7 -0.00104 -0.00030 -0.00091
F8 -0.00026 0.00055 -0.00039
F9 -0.00034 -0.00144 -0.00231
F10 -0.00013 0.00022 0.00044
F11 0.00072 0.00021 -0.00098
F12 -0.07764 -0.13372 -0.10297
F13 0.00096 -0.00022 0.00138
F14 0.00163 -0.00032 0.00111
F15 0.00026 0.00169 0.00132
F16 -0.00080 0.00198 0.00057
F17 0.00032 -0.00314 0.00010
F18 0.00058 -0.00063 0.00087
F19 -0.00159 -0.00377 -0.00541
F20 -0.00007 0.00045 0.00217
F21 0.00223 0.00793 0.00071
F22 -0.00392 0.01096 0.00657
F23 0.00024 -0.00082 0.00097
F24 0.00502 0.00367 0.00058
F25 -0.00058 0.00003 0.00316
F26 -0.00176 0.00339 -0.00676
F27 0.00032 -0.00042 0.00065
F28 0.00224 0.00037 0.00099
F29 -0.00110 0.00228 0.00176
F30 0.00095 -0.00169 -0.00152
F31 -0.00191 0.00125 -0.00494
F32 -0.00027 0.00098 0.00498
Ge1 0.00061 0.00079 -0.00345
Ge2 0.00538 -0.00039 0.00094
Sb1 -0.00289 0.00126 0.00219
Sb2 -0.00384 0.00015 -0.01085
Sb3 0.06519 0.11619 0.08912
Bi1 -0.00043 -0.01404 0.00602
Bi2 -0.00097 -0.00080 -0.00158
Bi3 -0.00069 -0.00218 0.00123

F12 moved by -0.00633 -0.00079 -0.01357; energy -91227.776793
F1 -0.00021 0.00042 -0.00188
F2 -0.00090 -0.00093 0.00087
F3 -0.01360 -0.00875 -0.00920
F4 -0.00151 0.00033 0.00027
F5 0.00012 -0.00088 -0.00125
F6 0.00181 0.00017 -0.00019
F7 0.00291 0.00065 0.00059
F8 -0.00005 0.00004 -0.00256
F9 -0.00369 -0.00221 0.00347
F10 -0.00113 -0.00023 -0.00058
F11 0.00047 -0.00119 0.00164
F12 0.07526 0.12692 0.10049
F13 0.00018 0.00079 -0.00128
F14 0.00077 -0.00021 -0.00113
F15 -0.00012 0.00001 -0.00214
F16 -0.00023 0.00113 0.00033
F17 0.00042 0.00316 -0.00036
F18 0.00130 -0.00086 -0.00112
F19 0.00199 0.00358 0.00498
F20 0.00072 0.00093 -0.00119
F21 -0.00156 -0.00716 -0.00203
F22 0.00299 -0.01078 -0.00672
F23 -0.00089 0.00039 -0.00102
F24 -0.00678 -0.00200 -0.00195
F25 -0.00080 -0.00023 0.00163
F26 -0.00060 -0.00056 0.00699
F27 -0.00043 0.00031 -0.00049
F28 -0.00537 -0.00631 -0.00275
F29 0.00171 -0.00332 -0.00327
F30 -0.00106 0.00002 0.00067
F31 0.00116 -0.00185 0.00396
F32 0.00064 -0.00023 -0.00515
Ge1 0.00212 0.00129 0.00604
Ge2 0.00191 -0.00361 -0.00064
Sb1 0.00524 0.00075 -0.00143
Sb2 -0.00177 -0.00402 0.00980
Sb3 -0.05937 -0.11000 -0.09098
Bi1 -0.00063 0.01731 -0.00298
Bi2 -0.00246 0.00189 -0.00169
Bi3 0.00145 0.00524 0.00225

F13 moved by 0.01499 0.00049 -0.00014; energy -91227.777346
F1 0.00846 0.00356 -0.01441
F2 -0.00254 0.00227 0.00229
F3 0.00556 -0.00099 0.00347
F4 -0.00187 0.00003 -0.00003
F5 0.00037 0.00025 -0.00067
F6 0.00116 -0.00045 -0.00001
F7 0.00082 0.00014 -0.00004
F8 -0.00047 -0.00026 -0.00135
F9 -0.00181 -0.00255 0.00021
F10 -0.00011 0.00004 0.00005
F11 0.00049 -0.00045 0.00044
F12 0.00073 0.00025 -0.00023
F13 -0.05471 -0.04469 0.07023
F14 -0.00116 0.01130 -0.00202
F15 0.00062 0.00015 -0.00034
F16 -0.00040 0.00225 0.00062
F17 0.00070 0.00035 -0.00007
F18 0.00218 -0.01683 0.00835
F19 0.00035 0.00018 -0.00077
F20 -0.00383 0.00141 0.00638
F21 0.00106 0.00034 -0.00055
F22 0.00425 0.00076 -0.00231
F23 0.00028 -0.00094 -0.00057
F24 -0.00057 0.00099 -0.00094
F25 -0.00027 0.00066 0.00243
F26 -0.00114 0.00119 0.00099
F27 0.00038 -0.00005 0.00037
F28 -0.00141 -0.00284 -0.00082
F29 0.00041 -0.00078 -0.00097
F30 -0.00044 -0.00066 0.00028
F31 -0.00047 0.00003 -0.00076
F32 -0.00128 0.00193 -0.00198
Ge1 -0.00004 0.00295 0.00200
Ge2 0.00303 -0.00416 0.00036
Sb1 0.00070 0.00105 0.00018
Sb2 0.04313 0.03801 -0.06976
Sb3 -0.00408 0.00125 -0.00228
Bi1 -0.00102 0.00125 0.00273
Bi2 -0.00126 -0.00047 -0.00244
Bi3 0.00423 0.00354 0.00192

F13 moved by -0.01499 -0.00049 0.00014; energy -91227.777334
F1 -0.00729 -0.00351 0.01507
F2 0.00020 -0.00374 -0.00015
F3 -0.00665 0.00087 -0.00273
F4 -0.00122 0.00053 0.00038
F5 0.00028 0.00015 -0.00085
F6 0.00180 0.00056 0.00044
F7 0.00110 0.00018 -0.00030
F8 0.00015 0.00087 -0.00160
F9 -0.00223 -0.00115 0.00095
F10 -0.00114 -0.00005 -0.00019
F11 0.00071 -0.00052 0.00022
F12 -0.00077 0.00020 -0.00032
F13 0.05478 0.04503 -0.06961
F14 0.00361 -0.01191 0.00202
F15 -0.00047 0.00156 -0.00048
F16 -0.00063 0.00087 0.00029
F17 0.00002 -0.00032 -0.00020
F18 -0.00034 0.01518 -0.00850
F19 0.00010 -0.00026 0.00032
F20 0.00443 -0.00006 -0.00545
F21 -0.00036 0.00048 -0.00075
F22 -0.00488 -0.00074 0.00197
F23 -0.00093 0.00049 0.00052
F24 -0.00104 0.00078 -0.00038
F25 -0.00110 -0.00085 0.00234
F26 -0.00115 0.00176 -0.00074
F27 -0.00049 -0.00005 -0.00022
F28 -0.00174 -0.00310 -0.00096
F29 0.00020 -0.00025 -0.00054
F30 0.00035 -0.00101 -0.00112
F31 -0.00029 -0.00061 -0.00025
F32 0.00164 -0.00109 0.00185
Ge1 0.00277 -0.00087 0.00061
Ge2 0.00426 0.00017 -0.00008
Sb1 0.00156 0.00095 0.00062
Sb2 -0.04728 -0.04128 0.06784
Sb3 0.00757 -0.00207 -0.00127
Bi1 0.00004 0.00183 0.00046
Bi2 -0.00217 0.00157 -0.00073
Bi3 -0.00344 -0.00054 0.00152

F13 moved by 0.00613 0.01369 0.00018; energy -91227.776565
F1 0.00285 -0.00357 -0.00503
F2 0.00036 0.01675 0.00797
F3 0.00205 -0.00120 0.00170
F4 -0.00449 0.00158 0.00027
F5 0.00003 0.00091 -0.00057
F6 0.00047 0.00009 0.00020
F7 0.00087 0.00002 -0.00028
F8 -0.00038 0.00192 -0.00225
F9 -0.00272 -0.00201 0.00131
F10 0.00046 0.00034 0.00005
F11 0.00063 -0.00065 0.00119
F12 0.00019 -0.00051 -0.00064
F13 -0.05488 -0.15344 0.17051
F14 0.00534 0.02048 -0.00531
F15 0.00024 0.00168 -0.00084
F16 0.00175 0.00340 0.00038
F17 0.00081 0.00086 0.00012
F18 -0.00669 0.00584 -0.00659
F19 0.00028 0.00016 -0.00059
F20 -0.00085 -0.00258 0.00843
F21 0.00055 0.00252 0.00033
F22 0.00313 0.00032 -0.00178
F23 0.00002 -0.00072 -0.00050
F24 -0.00068 0.00090 -0.00089
F25 0.00029 0.00266 0.00286
F26 -0.00121 0.00125 0.00065
F27 -0.00008 -0.00020 -0.00035
F28 -0.00093 -0.00207 -0.00044
F29 0.00031 -0.00027 -0.00125
F30 0.00010 -0.00130 0.00124
F31 -0.00068 0.00145 -0.00151
F32 0.00025 0.00186 -0.00431
Ge1 0.00091 0.00021 0.00260
Ge2 0.00258 -0.01131 0.00184
Sb1 0.00117 0.00168 0.00033
Sb2 0.04597 0.12320 -0.16364
Sb3 -0.00106 0.00049 -0.00079
Bi1 -0.00032 -0.00034 0.00305
Bi2 -0.00192 -0.00231 -0.00565
Bi3 0.00529 -0.00805 -0.00184

F13 moved by -0.00613 -0.01369 -0.00018; energy -91227.776540
F1 -0.00146 0.00381 0.00525
F2 -0.00264 -0.01755 -0.00547
F3 -0.00297 0.00110 -0.00088
F4 0.00140 -0.00102 0.00008
F5 0.00061 -0.00050 -0.00094
F6 0.00248 0.00002 0.00024
F7 0.00105 0.00031 -0.00007
F8 0.00007 -0.00133 -0.00070
F9 -0.00131 -0.00167 -0.00017
F10 -0.00170 -0.00036 -0.00019
F11 0.00057 -0.00032 -0.00055
F12 -0.00023 0.00097 0.00011
F13 0.05660 0.15605 -0.17889
F14 -0.00322 -0.02181 0.00552
F15 -0.00009 0.00001 0.00003
F16 -0.00277 -0.00029 0.00051
F17 -0.00010 -0.00081 -0.00040
F18 0.00875 -0.00731 0.00642
F19 0.00016 -0.00026 0.00015
F20 0.00149 0.00392 -0.00748
F21 0.00013 -0.00174 -0.00164
F22 -0.00382 -0.00035 0.00148
F23 -0.00066 0.00026 0.00045
F24 -0.00093 0.00087 -0.00043
F25 -0.00165 -0.00282 0.00195
F26 -0.00108 0.00169 -0.00038
F27 -0.00002 0.00010 0.00050
F28 -0.00221 -0.00387 -0.00133
F29 0.00029 -0.00076 -0.00026
F30 -0.00019 -0.00036 -0.00209
F31 -0.00009 -0.00202 0.00047
F32 0.00010 -0.00101 0.00419
Ge1 0.00181 0.00192 0.00000
Ge2 0.00474 0.00729 -0.00151
Sb1 0.00109 0.00027 0.00046
Sb2 -0.05204 -0.12914 0.17051
Sb3 0.00455 -0.00124 -0.00281
Bi1 -0.00065 0.00339 0.00015
Bi2 -0.00150 0.00344 0.00241
Bi3 -0.00460 0.01112 0.00532

F13 moved by 0.00633 0.00079 0.01357; energy -91227.776210
F1 -0.00396 -0.00115 -0.00161
F2 -0.00110 0.00579 0.00044
F3 0.00476 -0.00060 0.00265
F4 -0.00126 -0.00023 -0.00058
F5 0.00011 0.00103 0.00001
F6 0.00096 0.00017 0.00038
F7 0.00204 0.00071 0.00063
F8 -0.00030 -0.00061 -0.00171
F9 -0.00227 -0.00132 0.00040
F10 -0.00005 0.00019 0.00010
F11 0.00041 0.00065 0.00006
F12 0.00030 0.00101 0.00102
F13 0.03413 0.13228 -0.25442
F14 0.00112 0.00423 -0.00607
F15 0.00011 0.00075 -0.00106
F16 -0.00077 0.00136 -0.00004
F17 0.00044 0.00012 -0.00053
F18 0.00485 -0.01714 0.00169
F19 0.00004 -0.00045 0.00087
F20 0.00073 0.00567 0.01814
F21 0.00065 -0.00133 -0.00102
F22 -0.00029 -0.00039 -0.00037
F23 -0.00053 -0.00022 0.00071
F24 -0.00176 0.00139 0.00023
F25 -0.00056 0.00026 0.00169
F26 -0.00108 0.00111 0.00270
F27 0.00073 -0.00030 0.00232
F28 -0.00067 -0.00222 0.00026
F29 0.00024 -0.00034 0.00005
F30 0.00122 0.00324 0.00728
F31 -0.00041 -0.00144 -0.00062
F32 -0.00098 -0.00286 0.00407
Ge1 0.00139 0.00128 0.00014
Ge2 0.00354 -0.00103 0.00373
Sb1 0.00011 -0.00336 -0.00665
Sb2 -0.04137 -0.12899 0.23116
Sb3 -0.00037 0.00213 -0.00696
Bi1 -0.00042 0.00180 -0.00139
Bi2 -0.00189 -0.00547 -0.00481
Bi3 0.00216 0.00430 0.00708

F13 moved by -0.00633 -0.00079 -0.01357; energy -91227.776234
F1 0.00529 0.00132 0.00171
F2 -0.00122 -0.00715 0.00167
F3 -0.00579 0.00049 -0.00184
F4 -0.00182 0.00078 0.00093
F5 0.00053 -0.00063 -0.00152
F6 0.00198 -0.00006 0.00005
F7 -0.00014 -0.00041 -0.00098
F8 -0.00002 0.00120 -0.00125
F9 -0.00177 -0.00237 0.00076
F10 -0.00118 -0.00021 -0.00025
F11 0.00079 -0.00165 0.00062
F12 -0.00034 -0.00055 -0.00155
F13 -0.02849 -0.12347 0.24482
F14 0.00129 -0.00463 0.00598
F15 0.00004 0.00095 0.00024
F16 -0.00026 0.00176 0.00094
F17 0.00029 -0.00008 0.00027
F18 -0.00284 0.01531 -0.00199
F19 0.00040 0.00037 -0.00129
F20 -0.00005 -0.00413 -0.01646
F21 0.00003 0.00214 -0.00027
F22 -0.00048 0.00036 0.00011
F23 -0.00011 -0.00023 -0.00077
F24 0.00018 0.00037 -0.00156
F25 -0.00081 -0.00044 0.00306
F26 -0.00122 0.00185 -0.00242
F27 -0.00083 0.00019 -0.00220
F28 -0.00247 -0.00371 -0.00202
F29 0.00036 -0.00069 -0.00157
F30 -0.00135 -0.00504 -0.00841
F31 -0.00035 0.00086 -0.00038
F32 0.00133 0.00370 -0.00421
Ge1 0.00133 0.00082 0.00249
Ge2 0.00373 -0.00293 -0.00346
Sb1 0.00213 0.00540 0.00744
Sb2 0.03131 0.11701 -0.22260
Sb3 0.00393 -0.00294 0.00331
Bi1 -0.00055 0.00128 0.00455
Bi2 -0.00153 0.00645 0.00167
Bi3 -0.00133 -0.00128 -0.00364

F14 moved by 0.01499 0.00049 -0.00014; energy -91227.776763
F1 -0.00099 -0.01046 -0.00555
F2 -0.00040 0.00038 0.00125
F3 0.00191 -0.00291 0.00243
F4 0.00508 0.00057 0.00038
F5 0.00070 0.00007 -0.00081
F6 0.00237 -0.00026 0.00049
F7 0.00081 0.00020 0.00031
F8 -0.00050 -0.00170 0.00013
F9 -0.00008 -0.00054 -0.00159
F10 -0.00158 0.00009 0.00009
F11 -0.00033 0.00010 0.00019
F12 0.00043 0.00029 -0.00002
F13 -0.00166 0.00677 0.00081
F14 -0.13355 -0.07228 -0.06220
F15 -0.00019 -0.00272 0.00367
F16 -0.00101 0.00727 0.00241
F17 0.00664 0.00319 0.00340
F18 0.03466 0.01028 0.01480
F19 0.00004 -0.00004 -0.00089
F20 -0.00001 0.00295 0.00250
F21 -0.00012 -0.00731 -0.00493
F22 0.00011 -0.00033 -0.00043
F23 -0.00006 -0.00072 0.00021
F24 -0.00053 0.00087 -0.00097
F25 0.00477 0.00616 -0.00073
F26 -0.00119 0.00110 -0.00002
F27 0.00067 -0.00012 0.00093
F28 -0.00140 -0.00269 -0.00120
F29 0.00023 -0.00056 -0.00029
F30 -0.00026 -0.00089 -0.00008
F31 0.00053 0.00050 -0.00014
F32 -0.00406 0.00055 -0.00013
Ge1 0.00142 0.00247 -0.00170
Ge2 -0.00523 -0.00902 -0.00073
Sb1 0.00067 0.00128 -0.00120
Sb2 0.07072 0.07342 0.05019
Sb3 0.00085 0.00485 -0.00190
Bi1 -0.00258 0.00089 0.00120
Bi2 -0.00241 -0.00216 0.00034
Bi3 0.02552 -0.00951 -0.00025

F14 moved by -0.01499 -0.00049 0.00014; energy -91227.776735
F1 0.00241 0.01063 0.00581
F2 -0.00190 -0.00182 0.00090
F3 -0.00284 0.00285 -0.00163
F4 -0.00818 -0.00002 -0.00002
F5 -0.00006 0.00034 -0.00070
F6 0.00057 0.00037 -0.00006
F7 0.00110 0.00012 -0.00066
F8 0.00017 0.00230 -0.00308
F9 -0.00398 -0.00315 0.00275
F10 0.00035 -0.00010 -0.00023
F11 0.00153 -0.00107 0.00048
F12 -0.00047 0.00017 -0.00052
F13 0.00271 -0.00617 -0.00074
F14 0.13440 0.07053 0.06041
F15 0.00033 0.00439 -0.00444
F16 -0.00002 -0.00422 -0.00153
F17 -0.00615 -0.00324 -0.00384
F18 -0.03122 -0.01128 -0.01435
F19 0.00040 -0.00005 0.00045
F20 0.00060 -0.00163 -0.00155
F21 0.00081 0.00804 0.00359
F22 -0.00088 0.00030 0.00014
F23 -0.00057 0.00027 -0.00026
F24 -0.00107 0.00090 -0.00036
F25 -0.00626 -0.00652 0.00564
F26 -0.00110 0.00184 0.00028
F27 -0.00077 0.00002 -0.00076
F28 -0.00174 -0.00325 -0.00057
F29 0.00038 -0.00047 -0.00122
F30 0.00017 -0.00078 -0.00076
F31 -0.00130 -0.00109 -0.00089
F32 0.00436 0.00022 -0.00008
Ge1 0.00130 -0.00038 0.00429
Ge2 0.01257 0.00515 0.00105
Sb1 0.00157 0.00069 0.00194
Sb2 -0.07656 -0.07517 -0.04969
Sb3 0.00269 -0.00562 -0.00169
Bi1 0.00161 0.00217 0.00207
Bi2 -0.00101 0.00328 -0.00354
Bi3 -0.02397 0.01147 0.00337

F14 moved by 0.00613 0.01369 0.00018; energy -91227.776053
F1 -0.00410 0.00833 0.00730
F2 -0.00042 0.00367 0.00010
F3 -0.00213 0.00132 -0.00114
F4 -0.00953 -0.00059 -0.00152
F5 0.00052 -0.00018 -0.00035
F6 0.00055 0.00119 -0.00004
F7 0.00106 -0.00070 0.00085
F8 -0.00295 0.00340 -0.00556
F9 -0.00595 -0.00579 0.00539
F10 -0.00005 0.00095 -0.00063
F11 0.00043 -0.00223 0.00479
F12 -0.00002 -0.00011 -0.00009
F13 0.00971 0.01965 -0.00098
F14 -0.11705 -0.19902 -0.11104
F15 0.00017 0.00578 -0.00475
F16 0.00528 0.01351 0.00429
F17 0.00533 0.00036 0.00363
F18 0.02466 -0.00600 0.00654
F19 0.00062 0.00069 -0.00002
F20 0.00417 0.00823 0.00746
F21 0.00125 0.00923 0.00394
F22 0.00057 0.00118 -0.00078
F23 -0.00110 0.00158 -0.00012
F24 -0.00080 -0.00004 0.00015
F25 0.00467 0.00561 -0.00285
F26 -0.00150 0.00258 0.00056
F27 0.00052 -0.00071 0.00132
F28 -0.00124 -0.00269 -0.00040
F29 0.00018 0.00016 -0.00128
F30 -0.00024 -0.00215 -0.00077
F31 0.00063 0.00033 0.00137
F32 -0.00083 -0.00532 0.00871
Ge1 0.00322 -0.00521 0.00534
Ge2 -0.00405 -0.00948 -0.00070
Sb1 0.00059 0.00703 -0.00466
Sb2 0.06951 0.15245 0.08295
Sb3 0.00067 -0.00673 -0.00184
Bi1 0.00042 0.00466 -0.00576
Bi2 -0.00317 -0.00690 -0.00066
Bi3 0.02038 0.00196 0.00124

F14 moved by -0.00613 -0.01369 -0.00018; energy -91227.776106
F1 0.00530 -0.00811 -0.00694
F2 -0.00189 -0.00509 0.00208
F3 0.00124 -0.00143 0.00197
F4 0.00647 0.00115 0.00188
F5 0.00012 0.00060 -0.00116
F6 0.00238 -0.00108 0.00048
F7 0.00086 0.00102 -0.00119
F8 0.00268 -0.00280 0.00264
F9 0.00192 0.00212 -0.00427
F10 -0.00118 -0.00096 0.00050
F11 0.00077 0.00127 -0.00414
F12 -0.00001 0.00057 -0.00044
F13 -0.00822 -0.01833 0.00091
F14 0.11381 0.18779 0.10195
F15 -0.00003 -0.00403 0.00389
F16 -0.00651 -0.01097 -0.00362
F17 -0.00472 -0.00030 -0.00398
F18 -0.02241 0.00423 -0.00669
F19 -0.00017 -0.00078 -0.00041
F20 -0.00353 -0.00687 -0.00646
F21 -0.00057 -0.00840 -0.00521
F22 -0.00130 -0.00121 0.00049
F23 0.00045 -0.00203 0.00007
F24 -0.00081 0.00181 -0.00148
F25 -0.00623 -0.00591 0.00778
F26 -0.00079 0.00037 -0.00028
F27 -0.00062 0.00060 -0.00117
F28 -0.00189 -0.00324 -0.00136
F29 0.00042 -0.00118 -0.00023
F30 0.00015 0.00047 -0.00007
F31 -0.00141 -0.00090 -0.00241
F32 0.00111 0.00598 -0.00884
Ge1 -0.00049 0.00731 -0.00271
Ge2 0.01146 0.00545 0.00100
Sb1 0.00166 -0.00507 0.00540
Sb2 -0.06957 -0.14504 -0.07480
Sb3 0.00280 0.00595 -0.00178
Bi1 -0.00140 -0.00162 0.00899
Bi2 -0.00026 0.00797 -0.00259
Bi3 -0.01960 0.00072 0.00217

F14 moved by 0.00633 0.00079 0.01357; energy -91227.776511
F1 -0.00192 0.00481 -0.00054
F2 -0.00068 0.00086 0.00001
F3 0.00158 -0.00203 0.00173
F4 -0.00490 -0.00033 -0.00102
F5 0.00042 0.00034 0.00021
F6 0.00182 0.00023 0.00020
F7 0.00226 0.00006 0.00121
F8 0.00234 -0.00486 -0.00195
F9 -0.00388 -0.00256 0.00257
F10 -0.00085 0.00004 -0.00027
F11 -0.00066 0.00023 0.00576
F12 0.00049 0.00092 0.00078
F13 -0.00169 -0.00086 -0.00470
F14 -0.11371 -0.12198 -0.12636
F15 0.00020 0.00287 -0.00374
F16 0.00241 0.00880 0.00150
F17 0.00640 0.00219 0.00308
F18 0.02765 0.00399 0.00120
F19 0.00039 0.00017 0.00027
F20 0.00275 0.00618 0.00394
F21 0.00066 0.00191 0.00056
F22 0.00038 0.00033 -0.00040
F23 -0.00070 0.00035 0.00010
F24 -0.00211 0.00054 0.00044
F25 -0.00073 0.00058 -0.00039
F26 -0.00130 0.00150 0.00133
F27 0.00051 -0.00034 0.00158
F28 -0.00162 -0.00287 -0.00042
F29 0.00021 -0.00035 -0.00009
F30 -0.00027 -0.00112 0.00138
F31 0.00069 -0.00016 0.00142
F32 0.00286 0.00281 0.02166
Ge1 0.00196 0.00213 0.00231
Ge2 -0.00243 -0.00750 0.00228
Sb1 0.00097 0.00331 -0.00884
Sb2 0.06215 0.10716 0.09704
Sb3 -0.00058 -0.00119 -0.00441
Bi1 -0.00002 0.00422 -0.00802
Bi2 -0.00208 -0.00273 -0.00188
Bi3 0.02105 -0.00764 0.01047

F14 moved by -0.00633 -0.00079 -0.01357; energy -91227.776523
F1 0.00323 -0.00468 0.00071
F2 -0.00163 -0.00228 0.00214
F3 -0.00253 0.00199 -0.00092
F4 0.00175 0.00086 0.00137
F5 0.00023 0.00005 -0.00174
F6 0.00113 -0.00012 0.00023
F7 -0.00035 0.00026 -0.00156
F8 -0.00261 0.00535 -0.00096
F9 -0.00021 -0.00117 -0.00136
F10 -0.00038 -0.00006 0.00013
F11 0.00191 -0.00127 -0.00524
F12 -0.00053 -0.00044 -0.00130
F13 0.00277 0.00134 0.00471
F14 0.11267 0.11357 0.12248
F15 -0.00005 -0.00114 0.00287
F16 -0.00347 -0.00585 -0.00058
F17 -0.00588 -0.00223 -0.00342
F18 -0.02501 -0.00535 -0.00155
F19 0.00006 -0.00026 -0.00070
F20 -0.00213 -0.00482 -0.00298
F21 0.00004 -0.00100 -0.00179
F22 -0.00113 -0.00035 0.00012
F23 0.00006 -0.00080 -0.00016
F24 0.00050 0.00122 -0.00176
F25 -0.00061 -0.00073 0.00516
F26 -0.00099 0.00146 -0.00106
F27 -0.00060 0.00024 -0.00144
F28 -0.00153 -0.00308 -0.00136
F29 0.00040 -0.00069 -0.00143
F30 0.00018 -0.00054 -0.00225
F31 -0.00146 -0.00045 -0.00242
F32 -0.00242 -0.00189 -0.02093
Ge1 0.00077 -0.00002 0.00035
Ge2 0.00979 0.00358 -0.00206
Sb1 0.00127 -0.00135 0.00970
Sb2 -0.06469 -0.10314 -0.09438
Sb3 0.00409 0.00032 0.00078
Bi1 -0.00091 -0.00107 0.01113
Bi2 -0.00135 0.00380 -0.00128
Bi3 -0.02040 0.01074 -0.00727

F15 moved by 0.01499 0.00049 -0.00014; energy -91227.777292
F1 0.00365 -0.00386 0.00066
F2 0.00006 -0.00061 0.00115
F3 -0.00100 -0.00008 0.00007
F4 0.00064 0.00276 -0.00127
F5 0.00076 0.00039 -0.00067
F6 0.02712 0.00844 0.02503
F7 0.00084 0.00020 -0.00022
F8 -0.00919 -0.00636 -0.00366
F9 -0.00302 -0.00226 0.00161
F10 0.02778 -0.00356 -0.02348
F11 0.00039 -0.00019 -0.00044
F12 -0.00013 0.00043 0.00000
F13 0.00109 0.00027 -0.00015
F14 0.00078 0.00025 0.00040
F15 -0.06352 0.00385 0.00329
F16 0.00155 -0.00037 0.00163
F17 0.00091 -0.00006 -0.00036
F18 0.00118 -0.00114 -0.00013
F19 0.00059 -0.00040 0.00023
F20 0.00114 0.00102 0.00079
F21 -0.00148 -0.00014 -0.00392
F22 -0.00019 0.00151 0.00302
F23 -0.00397 -0.00055 0.00005
F24 -0.00070 0.00091 -0.00063
F25 0.00016 -0.00019 0.00255
F26 -0.00074 0.00134 -0.00021
F27 -0.00017 0.00021 -0.00018
F28 -0.00088 -0.00302 -0.00104
F29 -0.00100 -0.00059 -0.00096
F30 -0.00006 -0.00078 -0.00052
F31 0.00010 -0.00020 -0.00083
F32 0.00049 -0.00017 0.00061
Ge1 0.02645 0.00166 -0.00210
Ge2 -0.00226 -0.00164 0.00111
Sb1 0.00127 0.00007 0.00085
Sb2 -0.00628 -0.00061 -0.00100
Sb3 0.00438 0.00063 -0.00282
Bi1 -0.00017 0.00176 0.00185
Bi2 -0.01839 0.00096 -0.00152
Bi3 0.01185 0.00013 0.00120

F15 moved by -0.01499 -0.00049 0.00014; energy -91227.777289
F1 -0.00220 0.00386 -0.00041
F2 -0.00236 -0.00081 0.00101
F3 0.00009 -0.00002 0.00074
F4 -0.00364 -0.00212 0.00160
F5 -0.00011 0.00003 -0.00084
F6 -0.02373 -0.00811 -0.02389
F7 0.00108 0.00012 -0.00012
F8 0.00899 0.00657 0.00061
F9 -0.00106 -0.00144 -0.00043
F10 -0.02961 0.00363 0.02410
F11 0.00081 -0.00079 0.00111
F12 0.00009 0.00003 -0.00053
F13 0.00005 0.00030 0.00025
F14 0.00163 -0.00079 -0.00042
F15 0.06356 -0.00145 -0.00403
F16 -0.00265 0.00353 -0.00078
F17 -0.00019 0.00011 0.00007
F18 0.00068 -0.00037 -0.00012
F19 -0.00015 0.00031 -0.00066
F20 -0.00051 0.00033 0.00019
F21 0.00215 0.00093 0.00261
F22 -0.00058 -0.00158 -0.00337
F23 0.00333 0.00014 -0.00022
F24 -0.00090 0.00086 -0.00069
F25 -0.00153 0.00002 0.00224
F26 -0.00155 0.00161 0.00048
F27 0.00008 -0.00031 0.00033
F28 -0.00225 -0.00290 -0.00072
F29 0.00162 -0.00046 -0.00058
F30 -0.00003 -0.00089 -0.00033
F31 -0.00086 -0.00038 -0.00021
F32 -0.00013 0.00095 -0.00068
Ge1 -0.02363 0.00019 0.00344
Ge2 0.00955 -0.00236 -0.00079
Sb1 0.00098 0.00189 -0.00007
Sb2 0.00070 -0.00319 -0.00012
Sb3 -0.00085 -0.00139 -0.00073
Bi1 -0.00081 0.00132 0.00136
Bi2 0.01498 0.00009 -0.00169
Bi3 -0.01101 0.00256 0.00226

F15 moved by 0.00613 0.01369 0.00018; energy -91227.776962
F1 -0.00445 0.00444 0.00018
F2 -0.00051 -0.00200 0.00181
F3 -0.00092 0.00053 0.00155
F4 0.00302 0.00099 -0.00063
F5 0.00081 -0.00020 -0.00146
F6 0.01552 -0.00152 0.01483
F7 0.00131 0.00103 -0.00053
F8 -0.00977 0.03709 0.02100
F9 0.00569 0.00043 -0.00702
F10 0.01475 -0.00737 -0.01058
F11 -0.00134 0.00203 -0.00605
F12 0.00016 0.00192 0.00051
F13 0.00011 0.00140 0.00010
F14 -0.00231 0.00618 0.00330
F15 -0.02013 -0.10874 -0.06348
F16 -0.00192 -0.00019 0.00100
F17 0.00084 0.00032 -0.00037
F18 0.00075 0.00354 0.00162
F19 0.00022 -0.00075 0.00052
F20 0.00021 0.00141 0.00065
F21 -0.00099 -0.00386 -0.00088
F22 0.00084 0.00186 0.00497
F23 -0.00261 0.00150 -0.01313
F24 -0.00110 0.00171 -0.00136
F25 -0.00024 -0.00070 0.00325
F26 -0.00094 0.00118 0.00035
F27 0.00018 0.00125 -0.00083
F28 -0.00185 -0.00410 -0.00168
F29 0.00025 -0.00391 -0.00052
F30 0.00004 0.00051 -0.00084
F31 -0.00004 -0.00086 -0.00079
F32 -0.00076 0.00300 -0.00038
Ge1 0.00962 0.04835 0.05452
Ge2 -0.00001 0.00034 -0.00005
Sb1 0.00066 -0.00505 0.00504
Sb2 0.00178 -0.01244 -0.00281
Sb3 0.00384 -0.00025 -0.00901
Bi1 -0.00226 0.00200 0.00398
Bi2 -0.01018 0.00375 -0.00138
Bi3 0.00172 0.02518 0.00462

F15 moved by -0.00613 -0.01369 -0.00018; energy -91227.776947
F1 0.00591 -0.00434 0.00007
F2 -0.00179 0.00057 0.00036
F3 0.00001 -0.00063 -0.00075
F4 -0.00601 -0.00040 0.00096
F5 -0.00016 0.00056 -0.00008
F6 -0.01254 0.00149 -0.01424
F7 0.00060 -0.00071 0.00018
F8 0.00899 -0.03542 -0.02305
F9 -0.00963 -0.00410 0.00808
F10 -0.01573 0.00744 0.01032
F11 0.00250 -0.00297 0.00659
F12 -0.00020 -0.00146 -0.00105
F13 0.00102 -0.00081 0.00000
F14 0.00466 -0.00664 -0.00326
F15 0.02091 0.10829 0.06271
F16 0.00088 0.00328 -0.00008
F17 -0.00012 -0.00029 0.00009
F18 0.00112 -0.00499 -0.00184
F19 0.00022 0.00067 -0.00098
F20 0.00043 -0.00001 0.00035
F21 0.00169 0.00466 -0.00037
F22 -0.00165 -0.00193 -0.00538
F23 0.00201 -0.00189 0.01310
F24 -0.00050 0.00006 0.00003
F25 -0.00112 0.00050 0.00155
F26 -0.00135 0.00179 -0.00011
F27 -0.00028 -0.00135 0.00099
F28 -0.00131 -0.00188 -0.00011
F29 0.00037 0.00281 -0.00103
F30 -0.00013 -0.00217 -0.00001
F31 -0.00072 0.00026 -0.00022
F32 0.00111 -0.00219 0.00033
Ge1 -0.00728 -0.04689 -0.05182
Ge2 0.00728 -0.00427 0.00033
Sb1 0.00158 0.00701 -0.00420
Sb2 -0.00734 0.00850 0.00166
Sb3 -0.00033 -0.00058 0.00553
Bi1 0.00126 0.00113 -0.00076
Bi2 0.00674 -0.00265 -0.00177
Bi3 -0.00112 -0.02045 -0.00213

F15 moved by 0.00633 0.00079 0.01357; energy -91227.776090
F1 0.00286 -0.00287 -0.00149
F2 -0.00079 0.00032 -0.00157
F3 -0.00097 0.00128 0.00178
F4 -0.00513 0.00093 -0.00163
F5 0.00044 0.00295 0.00116
F6 0.04248 0.01204 0.02654
F7 0.00065 0.00001 0.00069
F8 -0.00802 0.03388 -0.00410
F9 -0.01096 -0.00378 0.01023
F10 -0.01742 0.00169 0.00342
F11 0.00217 -0.00266 0.00635
F12 0.00028 0.00120 0.00141
F13 0.00082 -0.00012 -0.00068
F14 0.00471 -0.00572 -0.00446
F15 -0.02309 -0.06594 -0.23464
F16 0.00497 0.00003 0.00055
F17 0.00081 -0.00023 0.00026
F18 0.00139 -0.00422 -0.00415
F19 0.00180 -0.00126 0.00456
F20 0.00035 -0.00100 -0.00089
F21 -0.00115 0.00143 0.01927
F22 0.00215 0.00357 0.00561
F23 -0.00092 -0.00804 0.01747
F24 -0.00047 0.00029 0.00032
F25 -0.00100 0.00063 -0.00074
F26 -0.00184 0.00084 0.00379
F27 -0.00059 -0.00084 0.00019
F28 -0.00026 -0.00051 0.00250
F29 -0.00196 0.00544 0.00504
F30 -0.00046 -0.00210 0.00068
F31 -0.00017 -0.00015 0.00072
F32 0.00012 0.00115 -0.00048
Ge1 0.01051 0.01898 0.15799
Ge2 0.00090 -0.00278 0.00415
Sb1 0.00173 0.00432 -0.00635
Sb2 -0.00457 0.00254 0.00720
Sb3 -0.00037 -0.00814 -0.01813
Bi1 0.00324 -0.00262 -0.00714
Bi2 -0.00849 -0.00181 -0.00439
Bi3 0.00623 0.02125 0.00897

F15 moved by -0.00633 -0.00079 -0.01357; energy -91227.776166
F1 -0.00147 0.00298 0.00170
F2 -0.00152 -0.00174 0.00372
F3 0.00008 -0.00140 -0.00095
F4 0.00203 -0.00041 0.00200
F5 0.00020 -0.00254 -0.00267
F6 -0.03805 -0.01147 -0.02520
F7 0.00126 0.00031 -0.00103
F8 0.00753 -0.03308 0.00087
F9 0.00691 0.00007 -0.00908
F10 0.01625 -0.00173 -0.00379
F11 -0.00096 0.00166 -0.00564
F12 -0.00032 -0.00076 -0.00194
F13 0.00030 0.00070 0.00079
F14 -0.00232 0.00520 0.00445
F15 0.02361 0.06383 0.21891
F16 -0.00608 0.00314 0.00033
F17 -0.00010 0.00026 -0.00053
F18 0.00047 0.00276 0.00393
F19 -0.00136 0.00117 -0.00501
F20 0.00027 0.00236 0.00187
F21 0.00203 -0.00061 -0.02136
F22 -0.00303 -0.00374 -0.00603
F23 0.00025 0.00730 -0.01708
F24 -0.00113 0.00147 -0.00165
F25 -0.00038 -0.00080 0.00551
F26 -0.00045 0.00209 -0.00354
F27 0.00048 0.00073 -0.00004
F28 -0.00286 -0.00541 -0.00427
F29 0.00256 -0.00647 -0.00659
F30 0.00036 0.00041 -0.00153
F31 -0.00060 -0.00044 -0.00172
F32 0.00023 -0.00035 0.00040
Ge1 -0.00921 -0.01368 -0.13996
Ge2 0.00647 -0.00120 -0.00389
Sb1 0.00053 -0.00230 0.00713
Sb2 -0.00094 -0.00641 -0.00831
Sb3 0.00389 0.00749 0.01459
Bi1 -0.00423 0.00570 0.01033
Bi2 0.00484 0.00286 0.00125
Bi3 -0.00558 -0.01796 -0.00597

F16 moved by 0.01499 0.00049 -0.00014; energy -91227.775938
F1 0.00075 0.00074 0.00042
F2 0.02072 0.01690 -0.02575
F3 -0.00006 -0.00164 0.00045
F4 0.03077 -0.00200 -0.00015
F5 0.00146 -0.00159 -0.00293
F6 0.00513 -0.00010 0.00072
F7 -0.00059 0.00018 0.00007
F8 -0.00132 -0.00221 0.00523
F9 0.01225 0.00338 -0.01414
F10 -0.00421 -0.00031 0.00101
F11 0.00186 0.00572 -0.00881
F12 0.00025 -0.00135 -0.00059
F13 0.00061 0.00282 -0.00041
F14 0.00061 0.00677 0.00332
F15 0.00225 -0.00183 0.00484
F16 -0.24054 0.02168 0.05243
F17 0.01988 -0.02158 0.00860
F18 -0.00023 0.00647 0.00394
F19 0.00070 -0.00001 -0.00268
F20 0.00037 0.00390 0.00084
F21 0.00179 -0.00466 -0.00370
F22 -0.00029 -0.00285 -0.00121
F23 -0.00030 -0.00028 0.00081
F24 0.00117 0.00064 -0.00162
F25 0.00630 -0.00456 -0.01930
F26 -0.00095 0.00218 -0.00205
F27 0.00011 -0.00024 0.00007
F28 -0.00159 -0.00357 -0.00186
F29 -0.00003 -0.00047 0.00189
F30 -0.00029 0.00014 -0.00068
F31 0.02716 -0.00164 0.01809
F32 -0.00044 0.00008 0.00229
Ge1 0.00049 0.00371 -0.00806
Ge2 0.14896 -0.02183 -0.02467
Sb1 0.00231 -0.00103 0.00669
Sb2 -0.00064 -0.01166 -0.00453
Sb3 0.00004 0.00772 0.00359
Bi1 -0.01046 0.00962 -0.00728
Bi2 -0.00176 -0.00268 0.01304
Bi3 -0.02223 -0.00454 0.00208

F16 moved by -0.01499 -0.00049 0.00014; energy -91227.775855
F1 0.00067 -0.00064 -0.00020
F2 -0.02324 -0.01887 0.02843
F3 -0.00086 0.00153 0.00037
F4 -0.03322 0.00250 0.00056
F5 -0.00081 0.00198 0.00140
F6 -0.00214 0.00020 -0.00027
F7 0.00251 0.00014 -0.00041
F8 0.00094 0.00275 -0.00805
F9 -0.01605 -0.00694 0.01497
F10 0.00292 0.00030 -0.00118
F11 -0.00071 -0.00663 0.00934
F12 -0.00028 0.00185 0.00007
F13 0.00052 -0.00223 0.00050
F14 0.00166 -0.00732 -0.00336
F15 -0.00207 0.00345 -0.00555
F16 0.25901 -0.02279 -0.05709
F17 -0.01919 0.02206 -0.00900
F18 0.00204 -0.00777 -0.00409
F19 -0.00029 -0.00007 0.00225
F20 0.00026 -0.00251 0.00016
F21 -0.00107 0.00533 0.00233
F22 -0.00054 0.00286 0.00095
F23 -0.00035 -0.00017 -0.00084
F24 -0.00279 0.00113 0.00028
F25 -0.00742 0.00446 0.02415
F26 -0.00135 0.00078 0.00229
F27 -0.00021 0.00013 0.00008
F28 -0.00156 -0.00238 0.00006
F29 0.00065 -0.00058 -0.00338
F30 0.00019 -0.00181 -0.00016
F31 -0.02855 0.00093 -0.01966
F32 0.00078 0.00073 -0.00236
Ge1 0.00230 -0.00155 0.01056
Ge2 -0.16240 0.02178 0.03055
Sb1 -0.00002 0.00304 -0.00592
Sb2 -0.00480 0.00775 0.00346
Sb3 0.00362 -0.00845 -0.00720
Bi1 0.00933 -0.00656 0.01053
Bi2 -0.00174 0.00368 -0.01612
Bi3 0.02425 0.00792 0.00153

F16 moved by 0.00613 0.01369 0.00018; energy -91227.777159
F1 0.00055 0.00133 0.00050
F2 0.02279 0.01163 -0.02369
F3 -0.00117 0.00032 0.00021
F4 0.01401 -0.00221 0.00058
F5 0.00074 -0.00123 -0.00172
F6 0.00309 -0.00028 0.00024
F7 0.00033 0.00027 -0.00039
F8 -0.00075 -0.00181 0.00200
F9 0.00416 0.00049 -0.00663
F10 -0.00233 -0.00036 -0.00049
F11 0.00354 0.00381 -0.00718
F12 -0.00003 0.00100 0.00000
F13 0.00116 0.00291 -0.00070
F14 0.00598 0.01277 0.00590
F15 -0.00077 -0.00117 0.00104
F16 -0.07977 -0.05462 0.01444
F17 -0.00955 0.00190 -0.00268
F18 0.00123 0.00267 0.00180
F19 -0.00014 0.00017 -0.00035
F20 0.00058 0.00294 0.00053
F21 -0.00034 -0.00298 -0.00238
F22 -0.00323 0.00333 0.00143
F23 -0.00040 0.00003 0.00019
F24 0.00012 0.00096 -0.00116
F25 -0.00374 -0.00465 0.00433
F26 -0.00126 0.00198 -0.00065
F27 -0.00002 0.00010 0.00000
F28 -0.00255 -0.00465 -0.00182
F29 0.00038 -0.00114 0.00032
F30 -0.00011 0.00005 -0.00056
F31 0.01676 -0.00516 0.01057
F32 0.00008 0.00050 0.00156
Ge1 0.00180 0.00346 -0.00149
Ge2 0.03272 0.02000 -0.00196
Sb1 0.00165 -0.00113 0.00443
Sb2 -0.00434 -0.01209 -0.00428
Sb3 0.00581 -0.00095 -0.00255
Bi1 -0.00351 0.00853 0.00047
Bi2 -0.00138 0.00384 0.00703
Bi3 -0.00208 0.00947 0.00308

F16 moved by -0.00613 -0.01369 -0.00018; energy -91227.777126
F1 0.00085 -0.00121 -0.00026
F2 -0.02570 -0.01335 0.02646
F3 0.00026 -0.00043 0.00062
F4 -0.01678 0.00276 -0.00022
F5 -0.00008 0.00162 0.00018
F6 -0.00013 0.00039 0.00020
F7 0.00158 0.00005 0.00006
F8 0.00042 0.00239 -0.00490
F9 -0.00811 -0.00413 0.00768
F10 0.00107 0.00035 0.00034
F11 -0.00225 -0.00469 0.00761
F12 0.00000 -0.00055 -0.00053
F13 -0.00002 -0.00230 0.00079
F14 -0.00342 -0.01273 -0.00568
F15 0.00088 0.00285 -0.00184
F16 0.07848 0.05712 -0.01394
F17 0.01034 -0.00202 0.00247
F18 0.00065 -0.00411 -0.00202
F19 0.00058 -0.00026 -0.00009
F20 0.00005 -0.00156 0.00047
F21 0.00101 0.00373 0.00105
F22 0.00252 -0.00345 -0.00174
F23 -0.00025 -0.00047 -0.00023
F24 -0.00171 0.00080 -0.00018
F25 0.00252 0.00441 0.00018
F26 -0.00104 0.00098 0.00091
F27 -0.00007 -0.00021 0.00015
F28 -0.00058 -0.00128 0.00005
F29 0.00022 0.00011 -0.00181
F30 0.00001 -0.00172 -0.00030
F31 -0.01765 0.00465 -0.01171
F32 0.00027 0.00029 -0.00160
Ge1 0.00096 -0.00135 0.00406
Ge2 -0.02575 -0.02348 0.00240
Sb1 0.00063 0.00312 -0.00361
Sb2 -0.00123 0.00816 0.00311
Sb3 -0.00226 0.00018 -0.00105
Bi1 0.00244 -0.00545 0.00264
Bi2 -0.00209 -0.00288 -0.01018
Bi3 0.00340 -0.00634 0.00045

F16 moved by 0.00633 0.00079 0.01357; energy -91227.777336
F1 0.00067 0.00035 0.00026
F2 -0.00462 -0.00181 -0.00498
F3 -0.00059 -0.00065 0.00037
F4 0.00940 -0.00034 -0.00125
F5 -0.00007 0.00084 0.00038
F6 0.00214 0.00002 0.00086
F7 0.00050 -0.00010 0.00057
F8 0.00053 -0.00050 0.00044
F9 0.00497 0.00083 -0.00696
F10 -0.00092 -0.00066 0.00198
F11 -0.00309 -0.00338 0.00274
F12 -0.00001 -0.00039 -0.00022
F13 0.00076 0.00131 -0.00072
F14 0.00288 0.00637 0.00166
F15 0.00203 -0.00027 0.00138
F16 -0.05572 0.00080 -0.03780
F17 0.01258 -0.01320 -0.00099
F18 0.00083 0.00179 0.00130
F19 -0.00070 0.00023 0.00047
F20 0.00029 0.00109 0.00061
F21 0.00003 -0.00191 -0.00223
F22 -0.00114 0.00046 -0.00067
F23 -0.00010 -0.00048 0.00083
F24 -0.00029 0.00065 -0.00027
F25 -0.01288 0.00423 0.01349
F26 -0.00130 0.00114 0.00070
F27 -0.00003 -0.00020 0.00066
F28 -0.00037 -0.00204 0.00039
F29 0.00036 0.00016 0.00184
F30 -0.00015 -0.00113 -0.00033
F31 0.02339 -0.00085 0.01019
F32 0.00001 0.00000 0.00187
Ge1 -0.00097 0.00221 -0.00552
Ge2 0.02849 -0.00286 0.02514
Sb1 0.00219 0.00201 -0.00276
Sb2 -0.00272 -0.00581 -0.00239
Sb3 0.00375 0.00072 -0.00128
Bi1 -0.00790 0.00694 -0.00588
Bi2 0.00069 0.00287 -0.00552
Bi3 -0.00293 0.00157 0.01162

F16 moved by -0.00633 -0.00079 -0.01357; energy -91227.777329
F1 0.00075 -0.00024 -0.00003
F2 0.00253 0.00053 0.00689
F3 -0.00032 0.00054 0.00046
F4 -0.01230 0.00088 0.00161
F5 0.00073 -0.00045 -0.00190
F6 0.00084 0.00009 -0.00043
F7 0.00142 0.00042 -0.00091
F8 -0.00081 0.00109 -0.00337
F9 -0.00892 -0.00447 0.00802
F10 -0.00035 0.00062 -0.00208
F11 0.00432 0.00243 -0.00210
F12 -0.00003 0.00086 -0.00030
F13 0.00038 -0.00071 0.00082
F14 -0.00049 -0.00678 -0.00168
F15 -0.00182 0.00194 -0.00215
F16 0.05436 0.00202 0.03864
F17 -0.01182 0.01333 0.00088
F18 0.00102 -0.00324 -0.00153
F19 0.00115 -0.00032 -0.00091
F20 0.00034 0.00030 0.00037
F21 0.00065 0.00266 0.00091
F22 0.00038 -0.00048 0.00039
F23 -0.00053 0.00002 -0.00087
F24 -0.00132 0.00112 -0.00106
F25 0.01131 -0.00430 -0.00871
F26 -0.00099 0.00182 -0.00044
F27 -0.00007 0.00009 -0.00051
F28 -0.00279 -0.00391 -0.00217
F29 0.00025 -0.00119 -0.00334
F30 0.00005 -0.00054 -0.00052
F31 -0.02478 0.00018 -0.01139
F32 0.00034 0.00082 -0.00194
Ge1 0.00367 -0.00007 0.00807
Ge2 -0.02080 -0.00118 -0.02460
Sb1 0.00006 -0.00002 0.00356
Sb2 -0.00284 0.00189 0.00128
Sb3 -0.00022 -0.00148 -0.00232
Bi1 0.00691 -0.00392 0.00907
Bi2 -0.00409 -0.00182 0.00248
Bi3 0.00385 0.00148 -0.00817

F17 moved by 0.01499 0.00049 -0.00014; energy -91227.777277
F1 0.00077 0.00038 0.00049
F2 -0.00305 -0.00112 0.00138
F3 -0.00102 0.00220 -0.00017
F4 0.01347 0.01212 -0.01045
F5 0.00038 0.00012 -0.00086
F6 0.00139 0.00042 -0.00012
F7 0.00085 0.00035 -0.00239
F8 0.00028 0.00019 -0.00136
F9 0.01254 0.00118 0.00410
F10 -0.00024 0.00002 0.00040
F11 0.00266 -0.00011 -0.00025
F12 -0.00048 -0.00140 -0.00013
F13 0.00091 0.00067 -0.00004
F14 0.00772 0.00233 0.00375
F15 0.00061 0.00114 -0.00018
F16 0.01903 -0.01825 0.00559
F17 -0.06494 -0.02218 -0.00369
F18 0.00247 -0.00092 0.00002
F19 0.00026 -0.00031 -0.00025
F20 0.00031 0.00051 0.00055
F21 0.00085 0.00092 -0.00070
F22 -0.00028 -0.00060 -0.00043
F23 -0.00025 0.00005 0.00012
F24 0.00115 0.00047 -0.00024
F25 -0.00312 -0.00335 0.00989
F26 -0.00108 0.00150 0.00012
F27 0.00018 -0.00001 -0.00005
F28 0.00141 -0.00026 0.00056
F29 -0.00063 0.00110 0.00053
F30 0.00035 -0.00071 -0.00070
F31 -0.00557 0.01397 0.00409
F32 0.00008 -0.00086 0.00261
Ge1 0.00043 0.00013 -0.00014
Ge2 0.03044 0.01165 -0.00434
Sb1 -0.00228 0.00011 0.00259
Sb2 -0.00521 -0.00399 -0.00367
Sb3 0.00258 0.00036 -0.00039
Bi1 0.00483 0.00168 -0.00461
Bi2 -0.00137 0.00128 -0.00414
Bi3 -0.01640 -0.00077 0.00248

F17 moved by -0.01499 -0.00049 0.00014; energy -91227.777266
F1 0.00064 -0.00027 -0.00026
F2 0.00074 -0.00027 0.00075
F3 0.00011 -0.00227 0.00099
F4 -0.01670 -0.01187 0.01109
F5 0.00027 0.00028 -0.00067
F6 0.00157 -0.00031 0.00056
F7 0.00107 -0.00002 0.00201
F8 -0.00060 0.00040 -0.00158
F9 -0.01719 -0.00497 -0.00313
F10 -0.00101 -0.00004 -0.00054
F11 -0.00145 -0.00087 0.00088
F12 0.00044 0.00188 -0.00041
F13 0.00023 -0.00008 0.00014
F14 -0.00511 -0.00277 -0.00362
F15 -0.00047 0.00055 -0.00063
F16 -0.01982 0.02087 -0.00458
F17 0.06569 0.02102 0.00417
F18 -0.00058 -0.00056 -0.00026
F19 0.00019 0.00022 -0.00019
F20 0.00032 0.00087 0.00044
F21 -0.00016 -0.00013 -0.00061
F22 -0.00047 0.00057 0.00014
F23 -0.00039 -0.00050 -0.00017
F24 -0.00274 0.00130 -0.00110
F25 0.00169 0.00324 -0.00524
F26 -0.00121 0.00146 0.00014
F27 -0.00027 -0.00009 0.00019
F28 -0.00455 -0.00569 -0.00233
F29 0.00124 -0.00214 -0.00203
F30 -0.00044 -0.00096 -0.00015
F31 0.00505 -0.01444 -0.00501
F32 0.00027 0.00166 -0.00267
Ge1 0.00230 0.00197 0.00272
Ge2 -0.02297 -0.01392 0.00375
Sb1 0.00452 0.00187 -0.00175
Sb2 -0.00036 0.00007 0.00254
Sb3 0.00095 -0.00120 -0.00320
Bi1 -0.00588 0.00149 0.00765
Bi2 -0.00206 -0.00026 0.00101
Bi3 0.01715 0.00389 0.00092

F17 moved by 0.00613 0.01369 0.00018; energy -91227.775779
F1 0.00129 0.00059 0.00054
F2 -0.00182 0.00181 -0.00270
F3 0.00015 0.00993 -0.00161
F4 0.01699 0.00814 -0.01086
F5 0.00085 -0.00103 -0.00148
F6 0.00158 0.00057 -0.00046
F7 0.00254 -0.00018 -0.00333
F8 0.00024 -0.00002 -0.00144
F9 0.00149 -0.00425 0.00345
F10 -0.00064 0.00030 -0.00027
F11 0.00196 -0.00159 0.00113
F12 -0.00150 0.00261 -0.00295
F13 0.00099 0.00114 -0.00006
F14 0.00686 -0.00018 0.00245
F15 0.00020 0.00132 -0.00053
F16 -0.01241 0.00446 -0.00204
F17 -0.03660 -0.27284 0.07689
F18 0.00180 -0.00153 -0.00021
F19 0.00002 0.00109 -0.00091
F20 0.00051 0.00153 0.00057
F21 0.00100 0.00308 -0.00007
F22 -0.00140 0.00156 0.00005
F23 -0.00038 0.00057 -0.00013
F24 0.00012 0.00042 -0.00055
F25 -0.00241 -0.00121 -0.00164
F26 -0.00079 0.00303 -0.00161
F27 0.00026 -0.00005 -0.00004
F28 -0.00266 -0.00461 -0.00125
F29 0.00031 -0.00080 0.00028
F30 0.00057 -0.00076 -0.00079
F31 0.01292 0.04161 0.02131
F32 0.00016 -0.00028 0.00127
Ge1 0.00107 -0.00068 0.00136
Ge2 0.01073 0.19243 -0.08512
Sb1 -0.00343 0.00263 0.00274
Sb2 -0.00584 -0.00458 -0.00294
Sb3 0.00422 -0.01268 0.00175
Bi1 0.00870 0.02314 0.00675
Bi2 -0.00153 -0.00133 0.00302
Bi3 -0.00611 0.00666 -0.00058

F17 moved by -0.00613 -0.01369 -0.00018; energy -91227.775710
F1 0.00013 -0.00049 -0.00030
F2 -0.00047 -0.00318 0.00486
F3 -0.00099 -0.00962 0.00238
F4 -0.02057 -0.00776 0.01159
F5 -0.00019 0.00143 -0.00004
F6 0.00137 -0.00046 0.00090
F7 -0.00062 0.00047 0.00296
F8 -0.00056 0.00062 -0.00151
F9 -0.00551 0.00062 -0.00233
F10 -0.00061 -0.00031 0.00013
F11 -0.00075 0.00061 -0.00048
F12 0.00142 -0.00210 0.00236
F13 0.00015 -0.00057 0.00017
F14 -0.00436 -0.00034 -0.00240
F15 -0.00007 0.00039 -0.00028
F16 0.01147 -0.00124 0.00291
F17 0.03630 0.28747 -0.08486
F18 0.00007 0.00004 -0.00003
F19 0.00042 -0.00117 0.00046
F20 0.00012 -0.00015 0.00043
F21 -0.00033 -0.00225 -0.00122
F22 0.00063 -0.00157 -0.00034
F23 -0.00027 -0.00101 0.00009
F24 -0.00168 0.00133 -0.00077
F25 0.00105 0.00114 0.00634
F26 -0.00151 -0.00006 0.00184
F27 -0.00036 -0.00006 0.00019
F28 -0.00042 -0.00125 -0.00050
F29 0.00029 -0.00020 -0.00179
F30 -0.00066 -0.00093 -0.00007
F31 -0.01418 -0.04417 -0.02334
F32 0.00018 0.00105 -0.00129
Ge1 0.00167 0.00276 0.00123
Ge2 -0.00160 -0.20944 0.09423
Sb1 0.00564 -0.00061 -0.00193
Sb2 0.00025 0.00074 0.00178
Sb3 -0.00063 0.01177 -0.00527
Bi1 -0.00988 -0.02016 -0.00401
Bi2 -0.00192 0.00232 -0.00618
Bi3 0.00693 -0.00363 0.00409

F17 moved by 0.00633 0.00079 0.01357; energy -91227.777100
F1 0.00124 0.00017 0.00072
F2 -0.00227 -0.00407 0.00208
F3 -0.00098 -0.00024 -0.00080
F4 -0.01375 -0.00513 -0.00037
F5 -0.00034 0.00177 0.00114
F6 0.00065 -0.00007 0.00108
F7 -0.00292 -0.00091 0.00261
F8 -0.00012 -0.00010 -0.00043
F9 0.01123 0.00114 -0.00233
F10 0.00065 -0.00021 0.00116
F11 0.00098 0.00071 -0.00130
F12 -0.00008 -0.00409 0.00003
F13 0.00077 0.00072 -0.00043
F14 0.00734 0.00311 0.00322
F15 0.00011 0.00084 0.00015
F16 0.01494 -0.01240 -0.00207
F17 -0.03445 0.06571 -0.08582
F18 0.00118 -0.00002 0.00068
F19 -0.00009 -0.00088 0.00061
F20 0.00017 -0.00021 0.00073
F21 0.00082 -0.00014 -0.00147
F22 0.00006 -0.00082 -0.00103
F23 -0.00032 -0.00006 0.00075
F24 0.00468 -0.00035 0.00055
F25 0.00264 -0.01557 0.03218
F26 -0.00094 0.00048 0.00140
F27 -0.00008 -0.00032 0.00154
F28 0.00921 0.00747 0.00442
F29 -0.00199 0.00376 0.00277
F30 0.00000 -0.00121 -0.00071
F31 0.00157 0.02400 -0.00435
F32 -0.00031 -0.00301 0.00692
Ge1 0.00140 0.00009 -0.00454
Ge2 0.01921 -0.05896 0.06355
Sb1 0.00185 -0.00023 -0.00220
Sb2 -0.00455 -0.00377 -0.00618
Sb3 0.00227 0.00457 0.00084
Bi1 -0.01192 -0.00605 -0.00836
Bi2 -0.00263 0.00605 -0.01525
Bi3 -0.00523 -0.00174 0.00852

F17 moved by -0.00633 -0.00079 -0.01357; energy -91227.777097
F1 0.00016 -0.00006 -0.00051
F2 -0.00004 0.00271 -0.00002
F3 0.00008 0.00010 0.00165
F4 0.01090 0.00582 0.00054
F5 0.00097 -0.00137 -0.00266
F6 0.00228 0.00019 -0.00067
F7 0.00490 0.00125 -0.00300
F8 -0.00018 0.00069 -0.00256
F9 -0.01557 -0.00489 0.00359
F10 -0.00188 0.00019 -0.00132
F11 0.00019 -0.00172 0.00200
F12 0.00003 0.00464 -0.00058
F13 0.00037 -0.00014 0.00052
F14 -0.00479 -0.00361 -0.00322
F15 0.00003 0.00086 -0.00100
F16 -0.01606 0.01550 0.00279
F17 0.03596 -0.06212 0.08554
F18 0.00071 -0.00148 -0.00095
F19 0.00053 0.00079 -0.00102
F20 0.00046 0.00158 0.00024
F21 -0.00013 0.00094 0.00019
F22 -0.00082 0.00080 0.00076
F23 -0.00032 -0.00039 -0.00080
F24 -0.00642 0.00216 -0.00188
F25 -0.00393 0.01507 -0.02677
F26 -0.00136 0.00246 -0.00110
F27 -0.00003 0.00022 -0.00140
F28 -0.01263 -0.01369 -0.00626
F29 0.00266 -0.00488 -0.00431
F30 -0.00010 -0.00045 -0.00012
F31 -0.00216 -0.02468 0.00373
F32 0.00069 0.00390 -0.00714
Ge1 0.00131 0.00203 0.00723
Ge2 -0.01247 0.05166 -0.06275
Sb1 0.00046 0.00223 0.00292
Sb2 -0.00101 -0.00012 0.00522
Sb3 0.00123 -0.00540 -0.00457
Bi1 0.01071 0.00924 0.01057
Bi2 -0.00070 -0.00488 0.01219
Bi3 0.00597 0.00486 -0.00511

F18 moved by 0.01499 0.00049 -0.00014; energy -91227.775896
F1 0.00504 -0.00241 -0.00110
F2 -0.00061 -0.00213 0.00127
F3 0.00065 -0.00042 0.00086
F4 0.00321 -0.00584 -0.00261
F5 0.00124 -0.00097 -0.00020
F6 0.00158 -0.00044 0.00033
F7 -0.00018 0.00000 0.00063
F8 -0.00159 0.00406 -0.00231
F9 -0.00039 -0.00397 -0.00348
F10 -0.00072 0.00009 -0.00002
F11 0.00021 -0.00009 0.00061
F12 0.00024 0.00018 -0.00078
F13 0.00161 -0.00829 0.00367
F14 0.03337 0.01010 0.01291
F15 0.00031 0.00069 -0.00011
F16 -0.00145 0.00239 0.00081
F17 0.00186 0.00026 -0.00059
F18 -0.25096 0.08660 0.01826
F19 0.00030 -0.00003 -0.00052
F20 -0.00268 -0.00162 -0.00069
F21 0.00079 0.00000 -0.00083
F22 0.00028 0.00044 -0.00097
F23 -0.00002 -0.00016 -0.00005
F24 0.00120 0.00083 -0.00079
F25 0.00062 0.00013 0.00258
F26 -0.00111 0.00130 0.00014
F27 0.00362 0.00102 0.00667
F28 -0.00155 -0.00319 -0.00123
F29 0.00019 -0.00061 -0.00072
F30 0.00004 -0.00026 0.00098
F31 -0.00020 -0.00034 -0.00180
F32 0.00739 0.00175 -0.01452
Ge1 0.00167 0.00131 0.00106
Ge2 -0.00311 -0.00100 0.00132
Sb1 -0.00094 0.00171 -0.00647
Sb2 0.18430 -0.09707 -0.02699
Sb3 -0.00055 -0.00018 -0.00060
Bi1 -0.00238 0.00000 0.00796
Bi2 -0.00273 0.00331 -0.00102
Bi3 0.02144 0.01283 0.00831

F18 moved by -0.01499 -0.00049 0.00014; energy -91227.775803
F1 -0.00358 0.00251 0.00132
F2 -0.00169 0.00070 0.00089
F3 -0.00156 0.00034 -0.00005
F4 -0.00622 0.00624 0.00292
F5 -0.00059 0.00136 -0.00131
F6 0.00135 0.00055 0.00010
F7 0.00209 0.00032 -0.00098
F8 0.00132 -0.00340 -0.00067
F9 -0.00369 0.00027 0.00463
F10 -0.00049 -0.00009 -0.00012
F11 0.00100 -0.00091 0.00007
F12 -0.00027 0.00029 0.00026
F13 -0.00033 0.00897 -0.00371
F14 -0.03250 -0.01110 -0.01360
F15 -0.00018 0.00105 -0.00074
F16 0.00047 0.00070 0.00008
F17 -0.00115 -0.00024 0.00030
F18 0.26619 -0.09688 -0.02102
F19 0.00015 -0.00006 0.00009
F20 0.00339 0.00300 0.00170
F21 -0.00011 0.00089 -0.00042
F22 -0.00102 -0.00045 0.00068
F23 -0.00063 -0.00027 -0.00001
F24 -0.00280 0.00094 -0.00053
F25 -0.00199 -0.00034 0.00221
F26 -0.00119 0.00166 0.00013
F27 -0.00367 -0.00107 -0.00639
F28 -0.00160 -0.00276 -0.00054
F29 0.00041 -0.00043 -0.00080
F30 -0.00014 -0.00142 -0.00181
F31 -0.00056 -0.00026 0.00078
F32 -0.00718 -0.00102 0.01486
Ge1 0.00108 0.00072 0.00160
Ge2 0.01037 -0.00290 -0.00099
Sb1 0.00320 0.00029 0.00719
Sb2 -0.20203 0.10279 0.02898
Sb3 0.00405 -0.00069 -0.00301
Bi1 0.00141 0.00311 -0.00480
Bi2 -0.00070 -0.00221 -0.00218
Bi3 -0.02064 -0.01019 -0.00512

F18 moved by 0.00613 0.01369 0.00018; energy -91227.777266
F1 -0.00209 -0.00063 0.00066
F2 -0.00114 0.00208 -0.00001
F3 -0.00074 0.00053 0.00013
F4 -0.00676 0.00239 0.00107
F5 0.00010 -0.00007 -0.00026
F6 -0.00071 0.00073 -0.00031
F7 0.00042 -0.00082 0.00067
F8 0.00378 0.01714 -0.00890
F9 -0.00432 -0.00331 0.00326
F10 0.00201 0.00143 -0.00054
F11 0.00156 -0.00299 0.00432
F12 0.00001 -0.00015 -0.00029
F13 -0.01391 0.00987 -0.00846
F14 0.02470 -0.00532 0.00579
F15 -0.00035 0.00526 -0.00381
F16 0.00548 0.00240 0.00009
F17 0.00084 -0.00060 0.00052
F18 -0.01861 -0.06407 -0.00077
F19 0.00042 0.00049 0.00010
F20 -0.00552 0.01366 0.00943
F21 0.00024 0.00937 0.00424
F22 0.00102 0.00102 -0.00111
F23 -0.00034 0.00098 -0.00061
F24 0.00023 0.00020 -0.00003
F25 -0.00036 0.00073 0.00088
F26 -0.00149 0.00229 0.00154
F27 0.00341 -0.00055 0.00521
F28 -0.00067 -0.00236 0.00008
F29 0.00031 -0.00020 -0.00236
F30 -0.00005 -0.00165 -0.00017
F31 -0.00019 0.00009 0.00011
F32 0.00177 -0.00550 -0.00203
Ge1 0.00231 -0.00640 0.00673
Ge2 0.00303 -0.00409 0.00123
Sb1 -0.00017 0.00644 -0.00519
Sb2 0.00462 0.03612 0.00167
Sb3 -0.00083 -0.00618 -0.00283
Bi1 0.00005 0.00331 -0.00041
Bi2 -0.00219 -0.00653 -0.00308
Bi3 0.00413 -0.00511 -0.00655

F18 moved by -0.00613 -0.01369 -0.00018; energy -91227.777266
F1 0.00357 0.00070 -0.00044
F2 -0.00116 -0.00352 0.00217
F3 -0.00016 -0.00065 0.00070
F4 0.00375 -0.00187 -0.00074
F5 0.00054 0.00048 -0.00126
F6 0.00369 -0.00063 0.00075
F7 0.00147 0.00114 -0.00102
F8 -0.00431 -0.01722 0.00630
F9 0.00031 -0.00035 -0.00214
F10 -0.00329 -0.00146 0.00041
F11 -0.00039 0.00207 -0.00374
F12 -0.00005 0.00060 -0.00025
F13 0.01487 -0.00930 0.00843
F14 -0.02272 0.00504 -0.00593
F15 0.00050 -0.00363 0.00305
F16 -0.00663 0.00072 0.00082
F17 -0.00012 0.00065 -0.00081
F18 0.02076 0.06441 0.00097
F19 0.00002 -0.00059 -0.00054
F20 0.00602 -0.01219 -0.00832
F21 0.00047 -0.00878 -0.00565
F22 -0.00178 -0.00107 0.00082
F23 -0.00029 -0.00144 0.00058
F24 -0.00181 0.00157 -0.00130
F25 -0.00100 -0.00090 0.00391
F26 -0.00080 0.00065 -0.00129
F27 -0.00346 0.00044 -0.00499
F28 -0.00246 -0.00357 -0.00185
F29 0.00029 -0.00082 0.00090
F30 -0.00005 -0.00002 -0.00067
F31 -0.00058 -0.00066 -0.00115
F32 -0.00128 0.00639 0.00181
Ge1 0.00039 0.00857 -0.00422
Ge2 0.00427 0.00009 -0.00093
Sb1 0.00244 -0.00450 0.00602
Sb2 -0.00959 -0.04062 -0.00293
Sb3 0.00438 0.00551 -0.00073
Bi1 -0.00105 -0.00031 0.00368
Bi2 -0.00123 0.00759 -0.00010
Bi3 -0.00356 0.00744 0.00965

F18 moved by 0.00633 0.00079 0.01357; energy -91227.777235
F1 0.00113 -0.00032 -0.00187
F2 -0.00106 -0.00038 -0.00018
F3 -0.00001 0.00013 0.00086
F4 -0.00254 -0.00069 -0.00105
F5 0.00092 -0.00061 -0.00004
F6 0.00108 -0.00019 -0.00008
F7 0.00080 -0.00032 0.00143
F8 -0.00221 -0.00432 -0.00258
F9 -0.00489 -0.00075 0.00475
F10 -0.00026 0.00006 -0.00030
F11 0.00118 -0.00169 0.00315
F12 0.00004 0.00073 0.00051
F13 0.00828 -0.01268 -0.00010
F14 0.02832 0.00449 0.00084
F15 0.00005 0.00278 -0.00452
F16 0.00297 0.00221 0.00029
F17 0.00113 -0.00007 0.00047
F18 -0.08694 0.02565 -0.03950
F19 0.00037 -0.00006 0.00060
F20 -0.00437 0.01036 0.00312
F21 0.00031 0.00506 0.00233
F22 -0.00020 0.00030 -0.00013
F23 -0.00016 0.00030 -0.00037
F24 -0.00018 0.00050 0.00049
F25 -0.00026 0.00021 0.00080
F26 -0.00144 0.00176 0.00158
F27 0.00576 0.00136 0.00757
F28 -0.00120 -0.00284 -0.00010
F29 0.00016 -0.00038 -0.00037
F30 0.00024 -0.00034 0.00142
F31 0.00002 -0.00072 0.00035
F32 -0.01191 -0.00109 0.00686
Ge1 0.00106 0.00242 0.00361
Ge2 0.00100 -0.00213 0.00168
Sb1 -0.00233 0.00326 -0.00957
Sb2 0.05776 -0.02625 0.02245
Sb3 0.00041 -0.00309 -0.00520
Bi1 0.00182 0.00335 -0.00500
Bi2 -0.00225 -0.00202 -0.00191
Bi3 0.00741 -0.00400 0.00771

F18 moved by -0.00633 -0.00079 -0.01357; energy -91227.777231
F1 0.00035 0.00041 0.00208
F2 -0.00125 -0.00105 0.00233
F3 -0.00089 -0.00024 -0.00003
F4 -0.00054 0.00125 0.00140
F5 -0.00026 0.00100 -0.00147
F6 0.00187 0.00030 0.00052
F7 0.00111 0.00063 -0.00176
F8 0.00189 0.00500 -0.00041
F9 0.00089 -0.00297 -0.00368
F10 -0.00098 -0.00007 0.00016
F11 0.00002 0.00072 -0.00249
F12 -0.00007 -0.00027 -0.00104
F13 -0.00722 0.01354 0.00022
F14 -0.02673 -0.00514 -0.00077
F15 0.00010 -0.00111 0.00374
F16 -0.00404 0.00090 0.00061
F17 -0.00041 0.00011 -0.00075
F18 0.08867 -0.02666 0.03866
F19 0.00007 -0.00004 -0.00104
F20 0.00496 -0.00894 -0.00214
F21 0.00038 -0.00433 -0.00367
F22 -0.00057 -0.00034 -0.00016
F23 -0.00048 -0.00075 0.00032
F24 -0.00140 0.00126 -0.00181
F25 -0.00111 -0.00040 0.00398
F26 -0.00085 0.00118 -0.00131
F27 -0.00563 -0.00136 -0.00719
F28 -0.00193 -0.00311 -0.00167
F29 0.00045 -0.00065 -0.00114
F30 -0.00033 -0.00133 -0.00225
F31 -0.00078 0.00013 -0.00137
F32 0.01218 0.00190 -0.00700
Ge1 0.00168 -0.00035 -0.00102
Ge2 0.00630 -0.00183 -0.00137
Sb1 0.00455 -0.00126 0.01028
Sb2 -0.06238 0.02198 -0.02290
Sb3 0.00313 0.00233 0.00159
Bi1 -0.00282 -0.00028 0.00823
Bi2 -0.00118 0.00313 -0.00126
Bi3 -0.00670 0.00670 -0.00444

F19 moved by 0.01499 0.00049 -0.00014; energy -91227.776591
F1 0.00044 0.00027 0.00044
F2 -0.00133 -0.00042 -0.00264
F3 -0.00012 -0.00166 0.00240
F4 -0.00192 0.00034 0.00022
F5 -0.00055 -0.00028 -0.00001
F6 0.00175 -0.00180 0.00755
F7 0.00115 -0.00048 -0.00018
F8 0.00036 -0.00029 -0.00010
F9 -0.00168 -0.00148 0.00014
F10 0.00393 0.00010 -0.00019
F11 0.00022 -0.00110 0.00009
F12 -0.00457 0.00223 -0.00034
F13 0.00070 0.00031 -0.00024
F14 0.00101 0.00028 0.00023
F15 0.00044 0.00063 0.00107
F16 0.00002 0.00095 -0.00077
F17 0.00039 -0.00016 -0.00052
F18 0.00100 -0.00054 -0.00001
F19 -0.16129 0.09019 -0.08545
F20 -0.00046 -0.00043 -0.00027
F21 0.00805 0.00625 0.01547
F22 -0.00512 0.00344 -0.00776
F23 0.00224 -0.00034 0.00218
F24 -0.00072 0.00110 -0.00067
F25 -0.00044 0.00186 -0.00052
F26 0.03070 -0.01480 -0.00476
F27 0.00033 -0.00033 0.00010
F28 -0.00038 -0.00147 -0.00074
F29 0.00375 -0.00221 0.00062
F30 0.00089 -0.00145 -0.00040
F31 0.00023 -0.00049 -0.00117
F32 0.00003 0.00026 0.00024
Ge1 -0.00621 0.00234 -0.00491
Ge2 0.00267 -0.00201 0.00398
Sb1 -0.00007 0.00354 0.00038
Sb2 -0.00215 -0.00183 -0.00062
Sb3 0.11149 -0.07972 0.08133
Bi1 -0.00316 0.00171 0.00210
Bi2 0.01582 -0.00104 -0.00554
Bi3 0.00256 -0.00145 -0.00075

F19 moved by -0.01499 -0.00049 0.00014; energy -91227.776600
F1 0.00098 -0.00017 -0.00022
F2 -0.00097 -0.00100 0.00479
F3 -0.00084 0.00159 -0.00159
F4 -0.00116 0.00022 0.00013
F5 0.00121 0.00067 -0.00150
F6 0.00124 0.00192 -0.00719
F7 0.00076 0.00080 -0.00016
F8 -0.00068 0.00089 -0.00287
F9 -0.00236 -0.00220 0.00101
F10 -0.00521 -0.00011 0.00004
F11 0.00098 0.00011 0.00057
F12 0.00448 -0.00163 -0.00023
F13 0.00043 0.00027 0.00034
F14 0.00139 -0.00079 -0.00025
F15 -0.00031 0.00107 -0.00190
F16 -0.00104 0.00216 0.00168
F17 0.00033 0.00021 0.00025
F18 0.00086 -0.00094 -0.00024
F19 0.15847 -0.08622 0.08168
F20 0.00108 0.00180 0.00126
F21 -0.00718 -0.00531 -0.01636
F22 0.00436 -0.00342 0.00744
F23 -0.00292 -0.00012 -0.00228
F24 -0.00088 0.00066 -0.00066
F25 -0.00093 -0.00204 0.00531
F26 -0.03162 0.01696 0.00479
F27 -0.00043 0.00022 0.00005
F28 -0.00276 -0.00446 -0.00104
F29 -0.00324 0.00124 -0.00216
F30 -0.00098 -0.00024 -0.00045
F31 -0.00099 -0.00009 0.00016
F32 0.00032 0.00054 -0.00031
Ge1 0.00898 -0.00027 0.00761
Ge2 0.00462 -0.00198 -0.00370
Sb1 0.00231 -0.00150 0.00040
Sb2 -0.00342 -0.00204 -0.00048
Sb3 -0.10643 0.07516 -0.08097
Bi1 0.00221 0.00129 0.00106
Bi2 -0.01889 0.00227 0.00174
Bi3 -0.00178 0.00450 0.00423

F19 moved by 0.00613 0.01369 0.00018; energy -91227.777324
F1 0.00052 0.00009 0.00010
F2 -0.00165 -0.00049 -0.00426
F3 -0.00335 0.00010 -0.00085
F4 -0.00194 0.00063 -0.00023
F5 0.00027 0.00391 -0.00136
F6 -0.00081 -0.00149 -0.00056
F7 -0.00024 0.00102 0.00013
F8 -0.00011 0.00060 -0.00154
F9 -0.00117 -0.00067 0.00004
F10 0.00638 -0.00069 -0.00014
F11 0.00065 0.00195 0.00029
F12 -0.00551 0.02244 -0.00349
F13 0.00080 0.00042 -0.00055
F14 0.00109 0.00070 0.00028
F15 -0.00008 0.00022 -0.00076
F16 -0.00031 0.00152 0.00022
F17 0.00009 0.00118 -0.00104
F18 0.00095 -0.00012 -0.00010
F19 0.01675 -0.07277 0.04174
F20 -0.00024 -0.00151 0.00007
F21 0.01004 -0.00192 0.01261
F22 -0.00256 0.00065 -0.01138
F23 0.00114 -0.00166 0.00172
F24 0.00031 0.00194 -0.00044
F25 -0.00063 0.00239 -0.00089
F26 -0.00446 -0.00758 0.00246
F27 -0.00013 0.00063 0.00008
F28 0.00201 -0.00036 0.00027
F29 -0.00025 -0.00002 0.00010
F30 0.00009 0.00015 -0.00007
F31 -0.00065 0.00033 -0.00177
F32 0.00005 0.00064 0.00054
Ge1 0.00001 0.00374 -0.00007
Ge2 0.00427 -0.00404 0.00447
Sb1 0.00127 -0.00596 -0.00039
Sb2 -0.00232 -0.00276 -0.00039
Sb3 -0.01245 0.06027 -0.03945
Bi1 -0.00244 -0.00834 -0.00021
Bi2 -0.00557 0.00614 0.00500
Bi3 0.00016 -0.00129 -0.00017

F19 moved by -0.00613 -0.01369 -0.00018; energy -91227.777325
F1 0.00090 0.00002 0.00012
F2 -0.00066 -0.00092 0.00634
F3 0.00240 -0.00016 0.00164
F4 -0.00115 -0.00008 0.00058
F5 0.00038 -0.00341 -0.00020
F6 0.00376 0.00157 0.00103
F7 0.00216 -0.00069 -0.00048
F8 -0.00020 -0.00001 -0.00142
F9 -0.00288 -0.00302 0.00113
F10 -0.00757 0.00066 0.00000
F11 0.00055 -0.00288 0.00038
F12 0.00566 -0.02259 0.00309
F13 0.00033 0.00016 0.00065
F14 0.00131 -0.00122 -0.00030
F15 0.00022 0.00148 -0.00007
F16 -0.00071 0.00159 0.00067
F17 0.00064 -0.00115 0.00078
F18 0.00091 -0.00137 -0.00015
F19 -0.01705 0.07254 -0.04289
F20 0.00087 0.00285 0.00091
F21 -0.00923 0.00260 -0.01374
F22 0.00182 -0.00059 0.01118
F23 -0.00180 0.00120 -0.00178
F24 -0.00192 -0.00017 -0.00088
F25 -0.00074 -0.00256 0.00566
F26 0.00187 0.01063 -0.00213
F27 0.00002 -0.00072 0.00007
F28 -0.00510 -0.00557 -0.00206
F29 0.00086 -0.00103 -0.00161
F30 -0.00019 -0.00180 -0.00078
F31 -0.00011 -0.00093 0.00076
F32 0.00030 0.00016 -0.00062
Ge1 0.00271 -0.00162 0.00269
Ge2 0.00302 0.00005 -0.00414
Sb1 0.00101 0.00786 0.00115
Sb2 -0.00324 -0.00111 -0.00068
Sb3 0.01670 -0.06067 0.03629
Bi1 0.00145 0.01145 0.00337
Bi2 0.00210 -0.00493 -0.00822
Bi3 0.00061 0.00440 0.00364

F19 moved by 0.00633 0.00079 0.01357; energy -91227.776195
F1 0.00071 0.00055 0.00114
F2 -0.00074 -0.00107 0.00736
F3 0.00355 -0.00316 0.00188
F4 0.00025 -0.00001 0.00132
F5 0.00045 -0.00378 -0.00153
F6 0.00905 -0.00361 0.01488
F7 0.00145 -0.00059 -0.00073
F8 0.00027 -0.00140 0.00170
F9 -0.00127 -0.00193 -0.00043
F10 -0.00924 0.00078 0.00071
F11 0.00028 -0.00016 -0.00114
F12 -0.00189 -0.00454 -0.00542
F13 0.00015 0.00013 0.00122
F14 0.00050 0.00047 0.00085
F15 0.00064 0.00123 0.00474
F16 -0.00255 0.00217 0.00163
F17 0.00036 -0.00070 0.00052
F18 0.00068 -0.00020 0.00086
F19 -0.14730 0.11652 -0.17114
F20 0.00030 0.00311 0.00193
F21 0.02018 0.01294 0.02082
F22 -0.00160 -0.00908 0.01379
F23 0.00165 0.00084 0.00116
F24 -0.00115 0.00055 -0.00123
F25 -0.00064 -0.00370 0.00840
F26 0.00624 -0.00108 -0.01245
F27 0.00029 -0.00055 0.00007
F28 -0.00388 -0.00501 -0.00511
F29 0.00320 -0.00312 -0.00153
F30 0.00040 -0.00131 -0.00109
F31 0.00020 -0.00031 -0.00010
F32 0.00012 0.00050 0.00009
Ge1 -0.00528 0.00253 -0.00490
Ge2 0.00377 -0.00077 -0.00640
Sb1 0.00022 0.00523 0.00457
Sb2 -0.00228 -0.00370 -0.00555
Sb3 0.10534 -0.10155 0.13861
Bi1 -0.00131 0.00631 0.00550
Bi2 0.01733 0.00337 -0.00809
Bi3 0.00154 -0.00588 -0.00691

F19 moved by -0.00633 -0.00079 -0.01357; energy -91227.776244
F1 0.00070 -0.00045 -0.00092
F2 -0.00156 -0.00035 -0.00521
F3 -0.00449 0.00308 -0.00111
F4 -0.00332 0.00057 -0.00098
F5 0.00020 0.00422 0.00003
F6 -0.00638 0.00391 -0.01514
F7 0.00046 0.00092 0.00039
F8 -0.00060 0.00201 -0.00465
F9 -0.00276 -0.00175 0.00157
F10 0.00806 -0.00081 -0.00084
F11 0.00091 -0.00084 0.00179
F12 0.00178 0.00512 0.00479
F13 0.00098 0.00045 -0.00113
F14 0.00189 -0.00097 -0.00086
F15 -0.00051 0.00048 -0.00557
F16 0.00151 0.00094 -0.00075
F17 0.00036 0.00074 -0.00081
F18 0.00119 -0.00128 -0.00110
F19 0.14046 -0.10815 0.16351
F20 0.00033 -0.00174 -0.00094
F21 -0.01869 -0.01173 -0.02141
F22 0.00068 0.00880 -0.01368
F23 -0.00233 -0.00132 -0.00121
F24 -0.00045 0.00122 -0.00009
F25 -0.00074 0.00354 -0.00366
F26 -0.00876 0.00413 0.01254
F27 -0.00039 0.00044 0.00010
F28 0.00074 -0.00092 0.00339
F29 -0.00265 0.00213 0.00005
F30 -0.00050 -0.00036 0.00025
F31 -0.00095 -0.00028 -0.00093
F32 0.00023 0.00030 -0.00015
Ge1 0.00810 -0.00043 0.00744
Ge2 0.00350 -0.00321 0.00676
Sb1 0.00204 -0.00325 -0.00385
Sb2 -0.00329 -0.00016 0.00444
Sb3 -0.09450 0.09172 -0.13474
Bi1 0.00032 -0.00330 -0.00233
Bi2 -0.02087 -0.00227 0.00462
Bi3 -0.00071 0.00883 0.01039

F20 moved by 0.01499 0.00049 -0.00014; energy -91227.777037
F1 0.01514 0.00827 0.00974
F2 -0.00311 -0.00005 -0.00009
F3 0.00029 -0.00064 0.00180
F4 -0.00217 0.00036 0.00003
F5 -0.00033 0.00145 0.00006
F6 0.00039 -0.00140 -0.00042
F7 0.00001 -0.00048 0.00052
F8 -0.00009 0.00113 -0.00160
F9 -0.00166 -0.00188 0.00037
F10 0.00291 0.00319 0.00071
F11 0.00080 -0.00054 0.00098
F12 -0.00037 -0.00029 -0.00053
F13 -0.00355 0.00067 0.00241
F14 0.00083 0.00431 0.00277
F15 0.00091 0.00039 -0.00078
F16 -0.00037 0.00186 0.00035
F17 0.00034 0.00027 -0.00034
F18 -0.00204 -0.00531 -0.00329
F19 -0.00056 -0.00038 0.00022
F20 -0.09555 -0.07981 -0.07321
F21 0.00048 0.00085 0.00002
F22 -0.00001 -0.00019 -0.00034
F23 0.00096 -0.00089 -0.00028
F24 0.00112 0.00096 -0.00062
F25 -0.00031 0.00094 0.00116
F26 -0.00231 0.00247 0.00537
F27 0.00517 -0.00352 0.00291
F28 -0.00019 -0.00182 0.00010
F29 0.00062 -0.00024 -0.00055
F30 0.00035 -0.00066 0.00050
F31 -0.00061 0.00007 -0.00113
F32 0.00105 0.01363 -0.00390
Ge1 -0.00409 0.00151 0.00216
Ge2 0.00384 -0.00332 0.00163
Sb1 -0.00207 0.00251 -0.00440
Sb2 0.07516 0.06732 0.06174
Sb3 0.00266 0.00119 -0.00489
Bi1 -0.00085 -0.00049 0.00416
Bi2 0.00563 -0.01221 -0.00457
Bi3 0.00157 0.00079 0.00121

F20 moved by -0.01499 -0.00049 0.00014; energy -91227.777025
F1 -0.01435 -0.00841 -0.00987
F2 0.00080 -0.00146 0.00229
F3 -0.00120 0.00055 -0.00099
F4 -0.00090 0.00020 0.00032
F5 0.00099 -0.00107 -0.00158
F6 0.00254 0.00153 0.00086
F7 0.00189 0.00079 -0.00086
F8 -0.00022 -0.00051 -0.00137
F9 -0.00238 -0.00181 0.00078
F10 -0.00407 -0.00310 -0.00082
F11 0.00040 -0.00044 -0.00032
F12 0.00033 0.00075 0.00000
F13 0.00476 -0.00003 -0.00228
F14 0.00158 -0.00479 -0.00277
F15 -0.00077 0.00133 -0.00005
F16 -0.00067 0.00125 0.00055
F17 0.00038 -0.00024 0.00006
F18 0.00392 0.00383 0.00305
F19 0.00100 0.00029 -0.00066
F20 0.09649 0.08461 0.07681
F21 0.00021 -0.00005 -0.00131
F22 -0.00075 0.00016 0.00005
F23 -0.00160 0.00045 0.00024
F24 -0.00270 0.00080 -0.00070
F25 -0.00106 -0.00114 0.00363
F26 -0.00002 0.00048 -0.00506
F27 -0.00511 0.00329 -0.00269
F28 -0.00297 -0.00414 -0.00189
F29 -0.00001 -0.00077 -0.00095
F30 -0.00045 -0.00101 -0.00133
F31 -0.00015 -0.00066 0.00012
F32 -0.00063 -0.01298 0.00389
Ge1 0.00678 0.00054 0.00043
Ge2 0.00346 -0.00063 -0.00134
Sb1 0.00432 -0.00048 0.00512
Sb2 -0.08094 -0.07397 -0.06532
Sb3 0.00089 -0.00198 0.00130
Bi1 -0.00012 0.00357 -0.00098
Bi2 -0.00886 0.01306 0.00135
Bi3 -0.00081 0.00221 0.00225

F20 moved by 0.00613 0.01369 0.00018; energy -91227.776179
F1 0.01269 0.00005 0.00566
F2 -0.00318 0.01381 -0.01109
F3 0.00069 -0.00113 0.00254
F4 -0.00553 0.00187 -0.00019
F5 -0.00447 0.01144 0.00336
F6 -0.00479 -0.00085 -0.00061
F7 -0.00030 0.00074 -0.00040
F8 -0.00044 0.00430 -0.00270
F9 -0.00180 -0.00124 0.00105
F10 0.00784 0.00292 0.00009
F11 0.00077 -0.00001 0.00191
F12 -0.00058 -0.00108 -0.00033
F13 -0.00016 -0.00302 0.00603
F14 0.00297 0.00831 0.00539
F15 0.00070 0.00126 -0.00243
F16 0.00241 0.00264 -0.00058
F17 0.00016 0.00106 -0.00107
F18 -0.00268 0.01123 0.00851
F19 -0.00104 -0.00199 0.00296
F20 -0.10635 -0.18166 -0.10660
F21 0.00043 0.00227 0.00152
F22 -0.00047 -0.00073 0.00057
F23 0.00069 -0.00208 -0.00003
F24 0.00110 0.00201 -0.00109
F25 0.00053 0.00557 -0.00503
F26 -0.00180 0.00140 0.00919
F27 -0.00046 0.00013 -0.00066
F28 0.00940 0.00636 0.00875
F29 0.00047 0.00073 -0.00019
F30 0.00035 -0.00074 0.00036
F31 -0.00127 0.00116 -0.00294
F32 0.01385 0.03083 -0.01112
Ge1 -0.00221 -0.00010 0.00360
Ge2 0.00524 -0.00851 0.00812
Sb1 0.00062 -0.00504 -0.00326
Sb2 0.07902 0.12593 0.09479
Sb3 0.00289 0.00434 -0.01078
Bi1 -0.00448 -0.00826 0.00798
Bi2 -0.00191 -0.01470 -0.00872
Bi3 0.00112 -0.00921 -0.00259

F20 moved by -0.00613 -0.01369 -0.00018; energy -91227.776099
F1 -0.01138 0.00024 -0.00546
F2 0.00077 -0.01494 0.01288
F3 -0.00159 0.00102 -0.00170
F4 0.00241 -0.00131 0.00054
F5 0.00499 -0.01075 -0.00478
F6 0.00767 0.00091 0.00103
F7 0.00221 -0.00038 0.00004
F8 0.00014 -0.00368 -0.00028
F9 -0.00225 -0.00244 0.00013
F10 -0.00887 -0.00282 -0.00021
F11 0.00042 -0.00096 -0.00123
F12 0.00054 0.00155 -0.00021
F13 0.00140 0.00378 -0.00580
F14 -0.00055 -0.00872 -0.00537
F15 -0.00055 0.00043 0.00159
F16 -0.00341 0.00048 0.00147
F17 0.00057 -0.00101 0.00079
F18 0.00468 -0.01274 -0.00885
F19 0.00146 0.00184 -0.00334
F20 0.11407 0.19214 0.11770
F21 0.00025 -0.00149 -0.00281
F22 -0.00030 0.00068 -0.00084
F23 -0.00131 0.00159 -0.00001
F24 -0.00272 -0.00021 -0.00023
F25 -0.00188 -0.00568 0.00965
F26 -0.00051 0.00149 -0.00879
F27 0.00028 -0.00017 0.00075
F28 -0.01233 -0.01215 -0.01032
F29 0.00015 -0.00176 -0.00131
F30 -0.00045 -0.00092 -0.00120
F31 0.00050 -0.00175 0.00192
F32 -0.01400 -0.03106 0.01138
Ge1 0.00483 0.00227 -0.00098
Ge2 0.00207 0.00453 -0.00773
Sb1 0.00171 0.00680 0.00403
Sb2 -0.09130 -0.13964 -0.10643
Sb3 0.00066 -0.00503 0.00714
Bi1 0.00343 0.01122 -0.00490
Bi2 -0.00148 0.01644 0.00573
Bi3 -0.00033 0.01221 0.00604

F20 moved by 0.00633 0.00079 0.01357; energy -91227.776339
F1 0.01362 0.00537 0.00240
F2 -0.00187 -0.00970 0.00286
F3 0.00097 -0.00101 0.00312
F4 -0.00262 0.00041 -0.00004
F5 -0.00219 0.00584 0.00152
F6 -0.00224 -0.00077 -0.00090
F7 0.00097 -0.00044 0.00064
F8 -0.00002 0.00229 -0.00279
F9 -0.00261 -0.00159 0.00197
F10 0.00469 0.00205 -0.00049
F11 0.00098 -0.00057 0.00221
F12 -0.00061 -0.00040 0.00153
F13 0.00415 0.00556 0.01549
F14 0.00278 0.00810 0.00370
F15 0.00070 0.00073 -0.00215
F16 -0.00002 0.00162 0.00035
F17 0.00039 0.00021 -0.00004
F18 -0.00175 0.00731 0.00172
F19 -0.00083 -0.00040 0.00186
F20 -0.10730 -0.11576 -0.15249
F21 0.00044 0.00227 0.00164
F22 -0.00111 -0.00035 0.00120
F23 0.00051 -0.00114 -0.00048
F24 0.00037 0.00137 -0.00046
F25 -0.00031 0.00240 -0.00408
F26 -0.00077 0.00552 0.01407
F27 0.00362 -0.00200 0.00079
F28 0.00381 0.00151 0.00405
F29 0.00049 -0.00002 -0.00054
F30 0.00066 -0.00022 0.00132
F31 -0.00022 -0.00048 0.00023
F32 -0.00113 0.00320 -0.00856
Ge1 -0.00189 0.00071 0.00426
Ge2 0.00474 0.00005 0.00269
Sb1 -0.00263 -0.00062 -0.00539
Sb2 0.08162 0.10407 0.12448
Sb3 0.00427 0.00082 -0.01509
Bi1 -0.00159 -0.00054 0.00091
Bi2 0.00078 -0.02008 0.00004
Bi3 0.00111 -0.00532 -0.00154

F20 moved by -0.00633 -0.00079 -0.01357; energy -91227.776276
F1 -0.01257 -0.00532 -0.00214
F2 -0.00041 0.00835 -0.00073
F3 -0.00188 0.00090 -0.00228
F4 -0.00044 0.00013 0.00039
F5 0.00281 -0.00539 -0.00302
F6 0.00519 0.00086 0.00132
F7 0.00093 0.00074 -0.00098
F8 -0.00030 -0.00169 -0.00016
F9 -0.00142 -0.00211 -0.00082
F10 -0.00589 -0.00203 0.00034
F11 0.00022 -0.00041 -0.00155
F12 0.00055 0.00084 -0.00205
F13 -0.00310 -0.00510 -0.01604
F14 -0.00038 -0.00862 -0.00370
F15 -0.00055 0.00097 0.00134
F16 -0.00102 0.00149 0.00055
F17 0.00033 -0.00018 -0.00024
F18 0.00373 -0.00884 -0.00192
F19 0.00126 0.00033 -0.00230
F20 0.11340 0.12721 0.16027
F21 0.00024 -0.00144 -0.00292
F22 0.00035 0.00032 -0.00147
F23 -0.00115 0.00070 0.00043
F24 -0.00196 0.00039 -0.00087
F25 -0.00105 -0.00257 0.00881
F26 -0.00144 -0.00238 -0.01327
F27 -0.00368 0.00186 -0.00067
F28 -0.00696 -0.00746 -0.00583
F29 0.00011 -0.00101 -0.00097
F30 -0.00075 -0.00147 -0.00218
F31 -0.00054 -0.00010 -0.00123
F32 0.00160 -0.00220 0.00857
Ge1 0.00458 0.00137 -0.00166
Ge2 0.00256 -0.00396 -0.00240
Sb1 0.00486 0.00262 0.00620
Sb2 -0.09277 -0.11819 -0.13252
Sb3 -0.00066 -0.00161 0.01141
Bi1 0.00061 0.00361 0.00232
Bi2 -0.00407 0.02103 -0.00301
Bi3 -0.00034 0.00836 0.00497

F21 moved by 0.01499 0.00049 -0.00014; energy -91227.777169
F1 0.00077 0.00003 0.00032
F2 -0.00041 -0.00089 0.00191
F3 -0.00497 -0.00541 0.00042
F4 -0.00204 0.00144 0.00103
F5 0.00012 -0.00008 -0.00073
F6 0.00165 -0.00030 0.00124
F7 0.00130 0.00029 -0.00024
F8 0.00024 -0.00006 -0.00085
F9 -0.00217 -0.00004 0.00107
F10 -0.00134 -0.00020 -0.00015
F11 0.00038 -0.00156 0.00018
F12 0.00019 0.00463 0.00175
F13 0.00127 0.00026 0.00001
F14 0.00048 0.00131 0.00061
F15 -0.00170 0.00004 -0.00150
F16 0.00080 0.00014 -0.00048
F17 0.00087 0.00062 0.00011
F18 0.00137 -0.00080 -0.00023
F19 0.00771 0.00657 0.01729
F20 0.00046 0.00076 0.00058
F21 -0.07796 -0.06964 -0.01955
F22 0.00660 0.01234 -0.00149
F23 0.00004 -0.00036 0.00024
F24 -0.00121 0.00122 -0.00077
F25 -0.00041 -0.00046 0.00267
F26 -0.00528 -0.00290 -0.00495
F27 -0.00007 0.00001 -0.00009
F28 -0.00140 -0.00124 -0.00529
F29 0.00098 -0.00094 -0.00100
F30 0.00002 -0.00098 -0.00049
F31 0.00311 0.00187 -0.00002
F32 0.00028 0.00066 -0.00014
Ge1 0.00020 0.00217 0.00033
Ge2 -0.00154 -0.00295 -0.00214
Sb1 0.00152 0.00133 0.00052
Sb2 -0.00437 -0.00264 -0.00125
Sb3 0.06275 0.06836 0.02045
Bi1 -0.00320 -0.00354 0.00390
Bi2 0.00301 0.00267 -0.00359
Bi3 0.01195 -0.01174 -0.00966

F21 moved by -0.01499 -0.00049 0.00014; energy -91227.777158
F1 0.00064 0.00006 -0.00010
F2 -0.00189 -0.00053 0.00026
F3 0.00407 0.00537 0.00044
F4 -0.00104 -0.00085 -0.00065
F5 0.00053 0.00049 -0.00078
F6 0.00129 0.00041 -0.00080
F7 0.00062 0.00004 -0.00011
F8 -0.00056 0.00067 -0.00215
F9 -0.00188 -0.00361 0.00009
F10 0.00011 0.00018 0.00001
F11 0.00081 0.00059 0.00048
F12 -0.00021 -0.00412 -0.00226
F13 -0.00014 0.00030 0.00010
F14 0.00193 -0.00185 -0.00064
F15 0.00186 0.00165 0.00060
F16 -0.00187 0.00300 0.00141
F17 -0.00015 -0.00056 -0.00038
F18 0.00050 -0.00072 -0.00003
F19 -0.00749 -0.00681 -0.01821
F20 0.00017 0.00060 0.00041
F21 0.07854 0.07306 0.01957
F22 -0.00760 -0.01274 0.00132
F23 -0.00069 -0.00008 -0.00029
F24 -0.00040 0.00055 -0.00056
F25 -0.00096 0.00028 0.00212
F26 0.00297 0.00589 0.00528
F27 -0.00003 -0.00011 0.00024
F28 -0.00177 -0.00469 0.00348
F29 -0.00037 -0.00009 -0.00052
F30 -0.00012 -0.00069 -0.00035
F31 -0.00377 -0.00240 -0.00099
F32 0.00007 0.00015 0.00006
Ge1 0.00254 -0.00008 0.00231
Ge2 0.00880 -0.00107 0.00239
Sb1 0.00074 0.00064 0.00026
Sb2 -0.00119 -0.00118 0.00015
Sb3 -0.05900 -0.07135 -0.02486
Bi1 0.00220 0.00656 -0.00066
Bi2 -0.00646 -0.00158 0.00036
Bi3 -0.01084 0.01463 0.01299

F21 moved by 0.00613 0.01369 0.00018; energy -91227.776064
F1 -0.00041 0.00139 -0.00023
F2 -0.00035 -0.00252 0.00359
F3 -0.00481 0.01800 -0.00089
F4 0.00509 0.00042 0.00069
F5 0.00045 -0.00092 -0.00154
F6 0.00400 -0.00105 0.00221
F7 0.00075 0.00182 -0.00011
F8 -0.00029 -0.00650 0.01202
F9 0.00291 0.00218 -0.00421
F10 -0.00353 -0.00153 0.00072
F11 -0.00186 0.00399 -0.00497
F12 0.00397 0.01218 0.00565
F13 0.00070 0.00250 -0.00176
F14 -0.00648 0.01246 0.00446
F15 -0.00103 -0.00357 0.00083
F16 -0.00448 -0.00037 -0.00007
F17 0.00095 0.00273 -0.00091
F18 0.00045 0.00855 0.00435
F19 0.00900 -0.00187 0.01721
F20 0.00075 0.00243 0.00215
F21 -0.08703 -0.20623 -0.06620
F22 0.01332 0.01083 -0.00334
F23 0.00006 -0.00121 0.00113
F24 -0.00125 0.00201 -0.00111
F25 -0.00063 -0.00153 0.00486
F26 -0.00491 0.00360 0.01717
F27 -0.00015 0.00063 0.00030
F28 -0.00048 -0.00223 -0.00776
F29 0.00105 -0.00198 0.00097
F30 -0.00097 0.00158 0.00028
F31 0.00269 0.00093 -0.00095
F32 -0.00020 0.00165 0.00110
Ge1 -0.00031 0.01037 -0.00497
Ge2 -0.00124 -0.00212 -0.00136
Sb1 0.00392 -0.00617 0.00343
Sb2 0.00030 -0.01582 -0.00323
Sb3 0.06805 0.15212 0.03758
Bi1 -0.00679 -0.00705 0.00547
Bi2 0.00160 0.01126 -0.01187
Bi3 0.00718 -0.00094 -0.01067

F21 moved by -0.00613 -0.01369 -0.00018; energy -91227.775961
F1 0.00180 -0.00125 0.00046
F2 -0.00195 0.00109 -0.00142
F3 0.00414 -0.01852 0.00184
F4 -0.00812 0.00015 -0.00032
F5 0.00020 0.00131 0.00002
F6 -0.00106 0.00114 -0.00177
F7 0.00117 -0.00149 -0.00023
F8 -0.00001 0.00696 -0.01478
F9 -0.00691 -0.00574 0.00535
F10 0.00230 0.00150 -0.00086
F11 0.00302 -0.00494 0.00558
F12 -0.00401 -0.01170 -0.00619
F13 0.00043 -0.00190 0.00185
F14 0.00877 -0.01282 -0.00442
F15 0.00120 0.00519 -0.00190
F16 0.00344 0.00343 0.00094
F17 -0.00022 -0.00270 0.00063
F18 0.00143 -0.00995 -0.00455
F19 -0.00863 0.00203 -0.01779
F20 -0.00012 -0.00103 -0.00114
F21 0.09507 0.22299 0.07129
F22 -0.01451 -0.01106 0.00325
F23 -0.00070 0.00077 -0.00119
F24 -0.00036 -0.00024 -0.00022
F25 -0.00074 0.00133 -0.00007
F26 0.00276 -0.00053 -0.01703
F27 0.00005 -0.00074 -0.00015
F28 -0.00269 -0.00376 0.00591
F29 -0.00044 0.00093 -0.00246
F30 0.00087 -0.00324 -0.00113
F31 -0.00340 -0.00153 -0.00007
F32 0.00054 -0.00084 -0.00115
Ge1 0.00302 -0.00814 0.00763
Ge2 0.00847 -0.00180 0.00167
Sb1 -0.00166 0.00815 -0.00262
Sb2 -0.00585 0.01181 0.00206
Sb3 -0.07171 -0.16988 -0.04789
Bi1 0.00578 0.01019 -0.00222
Bi2 -0.00502 -0.01016 0.00854
Bi3 -0.00638 0.00500 0.01455

F21 moved by 0.00633 0.00079 0.01357; energy -91227.776919
F1 0.00076 0.00051 0.00053
F2 -0.00052 -0.00147 0.00367
F3 -0.00328 -0.00206 -0.00425
F4 0.00230 0.00073 0.00052
F5 0.00062 -0.00092 -0.00084
F6 0.00527 -0.00023 0.00282
F7 0.00095 0.00077 -0.00005
F8 -0.00025 -0.00178 0.00584
F9 0.00148 -0.00034 -0.00382
F10 -0.00505 -0.00052 0.00164
F11 0.00014 -0.00118 -0.00250
F12 0.00162 0.00654 0.00134
F13 0.00092 0.00134 -0.00052
F14 -0.00352 0.00732 0.00316
F15 -0.00359 0.00101 0.02124
F16 -0.00288 0.00041 -0.00023
F17 0.00053 0.00099 -0.00091
F18 0.00077 0.00469 0.00290
F19 0.01765 0.00888 0.02147
F20 0.00095 0.00267 0.00251
F21 -0.05090 -0.09560 -0.09477
F22 0.00121 0.00230 -0.00531
F23 0.00009 -0.00110 0.00208
F24 -0.00105 0.00097 -0.00078
F25 -0.00062 -0.00136 0.00490
F26 -0.00503 0.01109 0.01487
F27 -0.00009 0.00005 0.00061
F28 -0.00479 -0.00678 0.00212
F29 0.00067 -0.00108 0.00084
F30 -0.00052 -0.00009 -0.00042
F31 0.00116 0.00051 -0.00164
F32 -0.00001 0.00073 0.00152
Ge1 0.00028 0.00352 -0.01047
Ge2 0.00014 -0.00201 -0.00075
Sb1 0.00207 0.00006 0.00064
Sb2 -0.00292 -0.00939 -0.00524
Sb3 0.04215 0.06504 0.04457
Bi1 -0.00117 -0.00021 0.00506
Bi2 0.00054 0.00614 -0.01665
Bi3 0.00392 -0.00016 0.00425

F21 moved by -0.00633 -0.00079 -0.01357; energy -91227.776924
F1 0.00064 -0.00041 -0.00031
F2 -0.00177 0.00005 -0.00152
F3 0.00240 0.00210 0.00510
F4 -0.00536 -0.00014 -0.00015
F5 0.00003 0.00134 -0.00066
F6 -0.00230 0.00035 -0.00238
F7 0.00096 -0.00044 -0.00029
F8 -0.00006 0.00239 -0.00880
F9 -0.00550 -0.00333 0.00494
F10 0.00377 0.00051 -0.00177
F11 0.00105 0.00020 0.00314
F12 -0.00163 -0.00602 -0.00181
F13 0.00022 -0.00075 0.00060
F14 0.00584 -0.00773 -0.00314
F15 0.00353 0.00063 -0.02133
F16 0.00184 0.00268 0.00112
F17 0.00020 -0.00094 0.00063
F18 0.00111 -0.00613 -0.00313
F19 -0.01803 -0.00934 -0.02262
F20 -0.00032 -0.00131 -0.00153
F21 0.05351 0.10029 0.09402
F22 -0.00187 -0.00222 0.00509
F23 -0.00073 0.00064 -0.00210
F24 -0.00055 0.00079 -0.00054
F25 -0.00074 0.00118 -0.00013
F26 0.00291 -0.00844 -0.01484
F27 -0.00001 -0.00016 -0.00046
F28 0.00171 0.00090 -0.00391
F29 -0.00007 0.00006 -0.00233
F30 0.00042 -0.00158 -0.00042
F31 -0.00190 -0.00109 0.00061
F32 0.00036 0.00008 -0.00158
Ge1 0.00246 -0.00146 0.01299
Ge2 0.00710 -0.00198 0.00109
Sb1 0.00019 0.00192 0.00010
Sb2 -0.00264 0.00546 0.00415
Sb3 -0.03984 -0.06974 -0.04872
Bi1 0.00020 0.00328 -0.00189
Bi2 -0.00402 -0.00511 0.01346
Bi3 -0.00311 0.00349 -0.00065

F22 moved by 0.01499 0.00049 -0.00014; energy -91227.775905
F1 0.00196 -0.00003 0.00027
F2 -0.00030 -0.00158 -0.00018
F3 0.01313 -0.00605 -0.00484
F4 -0.00091 0.00024 0.00024
F5 0.00033 0.00035 -0.00088
F6 0.00141 0.00005 0.00010
F7 0.00134 -0.00002 -0.00052
F8 -0.00029 0.00035 -0.00075
F9 -0.00198 -0.00109 0.00083
F10 -0.00067 -0.00026 -0.00052
F11 0.00052 -0.00031 0.00025
F12 -0.00481 -0.00171 -0.00140
F13 0.00503 0.00210 -0.00205
F14 0.00166 0.00060 0.00058
F15 0.00027 0.00210 0.00237
F16 -0.00036 -0.00154 -0.00025
F17 0.00048 -0.00110 0.00034
F18 0.00156 0.00055 -0.00027
F19 -0.00440 -0.00027 0.00024
F20 0.00068 0.00041 -0.00048
F21 0.00755 0.01312 -0.00289
F22 -0.24785 0.00341 0.20861
F23 -0.00038 -0.00049 0.00031
F24 -0.00090 0.00101 -0.00070
F25 -0.00052 -0.00036 0.00162
F26 0.00069 0.00288 -0.00524
F27 -0.00008 0.00016 -0.00040
F28 -0.00157 -0.00280 -0.00167
F29 0.00044 -0.00087 -0.00064
F30 0.00079 -0.00078 -0.00068
F31 0.00064 -0.00104 0.00012
F32 0.00040 0.00050 -0.00035
Ge1 0.00245 0.00178 0.00016
Ge2 0.00032 0.00194 0.00063
Sb1 0.00006 0.00047 0.00145
Sb2 -0.00829 -0.00445 0.00181
Sb3 0.23150 -0.00699 -0.19721
Bi1 -0.00069 0.00287 0.00117
Bi2 -0.00207 0.00022 0.00301
Bi3 0.00285 -0.00334 -0.00217

F22 moved by -0.01499 -0.00049 0.00014; energy -91227.775970
F1 -0.00056 0.00014 -0.00003
F2 -0.00201 0.00018 0.00236
F3 -0.01350 0.00565 0.00557
F4 -0.00217 0.00031 0.00012
F5 0.00031 0.00005 -0.00063
F6 0.00154 0.00006 0.00035
F7 0.00057 0.00034 0.00018
F8 -0.00003 0.00023 -0.00219
F9 -0.00206 -0.00259 0.00031
F10 -0.00056 0.00025 0.00038
F11 0.00068 -0.00067 0.00040
F12 0.00463 0.00217 0.00094
F13 -0.00403 -0.00157 0.00221
F14 0.00073 -0.00113 -0.00059
F15 -0.00013 -0.00040 -0.00317
F16 -0.00063 0.00465 0.00115
F17 0.00024 0.00114 -0.00061
F18 0.00031 -0.00205 0.00003
F19 0.00468 0.00019 -0.00058
F20 -0.00005 0.00097 0.00148
F21 -0.00664 -0.01193 0.00152
F22 0.23656 -0.00301 -0.19509
F23 -0.00026 0.00005 -0.00037
F24 -0.00069 0.00075 -0.00063
F25 -0.00085 0.00018 0.00316
F26 -0.00302 0.00007 0.00553
F27 -0.00002 -0.00027 0.00055
F28 -0.00156 -0.00314 -0.00010
F29 0.00017 -0.00016 -0.00086
F30 -0.00089 -0.00090 -0.00018
F31 -0.00140 0.00047 -0.00114
F32 -0.00005 0.00030 0.00029
Ge1 0.00027 0.00034 0.00247
Ge2 0.00697 -0.00596 -0.00033
Sb1 0.00218 0.00154 -0.00064
Sb2 0.00274 0.00063 -0.00299
Sb3 -0.21780 0.00571 0.17976
Bi1 -0.00030 0.00017 0.00201
Bi2 -0.00131 0.00085 -0.00625
Bi3 -0.00205 0.00642 0.00560

F22 moved by 0.00613 0.01369 0.00018; energy -91227.777280
F1 0.00110 -0.00008 -0.00007
F2 -0.00117 -0.00127 0.00085
F3 -0.00290 -0.00462 0.00046
F4 -0.00070 0.00069 0.00014
F5 0.00025 0.00101 -0.00072
F6 0.00166 0.00014 0.00013
F7 0.00058 0.00057 -0.00018
F8 -0.00031 0.00083 -0.00074
F9 -0.00109 -0.00018 -0.00006
F10 -0.00056 -0.00024 0.00001
F11 0.00048 0.00064 -0.00050
F12 -0.00669 0.00569 0.01196
F13 0.00302 0.00106 -0.00148
F14 0.00106 0.00140 0.00064
F15 0.00161 0.00266 0.00376
F16 -0.00321 0.00490 0.00163
F17 -0.00018 0.00138 -0.00060
F18 0.00154 0.00064 -0.00008
F19 0.00122 -0.00092 -0.01001
F20 0.00032 -0.00004 -0.00011
F21 0.01453 0.01150 -0.00499
F22 -0.09218 -0.03042 0.07353
F23 -0.00032 -0.00093 0.00049
F24 -0.00047 0.00138 -0.00061
F25 -0.00086 0.00034 0.00232
F26 -0.00038 0.00027 -0.00117
F27 -0.00009 0.00014 -0.00016
F28 -0.00055 -0.00181 -0.00099
F29 -0.00004 -0.00007 -0.00028
F30 0.00027 -0.00046 -0.00022
F31 -0.00035 0.00032 -0.00092
F32 0.00025 0.00067 0.00013
Ge1 0.00204 0.00161 -0.00128
Ge2 0.00551 -0.00322 0.00016
Sb1 0.00084 -0.00152 0.00091
Sb2 -0.00514 -0.00350 0.00120
Sb3 0.08589 0.02340 -0.07337
Bi1 -0.00099 -0.00425 0.00085
Bi2 -0.00326 0.00042 0.00127
Bi3 -0.00073 -0.00812 -0.00189

F22 moved by -0.00613 -0.01369 -0.00018; energy -91227.777279
F1 0.00030 0.00019 0.00029
F2 -0.00113 -0.00014 0.00131
F3 0.00190 0.00453 0.00041
F4 -0.00238 -0.00014 0.00021
F5 0.00040 -0.00061 -0.00079
F6 0.00130 -0.00003 0.00032
F7 0.00133 -0.00025 -0.00017
F8 -0.00001 -0.00024 -0.00220
F9 -0.00294 -0.00351 0.00120
F10 -0.00069 0.00023 -0.00015
F11 0.00071 -0.00161 0.00115
F12 0.00673 -0.00523 -0.01264
F13 -0.00195 -0.00049 0.00160
F14 0.00133 -0.00191 -0.00066
F15 -0.00141 -0.00093 -0.00449
F16 0.00213 -0.00170 -0.00071
F17 0.00091 -0.00134 0.00032
F18 0.00031 -0.00212 -0.00016
F19 -0.00085 0.00076 0.00954
F20 0.00030 0.00142 0.00111
F21 -0.01334 -0.01040 0.00349
F22 0.09159 0.03148 -0.07344
F23 -0.00031 0.00049 -0.00053
F24 -0.00113 0.00038 -0.00072
F25 -0.00051 -0.00052 0.00247
F26 -0.00195 0.00267 0.00150
F27 0.00000 -0.00025 0.00032
F28 -0.00258 -0.00413 -0.00079
F29 0.00064 -0.00096 -0.00122
F30 -0.00037 -0.00121 -0.00062
F31 -0.00041 -0.00090 -0.00010
F32 0.00010 0.00013 -0.00019
Ge1 0.00068 0.00050 0.00386
Ge2 0.00177 -0.00075 0.00014
Sb1 0.00142 0.00350 -0.00013
Sb2 -0.00037 -0.00036 -0.00232
Sb3 -0.08289 -0.02561 0.06960
Bi1 -0.00001 0.00730 0.00235
Bi2 -0.00014 0.00067 -0.00450
Bi3 0.00152 0.01113 0.00531

F22 moved by 0.00633 0.00079 0.01357; energy -91227.777165
F1 0.00139 -0.00017 0.00051
F2 -0.00139 -0.00041 0.00225
F3 0.00583 -0.00294 -0.00689
F4 -0.00108 0.00029 0.00006
F5 0.00034 -0.00036 -0.00057
F6 0.00318 0.00011 0.00186
F7 0.00025 0.00019 0.00004
F8 -0.00023 0.00106 -0.00071
F9 -0.00110 -0.00133 -0.00070
F10 -0.00235 0.00025 0.00090
F11 0.00043 -0.00036 -0.00047
F12 -0.00693 0.01102 0.00795
F13 0.00059 0.00029 -0.00019
F14 0.00114 -0.00036 0.00013
F15 0.00309 0.00534 0.00526
F16 -0.00162 0.00249 0.00005
F17 0.00011 -0.00005 -0.00075
F18 0.00048 -0.00080 0.00020
F19 -0.00795 -0.00861 0.01661
F20 0.00027 0.00131 0.00145
F21 0.00255 0.00324 -0.00622
F22 0.07799 -0.00546 -0.12458
F23 0.00015 -0.00040 0.00127
F24 -0.00020 0.00100 -0.00046
F25 -0.00076 -0.00060 0.00352
F26 -0.00361 0.00132 0.00087
F27 0.00006 -0.00044 0.00094
F28 -0.00120 -0.00267 -0.00068
F29 0.00048 -0.00018 0.00024
F30 0.00020 -0.00070 -0.00043
F31 -0.00064 -0.00023 -0.00158
F32 0.00009 0.00013 0.00120
Ge1 -0.00018 -0.00013 -0.00585
Ge2 0.00456 -0.00205 0.00070
Sb1 0.00076 0.00166 -0.00049
Sb2 -0.00256 -0.00129 -0.00320
Sb3 -0.07294 0.00257 0.11037
Bi1 -0.00095 -0.00231 0.00207
Bi2 0.00239 0.00175 -0.00855
Bi3 -0.00065 -0.00216 0.00385

F22 moved by -0.00633 -0.00079 -0.01357; energy -91227.777179
F1 0.00002 0.00027 -0.00029
F2 -0.00092 -0.00099 -0.00011
F3 -0.00675 0.00282 0.00769
F4 -0.00200 0.00026 0.00028
F5 0.00031 0.00077 -0.00094
F6 -0.00022 0.00000 -0.00142
F7 0.00167 0.00013 -0.00038
F8 -0.00009 -0.00044 -0.00226
F9 -0.00294 -0.00236 0.00185
F10 0.00111 -0.00027 -0.00103
F11 0.00077 -0.00062 0.00113
F12 0.00705 -0.01079 -0.00863
F13 0.00053 0.00029 0.00027
F14 0.00126 -0.00016 -0.00015
F15 -0.00283 -0.00350 -0.00595
F16 0.00060 0.00061 0.00084
F17 0.00061 0.00009 0.00047
F18 0.00137 -0.00069 -0.00046
F19 0.00857 0.00878 -0.01747
F20 0.00036 0.00006 -0.00047
F21 -0.00194 -0.00251 0.00491
F22 -0.08107 0.00527 0.12418
F23 -0.00079 -0.00005 -0.00131
F24 -0.00141 0.00076 -0.00086
F25 -0.00061 0.00043 0.00125
F26 0.00129 0.00162 -0.00053
F27 -0.00016 0.00033 -0.00078
F28 -0.00194 -0.00327 -0.00108
F29 0.00012 -0.00084 -0.00174
F30 -0.00029 -0.00098 -0.00041
F31 -0.00012 -0.00036 0.00057
F32 0.00026 0.00067 -0.00127
Ge1 0.00291 0.00220 0.00840
Ge2 0.00274 -0.00194 -0.00037
Sb1 0.00150 0.00032 0.00124
Sb2 -0.00298 -0.00256 0.00213
Sb3 0.07845 -0.00326 -0.11347
Bi1 -0.00002 0.00540 0.00109
Bi2 -0.00584 -0.00070 0.00537
Bi3 0.00141 0.00523 -0.00031

F23 moved by 0.01499 0.00049 -0.00014; energy -91227.777334
F1 0.00489 -0.00345 -0.00465
F2 -0.00030 -0.00061 0.00114
F3 -0.00038 0.00004 0.00020
F4 -0.00124 0.00058 -0.00048
F5 0.00052 0.00123 -0.00049
F6 0.02416 0.02336 -0.00967
F7 0.00156 0.00047 -0.00049
F8 -0.00175 -0.00016 -0.00111
F9 -0.00199 -0.00191 0.00040
F10 0.02903 -0.01822 0.00919
F11 0.00051 -0.00019 0.00025
F12 0.00052 -0.00007 0.00010
F13 0.00115 0.00039 -0.00047
F14 0.00147 -0.00116 -0.00049
F15 -0.00356 0.00008 0.00030
F16 -0.00049 0.00147 0.00066
F17 0.00044 -0.00005 -0.00017
F18 0.00124 -0.00087 -0.00007
F19 0.00279 0.00035 0.00081
F20 0.00156 0.00114 0.00077
F21 0.00070 0.00061 -0.00041
F22 -0.00044 -0.00003 0.00040
F23 -0.05794 0.01290 -0.00535
F24 -0.00158 0.00036 -0.00049
F25 -0.00006 -0.00027 0.00271
F26 0.00031 0.00141 -0.00063
F27 0.00283 0.00781 0.00036
F28 -0.00086 -0.00308 -0.00093
F29 -0.00480 -0.00457 -0.00209
F30 0.00006 0.00106 -0.00220
F31 -0.00035 -0.00039 -0.00072
F32 0.00052 -0.00023 0.00046
Ge1 0.02535 -0.01890 0.01061
Ge2 0.00242 -0.00196 0.00004
Sb1 0.00334 -0.00238 0.00219
Sb2 -0.00717 0.00013 0.00035
Sb3 -0.00149 -0.00022 -0.00315
Bi1 -0.00103 0.00342 0.00214
Bi2 -0.02109 -0.00001 -0.00070
Bi3 0.00116 0.00192 0.00165

F23 moved by -0.01499 -0.00049 0.00014; energy -91227.777345
F1 -0.00343 0.00349 0.00476
F2 -0.00201 -0.00080 0.00100
F3 -0.00053 -0.00014 0.00062
F4 -0.00185 -0.00002 0.00082
F5 0.00013 -0.00083 -0.00102
F6 -0.02097 -0.02269 0.00983
F7 0.00034 -0.00016 0.00015
F8 0.00143 0.00072 -0.00182
F9 -0.00204 -0.00179 0.00075
F10 -0.03083 0.01875 -0.00966
F11 0.00069 -0.00080 0.00042
F12 -0.00055 0.00052 -0.00062
F13 -0.00001 0.00018 0.00056
F14 0.00094 0.00063 0.00046
F15 0.00371 0.00151 -0.00096
F16 -0.00053 0.00164 0.00023
F17 0.00028 0.00008 -0.00010
F18 0.00062 -0.00063 -0.00019
F19 -0.00231 -0.00042 -0.00121
F20 -0.00093 0.00022 0.00021
F21 -0.00001 0.00019 -0.00086
F22 -0.00031 0.00000 -0.00068
F23 0.05684 -0.01130 0.00473
F24 -0.00001 0.00139 -0.00083
F25 -0.00132 0.00009 0.00205
F26 -0.00260 0.00154 0.00091
F27 -0.00300 -0.00812 -0.00025
F28 -0.00226 -0.00285 -0.00083
F29 0.00549 0.00330 0.00049
F30 -0.00016 -0.00276 0.00138
F31 -0.00041 -0.00020 -0.00031
F32 -0.00016 0.00102 -0.00052
Ge1 -0.02194 0.01843 -0.00678
Ge2 0.00488 -0.00202 0.00029
Sb1 -0.00106 0.00440 -0.00143
Sb2 0.00159 -0.00397 -0.00143
Sb3 0.00500 -0.00059 -0.00052
Bi1 0.00000 -0.00027 0.00106
Bi2 0.01769 0.00105 -0.00249
Bi3 -0.00039 0.00120 0.00177

F23 moved by 0.00613 0.01369 0.00018; energy -91227.775409
F1 -0.00234 0.00051 0.00214
F2 -0.00070 -0.00077 0.00065
F3 -0.00008 -0.00049 0.00047
F4 -0.00131 0.00096 -0.00068
F5 0.00026 0.00490 0.00038
F6 0.03302 0.02249 -0.01208
F7 0.00378 0.00221 -0.00108
F8 -0.00127 0.00328 -0.00464
F9 -0.00303 -0.00129 0.00096
F10 -0.00532 -0.00332 -0.00131
F11 0.00034 0.00156 -0.00128
F12 -0.00034 0.00088 -0.00049
F13 0.00016 0.00012 0.00018
F14 0.00080 0.00137 0.00049
F15 -0.00186 0.00222 -0.00735
F16 -0.00055 0.00179 0.00031
F17 0.00062 0.00066 -0.00012
F18 0.00107 0.00037 0.00034
F19 0.00125 -0.00128 0.00137
F20 0.00026 -0.00067 0.00004
F21 0.00039 -0.00042 -0.00128
F22 -0.00062 -0.00061 0.00006
F23 0.00170 -0.34936 0.13453
F24 -0.00351 0.00524 -0.00223
F25 -0.00064 0.00059 0.00225
F26 -0.00010 0.00017 0.00052
F27 0.00848 0.01462 0.00061
F28 -0.00158 -0.00122 0.00026
F29 -0.00848 0.02921 0.01274
F30 0.00238 0.00395 -0.00478
F31 -0.00048 0.00017 -0.00009
F32 -0.00023 0.00153 -0.00066
Ge1 -0.01823 0.29196 -0.12485
Ge2 0.00251 -0.00343 0.00054
Sb1 -0.00312 -0.01773 0.00685
Sb2 -0.00051 -0.00391 -0.00129
Sb3 0.00094 0.00347 -0.00172
Bi1 0.00520 -0.00789 -0.00099
Bi2 -0.01041 0.00101 -0.00491
Bi3 0.00153 -0.00285 0.00616

F23 moved by -0.00613 -0.01369 -0.00018; energy -91227.775494
F1 0.00371 -0.00035 -0.00187
F2 -0.00159 -0.00065 0.00150
F3 -0.00084 0.00040 0.00036
F4 -0.00178 -0.00041 0.00102
F5 0.00040 -0.00455 -0.00190
F6 -0.02896 -0.02165 0.01202
F7 -0.00190 -0.00190 0.00075
F8 0.00094 -0.00275 0.00171
F9 -0.00104 -0.00241 0.00022
F10 0.00434 0.00310 0.00123
F11 0.00086 -0.00256 0.00197
F12 0.00030 -0.00039 -0.00003
F13 0.00097 0.00046 -0.00007
F14 0.00159 -0.00189 -0.00050
F15 0.00197 -0.00065 0.00655
F16 -0.00047 0.00131 0.00059
F17 0.00010 -0.00063 -0.00015
F18 0.00078 -0.00186 -0.00059
F19 -0.00082 0.00119 -0.00181
F20 0.00036 0.00204 0.00095
F21 0.00030 0.00121 -0.00001
F22 -0.00013 0.00059 -0.00035
F23 0.00168 0.33059 -0.12410
F24 0.00196 -0.00358 0.00095
F25 -0.00072 -0.00078 0.00253
F26 -0.00220 0.00278 -0.00024
F27 -0.00903 -0.01534 -0.00062
F28 -0.00156 -0.00474 -0.00203
F29 0.00881 -0.02945 -0.01379
F30 -0.00255 -0.00570 0.00410
F31 -0.00028 -0.00076 -0.00091
F32 0.00058 -0.00071 0.00057
Ge1 0.01651 -0.27210 0.11699
Ge2 0.00476 -0.00053 -0.00024
Sb1 0.00543 0.01991 -0.00619
Sb2 -0.00500 0.00001 0.00020
Sb3 0.00263 -0.00430 -0.00187
Bi1 -0.00615 0.01095 0.00411
Bi2 0.00678 0.00012 0.00172
Bi3 -0.00073 0.00599 -0.00276

F23 moved by 0.00633 0.00079 0.01357; energy -91227.777065
F1 -0.00253 0.00192 0.00159
F2 -0.00082 -0.00087 0.00132
F3 -0.00034 0.00018 0.00106
F4 -0.00221 0.00010 0.00051
F5 0.00049 -0.00068 -0.00140
F6 0.00132 0.00143 -0.00628
F7 0.00089 -0.00006 -0.00055
F8 -0.00056 -0.00189 -0.00249
F9 -0.00374 -0.00264 0.00274
F10 0.02291 -0.01378 0.00153
F11 0.00089 -0.00164 0.00171
F12 0.00087 0.00036 0.00054
F13 0.00030 0.00005 0.00084
F14 0.00150 -0.00074 -0.00014
F15 -0.00072 -0.01285 0.01711
F16 0.00025 0.00139 0.00104
F17 0.00055 -0.00017 0.00057
F18 0.00106 -0.00133 -0.00039
F19 0.00333 0.00091 0.00048
F20 0.00057 0.00092 0.00024
F21 0.00071 0.00147 0.00135
F22 -0.00010 0.00031 0.00121
F23 -0.03360 0.12274 -0.09472
F24 -0.00103 -0.00092 -0.00064
F25 -0.00025 -0.00032 0.00256
F26 -0.00075 0.00196 -0.00050
F27 0.00174 0.00465 -0.00183
F28 -0.00240 -0.00407 -0.00202
F29 -0.00458 0.01375 -0.00036
F30 -0.00219 -0.00460 0.00115
F31 -0.00022 -0.00005 0.00065
F32 0.00036 0.00067 -0.00118
Ge1 0.02310 -0.11795 0.08104
Ge2 0.00299 -0.00170 -0.00240
Sb1 0.00456 0.00716 0.00321
Sb2 -0.00246 -0.00186 0.00039
Sb3 -0.00208 -0.00197 -0.00732
Bi1 0.00136 0.00118 -0.00012
Bi2 -0.01021 0.00057 0.00342
Bi3 0.00106 0.00838 -0.00393

F23 moved by -0.00633 -0.00079 -0.01357; energy -91227.777074
F1 0.00398 -0.00183 -0.00138
F2 -0.00149 -0.00054 0.00084
F3 -0.00056 -0.00027 -0.00024
F4 -0.00086 0.00045 -0.00015
F5 0.00015 0.00107 -0.00013
F6 0.00138 -0.00152 0.00679
F7 0.00101 0.00038 0.00021
F8 0.00026 0.00246 -0.00041
F9 -0.00028 -0.00105 -0.00161
F10 -0.02454 0.01404 -0.00162
F11 0.00030 0.00065 -0.00106
F12 -0.00089 0.00009 -0.00107
F13 0.00083 0.00052 -0.00073
F14 0.00089 0.00023 0.00013
F15 0.00090 0.01486 -0.01838
F16 -0.00129 0.00172 -0.00014
F17 0.00017 0.00020 -0.00084
F18 0.00080 -0.00015 0.00014
F19 -0.00282 -0.00097 -0.00089
F20 0.00006 0.00045 0.00075
F21 -0.00002 -0.00068 -0.00265
F22 -0.00064 -0.00034 -0.00150
F23 0.03271 -0.12630 0.09413
F24 -0.00057 0.00266 -0.00069
F25 -0.00112 0.00014 0.00222
F26 -0.00153 0.00100 0.00075
F27 -0.00187 -0.00482 0.00200
F28 -0.00074 -0.00188 0.00024
F29 0.00517 -0.01489 -0.00128
F30 0.00205 0.00287 -0.00197
F31 -0.00054 -0.00054 -0.00168
F32 0.00000 0.00014 0.00111
Ge1 -0.01960 0.12301 -0.07759
Ge2 0.00431 -0.00228 0.00269
Sb1 -0.00225 -0.00511 -0.00237
Sb2 -0.00309 -0.00201 -0.00151
Sb3 0.00555 0.00118 0.00370
Bi1 -0.00239 0.00197 0.00334
Bi2 0.00687 0.00050 -0.00656
Bi3 -0.00029 -0.00538 0.00738

F24 moved by 0.01499 0.00049 -0.00014; energy -91227.775533
F1 0.00060 0.00093 -0.00093
F2 -0.00077 -0.00128 0.00255
F3 0.00136 -0.00018 0.00068
F4 -0.00333 0.00029 0.00202
F5 0.00766 0.01902 0.00556
F6 0.00232 0.00112 0.00049
F7 0.02047 0.00633 -0.00410
F8 0.00058 0.00030 -0.00273
F9 -0.00681 -0.00515 0.01005
F10 -0.00188 -0.00110 -0.00047
F11 0.00339 0.00766 -0.01246
F12 0.00522 0.00704 0.00358
F13 0.00079 0.00034 -0.00113
F14 0.00146 -0.00039 -0.00159
F15 0.00018 0.00050 -0.00010
F16 0.00148 0.00169 0.00008
F17 0.00235 0.00003 0.00508
F18 0.00293 -0.00054 -0.00043
F19 0.00026 0.00120 -0.00070
F20 0.00219 0.00198 0.00085
F21 -0.00004 0.00013 -0.00073
F22 -0.00049 0.00041 0.00056
F23 -0.00103 -0.00278 0.00015
F24 -0.29266 -0.00584 0.03125
F25 -0.00126 -0.00024 0.00371
F26 0.00048 0.00119 -0.00079
F27 0.01529 -0.00446 0.00756
F28 -0.00632 -0.01403 -0.00268
F29 0.00344 -0.00747 -0.00727
F30 0.01112 -0.00863 -0.00995
F31 0.00185 -0.00592 0.00954
F32 0.01263 0.00418 -0.01267
Ge1 0.00012 0.00517 0.00499
Ge2 0.00058 -0.00172 -0.00812
Sb1 0.23132 -0.00074 -0.02207
Sb2 -0.00796 -0.00688 0.00787
Sb3 -0.00260 -0.00487 -0.00319
Bi1 -0.01782 0.01424 -0.00788
Bi2 0.00659 -0.00280 -0.00137
Bi3 0.00630 0.00128 0.00476

F24 moved by -0.01499 -0.00049 0.00014; energy -91227.775433
F1 0.00077 -0.00082 0.00117
F2 -0.00152 -0.00013 -0.00036
F3 -0.00226 0.00009 0.00015
F4 0.00022 0.00027 -0.00165
F5 -0.00707 -0.01899 -0.00726
F6 0.00064 -0.00102 -0.00005
F7 -0.01841 -0.00595 0.00372
F8 -0.00090 0.00029 -0.00024
F9 0.00259 0.00154 -0.00898
F10 0.00065 0.00108 0.00034
F11 -0.00214 -0.00876 0.01328
F12 -0.00515 -0.00642 -0.00400
F13 0.00033 0.00024 0.00122
F14 0.00093 -0.00012 0.00157
F15 -0.00004 0.00119 -0.00070
F16 -0.00247 0.00142 0.00083
F17 -0.00160 0.00001 -0.00522
F18 -0.00105 -0.00094 0.00016
F19 0.00018 -0.00129 0.00026
F20 -0.00156 -0.00060 0.00014
F21 0.00072 0.00067 -0.00058
F22 -0.00027 -0.00043 -0.00084
F23 0.00041 0.00222 -0.00017
F24 0.31565 0.00878 -0.03611
F25 -0.00009 0.00008 0.00112
F26 -0.00276 0.00177 0.00105
F27 -0.01562 0.00456 -0.00777
F28 0.00297 0.00822 0.00088
F29 -0.00279 0.00627 0.00561
F30 -0.01120 0.00723 0.00936
F31 -0.00257 0.00517 -0.01029
F32 -0.01186 -0.00329 0.01215
Ge1 0.00259 -0.00293 -0.00235
Ge2 0.00666 -0.00228 0.00821
Sb1 -0.25475 0.00164 0.02662
Sb2 0.00249 0.00296 -0.00892
Sb3 0.00612 0.00403 -0.00042
Bi1 0.01776 -0.01125 0.01118
Bi2 -0.01005 0.00377 -0.00185
Bi3 -0.00554 0.00175 -0.00124

F24 moved by 0.00613 0.01369 0.00018; energy -91227.776981
F1 0.00133 0.00035 -0.00075
F2 -0.00101 -0.00050 0.00198
F3 0.00002 0.00026 0.00072
F4 -0.00204 0.00037 0.00075
F5 0.01399 0.01291 0.00499
F6 0.00349 0.00165 0.00036
F7 0.00577 0.00026 -0.00111
F8 0.00019 0.00034 -0.00201
F9 -0.00462 -0.00372 0.00019
F10 -0.00283 0.00041 0.00005
F11 0.00610 0.00167 -0.00861
F12 0.00488 0.00423 0.00286
F13 0.00076 0.00027 0.00004
F14 0.00131 -0.00122 -0.00092
F15 0.00011 0.00152 -0.00090
F16 0.00005 0.00179 0.00017
F17 0.00080 -0.00024 0.00092
F18 0.00172 -0.00131 -0.00055
F19 0.00040 0.00144 -0.00089
F20 0.00113 0.00228 0.00104
F21 0.00046 0.00127 -0.00078
F22 -0.00032 0.00061 0.00019
F23 -0.00126 0.00341 -0.00173
F24 -0.12743 -0.05826 0.01988
F25 -0.00091 0.00014 0.00352
F26 -0.00061 0.00272 -0.00100
F27 -0.00104 -0.00368 0.00003
F28 -0.00887 0.01112 -0.00219
F29 0.00081 -0.00122 -0.00191
F30 -0.00790 -0.00211 0.00257
F31 0.00022 -0.00167 0.00216
F32 0.00577 0.00042 -0.00510
Ge1 0.00126 -0.00252 0.00335
Ge2 0.00269 -0.00225 -0.00266
Sb1 0.11756 0.02851 -0.01144
Sb2 -0.00593 -0.00259 0.00301
Sb3 -0.00071 -0.00613 -0.00253
Bi1 -0.00813 0.01623 -0.00384
Bi2 0.00049 -0.00806 -0.00506
Bi3 0.00232 0.00132 0.00517

F24 moved by -0.00613 -0.01369 -0.00018; energy -91227.776964
F1 0.00009 -0.00024 0.00096
F2 -0.00130 -0.00091 0.00017
F3 -0.00091 -0.00036 0.00011
F4 -0.00104 0.00019 -0.00041
F5 -0.01391 -0.01295 -0.00676
F6 -0.00054 -0.00154 0.00007
F7 -0.00381 0.00007 0.00076
F8 -0.00051 0.00026 -0.00095
F9 0.00056 0.00008 0.00088
F10 0.00159 -0.00042 -0.00019
F11 -0.00504 -0.00269 0.00947
F12 -0.00475 -0.00366 -0.00327
F13 0.00038 0.00031 0.00005
F14 0.00108 0.00070 0.00090
F15 0.00003 0.00018 0.00007
F16 -0.00108 0.00133 0.00073
F17 -0.00008 0.00028 -0.00121
F18 0.00016 -0.00017 0.00030
F19 0.00005 -0.00153 0.00046
F20 -0.00049 -0.00091 -0.00006
F21 0.00023 -0.00047 -0.00052
F22 -0.00043 -0.00063 -0.00047
F23 0.00059 -0.00379 0.00165
F24 0.12929 0.05922 -0.02154
F25 -0.00046 -0.00031 0.00125
F26 -0.00167 0.00023 0.00127
F27 0.00103 0.00360 0.00011
F28 0.00596 -0.01753 0.00046
F29 -0.00021 0.00020 0.00041
F30 0.00786 0.00042 -0.00339
F31 -0.00098 0.00109 -0.00318
F32 -0.00535 0.00035 0.00496
Ge1 0.00149 0.00460 -0.00074
Ge2 0.00461 -0.00174 0.00298
Sb1 -0.11858 -0.02517 0.01272
Sb2 0.00034 -0.00128 -0.00407
Sb3 0.00419 0.00530 -0.00110
Bi1 0.00718 -0.01293 0.00695
Bi2 -0.00397 0.00914 0.00190
Bi3 -0.00157 0.00171 -0.00169

F24 moved by 0.00633 0.00079 0.01357; energy -91227.777184
F1 -0.00025 0.00007 0.00064
F2 -0.00086 -0.00094 0.00243
F3 0.00020 0.00000 0.00086
F4 -0.00119 0.00004 0.00207
F5 0.00994 0.01502 0.00050
F6 0.00219 0.00060 0.00047
F7 0.01001 0.00319 -0.00351
F8 0.00006 0.00033 -0.00093
F9 0.00052 -0.01016 0.01781
F10 -0.00155 -0.00071 -0.00029
F11 -0.00450 -0.00108 -0.00192
F12 0.00401 0.00464 0.00185
F13 0.00043 0.00017 0.00059
F14 0.00101 0.00058 0.00050
F15 0.00018 0.00000 0.00070
F16 -0.00054 0.00150 0.00109
F17 0.00159 -0.00007 0.00305
F18 0.00164 -0.00001 0.00091
F19 0.00023 0.00076 -0.00102
F20 0.00116 0.00082 0.00087
F21 0.00011 -0.00008 -0.00075
F22 -0.00045 0.00025 0.00036
F23 -0.00044 -0.00277 0.00000
F24 -0.09925 0.00357 -0.03894
F25 -0.00054 0.00102 0.00480
F26 -0.00055 0.00186 -0.00113
F27 0.01740 -0.00483 0.00326
F28 -0.00445 -0.00797 -0.00510
F29 0.00228 -0.00530 -0.00514
F30 -0.00571 0.00025 -0.00426
F31 0.00092 -0.00320 0.00479
F32 -0.00109 0.00137 -0.00205
Ge1 0.00054 0.00454 0.00322
Ge2 0.00145 -0.00219 -0.00741
Sb1 0.06741 0.00022 0.02271
Sb2 -0.00305 -0.00347 -0.00216
Sb3 -0.00005 -0.00326 -0.00216
Bi1 -0.00611 0.00558 0.00771
Bi2 0.00288 -0.00399 -0.00061
Bi3 0.00439 0.00362 -0.00383

F24 moved by -0.00633 -0.00079 -0.01357; energy -91227.777216
F1 0.00166 0.00003 -0.00042
F2 -0.00144 -0.00049 -0.00026
F3 -0.00109 -0.00010 -0.00004
F4 -0.00190 0.00051 -0.00170
F5 -0.00947 -0.01483 -0.00196
F6 0.00076 -0.00049 -0.00004
F7 -0.00794 -0.00282 0.00315
F8 -0.00038 0.00027 -0.00203
F9 -0.00447 0.00616 -0.01596
F10 0.00030 0.00069 0.00015
F11 0.00571 0.00015 0.00247
F12 -0.00392 -0.00405 -0.00231
F13 0.00070 0.00040 -0.00050
F14 0.00138 -0.00108 -0.00052
F15 -0.00004 0.00169 -0.00151
F16 -0.00048 0.00161 -0.00020
F17 -0.00085 0.00011 -0.00329
F18 0.00022 -0.00147 -0.00116
F19 0.00021 -0.00084 0.00058
F20 -0.00053 0.00055 0.00011
F21 0.00057 0.00087 -0.00056
F22 -0.00030 -0.00028 -0.00065
F23 -0.00020 0.00229 -0.00003
F24 0.09816 -0.00137 0.03620
F25 -0.00083 -0.00121 -0.00002
F26 -0.00173 0.00109 0.00140
F27 -0.01796 0.00492 -0.00323
F28 0.00123 0.00212 0.00328
F29 -0.00165 0.00418 0.00356
F30 0.00576 -0.00196 0.00333
F31 -0.00166 0.00255 -0.00572
F32 0.00140 -0.00056 0.00199
Ge1 0.00219 -0.00240 -0.00060
Ge2 0.00580 -0.00178 0.00765
Sb1 -0.06595 0.00167 -0.02110
Sb2 -0.00250 -0.00041 0.00107
Sb3 0.00353 0.00243 -0.00145
Bi1 0.00552 -0.00264 -0.00440
Bi2 -0.00631 0.00503 -0.00262
Bi3 -0.00350 -0.00055 0.00730

F25 moved by 0.01499 0.00049 -0.00014; energy -91227.777156
F1 0.00084 0.00071 0.00008
F2 -0.00640 0.01208 0.00434
F3 -0.00047 -0.00002 0.00017
F4 0.03256 0.00709 0.01678
F5 0.00329 -0.00183 -0.00799
F6 0.00139 0.00024 -0.00027
F7 0.00133 0.00005 -0.00024
F8 0.00200 -0.00007 -0.00211
F9 -0.00156 -0.00197 0.00148
F10 0.00141 -0.00444 0.00288
F11 0.00074 -0.00052 -0.00003
F12 0.00013 0.00031 -0.00021
F13 0.00097 0.00128 -0.00004
F14 0.00686 0.00358 -0.00290
F15 0.00090 0.00093 -0.00109
F16 0.00642 -0.00502 -0.01585
F17 -0.00213 -0.00081 0.00391
F18 0.00225 -0.00093 -0.00023
F19 0.00056 0.00000 -0.00053
F20 0.00070 0.00213 0.00081
F21 0.00060 0.00025 -0.00078
F22 -0.00021 -0.00026 -0.00032
F23 0.00032 -0.00044 0.00017
F24 -0.00140 0.00090 -0.00020
F25 -0.07968 -0.03972 -0.03278
F26 -0.00127 0.00271 -0.00187
F27 -0.00017 -0.00036 0.00004
F28 -0.00208 -0.00402 0.00052
F29 0.00064 -0.00016 -0.00010
F30 -0.00019 -0.00083 -0.00045
F31 -0.00104 -0.00011 0.00152
F32 0.00107 0.00131 0.00035
Ge1 -0.00405 0.00171 0.00088
Ge2 0.04169 0.01583 0.03950
Sb1 0.00262 0.00315 0.00149
Sb2 -0.00640 -0.00708 -0.00078
Sb3 0.00059 -0.00015 -0.00060
Bi1 -0.00153 0.00082 -0.00246
Bi2 0.01396 0.01171 -0.00601
Bi3 -0.01526 0.00194 0.00293

F25 moved by -0.01499 -0.00049 0.00014; energy -91227.777179
F1 0.00057 -0.00060 0.00014
F2 0.00430 -0.01333 -0.00217
F3 -0.00044 -0.00008 0.00065
F4 -0.03674 -0.00680 -0.01709
F5 -0.00271 0.00227 0.00667
F6 0.00160 -0.00014 0.00072
F7 0.00058 0.00028 -0.00010
F8 -0.00226 0.00064 -0.00084
F9 -0.00246 -0.00171 -0.00035
F10 -0.00258 0.00430 -0.00297
F11 0.00045 -0.00045 0.00067
F12 -0.00016 0.00016 -0.00031
F13 0.00017 -0.00067 0.00014
F14 -0.00435 -0.00394 0.00279
F15 -0.00076 0.00075 0.00027
F16 -0.00754 0.00802 0.01653
F17 0.00291 0.00083 -0.00406
F18 -0.00038 -0.00055 -0.00002
F19 -0.00011 -0.00007 0.00006
F20 -0.00006 -0.00072 0.00019
F21 0.00008 0.00052 -0.00054
F22 -0.00055 0.00023 0.00003
F23 -0.00095 -0.00001 -0.00021
F24 -0.00020 0.00087 -0.00112
F25 0.07807 0.03960 0.03851
F26 -0.00103 0.00026 0.00211
F27 0.00007 0.00026 0.00012
F28 -0.00106 -0.00193 -0.00225
F29 -0.00003 -0.00087 -0.00139
F30 0.00009 -0.00084 -0.00039
F31 0.00030 -0.00047 -0.00250
F32 -0.00070 -0.00049 -0.00041
Ge1 0.00671 0.00043 0.00169
Ge2 -0.03367 -0.01989 -0.03966
Sb1 -0.00035 -0.00118 -0.00070
Sb2 0.00079 0.00310 -0.00033
Sb3 0.00294 -0.00064 -0.00297
Bi1 0.00050 0.00224 0.00556
Bi2 -0.01715 -0.01051 0.00288
Bi3 0.01611 0.00113 0.00062

F25 moved by 0.00613 0.01369 0.00018; energy -91227.776613
F1 0.00179 0.00181 0.00011
F2 0.00831 0.04025 0.01688
F3 -0.00084 0.00100 -0.00067
F4 0.01508 -0.00141 0.00861
F5 -0.00056 -0.00265 -0.00052
F6 0.00501 -0.00066 0.00062
F7 0.00073 0.00027 -0.00008
F8 0.00132 -0.00137 -0.00130
F9 -0.00232 -0.00226 0.00113
F10 -0.00393 -0.00099 -0.00003
F11 0.00069 -0.00099 0.00088
F12 0.00034 0.00190 -0.00034
F13 0.00133 0.00312 -0.00008
F14 0.00913 0.00447 -0.00341
F15 0.00034 0.00033 0.00003
F16 -0.00200 -0.00366 0.00052
F17 -0.00364 -0.00007 -0.01176
F18 0.00168 -0.00014 -0.00003
F19 0.00195 0.00168 -0.00466
F20 0.00124 0.00630 0.00232
F21 0.00015 -0.00087 -0.00170
F22 -0.00058 0.00044 -0.00061
F23 -0.00025 0.00045 -0.00014
F24 -0.00117 0.00117 0.00073
F25 -0.06523 -0.13732 -0.07453
F26 -0.00193 0.00554 -0.00624
F27 -0.00073 0.00046 0.00096
F28 -0.00436 -0.00761 -0.00087
F29 0.00068 -0.00134 -0.00096
F30 -0.00030 -0.00016 -0.00004
F31 -0.00008 -0.00236 0.00212
F32 0.00176 0.00218 0.00030
Ge1 -0.00035 0.00306 0.00095
Ge2 0.03792 0.06367 0.07637
Sb1 0.00394 -0.00006 -0.00350
Sb2 -0.00997 -0.01478 -0.00170
Sb3 0.00146 -0.00417 0.00399
Bi1 -0.00001 0.00421 0.00090
Bi2 0.01039 0.03446 -0.00758
Bi3 -0.00702 0.00612 0.00328

F25 moved by -0.00613 -0.01369 -0.00018; energy -91227.776606
F1 -0.00038 -0.00169 0.00011
F2 -0.01094 -0.04352 -0.01561
F3 -0.00008 -0.00111 0.00150
F4 -0.01828 0.00208 -0.00837
F5 0.00125 0.00302 -0.00107
F6 -0.00205 0.00079 -0.00019
F7 0.00118 0.00004 -0.00026
F8 -0.00162 0.00196 -0.00166
F9 -0.00172 -0.00143 0.00004
F10 0.00269 0.00100 -0.00013
F11 0.00050 0.00000 -0.00021
F12 -0.00039 -0.00145 -0.00018
F13 -0.00020 -0.00256 0.00017
F14 -0.00651 -0.00488 0.00324
F15 -0.00021 0.00138 -0.00085
F16 0.00080 0.00689 0.00061
F17 0.00438 0.00003 0.01161
F18 0.00021 -0.00136 -0.00023
F19 -0.00154 -0.00179 0.00427
F20 -0.00060 -0.00495 -0.00133
F21 0.00053 0.00168 0.00041
F22 -0.00017 -0.00046 0.00033
F23 -0.00040 -0.00089 0.00009
F24 -0.00044 0.00060 -0.00203
F25 0.06491 0.14032 0.08195
F26 -0.00035 -0.00264 0.00659
F27 0.00062 -0.00057 -0.00080
F28 0.00125 0.00170 -0.00087
F29 -0.00007 0.00032 -0.00055
F30 0.00021 -0.00152 -0.00080
F31 -0.00066 0.00180 -0.00310
F32 -0.00138 -0.00137 -0.00035
Ge1 0.00310 -0.00098 0.00167
Ge2 -0.03107 -0.06774 -0.07942
Sb1 -0.00164 0.00211 0.00424
Sb2 0.00433 0.01090 0.00060
Sb3 0.00209 0.00338 -0.00766
Bi1 -0.00103 -0.00112 0.00216
Bi2 -0.01413 -0.03496 0.00591
Bi3 0.00780 -0.00298 0.00019

F25 moved by 0.00633 0.00079 0.01357; energy -91227.776248
F1 0.00078 0.00003 -0.00089
F2 0.00220 0.02947 -0.00458
F3 -0.00034 -0.00125 0.00181
F4 0.03546 0.00705 0.01041
F5 -0.00683 0.00442 0.00764
F6 -0.00474 0.00074 -0.00221
F7 -0.00043 0.00006 0.00134
F8 0.00142 0.00141 -0.00441
F9 -0.00175 -0.00235 0.00412
F10 0.00649 -0.00353 0.00039
F11 0.00060 -0.00197 0.00469
F12 -0.00032 -0.00159 0.00081
F13 0.00078 0.00127 -0.00071
F14 0.00100 -0.00258 -0.00255
F15 0.00050 0.00171 -0.00389
F16 -0.01752 0.00934 0.01367
F17 0.00648 -0.00778 0.02719
F18 0.00170 -0.00237 -0.00177
F19 -0.00208 -0.00218 0.00682
F20 -0.00044 -0.00531 -0.00495
F21 0.00064 0.00262 0.00155
F22 -0.00101 0.00012 0.00121
F23 0.00025 -0.00056 0.00008
F24 0.00010 0.00149 0.00143
F25 -0.06518 -0.07977 -0.18774
F26 -0.00036 -0.00318 0.00885
F27 -0.00050 0.00047 0.00015
F28 0.00262 -0.00033 0.00506
F29 0.00019 0.00116 0.00103
F30 -0.00009 -0.00110 0.00034
F31 0.00269 0.00153 0.00704
F32 0.00102 0.00061 0.00009
Ge1 -0.00265 -0.00014 0.00379
Ge2 0.04108 0.03380 0.12748
Sb1 0.00436 -0.00302 -0.00831
Sb2 -0.00325 -0.00092 0.00789
Sb3 0.00331 0.00276 -0.01288
Bi1 -0.00884 -0.00152 -0.01543
Bi2 0.00813 0.01821 0.00250
Bi3 -0.00551 0.00323 0.00291

F25 moved by -0.00633 -0.00079 -0.01357; energy -91227.776110
F1 0.00062 0.00007 0.00111
F2 -0.00439 -0.03111 0.00701
F3 -0.00057 0.00116 -0.00098
F4 -0.03953 -0.00669 -0.01020
F5 0.00734 -0.00400 -0.00913
F6 0.00766 -0.00063 0.00263
F7 0.00236 0.00027 -0.00170
F8 -0.00173 -0.00081 0.00145
F9 -0.00230 -0.00134 -0.00295
F10 -0.00769 0.00343 -0.00053
F11 0.00059 0.00099 -0.00404
F12 0.00028 0.00208 -0.00133
F13 0.00035 -0.00068 0.00081
F14 0.00133 0.00203 0.00256
F15 -0.00036 -0.00002 0.00307
F16 0.01678 -0.00636 -0.01283
F17 -0.00588 0.00817 -0.02819
F18 0.00016 0.00089 0.00151
F19 0.00252 0.00210 -0.00725
F20 0.00107 0.00666 0.00591
F21 0.00005 -0.00183 -0.00285
F22 0.00025 -0.00015 -0.00149
F23 -0.00089 0.00011 -0.00013
F24 -0.00173 0.00030 -0.00274
F25 0.06855 0.08670 0.20801
F26 -0.00193 0.00616 -0.00861
F27 0.00040 -0.00057 -0.00002
F28 -0.00576 -0.00570 -0.00668
F29 0.00043 -0.00220 -0.00254
F30 0.00000 -0.00057 -0.00119
F31 -0.00343 -0.00214 -0.00800
F32 -0.00066 0.00023 -0.00019
Ge1 0.00536 0.00225 -0.00117
Ge2 -0.03790 -0.04423 -0.14293
Sb1 -0.00208 0.00499 0.00912
Sb2 -0.00228 -0.00294 -0.00892
Sb3 0.00021 -0.00357 0.00926
Bi1 0.00785 0.00460 0.01862
Bi2 -0.01145 -0.01745 -0.00502
Bi3 0.00641 -0.00020 0.00053

F26 moved by 0.01499 0.00049 -0.00014; energy -91227.776408
F1 0.00033 0.00002 -0.00005
F2 -0.00098 -0.00055 0.00157
F3 -0.00533 -0.00122 0.00277
F4 -0.00157 0.00031 0.00016
F5 0.00026 -0.00072 -0.00066
F6 0.00112 -0.00010 0.00102
F7 -0.00016 -0.00126 0.00007
F8 0.00021 0.00072 -0.00213
F9 -0.00188 -0.00136 0.00084
F10 0.00022 0.00269 -0.00345
F11 0.00072 -0.00213 0.00123
F12 0.00771 0.01323 -0.00513
F13 0.00056 0.00020 0.00010
F14 0.00115 -0.00059 -0.00015
F15 0.00047 0.00090 -0.00143
F16 -0.00028 0.00136 0.00017
F17 0.00042 0.00046 0.00000
F18 0.00097 -0.00112 -0.00045
F19 0.03074 -0.01736 -0.00531
F20 -0.00081 0.00040 0.00144
F21 -0.00377 -0.00204 -0.00281
F22 0.00157 0.00000 -0.00376
F23 0.00113 0.00024 -0.00028
F24 0.00082 0.00079 -0.00074
F25 -0.00073 -0.00076 0.00308
F26 -0.17857 0.01244 0.10975
F27 0.00059 -0.00128 -0.00048
F28 -0.00117 0.00176 -0.00122
F29 0.00131 0.00043 -0.00012
F30 0.00525 -0.00702 0.00040
F31 -0.00004 0.00023 -0.00027
F32 -0.00002 0.00031 0.00021
Ge1 -0.00434 -0.00079 0.00241
Ge2 0.00283 -0.00251 -0.00009
Sb1 -0.00168 0.00964 0.00158
Sb2 -0.00160 -0.00099 0.00009
Sb3 0.12639 0.00968 -0.10900
Bi1 -0.00167 -0.00517 -0.00090
Bi2 0.01965 -0.01189 0.00834
Bi3 0.00019 0.00307 0.00321

F26 moved by -0.01499 -0.00049 0.00014; energy -91227.776413
F1 0.00108 0.00009 0.00027
F2 -0.00133 -0.00086 0.00064
F3 0.00451 0.00112 -0.00202
F4 -0.00150 0.00024 0.00019
F5 0.00041 0.00108 -0.00088
F6 0.00190 0.00022 -0.00061
F7 0.00206 0.00158 -0.00041
F8 -0.00052 -0.00012 -0.00084
F9 -0.00217 -0.00234 0.00033
F10 -0.00144 -0.00264 0.00322
F11 0.00048 0.00114 -0.00056
F12 -0.00796 -0.01315 0.00472
F13 0.00057 0.00037 0.00001
F14 0.00125 0.00007 0.00013
F15 -0.00032 0.00080 0.00059
F16 -0.00076 0.00176 0.00075
F17 0.00031 -0.00042 -0.00026
F18 0.00089 -0.00036 0.00020
F19 -0.03169 0.01811 0.00510
F20 0.00147 0.00100 -0.00041
F21 0.00456 0.00278 0.00140
F22 -0.00227 -0.00004 0.00346
F23 -0.00175 -0.00067 0.00021
F24 -0.00241 0.00097 -0.00060
F25 -0.00066 0.00054 0.00176
F26 0.18179 -0.00938 -0.11726
F27 -0.00069 0.00115 0.00062
F28 -0.00202 -0.00773 -0.00055
F29 -0.00071 -0.00145 -0.00140
F30 -0.00519 0.00517 -0.00119
F31 -0.00072 -0.00081 -0.00072
F32 0.00037 0.00051 -0.00029
Ge1 0.00701 0.00285 0.00028
Ge2 0.00445 -0.00147 0.00032
Sb1 0.00394 -0.00754 -0.00076
Sb2 -0.00396 -0.00290 -0.00120
Sb3 -0.12733 -0.01113 0.11318
Bi1 0.00070 0.00827 0.00408
Bi2 -0.02294 0.01323 -0.01179
Bi3 0.00058 0.00001 0.00026

F26 moved by 0.00613 0.01369 0.00018; energy -91227.777254
F1 0.00046 -0.00003 -0.00035
F2 -0.00093 -0.00093 -0.00386
F3 -0.00131 -0.00005 -0.01015
F4 -0.00233 0.00070 -0.00035
F5 -0.00139 0.00425 0.00127
F6 -0.00409 -0.00088 0.00045
F7 -0.00023 0.00257 0.00038
F8 -0.00011 0.00106 -0.00200
F9 -0.00144 -0.00056 0.00009
F10 0.00212 0.00094 -0.00222
F11 0.00015 0.00025 0.00013
F12 0.01630 0.01547 -0.00715
F13 0.00032 0.00015 -0.00014
F14 0.00080 0.00087 0.00008
F15 0.00011 0.00063 -0.00132
F16 0.00017 0.00170 -0.00029
F17 0.00034 0.00173 -0.00111
F18 0.00076 0.00002 0.00009
F19 -0.00111 -0.00995 0.00162
F20 0.00088 0.00017 0.00456
F21 -0.00545 0.00339 0.01016
F22 0.00166 -0.00175 -0.00225
F23 0.00025 -0.00132 0.00042
F24 -0.00047 0.00219 -0.00026
F25 0.00021 0.00323 -0.00246
F26 -0.06098 -0.04933 0.05514
F27 -0.00041 0.00024 0.00042
F28 0.00222 0.00816 -0.00072
F29 0.00048 0.00075 0.00025
F30 -0.00206 -0.00002 -0.00019
F31 -0.00040 0.00073 -0.00129
F32 0.00024 0.00096 0.00037
Ge1 -0.00057 0.00142 0.00152
Ge2 0.00392 -0.00475 0.00525
Sb1 0.00464 -0.00376 -0.00266
Sb2 -0.00188 -0.00318 -0.00087
Sb3 0.04768 0.03428 -0.04710
Bi1 -0.00488 -0.01155 -0.00099
Bi2 0.00529 0.00376 0.00329
Bi3 0.00102 -0.00158 0.00222

F26 moved by -0.00613 -0.01369 -0.00018; energy -91227.777229
F1 0.00095 0.00014 0.00057
F2 -0.00137 -0.00049 0.00597
F3 0.00048 0.00002 0.01104
F4 -0.00076 -0.00015 0.00070
F5 0.00203 -0.00385 -0.00279
F6 0.00699 0.00098 0.00000
F7 0.00217 -0.00228 -0.00073
F8 -0.00021 -0.00046 -0.00097
F9 -0.00261 -0.00314 0.00108
F10 -0.00333 -0.00092 0.00201
F11 0.00104 -0.00124 0.00054
F12 -0.01693 -0.01543 0.00688
F13 0.00081 0.00042 0.00024
F14 0.00160 -0.00139 -0.00010
F15 0.00003 0.00107 0.00048
F16 -0.00119 0.00141 0.00118
F17 0.00039 -0.00169 0.00085
F18 0.00110 -0.00150 -0.00034
F19 0.00184 0.00976 -0.00209
F20 -0.00024 0.00120 -0.00361
F21 0.00607 -0.00263 -0.01137
F22 -0.00237 0.00173 0.00192
F23 -0.00088 0.00087 -0.00047
F24 -0.00116 -0.00042 -0.00107
F25 -0.00157 -0.00340 0.00723
F26 0.05927 0.05159 -0.05590
F27 0.00030 -0.00034 -0.00027
F28 -0.00530 -0.01372 -0.00110
F29 0.00014 -0.00179 -0.00176
F30 0.00195 -0.00162 -0.00065
F31 -0.00036 -0.00133 0.00029
F32 0.00012 -0.00015 -0.00046
Ge1 0.00326 0.00068 0.00110
Ge2 0.00336 0.00076 -0.00493
Sb1 -0.00238 0.00573 0.00342
Sb2 -0.00367 -0.00070 -0.00020
Sb3 -0.04458 -0.03444 0.04448
Bi1 0.00385 0.01464 0.00414
Bi2 -0.00862 -0.00258 -0.00658
Bi3 -0.00024 0.00468 0.00128

F26 moved by 0.00633 0.00079 0.01357; energy -91227.777057
F1 0.00229 0.00032 0.00171
F2 -0.00119 -0.00074 0.00827
F3 -0.00509 -0.00971 0.01958
F4 0.00076 0.00004 0.00128
F5 0.00286 -0.00646 -0.00429
F6 0.00933 0.00130 0.00034
F7 0.00124 -0.00043 -0.00130
F8 -0.00024 -0.00076 0.00076
F9 -0.00140 -0.00198 -0.00008
F10 -0.00539 -0.00085 0.00131
F11 0.00040 -0.00066 -0.00091
F12 -0.00149 -0.00150 -0.00650
F13 0.00135 0.00037 0.00223
F14 0.00102 0.00012 0.00118
F15 -0.00006 0.00117 0.00293
F16 -0.00234 0.00156 0.00177
F17 0.00044 -0.00148 0.00119
F18 0.00091 0.00054 0.00113
F19 0.00831 -0.00320 -0.01285
F20 0.00443 0.00716 0.01198
F21 -0.00681 0.01880 0.01526
F22 -0.00438 0.00074 0.00121
F23 -0.00043 0.00062 -0.00042
F24 -0.00095 0.00016 -0.00151
F25 -0.00217 -0.00598 0.01216
F26 0.02585 0.01583 -0.11721
F27 -0.00038 -0.00022 -0.00047
F28 -0.00467 -0.00474 -0.00540
F29 0.00062 -0.00143 -0.00185
F30 0.00308 -0.00455 -0.00198
F31 0.00023 -0.00025 0.00044
F32 0.00053 0.00096 -0.00009
Ge1 0.00155 0.00140 -0.00004
Ge2 0.00201 -0.00002 -0.00959
Sb1 0.00138 0.00622 0.00789
Sb2 -0.00781 -0.00647 -0.00854
Sb3 -0.02568 -0.01129 0.08078
Bi1 0.00005 0.00448 0.00485
Bi2 0.00056 0.00514 0.00010
Bi3 0.00126 -0.00420 -0.00533

F26 moved by -0.00633 -0.00079 -0.01357; energy -91227.777064
F1 -0.00089 -0.00022 -0.00149
F2 -0.00111 -0.00069 -0.00620
F3 0.00406 0.00928 -0.01826
F4 -0.00387 0.00051 -0.00094
F5 -0.00227 0.00699 0.00285
F6 -0.00647 -0.00122 0.00012
F7 0.00065 0.00078 0.00098
F8 -0.00007 0.00136 -0.00372
F9 -0.00262 -0.00169 0.00121
F10 0.00422 0.00085 -0.00147
F11 0.00079 -0.00031 0.00157
F12 0.00160 0.00212 0.00591
F13 -0.00022 0.00020 -0.00216
F14 0.00138 -0.00064 -0.00119
F15 0.00020 0.00053 -0.00376
F16 0.00133 0.00154 -0.00090
F17 0.00028 0.00153 -0.00150
F18 0.00096 -0.00203 -0.00139
F19 -0.00764 0.00303 0.01253
F20 -0.00394 -0.00602 -0.01147
F21 0.00732 -0.01771 -0.01634
F22 0.00367 -0.00077 -0.00156
F23 -0.00020 -0.00108 0.00040
F24 -0.00064 0.00161 0.00020
F25 0.00084 0.00592 -0.00758
F26 -0.02540 -0.01302 0.11634
F27 0.00028 0.00013 0.00063
F28 0.00158 -0.00124 0.00371
F29 -0.00001 0.00041 0.00038
F30 -0.00315 0.00286 0.00113
F31 -0.00100 -0.00033 -0.00149
F32 -0.00019 -0.00017 0.00005
Ge1 0.00116 0.00071 0.00257
Ge2 0.00530 -0.00395 0.01006
Sb1 0.00091 -0.00435 -0.00720
Sb2 0.00228 0.00267 0.00745
Sb3 0.02665 0.01018 -0.08266
Bi1 -0.00105 -0.00150 -0.00168
Bi2 -0.00421 -0.00353 -0.00398
Bi3 -0.00048 0.00725 0.00884

F27 moved by 0.01499 0.00049 -0.00014; energy -91227.777381
F1 0.00223 0.00008 -0.00012
F2 -0.00117 -0.00119 0.00117
F3 -0.00053 -0.00004 0.00023
F4 -0.00176 0.00034 0.00023
F5 -0.00392 -0.00345 -0.00001
F6 0.00226 0.00037 -0.00017
F7 0.00991 0.01089 -0.01666
F8 -0.00013 0.00085 -0.00152
F9 -0.00155 -0.00240 0.00114
F10 -0.00127 -0.00018 -0.00028
F11 -0.00049 -0.00135 0.00146
F12 0.00079 0.00047 -0.00026
F13 0.00101 0.00005 0.00067
F14 0.00190 0.00001 0.00023
F15 -0.00006 0.00122 -0.00099
F16 -0.00036 0.00152 0.00039
F17 0.00058 0.00026 -0.00031
F18 0.00449 0.00125 0.00428
F19 0.00060 -0.00027 -0.00002
F20 0.00534 -0.00196 0.00219
F21 0.00033 0.00031 -0.00068
F22 -0.00039 -0.00005 -0.00003
F23 0.00260 0.00869 0.00032
F24 0.01503 -0.00766 0.01204
F25 -0.00080 -0.00077 0.00200
F26 -0.00052 0.00083 -0.00048
F27 -0.05237 0.02139 -0.05431
F28 -0.00091 -0.00352 -0.00064
F29 0.00025 0.00027 -0.00058
F30 -0.00406 -0.00068 0.00197
F31 -0.00028 -0.00051 0.00004
F32 0.00190 0.00095 -0.00053
Ge1 0.00274 -0.00218 0.00324
Ge2 0.00371 -0.00169 0.00066
Sb1 0.03759 -0.02639 0.04992
Sb2 -0.01044 -0.00217 -0.00353
Sb3 0.00058 0.00009 -0.00089
Bi1 -0.01031 0.00179 0.00063
Bi2 -0.00280 0.00454 -0.00115
Bi3 0.00029 0.00029 0.00032

F27 moved by -0.01499 -0.00049 0.00014; energy -91227.777376
F1 -0.00082 0.00003 0.00034
F2 -0.00113 -0.00022 0.00098
F3 -0.00037 -0.00006 0.00059
F4 -0.00132 0.00022 0.00012
F5 0.00449 0.00401 -0.00153
F6 0.00070 -0.00025 0.00061
F7 -0.00810 -0.01076 0.01665
F8 -0.00019 -0.00026 -0.00143
F9 -0.00249 -0.00129 0.00001
F10 0.00002 0.00017 0.00015
F11 0.00168 0.00042 -0.00086
F12 -0.00083 0.00000 -0.00026
F13 0.00012 0.00053 -0.00059
F14 0.00049 -0.00053 -0.00025
F15 0.00020 0.00048 0.00018
F16 -0.00067 0.00159 0.00051
F17 0.00014 -0.00023 0.00004
F18 -0.00270 -0.00279 -0.00466
F19 -0.00017 0.00019 -0.00041
F20 -0.00488 0.00345 -0.00125
F21 0.00036 0.00048 -0.00062
F22 -0.00035 0.00002 -0.00026
F23 -0.00318 -0.00896 -0.00033
F24 -0.01623 0.00921 -0.01300
F25 -0.00058 0.00058 0.00278
F26 -0.00177 0.00213 0.00075
F27 0.05351 -0.02232 0.05564
F28 -0.00224 -0.00243 -0.00113
F29 0.00036 -0.00130 -0.00093
F30 0.00392 -0.00098 -0.00288
F31 -0.00048 -0.00008 -0.00105
F32 -0.00155 -0.00015 0.00046
Ge1 -0.00002 0.00429 -0.00065
Ge2 0.00359 -0.00229 -0.00036
Sb1 -0.03660 0.02917 -0.05075
Sb2 0.00492 -0.00169 0.00250
Sb3 0.00294 -0.00089 -0.00271
Bi1 0.00929 0.00133 0.00252
Bi2 -0.00058 -0.00355 -0.00207
Bi3 0.00050 0.00277 0.00317

F27 moved by 0.00613 0.01369 0.00018; energy -91227.777021
F1 0.00168 -0.00040 -0.00017
F2 -0.00116 -0.00033 0.00143
F3 -0.00057 -0.00015 0.00024
F4 -0.00148 0.00050 0.00037
F5 -0.00789 0.02324 -0.00675
F6 0.00404 0.00207 0.00002
F7 0.01047 0.00434 -0.01412
F8 0.00011 0.00115 -0.00164
F9 -0.00151 -0.00207 -0.00007
F10 -0.00321 0.00133 -0.00012
F11 -0.00029 -0.00031 -0.00220
F12 0.00021 -0.00056 -0.00051
F13 0.00076 0.00003 0.00011
F14 0.00146 -0.00075 -0.00012
F15 0.00019 0.00221 -0.00158
F16 -0.00063 0.00177 0.00036
F17 0.00048 0.00011 -0.00046
F18 0.00346 -0.00081 0.00270
F19 0.00010 0.00065 -0.00054
F20 -0.00066 0.00108 0.00064
F21 0.00037 0.00103 -0.00060
F22 -0.00020 0.00009 -0.00055
F23 0.00786 0.01538 0.00100
F24 0.00164 -0.00435 0.00155
F25 -0.00103 0.00029 0.00284
F26 -0.00201 0.00200 0.00018
F27 0.00160 -0.11131 0.11871
F28 -0.00166 -0.00207 -0.00047
F29 0.00013 0.00201 0.00055
F30 -0.00049 -0.00469 0.00666
F31 -0.00045 -0.00002 -0.00056
F32 0.00072 -0.00032 0.00080
Ge1 0.00028 -0.00878 0.00385
Ge2 0.00392 -0.00286 -0.00014
Sb1 -0.01272 0.08687 -0.11037
Sb2 -0.00465 0.00164 -0.00088
Sb3 0.00218 -0.00052 -0.00118
Bi1 -0.00490 0.00001 0.00207
Bi2 0.00372 -0.00748 -0.00392
Bi3 0.00012 0.00000 0.00285

F27 moved by -0.00613 -0.01369 -0.00018; energy -91227.777030
F1 -0.00026 0.00050 0.00039
F2 -0.00114 -0.00108 0.00071
F3 -0.00033 0.00005 0.00058
F4 -0.00160 0.00005 -0.00003
F5 0.00880 -0.02355 0.00544
F6 -0.00107 -0.00195 0.00040
F7 -0.00877 -0.00403 0.01410
F8 -0.00043 -0.00054 -0.00132
F9 -0.00252 -0.00161 0.00121
F10 0.00197 -0.00133 -0.00002
F11 0.00149 -0.00061 0.00281
F12 -0.00025 0.00101 -0.00002
F13 0.00038 0.00055 -0.00002
F14 0.00094 0.00024 0.00010
F15 -0.00005 -0.00050 0.00075
F16 -0.00040 0.00134 0.00054
F17 0.00024 -0.00007 0.00018
F18 -0.00165 -0.00067 -0.00301
F19 0.00034 -0.00075 0.00012
F20 0.00130 0.00026 0.00035
F21 0.00032 -0.00023 -0.00070
F22 -0.00055 -0.00012 0.00026
F23 -0.00810 -0.01527 -0.00091
F24 -0.00334 0.00616 -0.00296
F25 -0.00035 -0.00046 0.00193
F26 -0.00028 0.00095 0.00010
F27 -0.00326 0.11055 -0.12103
F28 -0.00147 -0.00385 -0.00128
F29 0.00046 -0.00301 -0.00203
F30 0.00037 0.00301 -0.00750
F31 -0.00031 -0.00056 -0.00046
F32 -0.00037 0.00112 -0.00086
Ge1 0.00246 0.01081 -0.00122
Ge2 0.00338 -0.00113 0.00045
Sb1 0.01618 -0.08415 0.11309
Sb2 -0.00092 -0.00547 -0.00021
Sb3 0.00132 -0.00025 -0.00243
Bi1 0.00398 0.00302 0.00111
Bi2 -0.00718 0.00857 0.00074
Bi3 0.00066 0.00302 0.00064

F27 moved by 0.00633 0.00079 0.01357; energy -91227.775397
F1 0.00037 0.00020 0.00036
F2 -0.00111 -0.00102 0.00111
F3 -0.00114 0.00027 0.00117
F4 -0.00146 0.00069 0.00095
F5 -0.00035 -0.00383 -0.00563
F6 0.00145 -0.00019 -0.00034
F7 -0.00633 -0.00383 -0.00006
F8 -0.00016 0.00077 -0.00135
F9 -0.00241 -0.00248 0.00300
F10 -0.00041 -0.00091 -0.00073
F11 0.00104 -0.00556 0.00537
F12 0.00030 0.00124 0.00025
F13 0.00106 -0.00041 0.00247
F14 0.00223 0.00071 0.00120
F15 -0.00018 0.00023 -0.00043
F16 -0.00046 0.00147 0.00101
F17 0.00036 0.00003 0.00130
F18 0.00828 0.00237 0.00621
F19 0.00039 -0.00011 -0.00018
F20 0.00491 -0.00222 0.00084
F21 0.00018 0.00067 -0.00007
F22 -0.00079 -0.00009 0.00094
F23 0.00143 0.00454 -0.00192
F24 0.01293 -0.00605 0.00469
F25 -0.00081 0.00056 0.00232
F26 -0.00145 0.00182 -0.00047
F27 -0.08060 0.15990 -0.32426
F28 -0.00241 -0.00513 -0.00211
F29 0.00044 -0.00133 -0.00197
F30 0.00085 -0.00078 0.01218
F31 -0.00001 -0.00064 0.00103
F32 0.00163 0.00190 -0.00261
Ge1 0.00334 0.00245 0.00469
Ge2 0.00417 -0.00268 -0.00305
Sb1 0.07100 -0.14932 0.30473
Sb2 -0.01174 -0.00231 -0.00441
Sb3 0.00291 -0.00154 -0.00422
Bi1 -0.00317 0.00513 -0.00023
Bi2 -0.00349 0.00512 0.00271
Bi3 -0.00081 0.00039 -0.00450

F27 moved by -0.00633 -0.00079 -0.01357; energy -91227.775485
F1 0.00102 -0.00010 -0.00013
F2 -0.00119 -0.00039 0.00105
F3 0.00023 -0.00036 -0.00035
F4 -0.00161 -0.00014 -0.00060
F5 0.00093 0.00431 0.00392
F6 0.00149 0.00030 0.00078
F7 0.00811 0.00418 -0.00043
F8 -0.00016 -0.00018 -0.00158
F9 -0.00162 -0.00121 -0.00186
F10 -0.00083 0.00088 0.00060
F11 0.00014 0.00459 -0.00475
F12 -0.00034 -0.00077 -0.00078
F13 0.00006 0.00099 -0.00236
F14 0.00015 -0.00124 -0.00121
F15 0.00032 0.00146 -0.00037
F16 -0.00058 0.00164 -0.00011
F17 0.00036 0.00001 -0.00158
F18 -0.00665 -0.00400 -0.00669
F19 0.00005 0.00002 -0.00026
F20 -0.00435 0.00366 0.00018
F21 0.00050 0.00011 -0.00124
F22 0.00005 0.00007 -0.00124
F23 -0.00207 -0.00499 0.00186
F24 -0.01408 0.00765 -0.00593
F25 -0.00056 -0.00074 0.00247
F26 -0.00084 0.00114 0.00071
F27 0.07746 -0.14683 0.30522
F28 -0.00073 -0.00082 0.00034
F29 0.00017 0.00028 0.00045
F30 -0.00092 -0.00074 -0.01251
F31 -0.00075 0.00005 -0.00204
F32 -0.00128 -0.00110 0.00255
Ge1 -0.00062 -0.00028 -0.00215
Ge2 0.00312 -0.00129 0.00334
Sb1 -0.06568 0.13810 -0.28469
Sb2 0.00629 -0.00157 0.00326
Sb3 0.00061 0.00073 0.00068
Bi1 0.00211 -0.00202 0.00342
Bi2 0.00009 -0.00410 -0.00593
Bi3 0.00159 0.00272 0.00796

F28 moved by 0.01499 0.00049 -0.00014; energy -91227.777051
F1 0.00099 0.00114 0.00021
F2 -0.00152 -0.00471 0.01751
F3 -0.00005 0.00120 0.00042
F4 -0.00112 -0.00092 0.00232
F5 0.01234 -0.00910 0.00082
F6 0.01749 -0.00032 -0.00037
F7 0.01730 0.00427 -0.00440
F8 0.00080 -0.00055 -0.00254
F9 -0.01040 -0.00392 0.00646
F10 -0.00719 -0.00441 -0.00482
F11 0.00309 -0.00350 -0.00149
F12 0.00145 0.01408 0.00257
F13 0.00072 0.00094 0.00095
F14 0.00137 0.00002 -0.00015
F15 0.00078 0.00018 0.00079
F16 -0.00048 0.00040 0.00187
F17 0.00363 -0.00288 0.01094
F18 0.00093 0.00025 0.00022
F19 0.00131 0.00347 -0.00352
F20 0.00140 0.01223 0.00536
F21 0.00057 0.00168 -0.00458
F22 -0.00040 0.00115 0.00023
F23 0.00037 -0.00048 -0.00128
F24 -0.00556 -0.00461 -0.00137
F25 -0.00108 -0.00320 0.00745
F26 -0.00071 0.00588 -0.00379
F27 0.00060 -0.00039 -0.00120
F28 -0.09276 -0.05170 -0.03428
F29 0.01538 -0.00695 -0.00873
F30 0.00057 -0.00043 -0.00021
F31 0.00223 -0.00281 0.00712
F32 0.00075 0.00397 -0.00567
Ge1 -0.00526 0.00660 0.01136
Ge2 0.00118 0.00919 -0.01659
Sb1 -0.00840 0.01247 0.00572
Sb2 -0.00585 -0.01048 -0.00149
Sb3 -0.00198 -0.01312 0.00128
Bi1 0.04337 0.03200 0.01408
Bi2 0.01177 0.00791 -0.00189
Bi3 0.00238 0.00546 0.00069

F28 moved by -0.01499 -0.00049 0.00014; energy -91227.777111
F1 0.00042 -0.00103 0.00002
F2 -0.00078 0.00332 -0.01548
F3 -0.00085 -0.00128 0.00040
F4 -0.00197 0.00148 -0.00197
F5 -0.01209 0.00973 -0.00252
F6 -0.01444 0.00043 0.00081
F7 -0.01535 -0.00393 0.00404
F8 -0.00113 0.00114 -0.00042
F9 0.00627 0.00014 -0.00534
F10 0.00591 0.00445 0.00474
F11 -0.00192 0.00256 0.00219
F12 -0.00147 -0.01347 -0.00307
F13 0.00041 -0.00036 -0.00085
F14 0.00103 -0.00055 0.00014
F15 -0.00065 0.00151 -0.00160
F16 -0.00053 0.00271 -0.00097
F17 -0.00288 0.00290 -0.01114
F18 0.00094 -0.00174 -0.00047
F19 -0.00088 -0.00359 0.00308
F20 -0.00077 -0.01093 -0.00440
F21 0.00017 -0.00086 0.00328
F22 -0.00035 -0.00117 -0.00050
F23 -0.00102 0.00003 0.00123
F24 0.00410 0.00622 0.00005
F25 -0.00026 0.00305 -0.00263
F26 -0.00152 -0.00288 0.00404
F27 -0.00068 0.00030 0.00135
F28 0.08761 0.04367 0.03228
F29 -0.01421 0.00576 0.00709
F30 -0.00065 -0.00124 -0.00064
F31 -0.00297 0.00222 -0.00810
F32 -0.00041 -0.00318 0.00560
Ge1 0.00810 -0.00445 -0.00867
Ge2 0.00611 -0.01319 0.01686
Sb1 0.01046 -0.01058 -0.00498
Sb2 0.00031 0.00665 0.00040
Sb3 0.00539 0.01224 -0.00491
Bi1 -0.04166 -0.02580 -0.00941
Bi2 -0.01614 -0.00785 -0.00234
Bi3 -0.00164 -0.00238 0.00282

F28 moved by 0.00613 0.01369 0.00018; energy -91227.776699
F1 0.00103 0.00175 0.00009
F2 -0.00190 -0.00583 0.02153
F3 -0.00016 0.00194 -0.00004
F4 -0.00065 -0.00177 0.00278
F5 0.00405 -0.00946 -0.00356
F6 0.02300 -0.00033 0.00008
F7 0.02046 0.00611 -0.00542
F8 0.00065 -0.00251 -0.00021
F9 -0.00963 -0.00199 0.01164
F10 -0.01103 0.00150 0.00468
F11 0.00092 -0.00298 0.00160
F12 0.00221 0.01633 0.00287
F13 0.00073 0.00139 0.00108
F14 0.00151 0.00002 -0.00008
F15 0.00036 -0.00057 0.00264
F16 -0.00098 -0.00039 0.00229
F17 0.00437 -0.00416 0.01402
F18 0.00071 0.00036 0.00023
F19 0.00191 0.00346 -0.00438
F20 0.00157 0.01428 0.00614
F21 0.00188 0.00100 -0.00666
F22 -0.00028 0.00156 0.00020
F23 -0.00022 0.00152 -0.00167
F24 -0.01361 0.01780 -0.00220
F25 -0.00157 -0.00562 0.00785
F26 0.00291 0.01218 -0.00562
F27 -0.00032 0.00096 -0.00244
F28 -0.08078 -0.11606 -0.05269
F29 0.00472 -0.00844 -0.00752
F30 -0.00031 0.00146 0.00078
F31 0.00128 -0.00596 0.00732
F32 0.00119 0.00476 -0.00688
Ge1 -0.00052 0.00555 0.00693
Ge2 0.00106 0.01469 -0.01875
Sb1 0.00239 0.00572 0.00499
Sb2 -0.00641 -0.01355 -0.00097
Sb3 -0.00561 -0.01701 0.00472
Bi1 0.04627 0.05143 0.01937
Bi2 0.00561 0.02078 0.00042
Bi3 0.00317 0.01010 -0.00515

F28 moved by -0.00613 -0.01369 -0.00018; energy -91227.776821
F1 0.00038 -0.00165 0.00013
F2 -0.00038 0.00445 -0.01964
F3 -0.00075 -0.00202 0.00088
F4 -0.00247 0.00233 -0.00243
F5 -0.00324 0.00981 0.00209
F6 -0.02022 0.00045 0.00039
F7 -0.01832 -0.00573 0.00500
F8 -0.00099 0.00311 -0.00272
F9 0.00550 -0.00173 -0.01042
F10 0.00985 -0.00142 -0.00480
F11 0.00034 0.00194 -0.00097
F12 -0.00227 -0.01579 -0.00339
F13 0.00040 -0.00082 -0.00099
F14 0.00089 -0.00055 0.00006
F15 -0.00023 0.00227 -0.00346
F16 -0.00002 0.00351 -0.00140
F17 -0.00360 0.00415 -0.01409
F18 0.00116 -0.00186 -0.00048
F19 -0.00149 -0.00355 0.00394
F20 -0.00093 -0.01295 -0.00515
F21 -0.00117 -0.00014 0.00543
F22 -0.00047 -0.00158 -0.00047
F23 -0.00044 -0.00197 0.00163
F24 0.01169 -0.01555 0.00081
F25 0.00026 0.00552 -0.00301
F26 -0.00527 -0.00956 0.00594
F27 0.00024 -0.00107 0.00257
F28 0.07456 0.10703 0.05052
F29 -0.00427 0.00740 0.00605
F30 0.00023 -0.00313 -0.00161
F31 -0.00210 0.00528 -0.00836
F32 -0.00085 -0.00397 0.00682
Ge1 0.00342 -0.00355 -0.00445
Ge2 0.00622 -0.01867 0.01903
Sb1 -0.00036 -0.00345 -0.00419
Sb2 0.00086 0.00975 -0.00013
Sb3 0.00911 0.01606 -0.00843
Bi1 -0.04199 -0.04378 -0.01362
Bi2 -0.01090 -0.02156 -0.00580
Bi3 -0.00239 -0.00701 0.00869

F28 moved by 0.00633 0.00079 0.01357; energy -91227.777009
F1 0.00106 0.00136 0.00053
F2 -0.00164 -0.00513 0.01947
F3 0.00005 0.00047 0.00057
F4 0.00027 -0.00111 0.00321
F5 0.00983 -0.00902 -0.00261
F6 0.02322 -0.00043 0.00024
F7 0.01765 0.00470 -0.00475
F8 0.00011 -0.00189 0.00063
F9 -0.00642 0.00228 0.01164
F10 -0.01139 0.00453 0.00448
F11 0.00012 -0.00088 -0.00014
F12 0.00128 0.01275 0.00225
F13 0.00070 0.00100 0.00154
F14 0.00098 0.00047 0.00050
F15 0.00028 -0.00027 0.00368
F16 -0.00135 0.00043 0.00281
F17 0.00323 -0.00237 0.00967
F18 0.00058 0.00080 0.00091
F19 0.00079 0.00273 -0.00607
F20 0.00145 0.01500 0.00679
F21 -0.00330 -0.00427 0.00259
F22 -0.00110 0.00074 0.00054
F23 -0.00013 0.00094 -0.00175
F24 -0.00487 -0.00124 -0.00442
F25 0.00042 -0.00226 0.00991
F26 -0.00113 0.00417 -0.00611
F27 0.00041 0.00018 -0.00189
F28 -0.07079 -0.06418 -0.07270
F29 0.00659 -0.00679 -0.00947
F30 0.00053 0.00029 -0.00041
F31 0.00428 -0.00137 0.00857
F32 0.00055 0.00407 -0.00655
Ge1 -0.00018 0.00454 0.00813
Ge2 -0.00047 0.00816 -0.02138
Sb1 -0.00464 0.00670 0.01023
Sb2 -0.00598 -0.01181 -0.00425
Sb3 0.00125 -0.00646 0.00258
Bi1 0.01992 0.01870 0.02111
Bi2 0.01257 0.01899 0.02056
Bi3 0.00529 0.00550 -0.01066

F28 moved by -0.00633 -0.00079 -0.01357; energy -91227.777048
F1 0.00034 -0.00127 -0.00031
F2 -0.00065 0.00375 -0.01748
F3 -0.00096 -0.00056 0.00025
F4 -0.00338 0.00168 -0.00287
F5 -0.00938 0.00955 0.00112
F6 -0.02054 0.00058 0.00020
F7 -0.01568 -0.00437 0.00441
F8 -0.00044 0.00250 -0.00358
F9 0.00240 -0.00577 -0.01035
F10 0.01030 -0.00461 -0.00463
F11 0.00111 -0.00013 0.00077
F12 -0.00131 -0.01226 -0.00277
F13 0.00043 -0.00043 -0.00146
F14 0.00141 -0.00100 -0.00052
F15 -0.00015 0.00197 -0.00452
F16 0.00035 0.00269 -0.00192
F17 -0.00253 0.00244 -0.01003
F18 0.00129 -0.00231 -0.00117
F19 -0.00035 -0.00281 0.00569
F20 -0.00082 -0.01385 -0.00589
F21 0.00394 0.00502 -0.00388
F22 0.00035 -0.00077 -0.00083
F23 -0.00052 -0.00140 0.00173
F24 0.00339 0.00278 0.00311
F25 -0.00183 0.00208 -0.00525
F26 -0.00109 -0.00114 0.00642
F27 -0.00049 -0.00029 0.00205
F28 0.06805 0.05878 0.07284
F29 -0.00608 0.00579 0.00798
F30 -0.00061 -0.00198 -0.00044
F31 -0.00493 0.00085 -0.00950
F32 -0.00022 -0.00329 0.00648
Ge1 0.00306 -0.00251 -0.00566
Ge2 0.00776 -0.01225 0.02176
Sb1 0.00664 -0.00464 -0.00951
Sb2 0.00047 0.00806 0.00320
Sb3 0.00219 0.00557 -0.00615
Bi1 -0.01874 -0.01339 -0.01706
Bi2 -0.01834 -0.02065 -0.02644
Bi3 -0.00448 -0.00242 0.01420

F29 moved by 0.01499 0.00049 -0.00014; energy -91227.777355
F1 0.00116 -0.00055 -0.00008
F2 -0.00057 -0.00042 0.00078
F3 -0.00058 -0.00017 0.00020
F4 -0.00084 0.00068 -0.00092
F5 0.00256 0.00142 -0.00038
F6 0.02190 -0.00618 -0.01490
F7 -0.00055 0.00139 0.00078
F8 -0.00829 0.00163 -0.00340
F9 0.00308 -0.00048 -0.00456
F10 0.01046 0.00711 0.01132
F11 0.00130 -0.00024 0.00067
F12 -0.00060 -0.00441 -0.00119
F13 0.00066 0.00027 -0.00006
F14 0.00112 -0.00033 -0.00007
F15 -0.00127 0.00129 -0.00213
F16 -0.00087 0.00177 0.00067
F17 -0.00056 0.00045 -0.00217
F18 0.00082 -0.00066 -0.00023
F19 0.00378 -0.00226 0.00143
F20 0.00063 0.00075 0.00056
F21 0.00099 0.00086 -0.00059
F22 -0.00024 -0.00044 0.00002
F23 -0.00544 -0.00636 -0.00211
F24 0.00218 0.00009 0.00003
F25 -0.00035 0.00015 0.00213
F26 -0.00010 0.00123 -0.00001
F27 -0.00007 -0.00013 0.00022
F28 0.01285 -0.00480 -0.00076
F29 -0.05550 0.01532 0.00995
F30 0.00007 -0.00099 -0.00031
F31 -0.00175 -0.00079 -0.00462
F32 -0.00014 -0.00007 0.00128
Ge1 0.02875 0.00097 0.00649
Ge2 0.00393 -0.00305 0.00215
Sb1 -0.00221 -0.00112 -0.00106
Sb2 -0.00331 -0.00096 -0.00078
Sb3 -0.00046 0.00290 -0.00256
Bi1 0.00773 -0.00140 0.00313
Bi2 -0.01923 -0.00203 -0.00437
Bi3 -0.00100 -0.00045 0.00543

F29 moved by -0.01499 -0.00049 0.00014; energy -91227.777345
F1 0.00025 0.00066 0.00031
F2 -0.00173 -0.00099 0.00136
F3 -0.00033 0.00007 0.00063
F4 -0.00226 -0.00012 0.00128
F5 -0.00189 -0.00099 -0.00114
F6 -0.01863 0.00610 0.01491
F7 0.00249 -0.00104 -0.00113
F8 0.00798 -0.00121 0.00096
F9 -0.00715 -0.00323 0.00574
F10 -0.01176 -0.00730 -0.01174
F11 -0.00010 -0.00074 0.00002
F12 0.00056 0.00490 0.00067
F13 0.00047 0.00030 0.00017
F14 0.00128 -0.00020 0.00006
F15 0.00141 0.00042 0.00136
F16 -0.00014 0.00134 0.00023
F17 0.00129 -0.00042 0.00191
F18 0.00105 -0.00084 -0.00001
F19 -0.00326 0.00212 -0.00183
F20 0.00000 0.00060 0.00042
F21 -0.00030 -0.00004 -0.00068
F22 -0.00051 0.00041 -0.00030
F23 0.00472 0.00611 0.00216
F24 -0.00379 0.00169 -0.00136
F25 -0.00102 -0.00033 0.00264
F26 -0.00218 0.00172 0.00028
F27 -0.00002 0.00005 -0.00008
F28 -0.01659 -0.00103 -0.00096
F29 0.05645 -0.01704 -0.01262
F30 -0.00016 -0.00067 -0.00054
F31 0.00101 0.00019 0.00364
F32 0.00050 0.00087 -0.00137
Ge1 -0.02606 0.00179 -0.00286
Ge2 0.00336 -0.00094 -0.00187
Sb1 0.00445 0.00302 0.00184
Sb2 -0.00225 -0.00288 -0.00032
Sb3 0.00396 -0.00369 -0.00109
Bi1 -0.00869 0.00467 0.00016
Bi2 0.01577 0.00316 0.00127
Bi3 0.00180 0.00352 -0.00214

F29 moved by 0.00613 0.01369 0.00018; energy -91227.777113
F1 -0.00061 0.00124 0.00067
F2 -0.00068 -0.00170 0.00261
F3 -0.00015 0.00040 0.00060
F4 -0.00143 -0.00035 0.00134
F5 0.00210 -0.00106 -0.00199
F6 -0.00318 -0.00427 0.00091
F7 0.00433 0.00347 -0.00031
F8 -0.00335 -0.00450 -0.01471
F9 -0.01226 -0.00402 0.01174
F10 0.01916 0.00384 0.01285
F11 0.00074 -0.00024 0.00042
F12 0.00101 0.00689 0.00110
F13 0.00036 0.00062 0.00029
F14 0.00111 0.00038 0.00013
F15 -0.00037 -0.00240 0.00507
F16 -0.00054 0.00098 0.00124
F17 0.00153 -0.00083 0.00273
F18 0.00080 -0.00040 0.00000
F19 0.00006 0.00032 -0.00151
F20 0.00065 0.00186 0.00086
F21 0.00026 -0.00065 -0.00093
F22 -0.00065 0.00041 0.00039
F23 -0.00671 0.02775 0.01343
F24 -0.00599 0.00272 -0.00233
F25 -0.00017 -0.00101 0.00387
F26 0.00009 0.00230 -0.00130
F27 0.00056 0.00214 -0.00111
F28 -0.00123 -0.00910 -0.00430
F29 -0.00544 -0.09155 -0.06599
F30 0.00040 0.00122 -0.00047
F31 -0.00072 -0.00203 0.00280
F32 0.00027 0.00198 -0.00290
Ge1 0.00717 0.05947 0.04352
Ge2 0.00217 0.00073 -0.00565
Sb1 -0.00243 -0.00657 0.00325
Sb2 -0.00144 -0.00639 0.00002
Sb3 0.00051 -0.00411 -0.00135
Bi1 0.01070 0.01041 -0.00281
Bi2 -0.00930 0.00522 0.00165
Bi3 0.00269 0.00684 -0.00383

F29 moved by -0.00613 -0.01369 -0.00018; energy -91227.777117
F1 0.00202 -0.00112 -0.00045
F2 -0.00163 0.00029 -0.00045
F3 -0.00076 -0.00049 0.00023
F4 -0.00166 0.00089 -0.00097
F5 -0.00142 0.00143 0.00045
F6 0.00589 0.00446 -0.00033
F7 -0.00236 -0.00304 -0.00001
F8 0.00297 0.00481 0.01213
F9 0.00804 0.00029 -0.01038
F10 -0.02069 -0.00388 -0.01328
F11 0.00046 -0.00076 0.00026
F12 -0.00104 -0.00635 -0.00161
F13 0.00078 -0.00005 -0.00018
F14 0.00129 -0.00091 -0.00014
F15 0.00052 0.00412 -0.00585
F16 -0.00048 0.00212 -0.00034
F17 -0.00080 0.00085 -0.00298
F18 0.00107 -0.00111 -0.00024
F19 0.00036 -0.00039 0.00106
F20 -0.00002 -0.00048 0.00013
F21 0.00043 0.00146 -0.00037
F22 -0.00010 -0.00043 -0.00067
F23 0.00634 -0.02901 -0.01384
F24 0.00432 -0.00095 0.00098
F25 -0.00120 0.00082 0.00092
F26 -0.00239 0.00066 0.00156
F27 -0.00066 -0.00225 0.00125
F28 -0.00187 0.00310 0.00249
F29 0.00569 0.09195 0.06763
F30 -0.00049 -0.00288 -0.00037
F31 -0.00004 0.00138 -0.00383
F32 0.00009 -0.00117 0.00279
Ge1 -0.00374 -0.05819 -0.04401
Ge2 0.00513 -0.00468 0.00591
Sb1 0.00464 0.00857 -0.00246
Sb2 -0.00413 0.00253 -0.00110
Sb3 0.00302 0.00324 -0.00226
Bi1 -0.01168 -0.00697 0.00609
Bi2 0.00598 -0.00415 -0.00481
Bi3 -0.00188 -0.00372 0.00706

F29 moved by 0.00633 0.00079 0.01357; energy -91227.776297
F1 -0.00004 0.00071 0.00051
F2 -0.00062 -0.00175 0.00356
F3 -0.00012 0.00032 0.00084
F4 -0.00415 0.00029 0.00263
F5 0.00139 -0.00127 -0.00220
F6 -0.00927 0.00132 0.00208
F7 0.00364 0.00245 -0.00084
F8 -0.00180 -0.02178 0.05313
F9 -0.01051 -0.00453 0.00992
F10 0.02203 0.00902 0.01207
F11 0.00161 -0.00118 0.00238
F12 0.00098 0.00514 0.00100
F13 0.00042 -0.00013 0.00093
F14 0.00161 -0.00098 0.00048
F15 -0.00061 0.00111 0.00503
F16 0.00175 0.00158 0.00205
F17 0.00120 0.00064 0.00212
F18 0.00098 -0.00235 0.00028
F19 0.00289 -0.00061 -0.00100
F20 0.00062 0.00125 0.00066
F21 0.00034 0.00232 0.00096
F22 -0.00024 0.00024 0.00087
F23 -0.00426 0.01240 0.00020
F24 -0.00574 0.00216 -0.00215
F25 0.00008 -0.00053 0.00389
F26 -0.00013 0.00219 -0.00141
F27 0.00007 0.00126 -0.00125
F28 -0.00267 -0.00751 -0.00621
F29 -0.01289 -0.06306 -0.20432
F30 0.00015 -0.00012 -0.00064
F31 -0.00308 0.00364 0.01746
F32 0.00066 0.00126 -0.00364
Ge1 0.00423 0.06882 0.12903
Ge2 0.00090 -0.00306 -0.01193
Sb1 -0.00082 -0.00237 0.00341
Sb2 -0.00290 -0.00121 -0.00085
Sb3 -0.00140 -0.00275 -0.00421
Bi1 0.01968 -0.01233 -0.00233
Bi2 -0.00839 0.00414 0.00525
Bi3 0.00438 0.00524 -0.01775

F29 moved by -0.00633 -0.00079 -0.01357; energy -91227.776264
F1 0.00144 -0.00060 -0.00027
F2 -0.00169 0.00032 -0.00137
F3 -0.00079 -0.00042 -0.00002
F4 0.00106 0.00027 -0.00226
F5 -0.00075 0.00167 0.00068
F6 0.01221 -0.00119 -0.00155
F7 -0.00174 -0.00211 0.00049
F8 0.00162 0.02330 -0.05775
F9 0.00658 0.00087 -0.00887
F10 -0.02397 -0.00941 -0.01262
F11 -0.00042 0.00022 -0.00175
F12 -0.00102 -0.00471 -0.00154
F13 0.00071 0.00071 -0.00083
F14 0.00078 0.00048 -0.00049
F15 0.00076 0.00058 -0.00579
F16 -0.00277 0.00153 -0.00115
F17 -0.00050 -0.00057 -0.00244
F18 0.00089 0.00089 -0.00053
F19 -0.00242 0.00050 0.00057
F20 0.00000 0.00012 0.00034
F21 0.00035 -0.00155 -0.00227
F22 -0.00051 -0.00028 -0.00116
F23 0.00367 -0.01285 -0.00008
F24 0.00412 -0.00039 0.00082
F25 -0.00146 0.00035 0.00090
F26 -0.00216 0.00076 0.00167
F27 -0.00017 -0.00136 0.00140
F28 -0.00037 0.00154 0.00446
F29 0.01177 0.06864 0.21431
F30 -0.00024 -0.00155 -0.00021
F31 0.00212 -0.00415 -0.01788
F32 -0.00032 -0.00045 0.00358
Ge1 0.00055 -0.07380 -0.13694
Ge2 0.00638 -0.00099 0.01215
Sb1 0.00305 0.00433 -0.00259
Sb2 -0.00264 -0.00268 -0.00028
Sb3 0.00492 0.00199 0.00063
Bi1 -0.02050 0.01534 0.00579
Bi2 0.00506 -0.00313 -0.00853
Bi3 -0.00365 -0.00219 0.02135

F30 moved by 0.01499 0.00049 -0.00014; energy -91227.777460
F1 0.00076 0.00003 -0.00007
F2 -0.00113 -0.00071 0.00134
F3 0.00355 -0.00197 -0.00219
F4 -0.00134 0.00028 0.00026
F5 -0.00097 0.00063 -0.00057
F6 0.00224 0.00043 0.00012
F7 0.01287 0.01473 0.00644
F8 -0.00012 0.00041 -0.00141
F9 -0.00051 -0.00345 0.00037
F10 -0.00138 0.00004 -0.00010
F11 -0.00463 -0.00114 0.00015
F12 0.00172 0.00087 -0.00002
F13 0.00017 0.00056 0.00171
F14 0.00098 -0.00042 -0.00017
F15 0.00004 0.00102 -0.00092
F16 -0.00072 0.00162 0.00042
F17 0.00075 0.00053 -0.00030
F18 0.00104 -0.00082 0.00015
F19 0.00114 -0.00027 -0.00015
F20 0.00071 0.00093 0.00108
F21 0.00043 -0.00056 -0.00112
F22 0.00047 -0.00002 -0.00026
F23 -0.00026 0.00271 -0.00273
F24 0.01064 -0.01291 -0.01156
F25 -0.00082 -0.00029 0.00239
F26 0.00396 -0.00295 0.00128
F27 -0.00405 0.00105 0.00276
F28 -0.00093 -0.00349 -0.00049
F29 0.00039 0.00000 -0.00059
F30 -0.04029 -0.01913 -0.01097
F31 -0.00024 -0.00032 -0.00018
F32 0.00120 0.00056 -0.00017
Ge1 0.00195 -0.00120 0.00216
Ge2 0.00334 -0.00267 0.00034
Sb1 0.02892 0.01948 0.01544
Sb2 -0.00319 -0.00174 -0.00149
Sb3 -0.00470 0.00158 -0.00063
Bi1 -0.01100 0.00179 0.00156
Bi2 -0.00206 0.00205 -0.00289
Bi3 0.00108 0.00278 0.00099

F30 moved by -0.01499 -0.00049 0.00014; energy -91227.777463
F1 0.00065 0.00008 0.00030
F2 -0.00117 -0.00070 0.00081
F3 -0.00457 0.00193 0.00312
F4 -0.00175 0.00027 0.00009
F5 0.00161 -0.00016 -0.00092
F6 0.00071 -0.00032 0.00031
F7 -0.01120 -0.01479 -0.00699
F8 -0.00019 0.00019 -0.00155
F9 -0.00353 -0.00027 0.00079
F10 0.00014 -0.00005 -0.00004
F11 0.00580 0.00032 0.00047
F12 -0.00175 -0.00040 -0.00051
F13 0.00095 0.00001 -0.00160
F14 0.00142 -0.00010 0.00016
F15 0.00010 0.00069 0.00010
F16 -0.00030 0.00150 0.00047
F17 -0.00002 -0.00049 0.00003
F18 0.00084 -0.00066 -0.00039
F19 -0.00070 0.00019 -0.00028
F20 -0.00008 0.00043 -0.00009
F21 0.00025 0.00137 -0.00017
F22 -0.00122 0.00000 -0.00002
F23 -0.00039 -0.00314 0.00266
F24 -0.01204 0.01438 0.00993
F25 -0.00055 0.00011 0.00238
F26 -0.00640 0.00606 -0.00107
F27 0.00399 -0.00112 -0.00256
F28 -0.00221 -0.00246 -0.00128
F29 0.00021 -0.00103 -0.00093
F30 0.04002 0.01541 0.00868
F31 -0.00052 -0.00027 -0.00083
F32 -0.00085 0.00025 0.00009
Ge1 0.00078 0.00330 0.00045
Ge2 0.00394 -0.00131 -0.00004
Sb1 -0.02622 -0.01521 -0.01281
Sb2 -0.00239 -0.00211 0.00038
Sb3 0.00823 -0.00242 -0.00299
Bi1 0.01004 0.00131 0.00161
Bi2 -0.00135 -0.00101 -0.00028
Bi3 -0.00027 0.00027 0.00251

F30 moved by 0.00613 0.01369 0.00018; energy -91227.775832
F1 0.00055 -0.00048 0.00057
F2 -0.00104 0.00002 0.00099
F3 -0.00131 -0.00062 0.00050
F4 -0.00237 0.00059 0.00017
F5 -0.00086 0.00504 0.00244
F6 0.00274 0.00122 -0.00005
F7 0.01429 0.00958 0.00583
F8 0.00002 0.00120 -0.00262
F9 -0.00196 -0.00265 -0.00071
F10 -0.00188 0.00076 -0.00042
F11 -0.00368 0.02001 -0.00484
F12 0.00040 -0.00130 -0.00079
F13 0.00063 -0.00020 0.00493
F14 0.00110 -0.00161 -0.00026
F15 0.00005 0.00225 -0.00192
F16 0.00024 0.00208 -0.00027
F17 0.00062 0.00027 -0.00064
F18 0.00156 -0.00184 0.00030
F19 0.00001 0.00109 -0.00047
F20 0.00066 0.00080 0.00131
F21 0.00017 0.00246 -0.00015
F22 0.00001 0.00034 -0.00009
F23 0.00124 0.00506 -0.00581
F24 -0.00348 -0.00259 -0.00070
F25 -0.00076 0.00052 0.00211
F26 -0.00462 0.00293 -0.00068
F27 -0.00139 -0.00335 0.00143
F28 -0.00100 -0.00104 0.00014
F29 0.00013 0.00180 0.00000
F30 -0.02550 -0.26580 -0.17744
F31 -0.00039 0.00076 -0.00078
F32 0.00036 -0.00042 0.00131
Ge1 0.00140 -0.00593 0.00450
Ge2 0.00292 -0.00394 0.00061
Sb1 0.02223 0.23867 0.16963
Sb2 -0.00318 0.00267 -0.00568
Sb3 0.00371 -0.00205 -0.00265
Bi1 -0.00454 -0.00140 0.00356
Bi2 -0.00023 -0.00427 -0.00153
Bi3 0.00310 -0.00059 0.00819

F30 moved by -0.00613 -0.01369 -0.00018; energy -91227.775796
F1 0.00086 0.00058 -0.00034
F2 -0.00126 -0.00144 0.00117
F3 0.00044 0.00049 0.00031
F4 -0.00070 -0.00003 0.00018
F5 0.00151 -0.00457 -0.00394
F6 0.00022 -0.00110 0.00049
F7 -0.01289 -0.00954 -0.00638
F8 -0.00034 -0.00060 -0.00033
F9 -0.00209 -0.00102 0.00186
F10 0.00063 -0.00077 0.00028
F11 0.00503 -0.02176 0.00574
F12 -0.00043 0.00176 0.00027
F13 0.00050 0.00076 -0.00478
F14 0.00129 0.00110 0.00023
F15 0.00009 -0.00055 0.00109
F16 -0.00128 0.00104 0.00118
F17 0.00010 -0.00022 0.00036
F18 0.00031 0.00036 -0.00055
F19 0.00044 -0.00119 0.00004
F20 -0.00002 0.00057 -0.00031
F21 0.00051 -0.00169 -0.00115
F22 -0.00075 -0.00037 -0.00020
F23 -0.00184 -0.00546 0.00564
F24 0.00187 0.00452 -0.00056
F25 -0.00061 -0.00070 0.00267
F26 0.00233 -0.00002 0.00095
F27 0.00129 0.00338 -0.00131
F28 -0.00214 -0.00489 -0.00191
F29 0.00047 -0.00282 -0.00151
F30 0.02461 0.27731 0.18962
F31 -0.00038 -0.00134 -0.00023
F32 -0.00001 0.00123 -0.00138
Ge1 0.00133 0.00802 -0.00188
Ge2 0.00437 -0.00006 -0.00031
Sb1 -0.01894 -0.24917 -0.18185
Sb2 -0.00238 -0.00650 0.00459
Sb3 -0.00025 0.00132 -0.00096
Bi1 0.00367 0.00445 -0.00039
Bi2 -0.00320 0.00534 -0.00165
Bi3 -0.00234 0.00360 -0.00477

F30 moved by 0.00633 0.00079 0.01357; energy -91227.776362
F1 -0.00011 0.00007 0.00115
F2 -0.00108 -0.00039 0.00172
F3 -0.00325 0.00089 0.00055
F4 -0.00118 0.00039 0.00057
F5 -0.00081 0.00560 0.00032
F6 0.00144 0.00011 0.00044
F7 0.01079 0.01002 -0.00021
F8 -0.00009 0.00019 -0.00076
F9 0.00021 -0.00343 -0.00109
F10 -0.00080 -0.00028 0.00004
F11 -0.00164 -0.00805 -0.00460
F12 0.00049 -0.00054 -0.00113
F13 0.00110 0.00169 0.00856
F14 0.00145 -0.00092 0.00161
F15 0.00000 0.00058 0.00048
F16 -0.00080 0.00158 0.00061
F17 0.00028 -0.00001 -0.00040
F18 0.00229 -0.00118 0.00126
F19 0.00059 0.00027 -0.00090
F20 0.00132 0.00118 0.00212
F21 0.00028 0.00083 -0.00082
F22 -0.00025 0.00030 -0.00011
F23 -0.00170 -0.00259 0.00112
F24 -0.00532 0.00225 -0.00498
F25 -0.00077 0.00023 0.00314
F26 0.00149 -0.00034 -0.00130
F27 0.00036 0.00611 0.01200
F28 -0.00113 -0.00197 -0.00080
F29 0.00043 -0.00030 -0.00091
F30 -0.02246 -0.19242 -0.18367
F31 -0.00049 0.00033 -0.00110
F32 0.00039 0.00006 0.00122
Ge1 0.00154 0.00198 0.00063
Ge2 0.00388 -0.00266 -0.00099
Sb1 0.02216 0.17979 0.17166
Sb2 -0.00415 -0.00039 -0.01039
Sb3 0.00232 -0.00197 0.00182
Bi1 -0.00469 -0.00025 0.00630
Bi2 -0.00150 -0.00116 -0.00222
Bi3 -0.00059 0.00437 -0.00096

F30 moved by -0.00633 -0.00079 -0.01357; energy -91227.776350
F1 0.00151 0.00004 -0.00092
F2 -0.00122 -0.00102 0.00044
F3 0.00234 -0.00100 0.00024
F4 -0.00191 0.00016 -0.00022
F5 0.00146 -0.00518 -0.00181
F6 0.00150 -0.00001 0.00000
F7 -0.00914 -0.00990 -0.00008
F8 -0.00023 0.00040 -0.00220
F9 -0.00424 -0.00028 0.00223
F10 -0.00044 0.00026 -0.00017
F11 0.00280 0.00719 0.00528
F12 -0.00052 0.00100 0.00060
F13 0.00007 -0.00101 -0.00818
F14 0.00095 0.00038 -0.00161
F15 0.00014 0.00112 -0.00129
F16 -0.00023 0.00154 0.00028
F17 0.00044 0.00005 0.00012
F18 -0.00043 -0.00032 -0.00151
F19 -0.00015 -0.00036 0.00047
F20 -0.00069 0.00020 -0.00111
F21 0.00040 -0.00004 -0.00048
F22 -0.00050 -0.00033 -0.00019
F23 0.00108 0.00215 -0.00115
F24 0.00374 -0.00039 0.00376
F25 -0.00060 -0.00042 0.00164
F26 -0.00380 0.00331 0.00159
F27 -0.00049 -0.00638 -0.01239
F28 -0.00201 -0.00397 -0.00097
F29 0.00017 -0.00073 -0.00060
F30 0.02156 0.20140 0.18830
F31 -0.00027 -0.00091 0.00008
F32 -0.00005 0.00074 -0.00127
Ge1 0.00119 0.00014 0.00194
Ge2 0.00340 -0.00133 0.00130
Sb1 -0.01888 -0.18850 -0.17633
Sb2 -0.00137 -0.00346 0.00922
Sb3 0.00115 0.00118 -0.00538
Bi1 0.00376 0.00333 -0.00311
Bi2 -0.00193 0.00222 -0.00100
Bi3 0.00139 -0.00127 0.00448

F31 moved by 0.01499 0.00049 -0.00014; energy -91227.777232
F1 0.00082 -0.00008 0.00038
F2 -0.00337 -0.00367 0.01151
F3 -0.00038 0.00072 0.00001
F4 0.00194 -0.00597 -0.01415
F5 0.00033 0.00074 -0.00055
F6 0.00136 0.00023 0.00022
F7 -0.00148 -0.00028 -0.00027
F8 0.00002 0.00055 -0.00161
F9 0.00474 -0.00811 -0.00086
F10 -0.00031 0.00000 0.00053
F11 0.00155 0.00036 -0.00051
F12 -0.00052 -0.00229 -0.00148
F13 0.00050 0.00007 0.00002
F14 0.00212 0.00045 0.00070
F15 0.00056 0.00098 -0.00041
F16 0.02745 0.00768 0.01394
F17 -0.00521 0.01850 0.00429
F18 0.00112 -0.00061 0.00020
F19 0.00085 -0.00059 0.00015
F20 0.00013 -0.00013 0.00079
F21 0.00374 0.00220 -0.00064
F22 0.00061 -0.00040 -0.00086
F23 -0.00028 -0.00034 0.00013
F24 0.00117 0.00058 -0.00029
F25 -0.00136 0.00037 0.00602
F26 -0.00078 0.00133 0.00063
F27 0.00005 -0.00017 0.00042
F28 0.00088 -0.00254 0.00284
F29 -0.00109 -0.00034 -0.00302
F30 0.00009 -0.00086 -0.00058
F31 -0.07031 -0.02994 -0.05201
F32 -0.00014 -0.00137 0.00363
Ge1 0.00077 0.00085 0.00044
Ge2 0.04633 0.01674 0.03751
Sb1 -0.00035 -0.00003 0.00089
Sb2 -0.00283 -0.00083 -0.00291
Sb3 -0.00101 -0.00131 -0.00068
Bi1 0.01040 0.00897 -0.00206
Bi2 -0.00284 -0.00068 -0.00804
Bi3 -0.01528 -0.00076 0.00566

F31 moved by -0.01499 -0.00049 0.00014; energy -91227.777244
F1 0.00060 0.00018 -0.00015
F2 0.00098 0.00226 -0.00947
F3 -0.00052 -0.00084 0.00082
F4 -0.00483 0.00658 0.01464
F5 0.00032 -0.00033 -0.00097
F6 0.00159 -0.00011 0.00022
F7 0.00339 0.00061 -0.00007
F8 -0.00034 0.00005 -0.00133
F9 -0.00892 0.00466 0.00200
F10 -0.00094 -0.00001 -0.00067
F11 -0.00036 -0.00133 0.00116
F12 0.00048 0.00273 0.00095
F13 0.00063 0.00051 0.00008
F14 0.00027 -0.00095 -0.00070
F15 -0.00041 0.00071 -0.00040
F16 -0.02767 -0.00439 -0.01258
F17 0.00570 -0.01858 -0.00460
F18 0.00074 -0.00087 -0.00044
F19 -0.00041 0.00050 -0.00059
F20 0.00049 0.00150 0.00019
F21 -0.00316 -0.00148 -0.00067
F22 -0.00137 0.00035 0.00057
F23 -0.00036 -0.00011 -0.00018
F24 -0.00272 0.00118 -0.00104
F25 -0.00003 -0.00056 -0.00128
F26 -0.00151 0.00162 -0.00037
F27 -0.00015 0.00006 -0.00027
F28 -0.00406 -0.00337 -0.00471
F29 0.00168 -0.00069 0.00153
F30 -0.00018 -0.00082 -0.00027
F31 0.06963 0.02888 0.04910
F32 0.00048 0.00216 -0.00366
Ge1 0.00195 0.00125 0.00215
Ge2 -0.03935 -0.02027 -0.03578
Sb1 0.00259 0.00200 -0.00008
Sb2 -0.00273 -0.00304 0.00178
Sb3 0.00455 0.00061 -0.00291
Bi1 -0.01149 -0.00616 0.00536
Bi2 -0.00056 0.00177 0.00495
Bi3 0.01597 0.00375 -0.00230

F31 moved by 0.00613 0.01369 0.00018; energy -91227.776602
F1 0.00082 0.00088 -0.00025
F2 -0.00490 -0.00101 -0.01022
F3 -0.00024 0.00200 0.00005
F4 -0.00416 -0.00495 0.00067
F5 0.00052 -0.00095 -0.00107
F6 0.00133 -0.00008 0.00042
F7 0.00227 0.00036 -0.00062
F8 0.00003 -0.00068 -0.00057
F9 -0.00407 -0.00308 0.00088
F10 -0.00052 -0.00013 0.00023
F11 0.00087 -0.00068 0.00026
F12 0.00030 0.00330 0.00021
F13 0.00076 0.00180 -0.00129
F14 0.00229 0.00035 0.00011
F15 0.00036 0.00031 -0.00026
F16 0.01008 -0.00034 0.00616
F17 0.01012 0.04576 0.01857
F18 0.00094 -0.00028 -0.00039
F19 0.00026 0.00043 -0.00002
F20 0.00051 0.00164 0.00024
F21 0.00363 0.00150 -0.00078
F22 -0.00067 0.00073 -0.00012
F23 -0.00041 0.00024 0.00032
F24 -0.00487 0.00164 -0.00105
F25 -0.00068 -0.00207 0.00583
F26 -0.00056 0.00222 0.00013
F27 -0.00021 0.00026 -0.00003
F28 -0.00257 -0.00731 0.00089
F29 -0.00067 -0.00192 0.00282
F30 -0.00004 0.00019 0.00007
F31 -0.05306 -0.14526 -0.08873
F32 0.00078 0.00274 -0.00393
Ge1 0.00130 0.00124 -0.00144
Ge2 0.04872 0.06945 0.08280
Sb1 0.00159 0.00026 0.00052
Sb2 -0.00408 -0.00715 0.00256
Sb3 -0.00013 -0.00766 -0.00217
Bi1 0.00112 0.03800 -0.01315
Bi2 -0.00177 0.00291 -0.00062
Bi3 -0.00502 0.00536 0.00298

F31 moved by -0.00613 -0.01369 -0.00018; energy -91227.776630
F1 0.00059 -0.00078 0.00048
F2 0.00261 -0.00034 0.01227
F3 -0.00067 -0.00209 0.00077
F4 0.00122 0.00540 -0.00052
F5 0.00013 0.00135 -0.00044
F6 0.00162 0.00020 0.00001
F7 -0.00039 -0.00006 0.00028
F8 -0.00034 0.00128 -0.00238
F9 0.00006 -0.00065 0.00028
F10 -0.00072 0.00012 -0.00037
F11 0.00032 -0.00030 0.00041
F12 -0.00035 -0.00287 -0.00075
F13 0.00038 -0.00124 0.00141
F14 0.00012 -0.00088 -0.00012
F15 -0.00022 0.00140 -0.00056
F16 -0.01103 0.00337 -0.00522
F17 -0.00899 -0.04372 -0.01797
F18 0.00093 -0.00122 0.00014
F19 0.00017 -0.00051 -0.00043
F20 0.00012 -0.00025 0.00075
F21 -0.00302 -0.00071 -0.00052
F22 -0.00009 -0.00076 -0.00016
F23 -0.00023 -0.00068 -0.00037
F24 0.00326 0.00013 -0.00027
F25 -0.00070 0.00187 -0.00106
F26 -0.00175 0.00073 0.00012
F27 0.00011 -0.00037 0.00018
F28 -0.00061 0.00137 -0.00269
F29 0.00129 0.00093 -0.00425
F30 -0.00006 -0.00187 -0.00093
F31 0.05128 0.14173 0.08377
F32 -0.00042 -0.00194 0.00387
Ge1 0.00142 0.00083 0.00405
Ge2 -0.04039 -0.07300 -0.07824
Sb1 0.00067 0.00176 0.00027
Sb2 -0.00151 0.00331 -0.00371
Sb3 0.00372 0.00688 -0.00139
Bi1 -0.00263 -0.03421 0.01532
Bi2 -0.00163 -0.00184 -0.00246
Bi3 0.00574 -0.00234 0.00045

F31 moved by 0.00633 0.00079 0.01357; energy -91227.776029
F1 0.00100 -0.00075 0.00108
F2 0.00407 -0.01132 0.03717
F3 -0.00086 0.00091 -0.00076
F4 -0.02254 0.00901 0.01606
F5 0.00005 0.00247 0.00077
F6 -0.00092 -0.00013 0.00236
F7 -0.00454 -0.00102 -0.00013
F8 -0.00065 -0.00073 0.00191
F9 0.00542 -0.00363 -0.00837
F10 0.00190 0.00036 0.00204
F11 0.00100 0.00142 -0.00275
F12 -0.00181 -0.00801 -0.00400
F13 0.00035 -0.00063 -0.00001
F14 0.00192 0.00177 0.00196
F15 0.00002 0.00070 0.00094
F16 0.02849 0.00738 0.00877
F17 0.00189 0.03031 -0.00457
F18 -0.00018 0.00047 0.00134
F19 -0.00009 -0.00126 0.00069
F20 -0.00023 -0.00184 0.00169
F21 0.00233 0.00057 -0.00194
F22 0.00059 -0.00078 -0.00174
F23 -0.00050 0.00022 0.00129
F24 0.00885 -0.00062 0.00060
F25 0.00087 0.00172 0.01058
F26 -0.00073 0.00054 0.00126
F27 0.00050 -0.00038 0.00152
F28 0.00616 0.00171 0.00626
F29 -0.00392 0.00416 0.01741
F30 0.00031 -0.00119 -0.00116
F31 -0.07958 -0.08553 -0.21616
F32 -0.00119 -0.00524 0.01140
Ge1 0.00248 -0.00182 -0.01065
Ge2 0.06133 0.04814 0.13525
Sb1 -0.00202 -0.00134 0.00069
Sb2 -0.00119 0.00248 -0.00855
Sb3 0.00179 0.00196 0.00337
Bi1 -0.00093 0.01548 0.00757
Bi2 -0.00613 -0.00247 -0.02244
Bi3 -0.00330 -0.00308 0.00925

F31 moved by -0.00633 -0.00079 -0.01357; energy -91227.776128
F1 0.00040 0.00086 -0.00087
F2 -0.00624 0.00946 -0.03409
F3 -0.00004 -0.00102 0.00160
F4 0.01910 -0.00832 -0.01558
F5 0.00058 -0.00206 -0.00229
F6 0.00388 0.00024 -0.00193
F7 0.00650 0.00134 -0.00021
F8 0.00034 0.00134 -0.00490
F9 -0.00942 -0.00009 0.00960
F10 -0.00314 -0.00038 -0.00218
F11 0.00019 -0.00241 0.00343
F12 0.00179 0.00857 0.00351
F13 0.00079 0.00121 0.00008
F14 0.00047 -0.00229 -0.00199
F15 0.00013 0.00100 -0.00178
F16 -0.02886 -0.00415 -0.00778
F17 -0.00129 -0.03015 0.00394
F18 0.00205 -0.00196 -0.00160
F19 0.00052 0.00118 -0.00110
F20 0.00086 0.00318 -0.00071
F21 -0.00163 0.00022 0.00066
F22 -0.00136 0.00076 0.00147
F23 -0.00014 -0.00068 -0.00133
F24 -0.01051 0.00239 -0.00193
F25 -0.00226 -0.00187 -0.00587
F26 -0.00156 0.00241 -0.00097
F27 -0.00060 0.00028 -0.00138
F28 -0.00939 -0.00760 -0.00818
F29 0.00474 -0.00527 -0.01945
F30 -0.00040 -0.00047 0.00033
F31 0.07293 0.07673 0.20078
F32 0.00154 0.00606 -0.01153
Ge1 0.00024 0.00396 0.01331
Ge2 -0.04807 -0.04480 -0.11953
Sb1 0.00430 0.00332 0.00004
Sb2 -0.00437 -0.00634 0.00755
Sb3 0.00172 -0.00280 -0.00705
Bi1 -0.00048 -0.01150 -0.00554
Bi2 0.00274 0.00352 0.01920
Bi3 0.00394 0.00614 -0.00573

F32 moved by 0.01499 0.00049 -0.00014; energy -91227.777360
F1 0.00185 -0.01178 0.01027
F2 -0.00112 0.00027 0.00064
F3 -0.00028 -0.00024 0.00078
F4 -0.00065 -0.00008 -0.00020
F5 0.00115 0.00087 -0.00037
F6 0.00144 -0.00035 0.00028
F7 0.00619 -0.00047 0.00515
F8 0.00016 -0.00689 -0.00348
F9 -0.00084 -0.00195 -0.00097
F10 -0.00044 0.00011 0.00012
F11 0.00138 -0.00011 -0.00016
F12 -0.00050 -0.00037 -0.00054
F13 -0.00087 0.00111 -0.00074
F14 -0.00298 0.00020 0.00473
F15 0.00039 -0.00022 -0.00052
F16 -0.00116 0.00173 0.00052
F17 0.00019 0.00005 -0.00080
F18 0.00840 -0.00234 -0.01711
F19 0.00007 -0.00011 -0.00020
F20 0.00104 0.01695 -0.00214
F21 0.00047 -0.00003 -0.00089
F22 -0.00014 -0.00002 -0.00036
F23 0.00002 -0.00077 0.00007
F24 0.01139 0.00157 -0.00765
F25 0.00018 0.00128 0.00283
F26 -0.00135 0.00164 0.00064
F27 0.00171 -0.00029 0.00095
F28 -0.00085 -0.00196 -0.00064
F29 -0.00004 -0.00019 0.00000
F30 0.00098 -0.00113 -0.00067
F31 -0.00083 0.00071 -0.00218
F32 -0.05337 -0.01503 0.03540
Ge1 0.00087 0.00357 0.00003
Ge2 0.00288 -0.00310 0.00047
Sb1 -0.00937 0.00054 -0.00037
Sb2 0.02933 0.01692 -0.02965
Sb3 0.00193 0.00026 -0.00228
Bi1 0.00267 -0.00052 0.00675
Bi2 -0.00239 -0.00470 -0.00281
Bi3 0.00251 0.00490 0.00512

F32 moved by -0.01499 -0.00049 0.00014; energy -91227.777351
F1 -0.00045 0.01208 -0.01016
F2 -0.00118 -0.00170 0.00151
F3 -0.00063 0.00014 0.00005
F4 -0.00243 0.00063 0.00055
F5 -0.00050 -0.00048 -0.00115
F6 0.00151 0.00046 0.00016
F7 -0.00414 0.00079 -0.00533
F8 -0.00053 0.00746 0.00051
F9 -0.00320 -0.00174 0.00213
F10 -0.00080 -0.00013 -0.00026
F11 -0.00018 -0.00089 0.00085
F12 0.00047 0.00084 0.00001
F13 0.00198 -0.00055 0.00089
F14 0.00538 -0.00070 -0.00467
F15 -0.00024 0.00191 -0.00030
F16 0.00014 0.00138 0.00037
F17 0.00054 -0.00002 0.00054
F18 -0.00633 0.00084 0.01643
F19 0.00037 0.00002 -0.00023
F20 -0.00047 -0.01540 0.00311
F21 0.00021 0.00082 -0.00040
F22 -0.00061 -0.00001 0.00008
F23 -0.00065 0.00032 -0.00012
F24 -0.01341 0.00019 0.00663
F25 -0.00156 -0.00148 0.00193
F26 -0.00095 0.00131 -0.00037
F27 -0.00181 0.00019 -0.00081
F28 -0.00229 -0.00400 -0.00112
F29 0.00066 -0.00085 -0.00151
F30 -0.00109 -0.00053 -0.00017
F31 0.00007 -0.00130 0.00118
F32 0.05451 0.01614 -0.03619
Ge1 0.00185 -0.00146 0.00259
Ge2 0.00441 -0.00087 -0.00016
Sb1 0.01165 0.00145 0.00113
Sb2 -0.03549 -0.02147 0.02949
Sb3 0.00159 -0.00105 -0.00134
Bi1 -0.00367 0.00370 -0.00382
Bi2 -0.00103 0.00582 -0.00036
Bi3 -0.00169 -0.00185 -0.00169

F32 moved by 0.00613 0.01369 0.00018; energy -91227.776865
F1 -0.00777 0.00396 -0.00750
F2 -0.00113 0.00206 -0.00040
F3 -0.00087 -0.00005 -0.00022
F4 -0.00089 0.00028 -0.00055
F5 0.00025 0.00155 0.00002
F6 -0.00033 0.00121 0.00039
F7 0.00074 -0.00183 0.00205
F8 -0.00749 0.01356 0.00489
F9 0.00388 -0.00260 -0.00496
F10 0.00102 0.00150 0.00015
F11 0.00119 -0.00040 0.00021
F12 -0.00056 -0.00159 0.00056
F13 0.00124 0.00143 -0.00408
F14 -0.00016 -0.00565 0.00485
F15 -0.00037 0.00320 0.00038
F16 -0.00103 0.00189 0.00021
F17 -0.00081 -0.00006 -0.00317
F18 0.00513 -0.00785 -0.00849
F19 0.00003 0.00023 -0.00006
F20 0.01191 0.03329 -0.00481
F21 0.00059 0.00138 -0.00055
F22 -0.00020 0.00022 -0.00053
F23 -0.00077 0.00090 0.00046
F24 0.00743 -0.00028 -0.00404
F25 0.00043 0.00188 0.00231
F26 -0.00133 0.00213 0.00093
F27 0.00119 -0.00110 0.00168
F28 0.00178 0.00023 0.00118
F29 -0.00029 0.00130 0.00045
F30 0.00054 -0.00182 -0.00087
F31 -0.00223 0.00315 -0.00597
F32 -0.03104 -0.12025 0.11299
Ge1 0.00321 -0.00712 0.00041
Ge2 0.00413 -0.00474 0.00423
Sb1 -0.00412 0.00340 -0.00180
Sb2 0.02083 0.08779 -0.09865
Sb3 0.00254 -0.00130 -0.00193
Bi1 -0.00330 -0.00062 0.01384
Bi2 -0.00418 -0.01296 -0.00553
Bi3 0.00084 0.00371 0.00193

F32 moved by -0.00613 -0.01369 -0.00018; energy -91227.776865
F1 0.00905 -0.00395 0.00773
F2 -0.00118 -0.00347 0.00254
F3 -0.00003 -0.00005 0.00106
F4 -0.00222 0.00028 0.00091
F5 0.00038 -0.00112 -0.00153
F6 0.00328 -0.00111 0.00004
F7 0.00115 0.00215 -0.00243
F8 0.00742 -0.01324 -0.00804
F9 -0.00801 -0.00108 0.00618
F10 -0.00224 -0.00152 -0.00029
F11 0.00000 -0.00058 0.00045
F12 0.00052 0.00206 -0.00110
F13 -0.00013 -0.00090 0.00423
F14 0.00254 0.00520 -0.00474
F15 0.00052 -0.00152 -0.00122
F16 0.00003 0.00123 0.00068
F17 0.00156 0.00011 0.00295
F18 -0.00331 0.00628 0.00832
F19 0.00041 -0.00033 -0.00036
F20 -0.01079 -0.03075 0.00554
F21 0.00009 -0.00058 -0.00073
F22 -0.00055 -0.00025 0.00024
F23 0.00014 -0.00136 -0.00051
F24 -0.00911 0.00211 0.00276
F25 -0.00182 -0.00207 0.00244
F26 -0.00097 0.00081 -0.00064
F27 -0.00131 0.00099 -0.00154
F28 -0.00492 -0.00618 -0.00291
F29 0.00090 -0.00235 -0.00196
F30 -0.00064 0.00014 0.00003
F31 0.00149 -0.00378 0.00502
F32 0.03072 0.11837 -0.10694
Ge1 -0.00052 0.00927 0.00222
Ge2 0.00315 0.00075 -0.00395
Sb1 0.00644 -0.00143 0.00258
Sb2 -0.02618 -0.08955 0.09175
Sb3 0.00099 0.00055 -0.00170
Bi1 0.00233 0.00366 -0.01089
Bi2 0.00081 0.01398 0.00231
Bi3 0.00000 -0.00076 0.00149

F32 moved by 0.00633 0.00079 0.01357; energy -91227.776597
F1 0.00841 -0.01599 0.00838
F2 -0.00109 -0.00153 0.00162
F3 0.00101 -0.00020 0.00244
F4 -0.00364 0.00048 0.00143
F5 0.00092 -0.00140 -0.00192
F6 0.00117 -0.00072 -0.00073
F7 0.01215 0.00064 0.00489
F8 -0.00201 0.00403 -0.00422
F9 -0.01233 -0.00118 0.01058
F10 -0.00041 -0.00042 -0.00088
F11 0.00109 -0.00160 0.00308
F12 0.00097 0.00507 0.00393
F13 -0.00156 -0.00294 0.00468
F14 -0.00067 0.00810 0.02265
F15 0.00078 -0.00009 -0.00109
F16 0.00131 0.00225 0.00137
F17 0.00271 0.00013 0.00540
F18 -0.00923 0.00221 0.00578
F19 0.00039 0.00041 -0.00023
F20 -0.00222 -0.00119 -0.00725
F21 0.00029 0.00141 0.00079
F22 -0.00057 0.00026 0.00111
F23 0.00026 -0.00121 -0.00128
F24 -0.00666 0.00110 -0.00052
F25 0.00006 0.00072 0.00256
F26 -0.00102 0.00189 0.00017
F27 0.00021 0.00090 -0.00193
F28 -0.00619 -0.00698 -0.00469
F29 0.00142 -0.00368 -0.00446
F30 0.00025 0.00039 0.00069
F31 0.00299 -0.00544 0.00883
F32 0.00316 0.08563 -0.17777
Ge1 -0.00018 0.00458 0.00776
Ge2 0.00036 -0.00265 -0.00851
Sb1 -0.00335 -0.00053 0.00157
Sb2 -0.00443 -0.07604 0.13714
Sb3 -0.00111 -0.00437 -0.00776
Bi1 0.00887 0.00938 -0.01051
Bi2 -0.00016 0.00489 0.00386
Bi3 0.00804 -0.00633 -0.00699

F32 moved by -0.00633 -0.00079 -0.01357; energy -91227.776566
F1 -0.00720 0.01647 -0.00816
F2 -0.00120 0.00008 0.00057
F3 -0.00191 0.00011 -0.00161
F4 0.00055 0.00007 -0.00104
F5 -0.00026 0.00178 0.00038
F6 0.00178 0.00083 0.00116
F7 -0.00985 -0.00032 -0.00503
F8 0.00165 -0.00328 0.00136
F9 0.00808 -0.00247 -0.00926
F10 -0.00083 0.00041 0.00073
F11 0.00012 0.00061 -0.00242
F12 -0.00101 -0.00450 -0.00436
F13 0.00269 0.00348 -0.00450
F14 0.00304 -0.00879 -0.02342
F15 -0.00064 0.00180 0.00030
F16 -0.00232 0.00085 -0.00045
F17 -0.00196 -0.00009 -0.00558
F18 0.01116 -0.00368 -0.00583
F19 0.00005 -0.00050 -0.00022
F20 0.00275 0.00221 0.00833
F21 0.00039 -0.00063 -0.00209
F22 -0.00019 -0.00029 -0.00139
F23 -0.00089 0.00075 0.00123
F24 0.00507 0.00068 -0.00089
F25 -0.00143 -0.00091 0.00226
F26 -0.00127 0.00106 0.00007
F27 -0.00031 -0.00099 0.00204
F28 0.00295 0.00097 0.00282
F29 -0.00079 0.00259 0.00287
F30 -0.00033 -0.00206 -0.00155
F31 -0.00367 0.00471 -0.00965
F32 -0.00526 -0.09129 0.18571
Ge1 0.00291 -0.00251 -0.00508
Ge2 0.00690 -0.00131 0.00862
Sb1 0.00549 0.00248 -0.00066
Sb2 0.00134 0.07884 -0.14663
Sb3 0.00461 0.00353 0.00416
Bi1 -0.00969 -0.00639 0.01392
Bi2 -0.00326 -0.00369 -0.00696
Bi3 -0.00728 0.00940 0.01026

Ge1 moved by 0.01499 0.00049 -0.00014; energy -91227.774405
F1 -0.00320 0.00530 0.00193
F2 -0.00842 -0.00112 0.00089
F3 -0.00012 -0.00038 0.00129
F4 -0.00479 -0.00229 0.00574
F5 -0.00442 -0.00341 -0.00326
F6 0.15334 0.02035 -0.01871
F7 0.00170 -0.00039 -0.00049
F8 0.02713 -0.00891 -0.00206
F9 -0.00206 -0.00148 0.00158
F10 0.07911 0.01848 0.01901
F11 0.00021 -0.00049 -0.00122
F12 -0.00083 0.00129 -0.00073
F13 -0.00078 0.00035 0.00074
F14 0.00127 0.00148 0.00054
F15 0.02515 0.00030 -0.00123
F16 -0.00131 0.00250 -0.00167
F17 -0.00058 0.00004 0.00039
F18 0.00122 -0.00011 -0.00060
F19 -0.00743 0.00205 -0.00409
F20 -0.00507 -0.00080 -0.00051
F21 -0.00076 -0.00056 -0.00111
F22 0.00071 0.00032 -0.00235
F23 0.02297 -0.01680 0.00764
F24 -0.00196 0.00112 -0.00095
F25 -0.00607 0.00055 0.00037
F26 -0.00686 0.00191 0.00302
F27 0.00128 -0.00225 0.00176
F28 -0.00815 -0.00208 0.00042
F29 0.02782 -0.00538 -0.01076
F30 0.00046 -0.00132 -0.00040
F31 -0.00096 -0.00008 0.00104
F32 -0.00031 0.00241 -0.00158
Ge1 -0.45069 -0.00011 0.00941
Ge2 0.01743 -0.00217 0.00050
Sb1 0.00043 0.00886 0.00206
Sb2 0.00766 -0.00906 -0.00104
Sb3 0.00902 -0.00330 0.00086
Bi1 -0.00274 -0.00758 -0.00550
Bi2 0.15458 -0.00062 -0.00437
Bi3 -0.01399 0.00337 0.00343

Ge1 moved by -0.01499 -0.00049 0.00014; energy -91227.774382
F1 0.00459 -0.00511 -0.00167
F2 0.00612 -0.00033 0.00124
F3 -0.00079 0.00028 -0.00048
F4 0.00173 0.00280 -0.00530
F5 0.00501 0.00378 0.00171
F6 -0.12833 -0.01745 0.01758
F7 0.00022 0.00072 0.00014
F8 -0.02716 0.00834 -0.00056
F9 -0.00195 -0.00220 -0.00044
F10 -0.09824 -0.02040 -0.02063
F11 0.00097 -0.00048 0.00183
F12 0.00080 -0.00078 0.00020
F13 0.00191 0.00024 -0.00063
F14 0.00110 -0.00196 -0.00055
F15 -0.02506 0.00188 0.00213
F16 0.00025 0.00059 0.00260
F17 0.00131 -0.00001 -0.00064
F18 0.00065 -0.00132 0.00036
F19 0.00777 -0.00212 0.00360
F20 0.00571 0.00219 0.00151
F21 0.00144 0.00130 -0.00026
F22 -0.00147 -0.00035 0.00206
F23 -0.02428 0.01960 -0.00919
F24 0.00033 0.00063 -0.00039
F25 0.00472 -0.00072 0.00439
F26 0.00460 0.00103 -0.00276
F27 -0.00140 0.00215 -0.00163
F28 0.00507 -0.00386 -0.00219
F29 -0.02699 0.00360 0.00771
F30 -0.00057 -0.00036 -0.00045
F31 0.00020 -0.00051 -0.00199
F32 0.00064 -0.00157 0.00150
Ge1 0.44967 -0.00023 -0.00295
Ge2 -0.01012 -0.00176 -0.00033
Sb1 0.00184 -0.00681 -0.00120
Sb2 -0.01316 0.00500 -0.00011
Sb3 -0.00545 0.00249 -0.00434
Bi1 0.00193 0.01058 0.00862
Bi2 -0.15829 0.00163 0.00111
Bi3 0.01468 -0.00051 0.00036

Ge1 moved by 0.00613 0.01369 0.00018; energy -91227.773531
F1 0.00820 -0.00410 -0.00212
F2 -0.00501 0.00221 -0.00115
F3 -0.00053 -0.00020 -0.00001
F4 -0.00740 0.00039 0.00375
F5 -0.00422 -0.00403 -0.00207
F6 0.08049 0.03292 -0.01065
F7 -0.00381 -0.00481 0.00015
F8 -0.00336 0.10896 -0.00312
F9 -0.00233 -0.00507 0.00165
F10 0.03198 0.03304 0.00922
F11 0.00173 -0.00527 0.00501
F12 0.00001 -0.00407 -0.00068
F13 0.00179 -0.00130 -0.00019
F14 0.00269 -0.00629 0.00103
F15 0.00958 0.04885 0.01568
F16 0.00133 0.00330 -0.00051
F17 -0.00084 -0.00129 -0.00054
F18 0.00160 -0.00801 0.00131
F19 -0.00188 0.00295 -0.00100
F20 -0.00139 -0.00129 -0.00035
F21 0.00062 0.00868 0.00058
F22 0.00067 0.00036 -0.00261
F23 -0.01597 0.27314 -0.11401
F24 0.00259 -0.00425 0.00118
F25 -0.00240 0.00197 0.00007
F26 -0.00512 0.00273 0.00234
F27 -0.00207 -0.00939 0.00383
F28 0.00080 -0.00026 0.00081
F29 0.00958 0.05643 0.06725
F30 -0.00163 -0.00707 0.00167
F31 -0.00085 0.00010 -0.00286
F32 0.00256 -0.00808 0.00232
Ge1 -0.16468 -0.54667 0.07168
Ge2 0.01260 -0.00512 0.00325
Sb1 0.01009 0.03544 -0.00745
Sb2 -0.01347 0.02234 -0.00072
Sb3 0.00221 -0.00421 -0.00086
Bi1 -0.01689 0.02070 0.01440
Bi2 0.07360 -0.01341 -0.00337
Bi3 -0.00085 -0.01028 -0.05290

Ge1 moved by -0.00613 -0.01369 -0.00018; energy -91227.773455
F1 -0.00688 0.00423 0.00239
F2 0.00271 -0.00362 0.00326
F3 -0.00037 0.00009 0.00084
F4 0.00429 0.00019 -0.00335
F5 0.00476 0.00450 0.00054
F6 -0.07289 -0.03338 0.01075
F7 0.00576 0.00514 -0.00054
F8 0.00125 -0.09936 -0.00375
F9 -0.00171 0.00139 -0.00050
F10 -0.03677 -0.03277 -0.00959
F11 -0.00055 0.00432 -0.00440
F12 -0.00004 0.00454 0.00016
F13 -0.00066 0.00187 0.00030
F14 -0.00031 0.00583 -0.00102
F15 -0.00932 -0.04652 -0.01574
F16 -0.00237 -0.00018 0.00140
F17 0.00156 0.00134 0.00027
F18 0.00031 0.00656 -0.00152
F19 0.00232 -0.00306 0.00063
F20 0.00204 0.00261 0.00132
F21 0.00007 -0.00789 -0.00191
F22 -0.00143 -0.00041 0.00235
F23 0.01958 -0.29123 0.12423
F24 -0.00426 0.00604 -0.00253
F25 0.00101 -0.00211 0.00467
F26 0.00287 0.00018 -0.00207
F27 0.00197 0.00940 -0.00378
F28 -0.00392 -0.00559 -0.00251
F29 -0.00970 -0.05686 -0.06611
F30 0.00153 0.00541 -0.00254
F31 0.00009 -0.00067 0.00189
F32 -0.00220 0.00886 -0.00238
Ge1 0.16466 0.55667 -0.07810
Ge2 -0.00524 0.00108 -0.00295
Sb1 -0.00774 -0.03355 0.00847
Sb2 0.00791 -0.02618 -0.00045
Sb3 0.00128 0.00352 -0.00277
Bi1 0.01589 -0.01782 -0.01117
Bi2 -0.07701 0.01437 0.00006
Bi3 0.00152 0.01308 0.05614

Ge1 moved by 0.00633 0.00079 0.01357; energy -91227.773930
F1 0.00198 0.00005 0.00280
F2 -0.00404 -0.00089 0.00265
F3 -0.00060 -0.00161 -0.00284
F4 0.00670 0.00069 -0.00070
F5 -0.00303 -0.00042 -0.00050
F6 0.05044 0.00634 0.01467
F7 -0.00141 -0.00212 -0.00028
F8 0.01461 -0.02824 0.03081
F9 0.01515 0.00315 -0.01853
F10 0.04531 0.00952 0.03261
F11 -0.00222 0.00338 -0.00973
F12 -0.00212 -0.00461 -0.00410
F13 0.00066 0.00130 -0.00122
F14 -0.00158 0.00543 0.00226
F15 0.00837 0.05315 0.13962
F16 -0.00925 0.00309 -0.00336
F17 -0.00144 0.00071 -0.00525
F18 0.00067 0.00480 0.00192
F19 -0.00881 0.00221 -0.00540
F20 -0.00119 0.00190 0.00255
F21 -0.00091 -0.00540 -0.01186
F22 -0.00095 -0.00185 -0.00766
F23 0.02096 -0.12368 0.07880
F24 0.00219 0.00130 -0.00036
F25 -0.00327 0.00001 0.00411
F26 -0.00270 0.00150 -0.00031
F27 0.00214 0.00036 0.00345
F28 0.00494 -0.00091 0.00235
F29 0.01499 0.04368 0.13299
F30 0.00077 0.00160 -0.00145
F31 -0.00144 -0.00243 -0.01151
F32 -0.00100 0.00034 0.00642
Ge1 -0.18778 0.05777 -0.48173
Ge2 0.01109 -0.00182 0.01324
Sb1 0.00067 -0.00232 0.00382
Sb2 -0.00137 -0.00921 -0.00808
Sb3 0.01226 0.00563 0.02739
Bi1 -0.03168 0.03666 0.02756
Bi2 0.06333 -0.00371 -0.01948
Bi3 -0.01044 -0.05535 0.06431

Ge1 moved by -0.00633 -0.00079 -0.01357; energy -91227.773841
F1 -0.00058 0.00007 -0.00259
F2 0.00177 -0.00052 -0.00055
F3 -0.00032 0.00152 0.00367
F4 -0.00978 -0.00014 0.00102
F5 0.00363 0.00086 -0.00098
F6 -0.04607 -0.00608 -0.01513
F7 0.00333 0.00244 -0.00005
F8 -0.01480 0.02948 -0.03366
F9 -0.01927 -0.00686 0.01976
F10 -0.04993 -0.00982 -0.03228
F11 0.00340 -0.00439 0.01041
F12 0.00208 0.00515 0.00360
F13 0.00048 -0.00071 0.00129
F14 0.00397 -0.00596 -0.00230
F15 -0.00700 -0.05486 -0.15596
F16 0.00827 -0.00003 0.00426
F17 0.00218 -0.00069 0.00498
F18 0.00121 -0.00626 -0.00219
F19 0.00905 -0.00225 0.00495
F20 0.00183 -0.00055 -0.00158
F21 0.00158 0.00615 0.01049
F22 0.00017 0.00185 0.00742
F23 -0.02233 0.12074 -0.07977
F24 -0.00382 0.00046 -0.00096
F25 0.00191 -0.00019 0.00062
F26 0.00037 0.00143 0.00065
F27 -0.00225 -0.00047 -0.00330
F28 -0.00806 -0.00499 -0.00404
F29 -0.01623 -0.03766 -0.12371
F30 -0.00086 -0.00326 0.00063
F31 0.00070 0.00179 0.01052
F32 0.00134 0.00049 -0.00649
Ge1 0.19368 -0.05779 0.49072
Ge2 -0.00391 -0.00212 -0.01284
Sb1 0.00161 0.00435 -0.00313
Sb2 -0.00419 0.00531 0.00706
Sb3 -0.00854 -0.00654 -0.03103
Bi1 0.03073 -0.03360 -0.02451
Bi2 -0.06675 0.00472 0.01611
Bi3 0.01140 0.05893 -0.06111

Ge2 moved by 0.01499 0.00049 -0.00014; energy -91227.774345
F1 0.00094 -0.00169 -0.00037
F2 0.02412 0.01414 -0.00241
F3 -0.00134 -0.00021 0.00044
F4 0.07612 -0.00960 -0.03896
F5 0.00228 0.00020 -0.00024
F6 0.00097 -0.00293 0.00473
F7 0.00294 0.00029 0.00062
F8 -0.00521 0.00000 -0.00164
F9 -0.01004 -0.00009 -0.00314
F10 -0.00308 0.00095 -0.00352
F11 -0.00399 -0.00335 0.00225
F12 0.00062 0.00368 0.00121
F13 -0.00009 -0.00098 0.00032
F14 -0.00785 -0.00501 -0.00254
F15 -0.00579 -0.00043 -0.00076
F16 0.16562 -0.03670 -0.04592
F17 0.02746 0.00170 0.00246
F18 -0.00585 0.00154 -0.00004
F19 -0.00083 0.00097 0.00050
F20 0.00041 0.00202 0.00162
F21 -0.00473 -0.00260 -0.00192
F22 -0.00368 0.00345 0.00220
F23 -0.00152 -0.00097 -0.00012
F24 -0.00379 0.00121 -0.00162
F25 0.03643 0.02211 0.02723
F26 -0.00200 0.00202 -0.00112
F27 0.00001 0.00018 0.00062
F28 -0.00350 -0.00409 -0.00385
F29 0.00057 -0.00206 -0.00375
F30 -0.00034 -0.00158 0.00001
F31 0.04224 0.03052 0.03803
F32 -0.00069 0.00123 -0.00326
Ge1 0.01501 0.00453 0.00294
Ge2 -0.46069 -0.01252 -0.00951
Sb1 0.00246 0.00416 -0.00571
Sb2 0.00536 0.00446 0.00351
Sb3 0.01078 -0.00347 -0.00526
Bi1 -0.00332 -0.01571 0.02765
Bi2 -0.01968 -0.00911 0.00327
Bi3 0.13371 0.01378 0.01603

Ge2 moved by -0.01499 -0.00049 0.00014; energy -91227.774262
F1 0.00047 0.00179 0.00059
F2 -0.02621 -0.01365 0.00367
F3 0.00044 0.00013 0.00039
F4 -0.09439 0.01172 0.04447
F5 -0.00167 0.00022 -0.00126
F6 0.00196 0.00307 -0.00435
F7 -0.00100 0.00003 -0.00097
F8 0.00486 0.00059 -0.00130
F9 0.00603 -0.00362 0.00439
F10 0.00188 -0.00096 0.00333
F11 0.00516 0.00235 -0.00156
F12 -0.00066 -0.00318 -0.00172
F13 0.00121 0.00152 -0.00022
F14 0.01014 0.00437 0.00246
F15 0.00594 0.00212 -0.00008
F16 -0.14642 0.03608 0.04146
F17 -0.02672 -0.00393 -0.00160
F18 0.00774 -0.00302 -0.00021
F19 0.00125 -0.00107 -0.00088
F20 0.00022 -0.00071 -0.00064
F21 0.00546 0.00342 0.00064
F22 0.00290 -0.00344 -0.00246
F23 0.00088 0.00052 0.00006
F24 0.00216 0.00057 0.00031
F25 -0.03837 -0.02242 -0.02241
F26 -0.00029 0.00091 0.00143
F27 -0.00012 -0.00028 -0.00047
F28 0.00037 -0.00185 0.00211
F29 0.00006 0.00101 0.00219
F30 0.00025 -0.00010 -0.00085
F31 -0.04266 -0.03147 -0.04011
F32 0.00104 -0.00041 0.00313
Ge1 -0.01232 -0.00244 -0.00022
Ge2 0.46298 0.01166 0.01095
Sb1 -0.00021 -0.00215 0.00642
Sb2 -0.01088 -0.00815 -0.00449
Sb3 -0.00721 0.00259 0.00154
Bi1 0.00262 0.01871 -0.02440
Bi2 0.01631 0.01031 -0.00682
Bi3 -0.13320 -0.01085 -0.01254

Ge2 moved by 0.00613 0.01369 0.00018; energy -91227.773851
F1 -0.00155 -0.00449 -0.00001
F2 0.01427 0.16579 -0.03641
F3 0.00032 -0.00578 0.00210
F4 0.03049 0.02122 -0.01248
F5 0.00043 0.00448 -0.00144
F6 -0.00211 -0.00009 0.00351
F7 0.00052 -0.00017 0.00288
F8 -0.00273 0.00331 -0.00347
F9 0.00024 0.00335 0.00048
F10 0.00173 0.00228 0.00046
F11 -0.00191 -0.00050 0.00126
F12 0.00100 -0.00205 0.00183
F13 -0.00135 -0.00861 0.00239
F14 -0.00886 -0.00675 -0.00335
F15 -0.00205 0.00248 -0.00152
F16 0.04200 0.01711 -0.00975
F17 0.01493 0.20308 -0.07104
F18 -0.00093 -0.00224 -0.00052
F19 -0.00009 -0.00165 0.00124
F20 -0.00062 -0.00470 0.00376
F21 -0.00260 -0.00064 -0.00080
F22 0.00191 -0.00145 -0.00076
F23 -0.00073 -0.00200 0.00023
F24 -0.00192 0.00068 -0.00144
F25 0.02983 0.06801 0.04441
F26 -0.00186 -0.00080 0.00174
F27 0.00028 -0.00093 -0.00055
F28 0.00707 0.00836 0.00255
F29 -0.00061 0.00187 -0.00292
F30 -0.00073 -0.00278 -0.00056
F31 0.03196 0.07629 0.05105
F32 -0.00111 -0.00145 -0.00165
Ge1 0.00685 -0.00047 0.00255
Ge2 -0.17802 -0.49286 0.07855
Sb1 0.00440 0.00459 -0.00255
Sb2 0.00951 0.02937 0.00131
Sb3 -0.00010 0.01474 -0.00529
Bi1 -0.01566 -0.04074 -0.01146
Bi2 -0.01736 -0.03689 -0.04210
Bi3 0.04514 -0.00896 0.00772

Ge2 moved by -0.00613 -0.01369 -0.00018; energy -91227.773856
F1 0.00295 0.00459 0.00019
F2 -0.01599 -0.17973 0.04631
F3 -0.00118 0.00564 -0.00122
F4 -0.03398 -0.02025 0.01295
F5 0.00020 -0.00404 -0.00005
F6 0.00504 0.00018 -0.00311
F7 0.00143 0.00052 -0.00323
F8 0.00240 -0.00271 0.00052
F9 -0.00432 -0.00700 0.00067
F10 -0.00292 -0.00232 -0.00060
F11 0.00308 -0.00044 -0.00061
F12 -0.00102 0.00258 -0.00233
F13 0.00247 0.00928 -0.00236
F14 0.01102 0.00617 0.00326
F15 0.00223 -0.00081 0.00068
F16 -0.04348 -0.01450 0.01073
F17 -0.01588 -0.18991 0.06205
F18 0.00273 0.00082 0.00026
F19 0.00052 0.00154 -0.00163
F20 0.00123 0.00597 -0.00282
F21 0.00333 0.00141 -0.00049
F22 -0.00268 0.00139 0.00050
F23 0.00010 0.00153 -0.00028
F24 0.00026 0.00112 0.00010
F25 -0.03087 -0.06812 -0.03711
F26 -0.00042 0.00371 -0.00141
F27 -0.00038 0.00084 0.00068
F28 -0.01025 -0.01433 -0.00432
F29 0.00124 -0.00294 0.00138
F30 0.00063 0.00113 -0.00026
F31 -0.03371 -0.07739 -0.05567
F32 0.00145 0.00230 0.00147
Ge1 -0.00419 0.00264 0.00009
Ge2 0.18787 0.48878 -0.07657
Sb1 -0.00211 -0.00270 0.00329
Sb2 -0.01489 -0.03322 -0.00207
Sb3 0.00354 -0.01546 0.00152
Bi1 0.01477 0.04369 0.01482
Bi2 0.01404 0.03823 0.03891
Bi3 -0.04424 0.01185 -0.00425

Ge2 moved by 0.00633 0.00079 0.01357; energy -91227.773632
F1 0.00029 0.00013 0.00043
F2 0.00871 -0.06134 0.04995
F3 -0.00044 0.00182 -0.00008
F4 0.01820 0.00031 0.02136
F5 0.00511 -0.00722 -0.00964
F6 0.01027 -0.00045 -0.00036
F7 0.00792 0.00202 -0.00387
F8 -0.00322 0.00019 -0.00082
F9 -0.01441 0.00002 0.00360
F10 -0.01229 0.00187 -0.00498
F11 0.00032 -0.00136 -0.00092
F12 0.00130 0.00798 0.00034
F13 0.00040 0.00093 0.00369
F14 -0.00367 -0.00298 0.00143
F15 -0.00148 -0.00025 0.00307
F16 0.03890 -0.00387 0.01836
F17 0.01219 -0.07922 0.06646
F18 -0.00087 0.00073 0.00092
F19 0.00310 0.00322 -0.00821
F20 0.00144 0.00837 0.00271
F21 -0.00387 -0.00147 -0.00112
F22 -0.00116 0.00112 0.00110
F23 -0.00098 -0.00011 -0.00256
F24 -0.00951 0.00159 -0.00519
F25 0.05303 0.07551 0.13796
F26 -0.00197 0.00702 -0.01030
F27 0.00044 -0.00045 -0.00312
F28 -0.01690 -0.01485 -0.01592
F29 0.00229 -0.00747 -0.01463
F30 -0.00004 -0.00081 -0.00150
F31 0.04749 0.07624 0.11896
F32 -0.00018 0.00479 -0.01023
Ge1 0.00760 0.00512 0.01468
Ge2 -0.20742 0.06338 -0.51777
Sb1 -0.00299 0.00765 0.01725
Sb2 0.00053 -0.00527 -0.00164
Sb3 0.00277 -0.00685 0.00545
Bi1 0.03237 -0.03835 0.07946
Bi2 -0.00940 -0.04261 0.08173
Bi3 0.03611 0.00493 -0.01606

Ge2 moved by -0.00633 -0.00079 -0.01357; energy -91227.773580
F1 0.00111 -0.00003 -0.00019
F2 -0.01149 0.05847 -0.04788
F3 -0.00047 -0.00189 0.00088
F4 -0.02032 0.00012 -0.02123
F5 -0.00447 0.00761 0.00809
F6 -0.00730 0.00055 0.00084
F7 -0.00604 -0.00171 0.00352
F8 0.00284 0.00039 -0.00208
F9 0.01047 -0.00374 -0.00250
F10 0.01101 -0.00186 0.00481
F11 0.00088 0.00042 0.00150
F12 -0.00135 -0.00754 -0.00089
F13 0.00073 -0.00036 -0.00361
F14 0.00601 0.00245 -0.00139
F15 0.00160 0.00194 -0.00384
F16 -0.04095 0.00713 -0.01766
F17 -0.01094 0.08156 -0.06677
F18 0.00271 -0.00218 -0.00114
F19 -0.00266 -0.00329 0.00774
F20 -0.00080 -0.00700 -0.00169
F21 0.00460 0.00225 -0.00020
F22 0.00042 -0.00116 -0.00141
F23 0.00033 -0.00033 0.00252
F24 0.00795 0.00016 0.00386
F25 -0.05012 -0.06911 -0.11729
F26 -0.00030 -0.00405 0.01052
F27 -0.00054 0.00034 0.00327
F28 0.01378 0.00892 0.01416
F29 -0.00168 0.00645 0.01316
F30 -0.00005 -0.00086 0.00065
F31 -0.05428 -0.08419 -0.13544
F32 0.00051 -0.00403 0.01023
Ge1 -0.00475 -0.00303 -0.01219
Ge2 0.21678 -0.06732 0.51818
Sb1 0.00520 -0.00567 -0.01640
Sb2 -0.00603 0.00149 0.00046
Sb3 0.00072 0.00603 -0.00894
Bi1 -0.03353 0.04182 -0.07695
Bi2 0.00574 0.04322 -0.08434
Bi3 -0.03532 -0.00198 0.01962

Sb1 moved by 0.01499 0.00049 -0.00014; energy -91227.772785
F1 -0.00261 -0.00018 0.00191
F2 -0.00118 0.00041 0.00086
F3 -0.00209 0.00247 0.00168
F4 -0.00203 0.00021 -0.00061
F5 0.02891 0.00240 0.00133
F6 0.00084 -0.00124 0.00051
F7 0.21711 0.01250 -0.02220
F8 -0.00114 -0.00121 -0.00363
F9 -0.01083 0.00591 -0.00281
F10 0.00115 0.00025 0.00042
F11 0.02711 -0.00446 0.00651
F12 -0.00906 -0.00069 -0.00053
F13 0.00012 0.00057 -0.00095
F14 0.00077 -0.00037 0.00024
F15 0.00022 0.00000 0.00043
F16 0.00052 0.00152 0.00122
F17 -0.00295 -0.00344 0.00236
F18 -0.00107 -0.00098 -0.00277
F19 -0.00090 0.00034 -0.00060
F20 -0.00283 0.00133 -0.00220
F21 0.00067 0.00299 0.00005
F22 -0.00146 0.00005 -0.00002
F23 0.00202 -0.00676 0.00324
F24 0.25424 0.02410 -0.04329
F25 0.00082 0.00227 0.00505
F26 -0.00383 0.00632 0.00148
F27 0.03771 -0.02941 0.05242
F28 -0.01093 0.00287 -0.00301
F29 -0.00299 -0.00320 -0.00135
F30 0.02732 0.01503 0.01237
F31 -0.00196 0.00092 -0.00341
F32 -0.01030 -0.00057 -0.00001
Ge1 0.00052 0.01252 0.00032
Ge2 0.00499 0.00119 -0.00510
Sb1 -0.66553 -0.02098 -0.01116
Sb2 0.01180 -0.00262 0.00375
Sb3 0.01346 -0.00873 -0.00698
Bi1 0.11419 0.00231 0.00585
Bi2 -0.00707 -0.01200 -0.00354
Bi3 -0.00372 -0.00162 0.01214

Sb1 moved by -0.01499 -0.00049 0.00014; energy -91227.772756
F1 0.00401 0.00027 -0.00165
F2 -0.00113 -0.00182 0.00128
F3 0.00118 -0.00260 -0.00088
F4 -0.00101 0.00035 0.00094
F5 -0.02815 -0.00050 -0.00194
F6 0.00208 0.00132 -0.00008
F7 -0.24045 -0.01542 0.02563
F8 0.00081 0.00183 0.00073
F9 0.00671 -0.00948 0.00390
F10 -0.00234 -0.00025 -0.00056
F11 -0.02622 0.00453 -0.00716
F12 0.00900 0.00109 -0.00005
F13 0.00101 0.00000 0.00108
F14 0.00162 -0.00012 -0.00020
F15 -0.00008 0.00169 -0.00124
F16 -0.00157 0.00159 -0.00030
F17 0.00368 0.00352 -0.00265
F18 0.00293 -0.00049 0.00256
F19 0.00135 -0.00048 0.00019
F20 0.00346 -0.00002 0.00321
F21 0.00003 -0.00223 -0.00136
F22 0.00072 -0.00010 -0.00028
F23 -0.00261 0.00626 -0.00326
F24 -0.22995 -0.02128 0.03825
F25 -0.00217 -0.00244 -0.00028
F26 0.00155 -0.00345 -0.00121
F27 -0.03657 0.02839 -0.05061
F28 0.00769 -0.00877 0.00122
F29 0.00361 0.00219 -0.00016
F30 -0.02784 -0.01905 -0.01507
F31 0.00120 -0.00152 0.00241
F32 0.01068 0.00137 -0.00001
Ge1 0.00221 -0.01045 0.00223
Ge2 0.00231 -0.00521 0.00544
Sb1 0.66666 0.02559 0.01272
Sb2 -0.01734 -0.00121 -0.00510
Sb3 -0.00995 0.00818 0.00348
Bi1 -0.11487 0.00077 -0.00272
Bi2 0.00342 0.01327 0.00037
Bi3 0.00433 0.00469 -0.00887

Sb1 moved by 0.00613 0.01369 0.00018; energy -91227.772329
F1 -0.00208 0.00086 0.00099
F2 -0.00167 -0.00287 -0.00124
F3 0.00302 -0.00147 -0.00019
F4 0.00054 -0.00018 -0.00191
F5 0.02297 0.14957 0.07787
F6 -0.00715 -0.00834 -0.00008
F7 0.12246 0.03655 -0.01356
F8 -0.00245 -0.00216 0.00006
F9 -0.00058 0.00530 -0.00145
F10 0.01022 -0.00425 0.00036
F11 0.00896 0.09517 -0.07588
F12 -0.00394 0.00161 -0.00008
F13 0.00036 0.00118 -0.00488
F14 0.00109 0.00551 0.00187
F15 -0.00046 -0.00518 0.00376
F16 -0.00176 0.00023 0.00256
F17 -0.00182 0.00061 -0.00010
F18 0.00048 0.00425 0.00037
F19 0.00229 -0.00786 0.00317
F20 0.00048 -0.00555 -0.00263
F21 0.00101 -0.00578 -0.00113
F22 -0.00121 -0.00229 0.00086
F23 -0.00175 -0.02060 0.00972
F24 0.09759 0.03684 -0.01835
F25 0.00191 -0.00109 -0.00147
F26 0.00582 -0.00489 0.00280
F27 -0.01412 0.08458 -0.10961
F28 0.00506 -0.00075 -0.00083
F29 -0.00268 -0.00829 -0.00311
F30 0.02032 0.24934 0.17960
F31 -0.00193 -0.00013 -0.00355
F32 -0.00463 0.00261 -0.00144
Ge1 0.00693 0.03721 -0.00712
Ge2 0.00689 0.00161 0.00352
Sb1 -0.26939 -0.67410 -0.03840
Sb2 0.00197 -0.01246 0.00505
Sb3 -0.00568 0.01498 -0.00326
Bi1 0.04629 -0.01233 0.00536
Bi2 -0.03290 0.04923 0.01034
Bi3 -0.01051 0.00336 -0.01800

Sb1 moved by -0.00613 -0.01369 -0.00018; energy -91227.772270
F1 0.00345 -0.00073 -0.00074
F2 -0.00063 0.00144 0.00340
F3 -0.00395 0.00140 0.00101
F4 -0.00358 0.00072 0.00227
F5 -0.02126 -0.16133 -0.08762
F6 0.00997 0.00841 0.00057
F7 -0.12585 -0.03546 0.01407
F8 0.00215 0.00271 -0.00289
F9 -0.00345 -0.00898 0.00265
F10 -0.01134 0.00420 -0.00047
F11 -0.00667 -0.09858 0.08146
F12 0.00385 -0.00108 -0.00045
F13 0.00078 -0.00059 0.00496
F14 0.00131 -0.00602 -0.00187
F15 0.00060 0.00681 -0.00447
F16 0.00072 0.00286 -0.00167
F17 0.00255 -0.00059 -0.00015
F18 0.00137 -0.00575 -0.00064
F19 -0.00192 0.00784 -0.00363
F20 0.00013 0.00694 0.00361
F21 -0.00034 0.00655 -0.00020
F22 0.00044 0.00227 -0.00116
F23 0.00108 0.01968 -0.00949
F24 -0.09536 -0.03633 0.01657
F25 -0.00327 0.00089 0.00624
F26 -0.00806 0.00783 -0.00255
F27 0.01271 -0.08542 0.10757
F28 -0.00827 -0.00531 -0.00096
F29 0.00340 0.00716 0.00157
F30 -0.02139 -0.23834 -0.16722
F31 0.00119 -0.00051 0.00256
F32 0.00499 -0.00178 0.00133
Ge1 -0.00431 -0.03473 0.00939
Ge2 0.00037 -0.00551 -0.00320
Sb1 0.27347 0.67925 0.03115
Sb2 -0.00744 0.00850 -0.00611
Sb3 0.00933 -0.01590 -0.00023
Bi1 -0.04755 0.01576 -0.00227
Bi2 0.02956 -0.04814 -0.01364
Bi3 0.01124 -0.00011 0.02122

Sb1 moved by 0.00633 0.00079 0.01357; energy -91227.771850
F1 0.00233 -0.00081 -0.00234
F2 -0.00121 0.00045 -0.00394
F3 0.00280 -0.00144 0.00005
F4 -0.00857 -0.00030 -0.00471
F5 0.02162 0.07349 0.07413
F6 -0.00161 -0.00270 -0.00121
F7 0.07136 0.00481 0.02068
F8 -0.00085 0.00097 -0.01151
F9 -0.01701 0.00421 0.00017
F10 0.00471 0.00218 -0.00026
F11 0.01476 -0.08797 0.13255
F12 -0.00330 -0.00007 0.00122
F13 0.00012 0.00057 -0.00756
F14 -0.00033 -0.00433 -0.00828
F15 0.00030 0.00486 -0.00704
F16 0.00548 0.00305 -0.00503
F17 0.00081 0.00016 -0.00264
F18 -0.00601 -0.00334 -0.00807
F19 -0.00008 -0.00108 0.00403
F20 -0.00524 -0.00101 -0.00447
F21 0.00053 0.00420 -0.00028
F22 0.00007 0.00003 -0.00134
F23 0.00202 0.00207 0.00347
F24 0.07991 0.00889 0.01382
F25 0.00107 -0.00335 -0.00571
F26 -0.00069 -0.00051 0.00800
F27 0.06580 -0.14027 0.28564
F28 -0.00020 0.00174 0.00578
F29 -0.00256 0.00148 0.00235
F30 0.02028 0.19081 0.17610
F31 -0.00064 0.00012 -0.00167
F32 -0.00484 -0.00182 0.00137
Ge1 0.00306 -0.00156 0.00378
Ge2 -0.00095 -0.00136 0.01755
Sb1 -0.29533 -0.06008 -0.73003
Sb2 0.01302 0.00341 0.02604
Sb3 -0.00090 -0.00069 -0.00919
Bi1 0.04353 -0.00113 -0.01566
Bi2 -0.02074 0.02078 -0.00403
Bi3 0.01748 -0.01443 0.05820

Sb1 moved by -0.00633 -0.00079 -0.01357; energy -91227.771786
F1 -0.00091 0.00090 0.00254
F2 -0.00110 -0.00186 0.00605
F3 -0.00369 0.00132 0.00081
F4 0.00548 0.00089 0.00508
F5 -0.02029 -0.07793 -0.07723
F6 0.00452 0.00281 0.00161
F7 -0.07017 -0.00463 -0.02001
F8 0.00054 -0.00031 0.00855
F9 0.01269 -0.00772 0.00102
F10 -0.00589 -0.00219 0.00010
F11 -0.01356 0.07894 -0.12346
F12 0.00322 0.00056 -0.00172
F13 0.00104 -0.00003 0.00760
F14 0.00274 0.00384 0.00821
F15 -0.00017 -0.00314 0.00618
F16 -0.00650 0.00007 0.00594
F17 -0.00010 -0.00012 0.00242
F18 0.00801 0.00185 0.00788
F19 0.00052 0.00097 -0.00444
F20 0.00591 0.00227 0.00542
F21 0.00017 -0.00338 -0.00099
F22 -0.00085 -0.00007 0.00109
F23 -0.00267 -0.00253 -0.00354
F24 -0.08077 -0.00714 -0.01622
F25 -0.00246 0.00323 0.01045
F26 -0.00162 0.00346 -0.00771
F27 -0.06905 0.15348 -0.30500
F28 -0.00295 -0.00775 -0.00753
F29 0.00317 -0.00251 -0.00389
F30 -0.02139 -0.18161 -0.17136
F31 -0.00012 -0.00072 0.00071
F32 0.00527 0.00265 -0.00153
Ge1 -0.00034 0.00358 -0.00106
Ge2 0.00830 -0.00268 -0.01730
Sb1 0.30122 0.05077 0.73805
Sb2 -0.01882 -0.00715 -0.02698
Sb3 0.00447 -0.00010 0.00543
Bi1 -0.04426 0.00434 0.01849
Bi2 0.01721 -0.01949 0.00107
Bi3 -0.01683 0.01717 -0.05475

Sb2 moved by 0.01499 0.00049 -0.00014; energy -91227.772363
F1 0.31773 -0.12558 -0.04672
F2 -0.00047 -0.00623 0.00257
F3 -0.00741 0.00467 -0.00772
F4 -0.00264 0.00329 0.00235
F5 -0.00064 -0.00040 -0.00230
F6 0.00413 0.00449 0.00174
F7 0.00286 0.00137 -0.00293
F8 0.00287 0.00636 -0.00327
F9 -0.00477 0.00151 0.00514
F10 -0.00478 -0.00078 -0.00065
F11 0.00092 -0.00130 -0.00056
F12 -0.00121 0.00018 -0.00063
F13 0.04505 0.04070 -0.06992
F14 0.07571 0.04558 0.03469
F15 -0.00358 0.00708 -0.00098
F16 0.00134 -0.00132 -0.00032
F17 -0.00203 -0.00227 -0.00082
F18 0.19976 -0.08252 -0.02181
F19 0.00085 0.00013 0.00004
F20 0.07884 0.06334 0.06071
F21 -0.00139 0.00399 -0.00046
F22 -0.00598 -0.00027 0.00280
F23 -0.00476 0.00410 0.00214
F24 -0.00624 -0.00020 0.00155
F25 -0.00420 -0.00676 0.00384
F26 -0.00001 0.00198 -0.00605
F27 -0.00788 0.00165 -0.00645
F28 -0.00484 -0.00585 -0.00306
F29 -0.00024 0.00102 -0.00071
F30 -0.00044 -0.00087 -0.00165
F31 -0.00029 -0.00199 0.00156
F32 0.03304 0.01633 -0.02397
Ge1 0.01203 -0.01443 -0.00140
Ge2 0.01157 0.00887 -0.00070
Sb1 0.01580 -0.00110 0.01135
Sb2 -0.71683 0.03991 0.08112
Sb3 0.01370 -0.00801 0.00772
Bi1 0.00151 0.00672 -0.00822
Bi2 -0.00487 0.02342 0.00451
Bi3 -0.03223 -0.02679 -0.01253

Sb2 moved by -0.01499 -0.00049 0.00014; energy -91227.772392
F1 -0.34010 0.13876 0.05158
F2 -0.00181 0.00485 -0.00041
F3 0.00661 -0.00487 0.00874
F4 -0.00035 -0.00273 -0.00198
F5 0.00126 0.00091 0.00078
F6 -0.00121 -0.00440 -0.00130
F7 -0.00088 -0.00101 0.00255
F8 -0.00315 -0.00582 0.00035
F9 0.00073 -0.00515 -0.00400
F10 0.00356 0.00073 0.00050
F11 0.00027 0.00034 0.00115
F12 0.00118 0.00032 0.00016
F13 -0.04526 -0.04065 0.07076
F14 -0.07312 -0.04811 -0.03610
F15 0.00373 -0.00548 0.00019
F16 -0.00242 0.00441 0.00121
F17 0.00276 0.00237 0.00059
F18 -0.18521 0.07123 0.01831
F19 -0.00042 -0.00024 -0.00044
F20 -0.07781 -0.05883 -0.05698
F21 0.00207 -0.00334 -0.00089
F22 0.00519 0.00019 -0.00300
F23 0.00413 -0.00462 -0.00218
F24 0.00458 0.00201 -0.00295
F25 0.00285 0.00669 0.00094
F26 -0.00227 0.00095 0.00638
F27 0.00768 -0.00168 0.00635
F28 0.00172 -0.00006 0.00132
F29 0.00086 -0.00208 -0.00080
F30 0.00034 -0.00082 0.00074
F31 -0.00046 0.00140 -0.00256
F32 -0.03213 -0.01497 0.02313
Ge1 -0.00931 0.01672 0.00399
Ge2 -0.00428 -0.01300 0.00095
Sb1 -0.01355 0.00289 -0.01019
Sb2 0.72268 -0.04819 -0.08479
Sb3 -0.01020 0.00739 -0.01158
Bi1 -0.00245 -0.00361 0.01118
Bi2 0.00141 -0.02263 -0.00778
Bi3 0.03278 0.03013 0.01607

Sb2 moved by 0.00613 0.01369 0.00018; energy -91227.772735
F1 0.01657 0.02515 -0.00164
F2 -0.00256 -0.02149 0.00674
F3 -0.00121 0.00278 -0.00084
F4 0.00890 -0.00302 0.00160
F5 0.00256 -0.00598 -0.00372
F6 0.01068 -0.00360 0.00006
F7 0.00515 0.00300 -0.00081
F8 0.00454 -0.01408 0.00233
F9 -0.00097 0.00079 -0.00123
F10 -0.00955 -0.00537 -0.00008
F11 0.00028 0.00074 -0.00608
F12 0.00078 0.00561 0.00055
F13 0.04894 0.12789 -0.17116
F14 0.09323 0.13122 0.07896
F15 0.00013 -0.00768 0.00387
F16 -0.00837 -0.00584 0.00067
F17 -0.00243 -0.00277 -0.00135
F18 -0.01360 0.04755 0.00682
F19 0.00058 -0.00079 -0.00197
F20 0.09765 0.13444 0.10769
F21 -0.00065 -0.01153 -0.00710
F22 -0.00490 -0.00065 0.00272
F23 -0.00021 -0.00122 0.00020
F24 -0.00735 0.00178 0.00064
F25 -0.00627 -0.01364 0.00671
F26 0.00019 0.00016 -0.00741
F27 -0.00363 0.00432 -0.00302
F28 -0.01043 -0.01222 -0.00776
F29 0.00111 -0.00474 -0.00022
F30 -0.00019 0.00355 0.00017
F31 0.00086 -0.00670 0.00440
F32 0.02673 0.08662 -0.09204
Ge1 -0.00152 0.02181 -0.00530
Ge2 0.01155 0.03144 -0.00760
Sb1 0.00694 -0.01002 0.01121
Sb2 -0.23664 -0.62662 0.05156
Sb3 0.00565 -0.00004 0.00488
Bi1 0.00318 0.01491 -0.01747
Bi2 0.00502 0.06056 0.01956
Bi3 -0.04073 0.05369 0.02547

Sb2 moved by -0.00613 -0.01369 -0.00018; energy -91227.772819
F1 -0.01247 -0.02623 0.00148
F2 0.00024 0.01972 -0.00454
F3 0.00028 -0.00288 0.00165
F4 -0.01189 0.00352 -0.00124
F5 -0.00191 0.00636 0.00219
F6 -0.00771 0.00373 0.00035
F7 -0.00322 -0.00269 0.00048
F8 -0.00496 0.01483 -0.00527
F9 -0.00311 -0.00452 0.00241
F10 0.00829 0.00536 -0.00009
F11 0.00091 -0.00175 0.00677
F12 -0.00082 -0.00514 -0.00106
F13 -0.04724 -0.12527 0.16314
F14 -0.09656 -0.14343 -0.08856
F15 -0.00001 0.00941 -0.00466
F16 0.00726 0.00891 0.00027
F17 0.00318 0.00279 0.00114
F18 0.01447 -0.04800 -0.00692
F19 -0.00014 0.00072 0.00152
F20 -0.09031 -0.12321 -0.09600
F21 0.00134 0.01235 0.00581
F22 0.00409 0.00063 -0.00296
F23 -0.00046 0.00082 -0.00025
F24 0.00575 -0.00003 -0.00199
F25 0.00500 0.01354 -0.00197
F26 -0.00248 0.00283 0.00767
F27 0.00352 -0.00440 0.00315
F28 0.00727 0.00624 0.00596
F29 -0.00049 0.00370 -0.00133
F30 0.00010 -0.00523 -0.00103
F31 -0.00158 0.00605 -0.00532
F32 -0.02656 -0.08791 0.09786
Ge1 0.00431 -0.01992 0.00799
Ge2 -0.00436 -0.03520 0.00760
Sb1 -0.00473 0.01209 -0.01040
Sb2 0.22781 0.62493 -0.05116
Sb3 -0.00206 -0.00086 -0.00851
Bi1 -0.00412 -0.01164 0.02050
Bi2 -0.00846 -0.05958 -0.02237
Bi3 0.04180 -0.05064 -0.02235

Sb2 moved by 0.00633 0.00079 0.01357; energy -91227.772526
F1 0.08859 -0.03336 0.01419
F2 -0.00010 -0.00303 0.01014
F3 -0.01030 0.00486 -0.00912
F4 0.00360 0.00124 0.00212
F5 0.00082 -0.00116 -0.00287
F6 0.00550 0.00050 0.00197
F7 -0.00553 0.00083 -0.00662
F8 -0.00038 0.00309 0.00669
F9 0.00620 -0.00160 -0.00860
F10 -0.00545 -0.00161 0.00091
F11 0.00022 0.00003 -0.00791
F12 -0.00230 -0.00542 -0.00956
F13 -0.03213 -0.11874 0.22139
F14 0.07801 0.07821 0.08790
F15 -0.00166 0.00079 0.00757
F16 -0.00368 -0.00202 0.00008
F17 -0.00354 -0.00203 -0.00482
F18 0.05208 -0.01628 0.02575
F19 0.00037 0.00024 -0.00516
F20 0.09526 0.10990 0.13079
F21 -0.00100 -0.00102 -0.00518
F22 -0.00069 0.00070 -0.00257
F23 -0.00128 0.00036 0.00150
F24 0.00427 0.00070 -0.00486
F25 -0.00243 -0.00462 0.01171
F26 -0.00010 0.00112 -0.01092
F27 -0.00622 0.00179 -0.00527
F28 -0.00415 -0.00450 -0.00537
F29 -0.00012 0.00060 -0.00091
F30 -0.00101 -0.00526 -0.01003
F31 -0.00263 0.00300 -0.00671
F32 -0.00930 -0.07960 0.14842
Ge1 0.00508 -0.00415 -0.00750
Ge2 0.01080 0.00394 -0.00321
Sb1 0.01159 0.00295 0.02967
Sb2 -0.23851 0.01681 -0.66071
Sb3 0.01312 -0.00185 0.03137
Bi1 -0.00613 -0.01318 0.04343
Bi2 -0.00186 0.03891 0.00338
Bi3 -0.03500 0.02886 -0.00110

Sb2 moved by -0.00633 -0.00079 -0.01357; energy -91227.772600
F1 -0.08603 0.03329 -0.01279
F2 -0.00220 0.00160 -0.00798
F3 0.00968 -0.00513 0.01012
F4 -0.00662 -0.00069 -0.00179
F5 -0.00022 0.00167 0.00140
F6 -0.00255 -0.00038 -0.00151
F7 0.00741 -0.00042 0.00621
F8 0.00007 -0.00251 -0.00960
F9 -0.01023 -0.00206 0.00970
F10 0.00422 0.00158 -0.00104
F11 0.00094 -0.00094 0.00852
F12 0.00230 0.00589 0.00899
F13 0.03784 0.12753 -0.23113
F14 -0.07882 -0.08701 -0.09217
F15 0.00179 0.00089 -0.00838
F16 0.00260 0.00510 0.00079
F17 0.00429 0.00214 0.00453
F18 -0.05136 0.01517 -0.02642
F19 0.00007 -0.00037 0.00474
F20 -0.08886 -0.09792 -0.12252
F21 0.00169 0.00165 0.00380
F22 -0.00001 -0.00076 0.00225
F23 0.00061 -0.00082 -0.00151
F24 -0.00593 0.00110 0.00354
F25 0.00107 0.00446 -0.00694
F26 -0.00217 0.00174 0.01124
F27 0.00598 -0.00184 0.00538
F28 0.00105 -0.00141 0.00366
F29 0.00072 -0.00162 -0.00056
F30 0.00089 0.00364 0.00930
F31 0.00187 -0.00360 0.00568
F32 0.00715 0.07380 -0.14026
Ge1 -0.00231 0.00627 0.01001
Ge2 -0.00351 -0.00801 0.00360
Sb1 -0.00908 -0.00121 -0.02894
Sb2 0.22826 -0.02484 0.65728
Sb3 -0.00985 0.00139 -0.03502
Bi1 0.00505 0.01611 -0.04034
Bi2 -0.00158 -0.03789 -0.00677
Bi3 0.03577 -0.02557 0.00488

Sb3 moved by 0.01499 0.00049 -0.00014; energy -91227.772172
F1 -0.00177 0.00054 -0.00352
F2 -0.00350 0.00005 0.00259
F3 0.20122 -0.13320 0.13976
F4 -0.00306 -0.00015 -0.00007
F5 0.00121 0.00067 -0.00183
F6 0.00339 0.00171 -0.00378
F7 0.00334 0.00387 0.00093
F8 -0.00047 0.00200 -0.00543
F9 -0.00458 -0.00656 0.00233
F10 0.00040 -0.00088 0.00164
F11 0.00062 0.00179 0.00065
F12 0.06497 0.06674 0.03679
F13 -0.00517 -0.00016 0.00046
F14 0.00046 -0.00126 -0.00218
F15 0.00265 0.00211 -0.00413
F16 -0.00224 0.00667 0.00316
F17 0.00113 0.00183 0.00012
F18 -0.00131 -0.00276 -0.00052
F19 0.10762 -0.06087 0.05627
F20 0.00127 0.00168 0.00286
F21 0.06168 0.05575 0.01527
F22 0.21899 -0.00372 -0.18244
F23 -0.00359 0.00047 -0.00270
F24 -0.00529 0.00003 -0.00060
F25 -0.00183 -0.00012 0.00483
F26 0.12878 -0.00177 -0.09333
F27 -0.00124 0.00093 0.00185
F28 -0.00545 -0.00998 0.00057
F29 -0.00178 -0.00108 -0.00328
F30 -0.00662 0.00427 0.00295
F31 -0.00315 -0.00148 0.00092
F32 0.00031 0.00120 -0.00339
Ge1 0.00865 -0.00192 0.00940
Ge2 0.01271 -0.00737 -0.00287
Sb1 0.01294 -0.01202 -0.00737
Sb2 0.00892 -0.00317 0.00644
Sb3 -0.74913 0.03882 0.01951
Bi1 0.00248 0.02565 0.00500
Bi2 -0.03630 0.01532 -0.01146
Bi3 -0.00730 0.01642 0.01463

Sb3 moved by -0.01499 -0.00049 0.00014; energy -91227.772117
F1 0.00320 -0.00042 0.00373
F2 0.00119 -0.00149 -0.00054
F3 -0.19516 0.12476 -0.13033
F4 0.00000 0.00069 0.00040
F5 -0.00058 -0.00019 0.00034
F6 -0.00051 -0.00162 0.00421
F7 -0.00135 -0.00350 -0.00127
F8 0.00015 -0.00141 0.00252
F9 0.00054 0.00291 -0.00119
F10 -0.00155 0.00086 -0.00178
F11 0.00056 -0.00270 -0.00003
F12 -0.06483 -0.06889 -0.03863
F13 0.00632 0.00081 -0.00050
F14 0.00192 0.00082 0.00218
F15 -0.00251 -0.00042 0.00336
F16 0.00120 -0.00361 -0.00230
F17 -0.00040 -0.00183 -0.00039
F18 0.00316 0.00134 0.00027
F19 -0.10891 0.06451 -0.06075
F20 -0.00064 -0.00036 -0.00194
F21 -0.06097 -0.05250 -0.01565
F22 -0.23013 0.00416 0.19617
F23 0.00297 -0.00098 0.00274
F24 0.00364 0.00179 -0.00071
F25 0.00047 -0.00001 -0.00014
F26 -0.12628 0.00553 0.08561
F27 0.00114 -0.00101 -0.00166
F28 0.00233 0.00403 -0.00231
F29 0.00242 -0.00001 0.00179
F30 0.00647 -0.00574 -0.00367
F31 0.00239 0.00080 -0.00194
F32 0.00003 -0.00039 0.00330
Ge1 -0.00593 0.00412 -0.00696
Ge2 -0.00543 0.00350 0.00331
Sb1 -0.01071 0.01366 0.00796
Sb2 -0.01450 -0.00082 -0.00733
Sb3 0.75287 -0.03606 -0.03339
Bi1 -0.00345 -0.02227 -0.00181
Bi2 0.03274 -0.01441 0.00860
Bi3 0.00813 -0.01362 -0.01131

Sb3 moved by 0.00613 0.01369 0.00018; energy -91227.772894
F1 0.00122 0.00095 0.00012
F2 -0.00171 0.00025 0.00370
F3 -0.03548 0.05982 -0.03642
F4 -0.00801 -0.00262 0.00088
F5 0.00190 -0.00624 -0.00198
F6 0.00330 0.00050 0.00008
F7 0.00906 -0.00396 -0.00276
F8 0.00053 0.00007 -0.00795
F9 -0.01099 -0.01264 0.00787
F10 -0.00271 0.00066 -0.00015
F11 0.00301 -0.00903 0.00661
F12 0.08964 0.17905 0.08344
F13 -0.00027 0.00027 0.00196
F14 0.00586 -0.00912 -0.00351
F15 0.00195 0.00115 -0.01040
F16 0.00625 -0.00022 -0.00060
F17 0.00185 -0.01174 0.00512
F18 0.00046 -0.00751 -0.00289
F19 -0.02780 0.06608 -0.04176
F20 0.00195 0.00499 0.00163
F21 0.08835 0.16364 0.04165
F22 0.08207 0.02613 -0.06964
F23 -0.00166 0.00392 -0.00302
F24 -0.00652 -0.00337 -0.00141
F25 -0.00077 -0.00392 0.00636
F26 0.05756 0.02997 -0.05088
F27 -0.00008 0.00003 -0.00057
F28 -0.01418 -0.01712 -0.00034
F29 0.00252 -0.00568 -0.00534
F30 -0.00082 -0.00130 -0.00131
F31 -0.00212 -0.00772 0.00322
F32 0.00081 -0.00040 -0.00562
Ge1 0.00196 -0.00303 0.01251
Ge2 0.00401 0.01213 -0.00670
Sb1 -0.00235 0.01467 -0.00044
Sb2 -0.00490 0.00121 0.00423
Sb3 -0.25015 -0.60140 0.06322
Bi1 0.01421 0.07082 0.01030
Bi2 -0.00255 0.00947 -0.03487
Bi3 -0.00540 0.06125 0.03568

Sb3 moved by -0.00613 -0.01369 -0.00018; energy -91227.772888
F1 0.00021 -0.00085 0.00013
F2 -0.00060 -0.00165 -0.00158
F3 0.03400 -0.05815 0.03642
F4 0.00494 0.00318 -0.00055
F5 -0.00125 0.00667 0.00049
F6 -0.00036 -0.00037 0.00032
F7 -0.00721 0.00429 0.00246
F8 -0.00085 0.00053 0.00499
F9 0.00696 0.00902 -0.00670
F10 0.00150 -0.00066 0.00001
F11 -0.00180 0.00799 -0.00594
F12 -0.09755 -0.19650 -0.09437
F13 0.00143 0.00031 -0.00187
F14 -0.00347 0.00860 0.00350
F15 -0.00179 0.00055 0.00952
F16 -0.00729 0.00336 0.00148
F17 -0.00116 0.01192 -0.00545
F18 0.00144 0.00603 0.00264
F19 0.02762 -0.06672 0.04092
F20 -0.00133 -0.00364 -0.00066
F21 -0.08031 -0.14553 -0.03610
F22 -0.08237 -0.02477 0.06949
F23 0.00102 -0.00438 0.00298
F24 0.00494 0.00513 0.00010
F25 -0.00061 0.00378 -0.00164
F26 -0.05956 -0.02774 0.05018
F27 -0.00002 -0.00015 0.00073
F28 0.01098 0.01111 -0.00129
F29 -0.00193 0.00466 0.00384
F30 0.00077 -0.00041 0.00045
F31 0.00132 0.00711 -0.00422
F32 -0.00046 0.00118 0.00559
Ge1 0.00079 0.00509 -0.00989
Ge2 0.00334 -0.01624 0.00714
Sb1 0.00456 -0.01256 0.00115
Sb2 -0.00073 -0.00499 -0.00536
Sb3 0.25476 0.59924 -0.06128
Bi1 -0.01509 -0.06766 -0.00730
Bi2 -0.00101 -0.00873 0.03166
Bi3 0.00615 -0.05804 -0.03202

Sb3 moved by 0.00633 0.00079 0.01357; energy -91227.772155
F1 -0.00507 0.00108 -0.00674
F2 -0.00180 -0.00043 -0.00924
F3 0.20855 -0.15006 0.18184
F4 -0.00606 0.00006 -0.00105
F5 -0.00040 0.00544 -0.00015
F6 -0.00758 0.00067 -0.00710
F7 0.00529 -0.00071 0.00071
F8 0.00006 0.00096 -0.01005
F9 -0.00834 -0.00619 0.00907
F10 0.01033 0.00039 -0.00492
F11 0.00209 -0.00191 0.00704
F12 0.06571 0.10568 0.08687
F13 -0.00237 0.00142 -0.00464
F14 0.00097 -0.00097 -0.00357
F15 0.00033 -0.00537 -0.01808
F16 0.00405 0.00061 -0.00011
F17 0.00194 0.00318 0.00219
F18 0.00111 -0.00333 -0.00422
F19 0.11633 -0.09170 0.12333
F20 -0.00192 -0.00628 -0.01006
F21 0.04929 0.06420 0.04317
F22 -0.07649 0.00160 0.11134
F23 -0.00294 0.00094 -0.00624
F24 -0.00411 0.00020 -0.00045
F25 -0.00037 0.00533 -0.00822
F26 -0.04537 -0.00125 0.08969
F27 0.00026 0.00066 -0.00211
F28 -0.00105 -0.00111 0.00250
F29 -0.00114 -0.00019 -0.00415
F30 -0.00157 -0.00022 0.00403
F31 -0.00048 -0.00203 0.00502
F32 -0.00024 0.00091 -0.00741
Ge1 0.00693 -0.00086 0.03332
Ge2 0.00442 -0.00575 0.00727
Sb1 0.00090 -0.00290 -0.00781
Sb2 0.01092 -0.00012 0.03138
Sb3 -0.30043 0.05617 -0.68851
Bi1 0.00226 0.02700 -0.00783
Bi2 -0.02267 -0.03016 0.05794
Bi3 -0.00136 0.03508 0.01593

Sb3 moved by -0.00633 -0.00079 -0.01357; energy -91227.772176
F1 0.00636 -0.00090 0.00695
F2 -0.00052 -0.00102 0.01141
F3 -0.19663 0.13857 -0.17334
F4 0.00299 0.00048 0.00143
F5 0.00105 -0.00505 -0.00139
F6 0.01048 -0.00062 0.00751
F7 -0.00336 0.00103 -0.00109
F8 -0.00037 -0.00044 0.00714
F9 0.00428 0.00249 -0.00790
F10 -0.01152 -0.00042 0.00475
F11 -0.00090 0.00095 -0.00639
F12 -0.06816 -0.11259 -0.08935
F13 0.00345 -0.00082 0.00476
F14 0.00140 0.00052 0.00360
F15 -0.00016 0.00685 0.01707
F16 -0.00510 0.00251 0.00104
F17 -0.00121 -0.00313 -0.00244
F18 0.00075 0.00189 0.00401
F19 -0.12336 0.10082 -0.13140
F20 0.00251 0.00765 0.01112
F21 -0.04732 -0.05915 -0.04397
F22 0.07354 -0.00171 -0.11200
F23 0.00236 -0.00142 0.00620
F24 0.00251 0.00159 -0.00090
F25 -0.00100 -0.00550 0.01303
F26 0.04556 0.00462 -0.09085
F27 -0.00036 -0.00075 0.00222
F28 -0.00214 -0.00485 -0.00436
F29 0.00179 -0.00092 0.00258
F30 0.00150 -0.00144 -0.00488
F31 -0.00027 0.00142 -0.00601
F32 0.00057 -0.00004 0.00732
Ge1 -0.00431 0.00316 -0.03051
Ge2 0.00291 0.00180 -0.00707
Sb1 0.00128 0.00486 0.00871
Sb2 -0.01631 -0.00395 -0.03261
Sb3 0.29925 -0.05219 0.68845
Bi1 -0.00324 -0.02377 0.01114
Bi2 0.01951 0.03151 -0.06114
Bi3 0.00218 -0.03203 -0.01286

Bi1 moved by 0.01499 0.00049 -0.00014; energy -91227.776294
F1 0.00180 -0.00083 0.00031
F2 -0.00096 0.00055 -0.00693
F3 0.00028 -0.00363 0.00060
F4 0.00768 -0.00112 0.00045
F5 -0.01238 0.00214 -0.00036
F6 -0.00921 0.00103 0.00259
F7 -0.01443 0.00208 0.00140
F8 0.00082 -0.00157 0.01223
F9 0.04570 -0.01932 -0.03947
F10 0.00787 -0.00073 -0.00050
F11 -0.01532 0.00132 -0.00203
F12 0.00463 -0.00740 -0.00242
F13 0.00001 0.00063 0.00040
F14 -0.00097 0.00187 0.00154
F15 0.00051 -0.00134 0.00359
F16 -0.01010 0.00293 -0.00306
F17 0.00547 0.00895 -0.01556
F18 -0.00107 0.00080 0.00342
F19 -0.00242 -0.00130 0.00032
F20 0.00002 -0.00390 -0.00037
F21 -0.00234 -0.00563 0.00008
F22 -0.00051 -0.00067 -0.00069
F23 -0.00096 0.00589 0.00200
F24 -0.01859 0.00102 0.00087
F25 -0.00181 0.00121 -0.00628
F26 -0.00234 -0.00323 0.00165
F27 -0.00981 -0.00066 0.00192
F28 0.03920 0.02617 -0.00152
F29 0.00843 0.00809 0.01661
F30 -0.01057 -0.00079 -0.00032
F31 0.01093 -0.00178 -0.00529
F32 0.00351 -0.00443 0.00931
Ge1 -0.00099 -0.01484 -0.03013
Ge2 0.00063 -0.01935 0.03644
Sb1 0.11575 0.00080 -0.00458
Sb2 -0.00078 0.00190 -0.00878
Sb3 0.00484 0.01650 -0.00025
Bi1 -0.19357 -0.03413 0.04177
Bi2 0.02272 0.02492 0.02800
Bi3 0.02831 0.01786 -0.03697

Bi1 moved by -0.01499 -0.00049 0.00014; energy -91227.776280
F1 -0.00042 0.00095 -0.00009
F2 -0.00131 -0.00198 0.00915
F3 -0.00114 0.00351 0.00023
F4 -0.01084 0.00170 -0.00004
F5 0.01294 -0.00158 -0.00105
F6 0.01216 -0.00091 -0.00215
F7 0.01738 -0.00110 -0.00200
F8 -0.00110 0.00220 -0.01519
F9 -0.05287 0.01635 0.04480
F10 -0.00912 0.00070 0.00036
F11 0.01645 -0.00227 0.00252
F12 -0.00452 0.00810 0.00196
F13 0.00113 -0.00006 -0.00031
F14 0.00336 -0.00240 -0.00161
F15 -0.00036 0.00302 -0.00439
F16 0.00915 0.00021 0.00392
F17 -0.00449 -0.00880 0.01548
F18 0.00298 -0.00229 -0.00368
F19 0.00284 0.00129 -0.00077
F20 0.00064 0.00529 0.00137
F21 0.00303 0.00646 -0.00141
F22 -0.00025 0.00067 0.00043
F23 0.00032 -0.00642 -0.00203
F24 0.01592 0.00122 -0.00259
F25 0.00045 -0.00136 0.01112
F26 0.00009 0.00617 -0.00140
F27 0.00968 0.00050 -0.00171
F28 -0.04548 -0.03559 -0.00189
F29 -0.00751 -0.00953 -0.01837
F30 0.01046 -0.00097 -0.00055
F31 -0.01152 0.00112 0.00466
F32 -0.00308 0.00535 -0.00951
Ge1 0.00369 0.01699 0.03273
Ge2 0.00637 0.01516 -0.03649
Sb1 -0.11322 0.00154 0.00508
Sb2 -0.00484 -0.00585 0.00785
Sb3 -0.00151 -0.01752 -0.00342
Bi1 0.19802 0.03900 -0.04048
Bi2 -0.02606 -0.02406 -0.03128
Bi3 -0.02743 -0.01482 0.04071

Bi1 moved by 0.00613 0.01369 0.00018; energy -91227.776443
F1 0.00208 -0.00300 0.00147
F2 0.00024 -0.00188 0.00132
F3 -0.00399 -0.00608 -0.00270
F4 -0.00276 0.00450 0.00296
F5 -0.00840 0.01303 0.00302
F6 -0.00139 -0.00114 -0.00159
F7 -0.00988 0.00716 0.00181
F8 0.00040 0.00638 -0.00875
F9 0.01380 0.01007 -0.01205
F10 0.00029 -0.00455 -0.00516
F11 -0.00767 0.00712 -0.00578
F12 -0.00894 -0.02068 -0.01061
F13 0.00016 -0.00130 0.00058
F14 -0.00035 0.00385 0.00322
F15 0.00039 0.00038 -0.00314
F16 0.00259 0.00579 0.00079
F17 0.00167 0.02565 -0.01504
F18 -0.00125 0.00223 0.00352
F19 -0.00027 -0.01073 0.00519
F20 -0.00130 -0.00999 -0.00069
F21 -0.00501 -0.00864 0.00031
F22 0.00096 -0.00658 -0.00450
F23 0.00142 -0.00795 0.00005
F24 0.00296 0.01021 -0.00145
F25 -0.00197 0.00345 -0.00426
F26 -0.00732 -0.01097 0.00707
F27 -0.00380 -0.00193 0.00430
F28 0.03800 0.04315 0.00042
F29 0.00065 0.01274 -0.00678
F30 -0.00409 -0.00373 -0.00202
F31 0.01014 0.03124 0.00689
F32 -0.00015 -0.00279 0.01225
Ge1 -0.00820 0.01717 0.02653
Ge2 -0.01179 -0.04405 -0.01484
Sb1 0.04963 -0.01340 -0.00437
Sb2 0.00202 0.01078 -0.02031
Sb3 0.02291 0.06632 0.01141
Bi1 -0.10669 -0.14604 0.00853
Bi2 0.03244 0.03180 0.02606
Bi3 0.01250 -0.00757 -0.00364

Bi1 moved by -0.00613 -0.01369 -0.00018; energy -91227.776378
F1 -0.00068 0.00313 -0.00124
F2 -0.00252 0.00042 0.00090
F3 0.00303 0.00594 0.00345
F4 -0.00032 -0.00398 -0.00254
F5 0.00901 -0.01266 -0.00453
F6 0.00439 0.00124 0.00204
F7 0.01251 -0.00641 -0.00231
F8 -0.00072 -0.00581 0.00583
F9 -0.01800 -0.01375 0.01345
F10 -0.00157 0.00454 0.00507
F11 0.00876 -0.00811 0.00638
F12 0.00879 0.02175 0.01003
F13 0.00097 0.00190 -0.00048
F14 0.00274 -0.00434 -0.00323
F15 -0.00025 0.00124 0.00236
F16 -0.00361 -0.00271 0.00011
F17 -0.00077 -0.02543 0.01498
F18 0.00310 -0.00368 -0.00374
F19 0.00072 0.01055 -0.00558
F20 0.00195 0.01137 0.00174
F21 0.00575 0.00934 -0.00172
F22 -0.00168 0.00649 0.00415
F23 -0.00206 0.00744 -0.00008
F24 -0.00490 -0.00845 0.00011
F25 0.00062 -0.00365 0.00912
F26 0.00504 0.01384 -0.00676
F27 0.00361 0.00184 -0.00416
F28 -0.04675 -0.05401 -0.00478
F29 0.00045 -0.01461 0.00478
F30 0.00391 0.00211 0.00120
F31 -0.01054 -0.03282 -0.00692
F32 0.00054 0.00371 -0.01241
Ge1 0.01105 -0.01495 -0.02395
Ge2 0.01894 0.04019 0.01485
Sb1 -0.04641 0.01544 0.00508
Sb2 -0.00757 -0.01476 0.01911
Sb3 -0.01922 -0.06630 -0.01460
Bi1 0.10926 0.15373 -0.00304
Bi2 -0.03610 -0.03077 -0.02959
Bi3 -0.01147 0.01100 0.00693

Bi1 moved by 0.00633 0.00079 0.01357; energy -91227.776653
F1 -0.00151 0.00299 -0.00457
F2 -0.00250 0.00508 -0.01533
F3 -0.00114 -0.00371 0.00125
F4 0.00861 0.00273 -0.01050
F5 -0.00568 -0.00024 -0.00094
F6 -0.00031 0.00002 -0.00223
F7 -0.00196 0.00189 0.00517
F8 0.00287 -0.00080 -0.01405
F9 -0.02180 0.01006 0.03691
F10 0.00008 -0.00278 -0.00415
F11 -0.00198 -0.00339 0.00962
F12 -0.00011 -0.00639 0.00390
F13 0.00128 0.00141 -0.00326
F14 -0.00002 -0.00633 -0.00831
F15 0.00032 0.00240 -0.00785
F16 -0.01256 0.00498 -0.00479
F17 -0.00324 0.01307 -0.01380
F18 0.00588 -0.00453 -0.00763
F19 -0.00029 -0.00310 0.00401
F20 0.00224 0.00381 -0.00195
F21 0.00102 0.00046 0.00209
F22 -0.00074 -0.00116 0.00017
F23 0.00006 -0.00087 -0.00106
F24 -0.01643 -0.00029 0.00997
F25 -0.00502 0.00195 -0.01684
F26 -0.00406 -0.00259 0.00542
F27 -0.00504 0.00054 -0.00051
F28 0.02659 0.02191 0.01257
F29 0.00501 -0.00147 0.00147
F30 -0.00450 0.00101 0.00419
F31 0.00199 -0.01313 0.00716
F32 0.00579 0.00900 -0.01092
Ge1 -0.00661 0.01063 0.01821
Ge2 0.02704 -0.03655 0.08292
Sb1 0.05290 0.00266 -0.02069
Sb2 -0.00953 -0.01568 0.04172
Sb3 0.00663 0.01700 -0.01196
Bi1 -0.04674 -0.02646 -0.14215
Bi2 0.02190 0.01996 0.02980
Bi3 -0.01849 -0.00408 0.02689

Bi1 moved by -0.00633 -0.00079 -0.01357; energy -91227.776613
F1 0.00291 -0.00292 0.00481
F2 0.00020 -0.00645 0.01744
F3 0.00027 0.00355 -0.00038
F4 -0.01154 -0.00212 0.01080
F5 0.00639 0.00061 -0.00062
F6 0.00328 0.00010 0.00261
F7 0.00421 -0.00144 -0.00558
F8 -0.00326 0.00151 0.01111
F9 0.01655 -0.01363 -0.03518
F10 -0.00136 0.00280 0.00398
F11 0.00317 0.00237 -0.00891
F12 0.00016 0.00705 -0.00427
F13 -0.00016 -0.00085 0.00339
F14 0.00236 0.00580 0.00830
F15 -0.00018 -0.00070 0.00703
F16 0.01139 -0.00179 0.00566
F17 0.00442 -0.01254 0.01449
F18 -0.00402 0.00304 0.00740
F19 0.00073 0.00305 -0.00446
F20 -0.00164 -0.00251 0.00291
F21 -0.00034 0.00033 -0.00337
F22 -0.00003 0.00114 -0.00040
F23 -0.00070 0.00035 0.00098
F24 0.01423 0.00236 -0.01165
F25 0.00368 -0.00200 0.02154
F26 0.00179 0.00557 -0.00517
F27 0.00497 -0.00063 0.00058
F28 -0.03217 -0.03037 -0.01504
F29 -0.00440 0.00027 -0.00325
F30 0.00445 -0.00266 -0.00502
F31 -0.00227 0.01129 -0.00675
F32 -0.00547 -0.00790 0.01017
Ge1 0.00943 -0.00853 -0.01521
Ge2 -0.01956 0.03157 -0.08180
Sb1 -0.05120 -0.00064 0.02158
Sb2 0.00410 0.01211 -0.04311
Sb3 -0.00324 -0.01788 0.00812
Bi1 0.04886 0.03256 0.14372
Bi2 -0.02541 -0.01904 -0.03273
Bi3 0.01939 0.00720 -0.02372

Bi2 moved by 0.01499 0.00049 -0.00014; energy -91227.776291
F1 0.00194 -0.00395 -0.00126
F2 0.01000 0.00464 -0.00544
F3 -0.00004 0.00071 -0.00182
F4 0.00131 0.00280 -0.00603
F5 0.01037 0.01432 0.00871
F6 0.00113 -0.00077 0.01035
F7 -0.00698 0.00117 0.00286
F8 -0.01555 -0.00179 0.00034
F9 -0.00011 -0.00305 -0.00343
F10 0.02607 -0.01248 -0.01764
F11 0.00256 -0.00005 0.00644
F12 0.00223 -0.00553 -0.00022
F13 0.00100 -0.00022 -0.00052
F14 0.00046 -0.00180 -0.00009
F15 -0.01652 -0.00089 0.00009
F16 -0.00067 0.00205 0.00327
F17 0.00074 -0.00004 -0.00107
F18 0.00003 -0.00114 -0.00037
F19 0.01783 -0.01232 0.01356
F20 0.00721 -0.00327 -0.00070
F21 0.00510 0.00240 -0.00008
F22 -0.00071 -0.00167 0.00478
F23 -0.01969 -0.00086 -0.00042
F24 0.00747 -0.00066 0.00047
F25 0.01505 0.00764 0.00586
F26 0.01963 -0.00016 -0.00653
F27 -0.00125 0.00623 -0.00159
F28 0.01319 0.00093 0.01055
F29 -0.01720 -0.00098 0.00002
F30 -0.00038 0.00077 -0.00018
F31 -0.00157 0.00030 -0.00484
F32 -0.00057 -0.00252 0.00229
Ge1 0.15723 0.01315 -0.00041
Ge2 -0.01432 -0.01213 -0.00132
Sb1 -0.00368 -0.02923 -0.01579
Sb2 -0.00542 0.00874 0.00138
Sb3 -0.03261 0.01500 -0.01172
Bi1 0.02357 0.02897 0.01532
Bi2 -0.19507 -0.01623 -0.00639
Bi3 0.00823 0.00193 0.00159

Bi2 moved by -0.01499 -0.00049 0.00014; energy -91227.776354
F1 -0.00061 0.00412 0.00152
F2 -0.01241 -0.00589 0.00739
F3 -0.00087 -0.00081 0.00268
F4 -0.00461 -0.00227 0.00648
F5 -0.01010 -0.01343 -0.01011
F6 -0.00217 0.00062 -0.01076
F7 0.00891 -0.00085 -0.00321
F8 0.01523 0.00229 -0.00312
F9 -0.00396 -0.00064 0.00462
F10 -0.02094 0.01155 0.01592
F11 -0.00136 -0.00095 -0.00574
F12 -0.00232 0.00599 -0.00031
F13 0.00012 0.00076 0.00059
F14 0.00197 0.00126 0.00007
F15 0.01671 0.00254 -0.00078
F16 -0.00019 0.00106 -0.00243
F17 -0.00004 0.00009 0.00074
F18 0.00187 -0.00043 0.00010
F19 -0.01790 0.01219 -0.01372
F20 -0.00673 0.00438 0.00152
F21 -0.00443 -0.00155 -0.00116
F22 -0.00005 0.00165 -0.00505
F23 0.01910 0.00048 0.00037
F24 -0.00907 0.00245 -0.00180
F25 -0.01644 -0.00765 -0.00141
F26 -0.02192 0.00291 0.00713
F27 0.00115 -0.00628 0.00172
F28 -0.01522 -0.00558 -0.01086
F29 0.01788 -0.00021 -0.00167
F30 0.00030 -0.00243 -0.00068
F31 0.00078 -0.00087 0.00372
F32 0.00089 0.00325 -0.00234
Ge1 -0.15481 -0.01112 0.00286
Ge2 0.02178 0.00791 0.00224
Sb1 0.00593 0.03117 0.01660
Sb2 0.00011 -0.01235 -0.00235
Sb3 0.03647 -0.01586 0.00791
Bi1 -0.02472 -0.02577 -0.01197
Bi2 0.18914 0.01698 0.00378
Bi3 -0.00747 0.00130 0.00153

Bi2 moved by 0.00613 0.01369 0.00018; energy -91227.776610
F1 -0.00422 -0.00614 -0.00251
F2 0.00512 0.02558 -0.00478
F3 0.00017 -0.00236 0.00341
F4 0.00591 0.00518 0.00113
F5 -0.00011 0.00322 -0.00506
F6 -0.00137 0.00462 0.00609
F7 0.00165 -0.00509 -0.00032
F8 -0.00708 0.00375 -0.00210
F9 0.00003 -0.00352 -0.00456
F10 0.00727 0.00429 -0.00337
F11 0.00148 -0.00145 -0.00637
F12 -0.00235 -0.01252 0.00051
F13 -0.00015 -0.00235 -0.00556
F14 -0.00135 -0.00713 -0.00186
F15 -0.00643 0.00322 -0.00296
F16 -0.00333 0.00643 0.00488
F17 0.00129 -0.00212 0.00444
F18 0.00328 -0.00901 -0.00356
F19 0.00569 0.00117 0.00861
F20 -0.00797 -0.01164 -0.01461
F21 0.00390 0.01083 0.00359
F22 -0.00071 -0.00071 0.00306
F23 -0.00869 0.00003 0.00016
F24 -0.00012 -0.00705 -0.00299
F25 0.01505 0.03381 0.01503
F26 -0.00394 0.00881 0.00672
F27 0.00345 -0.00726 0.00274
F28 0.01190 0.01696 0.02074
F29 -0.00940 0.00510 0.00420
F30 0.00134 -0.00558 -0.00241
F31 -0.00221 0.00296 -0.00521
F32 -0.00444 -0.01226 0.00795
Ge1 0.06432 -0.00741 -0.00282
Ge2 -0.01168 -0.04009 -0.03608
Sb1 -0.01390 0.04233 0.01668
Sb2 0.01540 0.05262 0.02616
Sb3 0.00047 0.00914 -0.04150
Bi1 0.03138 0.03413 0.01578
Bi2 -0.09199 -0.12785 -0.01160
Bi3 0.00234 -0.00265 0.00835

Bi2 moved by -0.00613 -0.01369 -0.00018; energy -91227.776631
F1 0.00568 0.00630 0.00281
F2 -0.00743 -0.02686 0.00662
F3 -0.00107 0.00223 -0.00255
F4 -0.00904 -0.00456 -0.00078
F5 0.00028 -0.00185 0.00384
F6 0.00350 -0.00440 -0.00577
F7 0.00023 0.00544 -0.00003
F8 0.00674 -0.00304 -0.00088
F9 -0.00407 -0.00015 0.00568
F10 -0.00800 -0.00435 0.00325
F11 -0.00026 0.00047 0.00702
F12 0.00228 0.01293 -0.00110
F13 0.00128 0.00291 0.00574
F14 0.00373 0.00668 0.00190
F15 0.00662 -0.00151 0.00204
F16 0.00236 -0.00327 -0.00399
F17 -0.00057 0.00219 -0.00472
F18 -0.00143 0.00760 0.00335
F19 -0.00546 -0.00141 -0.00880
F20 0.00876 0.01199 0.01542
F21 -0.00320 -0.00999 -0.00487
F22 -0.00004 0.00065 -0.00333
F23 0.00813 -0.00059 -0.00015
F24 -0.00142 0.00877 0.00160
F25 -0.01595 -0.03218 -0.01154
F26 0.00172 -0.00625 -0.00600
F27 -0.00357 0.00719 -0.00264
F28 -0.01306 -0.02113 -0.01994
F29 0.00999 -0.00607 -0.00564
F30 -0.00141 0.00389 0.00155
F31 0.00142 -0.00350 0.00410
F32 0.00477 0.01311 -0.00802
Ge1 -0.06198 0.00942 0.00535
Ge2 0.01884 0.03553 0.03639
Sb1 0.01593 -0.04032 -0.01581
Sb2 -0.02112 -0.05704 -0.02785
Sb3 0.00318 -0.00975 0.03794
Bi1 -0.03214 -0.03105 -0.01234
Bi2 0.08729 0.12646 0.00702
Bi3 -0.00152 0.00554 -0.00488

Bi2 moved by 0.00633 0.00079 0.01357; energy -91227.776328
F1 -0.00093 -0.00385 -0.00070
F2 0.00283 0.02417 0.01280
F3 -0.00228 0.00378 -0.00762
F4 -0.01765 0.00690 -0.00892
F5 0.00470 0.00236 0.00767
F6 0.00273 0.00086 0.01327
F7 -0.00444 -0.00031 0.00212
F8 -0.00595 0.00125 -0.00193
F9 0.00126 -0.00138 -0.01022
F10 0.00027 -0.00091 0.00666
F11 0.00191 -0.00105 -0.00386
F12 0.00369 0.00531 -0.00195
F13 0.00003 -0.00366 -0.00317
F14 0.00254 -0.00099 -0.00126
F15 -0.00686 0.00048 -0.00329
F16 0.01229 0.00478 -0.00847
F17 -0.00211 0.00584 -0.01319
F18 0.00125 -0.00300 -0.00089
F19 0.00401 0.00321 0.00078
F20 0.00027 -0.00766 0.00229
F21 0.00085 -0.00757 -0.01411
F22 0.00356 0.00045 -0.00696
F23 -0.00752 -0.00431 0.00462
F24 0.00296 -0.00373 0.00077
F25 0.00256 -0.00041 0.00985
F26 0.01653 0.00167 -0.00418
F27 0.00016 -0.00042 0.00375
F28 0.00638 0.00320 0.02912
F29 -0.00987 0.00388 0.00774
F30 -0.00133 0.00022 -0.00048
F31 -0.00715 0.00398 -0.02063
F32 -0.00127 -0.00490 0.00734
Ge1 0.06436 0.00523 -0.01618
Ge2 0.00269 -0.05170 0.08030
Sb1 -0.00373 0.00338 -0.00793
Sb2 0.00195 0.02330 0.00320
Sb3 -0.02002 -0.02454 0.05767
Bi1 0.03739 0.02974 0.02577
Bi2 -0.09003 -0.01703 -0.16675
Bi3 0.00398 0.00343 0.02696

Bi2 moved by -0.00633 -0.00079 -0.01357; energy -91227.776395
F1 0.00232 0.00399 0.00089
F2 -0.00526 -0.02641 -0.01382
F3 0.00139 -0.00386 0.00844
F4 0.01468 -0.00648 0.00938
F5 -0.00404 -0.00171 -0.00902
F6 -0.00127 -0.00085 -0.01290
F7 0.00628 0.00065 -0.00241
F8 0.00567 -0.00057 -0.00110
F9 -0.00530 -0.00233 0.01141
F10 -0.00130 0.00097 -0.00674
F11 -0.00067 0.00001 0.00463
F12 -0.00370 -0.00484 0.00144
F13 0.00110 0.00430 0.00322
F14 -0.00013 0.00046 0.00122
F15 0.00707 0.00123 0.00230
F16 -0.01338 -0.00174 0.00938
F17 0.00281 -0.00582 0.01289
F18 0.00063 0.00148 0.00059
F19 -0.00368 -0.00352 -0.00068
F20 0.00027 0.00874 -0.00157
F21 -0.00008 0.00841 0.01271
F22 -0.00431 -0.00047 0.00671
F23 0.00694 0.00381 -0.00462
F24 -0.00448 0.00548 -0.00206
F25 -0.00389 0.00069 -0.00594
F26 -0.01825 0.00054 0.00529
F27 -0.00026 0.00037 -0.00360
F28 -0.00691 -0.00637 -0.02786
F29 0.01043 -0.00486 -0.00915
F30 0.00124 -0.00187 -0.00034
F31 0.00637 -0.00465 0.01969
F32 0.00160 0.00566 -0.00738
Ge1 -0.06212 -0.00326 0.01872
Ge2 0.00496 0.04868 -0.08061
Sb1 0.00590 -0.00168 0.00832
Sb2 -0.00737 -0.02720 -0.00402
Sb3 0.02304 0.02341 -0.06103
Bi1 -0.03809 -0.02633 -0.02263
Bi2 0.08521 0.01621 0.16360
Bi3 -0.00339 -0.00028 -0.02337

Bi3 moved by 0.01499 0.00049 -0.00014; energy -91227.776690
F1 -0.00052 0.00482 0.00258
F2 -0.01587 0.00232 0.00257
F3 -0.00161 0.00167 -0.00072
F4 0.00348 0.00259 0.01910
F5 0.00032 -0.00215 -0.00573
F6 0.00558 0.00207 -0.00282
F7 -0.00561 -0.00060 -0.00130
F8 0.01094 -0.00474 -0.00006
F9 0.01425 0.01740 -0.00467
F10 -0.00273 -0.00120 0.00300
F11 0.00949 0.00649 -0.00582
F12 -0.00144 -0.00337 -0.00070
F13 0.00435 0.00372 0.00004
F14 0.02487 0.01110 0.01065
F15 0.01155 -0.00208 0.00172
F16 -0.02498 0.00903 0.00706
F17 -0.01648 0.00058 0.00138
F18 0.02245 -0.00616 -0.00226
F19 0.00234 -0.00133 -0.00011
F20 0.00149 0.00063 0.00054
F21 0.01125 0.00279 -0.00221
F22 0.00197 -0.00260 -0.00239
F23 0.00045 0.00044 0.00067
F24 0.00514 0.00029 0.00110
F25 -0.01629 -0.00104 0.00311
F26 -0.00131 0.00210 0.00096
F27 -0.00018 -0.00035 -0.00115
F28 0.00055 -0.00054 0.00365
F29 -0.00126 0.00287 0.00464
F30 0.00057 0.00175 -0.00183
F31 -0.01614 0.00094 0.00263
F32 0.00242 -0.00017 0.00722
Ge1 -0.01320 0.00667 -0.00737
Ge2 0.13749 -0.01319 -0.02183
Sb1 -0.00257 -0.00926 0.02054
Sb2 -0.03520 -0.03064 -0.02169
Sb3 -0.00539 -0.00149 0.00085
Bi1 0.02792 0.00218 -0.03334
Bi2 0.00622 -0.00120 -0.00114
Bi3 -0.14432 -0.00033 0.02309

Bi3 moved by -0.01499 -0.00049 0.00014; energy -91227.776693
F1 0.00195 -0.00473 -0.00236
F2 0.01357 -0.00364 -0.00058
F3 0.00072 -0.00186 0.00156
F4 -0.00225 -0.00206 -0.01749
F5 0.00035 0.00251 0.00416
F6 -0.00241 -0.00193 0.00325
F7 0.00747 0.00092 0.00097
F8 -0.01127 0.00522 -0.00284
F9 -0.01703 -0.01994 0.00424
F10 0.00127 0.00118 -0.00314
F11 -0.00842 -0.00731 0.00610
F12 0.00140 0.00380 0.00018
F13 -0.00323 -0.00310 0.00003
F14 -0.02344 -0.01082 -0.01045
F15 -0.01146 0.00359 -0.00220
F16 0.02230 -0.00654 -0.00643
F17 0.01725 -0.00062 -0.00153
F18 -0.02058 0.00492 0.00210
F19 -0.00194 0.00125 -0.00038
F20 -0.00086 0.00079 0.00045
F21 -0.01069 -0.00232 0.00074
F22 -0.00281 0.00256 0.00213
F23 -0.00109 -0.00092 -0.00064
F24 -0.00670 0.00147 -0.00243
F25 0.01499 0.00091 0.00147
F26 -0.00098 0.00084 -0.00078
F27 0.00009 0.00022 0.00130
F28 -0.00367 -0.00538 -0.00543
F29 0.00186 -0.00389 -0.00598
F30 -0.00067 -0.00341 0.00098
F31 0.01536 -0.00155 -0.00344
F32 -0.00211 0.00097 -0.00725
Ge1 0.01589 -0.00427 0.00928
Ge2 -0.13028 0.00912 0.02228
Sb1 0.00483 0.01125 -0.01968
Sb2 0.02992 0.02673 0.02069
Sb3 0.00916 0.00111 -0.00431
Bi1 -0.02894 0.00102 0.03603
Bi2 -0.00961 0.00210 -0.00170
Bi3 0.14208 0.00181 -0.01888

Bi3 moved by 0.00613 0.01369 0.00018; energy -91227.776750
F1 0.00657 -0.00573 -0.00115
F2 -0.00870 -0.00003 0.00303
F3 0.00239 -0.00761 0.00082
F4 0.00140 0.00957 0.00696
F5 -0.00068 0.00477 0.00030
F6 0.01098 0.00318 0.00391
F7 -0.00163 -0.00080 -0.00047
F8 0.00281 0.01706 0.00429
F9 0.00818 0.02891 -0.00502
F10 -0.00956 0.00061 0.00643
F11 0.00430 0.00584 0.00046
F12 -0.00259 -0.00838 -0.00277
F13 0.00437 -0.00885 0.00249
F14 0.00126 0.00960 -0.00027
F15 0.00311 0.02178 0.01977
F16 -0.01651 0.01501 0.00552
F17 -0.00884 0.00638 -0.00199
F18 0.02080 -0.01362 -0.01040
F19 -0.00163 -0.00211 -0.00622
F20 0.00044 -0.00975 -0.00558
F21 -0.00709 0.00302 0.00206
F22 -0.00363 -0.00867 -0.00223
F23 0.00053 -0.00457 0.00699
F24 0.00149 0.00056 0.00210
F25 -0.00680 0.00388 0.00408
F26 0.00025 -0.00192 -0.00579
F27 -0.00123 -0.00112 -0.00114
F28 0.00259 0.00481 0.00274
F29 -0.00222 0.00674 0.00535
F30 0.00144 -0.00228 0.00135
F31 -0.00897 0.00504 -0.00300
F32 0.00410 0.00120 -0.00650
Ge1 -0.00290 -0.00882 -0.05760
Ge2 0.06995 -0.02192 -0.01027
Sb1 -0.00328 -0.00052 -0.00476
Sb2 -0.04412 0.05003 0.02702
Sb3 0.01105 0.05249 0.02382
Bi1 0.02568 -0.01385 -0.02368
Bi2 0.00194 -0.00422 0.00084
Bi3 -0.05526 -0.12569 0.01851

Bi3 moved by -0.00613 -0.01369 -0.00018; energy -91227.776701
F1 -0.00518 0.00591 0.00139
F2 0.00646 -0.00147 -0.00086
F3 -0.00332 0.00753 0.00003
F4 -0.00373 -0.00911 -0.00655
F5 0.00134 -0.00440 -0.00188
F6 -0.00800 -0.00314 -0.00350
F7 0.00349 0.00116 0.00010
F8 -0.00306 -0.01692 -0.00725
F9 -0.01056 -0.03150 0.00430
F10 0.00829 -0.00069 -0.00664
F11 -0.00307 -0.00669 0.00001
F12 0.00254 0.00890 0.00229
F13 -0.00314 0.00942 -0.00243
F14 0.00084 -0.00936 0.00060
F15 -0.00293 -0.02199 -0.01992
F16 0.01468 -0.01222 -0.00475
F17 0.00957 -0.00631 0.00170
F18 -0.01828 0.01292 0.01052
F19 0.00206 0.00201 0.00586
F20 0.00021 0.01108 0.00653
F21 0.00812 -0.00349 -0.00424
F22 0.00284 0.00872 0.00206
F23 -0.00117 0.00409 -0.00706
F24 -0.00307 0.00123 -0.00343
F25 0.00549 -0.00408 0.00071
F26 -0.00254 0.00485 0.00607
F27 0.00111 0.00104 0.00125
F28 -0.00575 -0.01078 -0.00451
F29 0.00282 -0.00782 -0.00674
F30 -0.00152 0.00067 -0.00217
F31 0.00823 -0.00564 0.00196
F32 -0.00370 -0.00033 0.00640
Ge1 0.00568 0.01163 0.06059
Ge2 -0.06315 0.01803 0.01075
Sb1 0.00552 0.00219 0.00581
Sb2 0.03771 -0.05389 -0.02793
Sb3 -0.00737 -0.05359 -0.02785
Bi1 -0.02654 0.01683 0.02668
Bi2 -0.00542 0.00543 -0.00405
Bi3 0.05450 0.12978 -0.01387

Bi3 moved by 0.00633 0.00079 0.01357; energy -91227.776485
F1 0.00023 0.00186 0.00140
F2 -0.00975 0.00083 0.00244
F3 0.00065 -0.00379 0.00241
F4 0.00161 0.00143 0.02512
F5 -0.00036 -0.00842 -0.01431
F6 -0.01245 0.00489 -0.00766
F7 -0.00666 0.00190 -0.00607
F8 -0.00208 0.02099 0.04970
F9 0.00835 -0.00746 0.00388
F10 0.01342 0.00504 -0.00477
F11 0.00485 0.01606 -0.01279
F12 0.00003 -0.00057 -0.00147
F13 0.00264 -0.00250 0.00559
F14 0.00945 0.00480 0.01394
F15 0.00433 0.00397 0.00907
F16 -0.01080 0.00625 0.01308
F17 -0.00599 -0.00224 0.00696
F18 0.01712 -0.01441 0.00245
F19 -0.00133 -0.00137 -0.00800
F20 0.00044 -0.00387 -0.00259
F21 -0.00544 -0.00702 0.00623
F22 -0.00299 -0.00354 0.00265
F23 -0.00023 0.00449 -0.00525
F24 0.00422 0.00297 -0.00675
F25 -0.00625 0.00076 0.00350
F26 0.00012 0.00159 -0.00751
F27 -0.00156 0.00158 -0.00616
F28 -0.00145 -0.00801 -0.01059
F29 0.00305 -0.00554 -0.01921
F30 -0.00067 0.00700 -0.00360
F31 -0.00344 -0.00004 0.00642
F32 0.00431 -0.00083 -0.00737
Ge1 -0.00093 -0.05445 0.05992
Ge2 0.07350 -0.00679 -0.03314
Sb1 0.01029 -0.02799 0.06100
Sb2 -0.03185 0.01863 -0.00637
Sb3 0.01018 0.03004 0.00813
Bi1 -0.02320 0.01113 0.02791
Bi2 0.00179 0.00582 0.02344
Bi3 -0.04313 0.00681 -0.17164

Bi3 moved by -0.00633 -0.00079 -0.01357; energy -91227.776448
F1 0.00118 -0.00171 -0.00113
F2 0.00744 -0.00229 -0.00022
F3 -0.00154 0.00367 -0.00160
F4 -0.00263 -0.00089 -0.02435
F5 0.00096 0.00882 0.01285
F6 0.01538 -0.00466 0.00805
F7 0.00871 -0.00159 0.00575
F8 0.00106 -0.02036 -0.04787
F9 -0.01185 0.00403 -0.00336
F10 -0.01468 -0.00500 0.00465
F11 -0.00440 -0.01688 0.01215
F12 -0.00005 0.00106 0.00092
F13 -0.00147 0.00312 -0.00550
F14 -0.00701 -0.00510 -0.01380
F15 -0.00420 -0.00263 -0.00931
F16 0.00909 -0.00331 -0.01229
F17 0.00673 0.00231 -0.00726
F18 -0.01499 0.01328 -0.00229
F19 0.00171 0.00137 0.00752
F20 0.00021 0.00528 0.00362
F21 0.00624 0.00703 -0.00801
F22 0.00221 0.00351 -0.00295
F23 -0.00040 -0.00494 0.00525
F24 -0.00594 -0.00123 0.00544
F25 0.00490 -0.00094 0.00138
F26 -0.00240 0.00136 0.00771
F27 0.00146 -0.00172 0.00634
F28 -0.00178 0.00205 0.00883
F29 -0.00239 0.00446 0.01766
F30 0.00058 -0.00878 0.00277
F31 0.00268 -0.00056 -0.00747
F32 -0.00393 0.00158 0.00736
Ge1 0.00347 0.05575 -0.05712
Ge2 -0.06611 0.00281 0.03338
Sb1 -0.00808 0.03065 -0.06097
Sb2 0.02600 -0.02270 0.00487
Sb3 -0.00655 -0.03090 -0.01155
Bi1 0.02200 -0.00795 -0.02435
Bi2 -0.00505 -0.00487 -0.02673
Bi3 0.04345 -0.00312 0.17160
```

The force constants are Φ(iα, jβ) = −ΔF(jβ)/Δu(iα), with the forces at rest taken off. In the first cell the force on F1 changes by -0.36742 eV/Å along its shift, so its spring that way is 0.36742/0.015 = 24.494 eV/Å² from this one sense. The two senses are averaged, and symmetry supplies the other atoms.

An exact Φ is symmetric, and each row sums to zero over the atoms, since moving the whole crystal costs nothing. The raw one is asymmetric by 0.0014 eV/Å² in root mean square and 0.035 at most, and its sums miss zero by up to 0.00032. Both faults were taken out. That repair, weighted by the masses and applied to a mode's eigenvector, measures the mode's noise, which is taken as no less than the root-mean-square asymmetry divided by the mode's mean mass, weighted by the squared displacements. For the lowest mode its size is 0.000108 eV/Å²/amu, which is worth 521.47 × √0.000108 = 5.4 cm⁻¹. A mode whose frequency is under its own noise can't be told from zero.

Each site's own block of Φ gives the springs that hold it when all other atoms stand still, and the frequencies at which it would rattle alone:

| Site | Atoms | Principal springs (eV/Å²) | Lone frequencies (cm⁻¹) |
| --- | --- | --- | --- |
| F1 | 1 | 2.17 3.02 29.45 | 176 208 649 |
| F2 | 1 | 4.05 6.89 21.22 | 241 314 551 |
| F3 | 1 | 2.50 2.52 29.99 | 189 190 655 |
| F4 | 1 | 3.46 6.32 15.24 | 223 301 467 |
| F5 | 1 | 3.43 4.06 19.94 | 222 241 534 |
| F6 | 1 | 3.37 4.53 19.66 | 220 255 530 |
| F7 | 1 | 2.44 3.19 21.43 | 187 214 554 |
| F8 | 1 | 2.94 10.50 16.25 | 205 388 482 |
| F9 | 1 | 2.93 4.57 11.56 | 205 256 407 |
| F10 | 1 | 3.21 4.17 17.51 | 214 244 501 |
| F11 | 1 | 3.08 4.57 19.46 | 210 256 528 |
| F12 | 1 | 2.66 3.06 20.64 | 195 209 543 |
| F13 | 1 | 2.61 3.23 28.96 | 193 215 644 |
| F14 | 1 | 2.85 5.74 19.27 | 202 287 525 |
| F15 | 1 | 4.20 6.15 18.50 | 245 297 515 |
| F16 | 1 | 3.47 4.59 17.91 | 223 256 506 |
| F17 | 1 | 3.42 4.94 22.64 | 221 266 569 |
| F18 | 1 | 3.33 4.43 20.67 | 218 252 544 |
| F19 | 1 | 2.78 4.55 21.69 | 200 255 557 |
| F20 | 1 | 2.43 4.20 19.81 | 186 245 532 |
| F21 | 1 | 3.04 4.52 17.32 | 209 254 498 |
| F22 | 1 | 2.29 2.45 29.04 | 181 187 645 |
| F23 | 1 | 2.93 3.76 30.15 | 205 232 657 |
| F24 | 1 | 3.22 4.45 20.56 | 215 252 542 |
| F25 | 1 | 4.05 6.40 16.98 | 241 303 493 |
| F26 | 1 | 3.08 5.63 19.48 | 210 284 528 |
| F27 | 1 | 2.31 3.28 28.98 | 182 217 644 |
| F28 | 1 | 2.41 3.36 11.13 | 186 219 399 |
| F29 | 1 | 3.24 5.25 17.96 | 215 274 507 |
| F30 | 1 | 2.49 2.74 29.58 | 189 198 651 |
| F31 | 1 | 3.52 6.65 17.67 | 224 308 503 |
| F32 | 1 | 2.92 4.03 19.86 | 204 240 533 |
| Ge1 | 1 | 29.76 32.29 45.15 | 334 348 411 |
| Ge2 | 1 | 29.95 31.03 43.97 | 335 341 406 |
| Sb1 | 1 | 44.26 49.13 53.92 | 314 331 347 |
| Sb2 | 1 | 40.82 51.14 54.93 | 302 338 350 |
| Sb3 | 1 | 41.21 51.72 54.55 | 303 340 349 |
| Bi1 | 1 | 7.90 11.38 15.41 | 101 122 142 |
| Bi2 | 1 | 8.74 11.76 13.16 | 107 124 131 |
| Bi3 | 1 | 8.78 9.73 13.77 | 107 113 134 |

### The modes

Dividing Φ by the square roots of the two masses gives the dynamical matrix, whose eigenvalues are the squared frequencies. Three are the crystal's rigid translations, which leaves 117 optical modes. The matrix was first split by the point group's representations, so that each mode has a label however close two frequencies lie. By symmetry the optical modes are 117A, allowed in both Raman and infrared spectra.

For the highest mode the eigenvalue is 1.9924 eV/Å²/amu, and 521.47 × √1.9924 = 736.1 cm⁻¹. These are transverse frequencies, without the field of a long polar wave. The number of atoms that take part is the inverse of the sum of the squares of their shares of the kinetic energy.

| Mode | cm⁻¹ | THz | Symmetry | Allowed in | Atoms taking part | Kinetic energy and motion |
| --- | --- | --- | --- | --- | --- | --- |
| 1 | 30.9 | 0.93 | A | Raman and infrared | 9.1 | F 70%, Sb 20% |
| 2 | 39.9 | 1.20 | A | Raman and infrared | 12.0 | F 52%, Sb 29%, Bi 17% |
| 3 | 42.4 | 1.27 | A | Raman and infrared | 16.4 | F 72% |
| 4 | 49.8 | 1.49 | A | Raman and infrared | 16.5 | F 51%, Sb 25%, Bi 17% |
| 5 | 54.0 | 1.62 | A | Raman and infrared | 11.8 | Bi 41%, F 35% |
| 6 | 54.9 | 1.64 | A | Raman and infrared | 11.4 | F 40%, Bi 35%, Sb 22% |
| 7 | 58.9 | 1.77 | A | Raman and infrared | 11.3 | F 46%, Bi 37% |
| 8 | 64.6 | 1.94 | A | Raman and infrared | 17.3 | F 53%, Sb 21% |
| 9 | 66.4 | 1.99 | A | Raman and infrared | 15.7 | F 54%, Bi 33% |
| 10 | 69.7 | 2.09 | A | Raman and infrared | 11.6 | F 44%, Bi 33%, Sb 20% |
| 11 | 74.0 | 2.22 | A | Raman and infrared | 17.5 | F 57%, Sb 23% |
| 12 | 74.6 | 2.24 | A | Raman and infrared | 16.8 | F 55%, Bi 22%, Sb 17% |
| 13 | 80.8 | 2.42 | A | Raman and infrared | 16.4 | F 63%, Bi 17%, Sb 16% |
| 14 | 81.9 | 2.46 | A | Raman and infrared | 15.5 | F 62%, Bi 31% |
| 15 | 83.6 | 2.51 | A | Raman and infrared | 14.6 | F 50%, Bi 37% |
| 16 | 89.6 | 2.69 | A | Raman and infrared | 16.9 | F 56%, Bi 27% |
| 17 | 91.6 | 2.74 | A | Raman and infrared | 16.6 | F 67%, Bi 20% |
| 18 | 93.6 | 2.80 | A | Raman and infrared | 21.5 | F 68%, Bi 17% |
| 19 | 94.9 | 2.84 | A | Raman and infrared | 16.8 | F 58%, Bi 28% |
| 20 | 99.3 | 2.98 | A | Raman and infrared | 21.1 | F 72%, Bi 16% |
| 21 | 103.6 | 3.11 | A | Raman and infrared | 20.5 | F 65%, Sb 18% |
| 22 | 105.6 | 3.17 | A | Raman and infrared | 21.2 | F 63%, Bi 20% |
| 23 | 107.1 | 3.21 | A | Raman and infrared | 21.7 | F 71% |
| 24 | 112.1 | 3.36 | A | Raman and infrared | 21.4 | F 67%, Bi 21% |
| 25 | 116.5 | 3.49 | A | Raman and infrared | 19.1 | F 74% |
| 26 | 117.2 | 3.51 | A | Raman and infrared | 13.1 | F 52%, Bi 38% |
| 27 | 119.0 | 3.57 | A | Raman and infrared | 23.1 | F 71%, Bi 17% |
| 28 | 124.5 | 3.73 | A | Raman and infrared | 24.6 | F 76%, Bi 16% |
| 29 | 129.3 | 3.88 | A | Raman and infrared | 19.1 | F 71% |
| 30 | 133.8 | 4.01 | A | Raman and infrared | 12.2 | F 63%, Bi 20% |
| 31 | 135.1 | 4.05 | A | Raman and infrared | 24.0 | F 81% |
| 32 | 138.1 | 4.14 | A | Raman and infrared | 19.4 | F 88% |
| 33 | 144.8 | 4.34 | A | Raman and infrared | 16.7 | F 90% |
| 34 | 151.5 | 4.54 | A | Raman and infrared | 13.1 | F 71%, Bi 21% |
| 35 | 154.8 | 4.64 | A | Raman and infrared | 15.7 | F 85% |
| 36 | 162.7 | 4.88 | A | Raman and infrared | 11.7 | F 90%; bends SbF₆ groups |
| 37 | 167.3 | 5.02 | A | Raman and infrared | 20.0 | F 93%; bends SbF₆ groups |
| 38 | 171.1 | 5.13 | A | Raman and infrared | 18.1 | F 91% |
| 39 | 172.9 | 5.18 | A | Raman and infrared | 19.7 | F 92% |
| 40 | 178.6 | 5.35 | A | Raman and infrared | 20.5 | F 93% |
| 41 | 184.6 | 5.53 | A | Raman and infrared | 8.7 | F 85% |
| 42 | 190.1 | 5.70 | A | Raman and infrared | 20.6 | F 96%; bends SbF₆ groups |
| 43 | 192.1 | 5.76 | A | Raman and infrared | 17.9 | F 93%; bends SbF₆ groups |
| 44 | 195.4 | 5.86 | A | Raman and infrared | 17.3 | F 89% |
| 45 | 197.2 | 5.91 | A | Raman and infrared | 8.7 | F 97%; bends SbF₆ groups |
| 46 | 203.1 | 6.09 | A | Raman and infrared | 12.6 | F 97%; bends SbF₆ groups |
| 47 | 208.5 | 6.25 | A | Raman and infrared | 16.9 | F 93% |
| 48 | 211.1 | 6.33 | A | Raman and infrared | 16.3 | F 96%; bends SbF₆ groups |
| 49 | 213.1 | 6.39 | A | Raman and infrared | 15.9 | F 94% |
| 50 | 218.3 | 6.54 | A | Raman and infrared | 10.8 | F 92% |
| 51 | 221.7 | 6.65 | A | Raman and infrared | 9.7 | F 94% |
| 52 | 226.8 | 6.80 | A | Raman and infrared | 9.5 | F 96%; bends GeF₆ groups |
| 53 | 233.7 | 7.01 | A | Raman and infrared | 8.1 | F 91% |
| 54 | 242.6 | 7.27 | A | Raman and infrared | 9.1 | F 95%; bends GeF₆ groups |
| 55 | 252.9 | 7.58 | A | Raman and infrared | 13.7 | F 83%, Sb 16%; bends SbF₆ groups |
| 56 | 256.2 | 7.68 | A | Raman and infrared | 12.6 | F 83%, Sb 15%; bends SbF₆ groups |
| 57 | 258.6 | 7.75 | A | Raman and infrared | 13.1 | F 79%, Sb 18%; bends SbF₆ groups |
| 58 | 261.3 | 7.83 | A | Raman and infrared | 10.7 | F 82%, Sb 17%; bends SbF₆ groups |
| 59 | 263.9 | 7.91 | A | Raman and infrared | 11.2 | F 90%; bends SbF₆ groups |
| 60 | 266.9 | 8.00 | A | Raman and infrared | 16.2 | F 90%; bends SbF₆ groups |
| 61 | 268.7 | 8.05 | A | Raman and infrared | 8.6 | F 88%; bends SbF₆ groups |
| 62 | 274.2 | 8.22 | A | Raman and infrared | 13.0 | F 93%; bends SbF₆ groups |
| 63 | 276.2 | 8.28 | A | Raman and infrared | 14.7 | F 86%; bends SbF₆ groups |
| 64 | 280.4 | 8.41 | A | Raman and infrared | 11.5 | F 88%; bends SbF₆ groups |
| 65 | 288.2 | 8.64 | A | Raman and infrared | 11.2 | F 93%; bends SbF₆ groups |
| 66 | 288.7 | 8.66 | A | Raman and infrared | 18.8 | F 85%; bends SbF₆ groups |
| 67 | 289.9 | 8.69 | A | Raman and infrared | 22.4 | F 88%; bends SbF₆ groups |
| 68 | 292.0 | 8.75 | A | Raman and infrared | 16.6 | F 93% |
| 69 | 297.7 | 8.93 | A | Raman and infrared | 16.9 | F 92% |
| 70 | 300.6 | 9.01 | A | Raman and infrared | 23.3 | F 87%; bends SbF₆ groups |
| 71 | 304.8 | 9.14 | A | Raman and infrared | 19.0 | F 90%; bends GeF₆ groups |
| 72 | 306.6 | 9.19 | A | Raman and infrared | 16.5 | F 91% |
| 73 | 307.8 | 9.23 | A | Raman and infrared | 16.9 | F 89% |
| 74 | 311.0 | 9.32 | A | Raman and infrared | 9.5 | F 90%; bends SbF₆ groups |
| 75 | 313.2 | 9.39 | A | Raman and infrared | 11.3 | F 89%; bends SbF₆ groups |
| 76 | 318.4 | 9.55 | A | Raman and infrared | 11.2 | F 89%; bends SbF₆ groups |
| 77 | 324.1 | 9.72 | A | Raman and infrared | 10.6 | F 78%, Ge 20%; bends GeF₆ groups |
| 78 | 328.8 | 9.86 | A | Raman and infrared | 11.2 | F 74%, Ge 24%; bends GeF₆ groups |
| 79 | 331.5 | 9.94 | A | Raman and infrared | 13.3 | F 82% |
| 80 | 338.5 | 10.15 | A | Raman and infrared | 13.5 | F 76%, Ge 22%; bends GeF₆ groups |
| 81 | 350.6 | 10.51 | A | Raman and infrared | 6.2 | F 87%; bends GeF₆ groups |
| 82 | 356.2 | 10.68 | A | Raman and infrared | 11.9 | F 68%, Ge 29%; bends GeF₆ groups |
| 83 | 367.7 | 11.02 | A | Raman and infrared | 13.3 | F 83%, Ge 15%; bends GeF₆ groups |
| 84 | 368.3 | 11.04 | A | Raman and infrared | 8.5 | F 84%; bends GeF₆ groups |
| 85 | 383.5 | 11.50 | A | Raman and infrared | 7.9 | F 90%; bends GeF₆ groups |
| 86 | 404.9 | 12.14 | A | Raman and infrared | 3.9 | F 94%; stretches Bi–F |
| 87 | 436.4 | 13.08 | A | Raman and infrared | 5.9 | F 96%; stretches Bi–F |
| 88 | 451.3 | 13.53 | A | Raman and infrared | 4.0 | F 97%; stretches Ge–F out of phase |
| 89 | 462.6 | 13.87 | A | Raman and infrared | 7.1 | F 98%; stretches Ge–F out of phase |
| 90 | 483.9 | 14.51 | A | Raman and infrared | 6.9 | F 98%; stretches Ge–F out of phase |
| 91 | 488.1 | 14.63 | A | Raman and infrared | 6.6 | F 98%; stretches Ge–F out of phase |
| 92 | 503.2 | 15.09 | A | Raman and infrared | 4.6 | F 97%; stretches Sb–F out of phase |
| 93 | 511.5 | 15.33 | A | Raman and infrared | 6.0 | F 98%; stretches Sb–F out of phase |
| 94 | 523.1 | 15.68 | A | Raman and infrared | 12.2 | F 89%; stretches Bi–F |
| 95 | 527.0 | 15.80 | A | Raman and infrared | 11.7 | F 92%; stretches Sb–F out of phase |
| 96 | 533.4 | 15.99 | A | Raman and infrared | 5.6 | F 94%; stretches Sb–F out of phase |
| 97 | 534.8 | 16.03 | A | Raman and infrared | 9.3 | F 85%; stretches Ge–F out of phase |
| 98 | 546.2 | 16.38 | A | Raman and infrared | 13.3 | F 85%; stretches Ge–F out of phase |
| 99 | 549.6 | 16.48 | A | Raman and infrared | 15.3 | F 92%; stretches Sb–F out of phase |
| 100 | 559.2 | 16.76 | A | Raman and infrared | 11.3 | F 80%, Ge 17%; stretches Ge–F out of phase |
| 101 | 570.2 | 17.09 | A | Raman and infrared | 6.3 | F 80% |
| 102 | 587.6 | 17.61 | A | Raman and infrared | 5.3 | F 86%; stretches Sb–F out of phase |
| 103 | 590.4 | 17.70 | A | Raman and infrared | 4.6 | F 82%, Sb 17%; stretches Sb–F out of phase |
| 104 | 601.3 | 18.03 | A | Raman and infrared | 14.3 | F 87%; stretches Sb–F |
| 105 | 603.6 | 18.10 | A | Raman and infrared | 5.0 | F 91%; stretches Sb–F |
| 106 | 610.6 | 18.30 | A | Raman and infrared | 8.6 | F 93%; stretches Sb–F |
| 107 | 616.5 | 18.48 | A | Raman and infrared | 10.8 | F 90%; stretches Sb–F |
| 108 | 620.9 | 18.61 | A | Raman and infrared | 6.2 | F 98%; stretches Ge–F symmetrically |
| 109 | 631.7 | 18.94 | A | Raman and infrared | 14.2 | F 97%; stretches Ge–F |
| 110 | 658.2 | 19.73 | A | Raman and infrared | 4.1 | F 75%, Ge 24%; stretches Ge–F out of phase |
| 111 | 690.3 | 20.70 | A | Raman and infrared | 4.7 | F 85%; stretches Sb–F out of phase |
| 112 | 692.4 | 20.76 | A | Raman and infrared | 3.8 | F 85%; stretches Sb–F out of phase |
| 113 | 698.0 | 20.93 | A | Raman and infrared | 3.9 | F 84%, Sb 16%; stretches Sb–F out of phase |
| 114 | 699.8 | 20.98 | A | Raman and infrared | 5.4 | F 83%, Sb 17%; stretches Sb–F out of phase |
| 115 | 705.8 | 21.16 | A | Raman and infrared | 7.2 | F 82%, Sb 18%; stretches Sb–F out of phase |
| 116 | 712.3 | 21.36 | A | Raman and infrared | 3.4 | F 82%, Sb 18%; stretches Sb–F out of phase |
| 117 | 736.1 | 22.07 | A | Raman and infrared | 1.7 | F 79%, Ge 21%; stretches Ge–F out of phase |

The eigenvectors of the lowest and highest modes follow, weighted by mass and of unit length, with one partner of any degenerate set:

| Atom | 31 cm⁻¹ (A) | 40 cm⁻¹ (A) | 42 cm⁻¹ (A) | 712 cm⁻¹ (A) | 736 cm⁻¹ (A) |
| --- | --- | --- | --- | --- | --- |
| F1 | 0.274 0.345 -0.116 | 0.070 0.054 -0.046 | 0.017 0.084 0.096 | -0.099 0.041 -0.001 | 0.096 -0.043 -0.020 |
| F2 | -0.059 -0.021 -0.014 | -0.052 0.024 -0.028 | -0.032 0.027 0.024 | -0.001 0.021 -0.024 | 0.000 0.005 -0.004 |
| F3 | 0.054 0.063 0.018 | 0.143 -0.074 -0.047 | 0.036 -0.002 0.035 | 0.468 -0.351 0.372 | -0.006 0.005 -0.003 |
| F4 | -0.032 -0.008 0.005 | -0.039 0.017 0.017 | -0.054 -0.003 0.008 | -0.001 -0.001 -0.004 | -0.017 0.002 0.002 |
| F5 | 0.023 -0.037 0.091 | -0.060 0.010 -0.133 | -0.064 -0.162 0.061 | 0.000 0.077 0.044 | -0.002 -0.019 -0.012 |
| F6 | -0.063 0.108 0.014 | -0.024 -0.050 0.060 | 0.054 -0.242 0.032 | -0.037 -0.009 -0.010 | -0.083 -0.019 0.006 |
| F7 | -0.011 0.033 -0.081 | -0.026 -0.124 0.117 | -0.004 -0.019 -0.020 | -0.003 0.002 0.003 | -0.017 -0.005 0.001 |
| F8 | -0.184 -0.018 0.046 | 0.035 0.018 0.001 | 0.317 0.096 0.025 | 0.000 -0.002 -0.006 | -0.009 0.069 -0.001 |
| F9 | -0.004 -0.078 -0.019 | -0.064 0.095 0.028 | -0.010 0.018 -0.026 | -0.006 0.003 0.006 | -0.012 -0.007 0.014 |
| F10 | -0.036 -0.120 0.019 | -0.027 0.068 -0.036 | -0.003 0.318 -0.134 | 0.035 -0.001 -0.003 | 0.069 -0.004 0.001 |
| F11 | -0.061 0.115 0.072 | 0.052 -0.242 -0.101 | -0.017 0.005 0.002 | 0.003 -0.019 0.029 | 0.006 -0.025 0.036 |
| F12 | 0.017 -0.031 0.083 | 0.072 0.058 -0.034 | 0.014 -0.022 0.060 | -0.005 -0.014 -0.004 | 0.004 0.001 0.004 |
| F13 | 0.320 -0.088 -0.100 | 0.117 0.013 -0.014 | -0.139 0.071 -0.058 | 0.029 0.110 -0.194 | -0.001 -0.007 0.012 |
| F14 | -0.002 0.094 0.017 | 0.047 0.025 -0.026 | -0.074 0.034 0.049 | -0.014 -0.004 -0.015 | -0.001 -0.020 -0.007 |
| F15 | -0.023 0.033 -0.010 | -0.006 0.001 0.027 | -0.005 0.078 -0.039 | 0.003 -0.005 -0.006 | 0.000 -0.006 -0.002 |
| F16 | -0.027 0.006 0.035 | -0.046 0.022 -0.027 | -0.040 0.049 0.045 | -0.002 0.002 0.001 | 0.015 0.000 -0.001 |
| F17 | -0.020 0.001 0.026 | -0.056 0.043 0.021 | -0.058 0.024 0.025 | 0.005 0.053 -0.016 | 0.000 -0.006 0.003 |
| F18 | 0.059 -0.138 0.025 | 0.045 -0.005 0.019 | -0.024 0.080 -0.197 | -0.020 0.005 -0.003 | 0.023 -0.025 -0.004 |
| F19 | -0.052 -0.063 0.013 | 0.162 0.070 0.050 | -0.015 -0.042 0.057 | 0.094 -0.084 0.089 | 0.003 0.004 0.001 |
| F20 | 0.283 -0.012 -0.069 | 0.040 0.031 -0.015 | 0.119 0.011 -0.077 | -0.017 -0.025 -0.021 | -0.003 -0.005 -0.006 |
| F21 | -0.054 0.044 -0.022 | 0.221 -0.044 0.057 | -0.007 -0.002 0.020 | 0.004 0.013 0.007 | 0.005 0.025 0.014 |
| F22 | 0.030 -0.003 0.066 | 0.186 0.019 0.013 | 0.025 -0.036 0.074 | 0.000 0.000 -0.003 | -0.014 0.003 0.017 |
| F23 | 0.050 -0.043 -0.070 | -0.088 0.007 0.030 | -0.277 -0.012 -0.090 | -0.003 0.034 -0.016 | -0.065 0.785 -0.340 |
| F24 | 0.013 -0.002 0.048 | -0.048 -0.020 -0.060 | -0.008 -0.112 -0.095 | 0.002 -0.001 0.001 | 0.004 -0.012 0.004 |
| F25 | -0.032 -0.038 0.026 | -0.015 0.015 -0.017 | -0.092 0.040 0.044 | -0.002 -0.003 -0.026 | 0.002 0.001 -0.003 |
| F26 | -0.032 0.005 0.008 | 0.125 -0.004 -0.032 | -0.008 -0.030 0.025 | 0.004 -0.002 0.002 | -0.007 0.003 0.004 |
| F27 | 0.099 -0.081 -0.085 | -0.143 0.054 0.137 | 0.009 -0.215 -0.138 | 0.030 -0.082 0.144 | -0.003 -0.053 0.052 |
| F28 | -0.004 -0.017 -0.049 | -0.073 0.010 0.010 | 0.006 -0.061 0.089 | 0.014 0.012 0.011 | 0.002 0.002 0.001 |
| F29 | -0.058 -0.076 0.031 | -0.058 0.028 0.008 | 0.043 -0.010 -0.004 | -0.003 -0.004 -0.006 | 0.010 -0.039 -0.047 |
| F30 | -0.038 0.089 -0.101 | 0.025 -0.196 0.154 | 0.025 -0.025 -0.136 | 0.008 0.352 0.281 | -0.008 -0.061 -0.028 |
| F31 | -0.008 0.003 -0.003 | -0.072 0.058 -0.010 | -0.011 0.022 0.020 | -0.001 -0.007 0.000 | 0.001 0.002 0.005 |
| F32 | -0.021 0.138 -0.030 | 0.020 0.041 -0.013 | 0.085 0.042 -0.036 | 0.005 0.021 -0.035 | 0.003 -0.011 0.000 |
| Ge1 | -0.090 -0.036 0.010 | -0.062 0.025 0.053 | 0.050 0.082 -0.070 | 0.006 -0.011 0.016 | 0.047 -0.401 0.206 |
| Ge2 | -0.075 -0.009 0.022 | -0.069 0.062 -0.026 | -0.068 0.062 0.083 | 0.003 -0.029 0.031 | -0.001 0.000 -0.003 |
| Sb1 | -0.003 0.042 -0.024 | -0.107 -0.240 0.078 | -0.014 -0.207 -0.159 | -0.017 -0.127 -0.193 | 0.006 0.062 -0.018 |
| Sb2 | 0.395 0.143 -0.118 | 0.155 0.053 -0.057 | -0.037 0.148 -0.093 | 0.040 -0.060 0.099 | -0.043 0.039 0.008 |
| Sb3 | -0.014 0.008 0.081 | 0.431 0.010 -0.007 | 0.024 -0.037 0.140 | -0.214 0.171 -0.179 | 0.005 -0.013 -0.014 |
| Bi1 | -0.061 -0.084 -0.059 | -0.341 0.181 -0.011 | 0.046 -0.126 0.036 | -0.002 -0.002 -0.009 | -0.002 0.006 0.000 |
| Bi2 | -0.094 -0.146 -0.003 | -0.085 0.002 -0.081 | 0.065 -0.137 0.146 | -0.008 0.000 0.007 | -0.001 -0.004 0.005 |
| Bi3 | -0.158 0.048 0.129 | -0.002 -0.105 0.033 | -0.022 0.250 -0.026 | 0.002 -0.002 0.002 | 0.002 0.005 -0.017 |

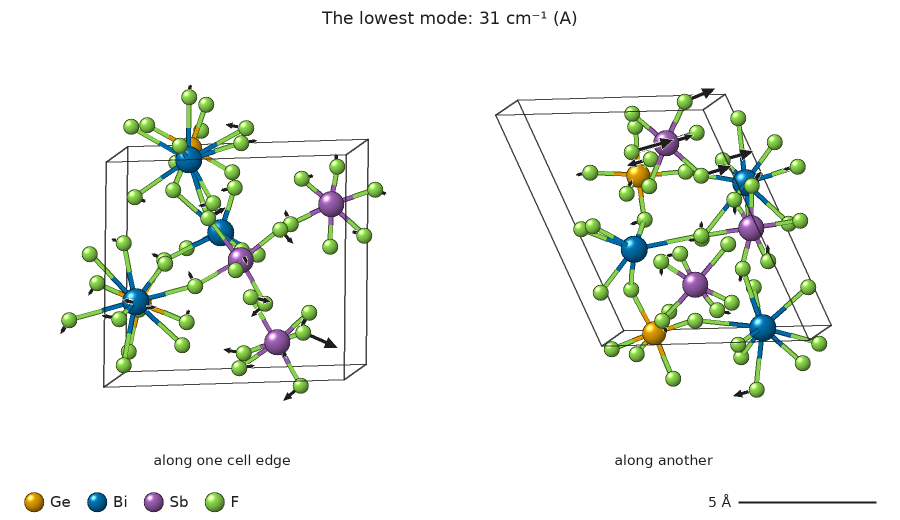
The lowest mode of polymorph F2 of Ge2Bi3Sb3F32, at 31 cm⁻¹ (A). Its kinetic energy and motion: F 70%, Sb 20%. The arrows give the atoms' displacements, much enlarged and seen along two edges of the cell. Those under 15% of the largest are left out.

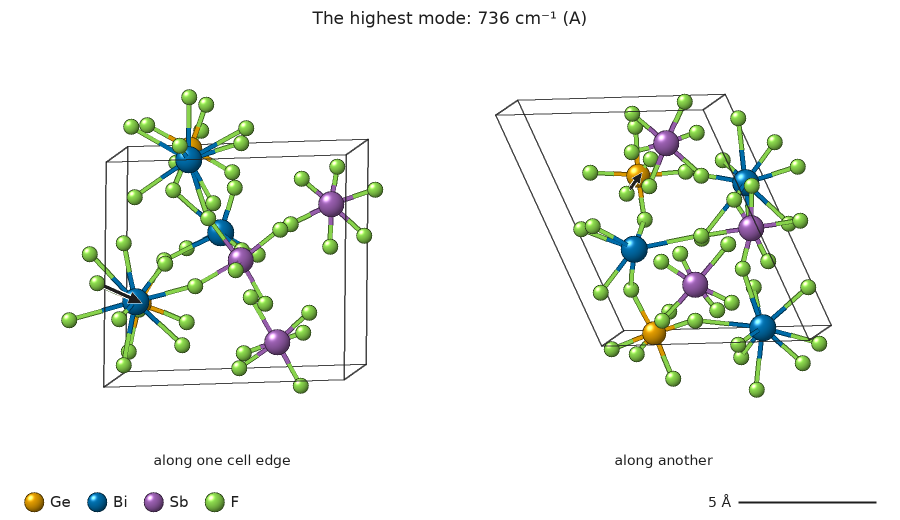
The highest mode of polymorph F2 of Ge2Bi3Sb3F32, at 736 cm⁻¹ (A). Its kinetic energy and motion: F 79%, Ge 21%; stretches Ge–F out of phase. The arrows give the atoms' displacements, much enlarged and seen along two edges of the cell. Those under 15% of the largest are left out.

### Convergence and error bars

To test the settings, a mode was frozen in, by 0.03 Å for the atom that moves most, in both senses. The table has its normal coordinate Q in Å √amu, and the returned forces projected on it, in eV/(Å √amu). The frequency is 521.47 times the root of (F₋ − F₊)/2Q.

| Mode | k-mesh | Cutoff (eV) | Q | F₊ | F₋ | cm⁻¹ |
| --- | --- | --- | --- | --- | --- | --- |
| 66 cm⁻¹ (A) | 4×3×3 | 500 | 0.44428 | -0.007268 | 0.007154 | 66.44 |
| 66 cm⁻¹ (A) | 5×4×4 | 500 | 0.44428 | -0.007267 | 0.007155 | 66.44 |
| 66 cm⁻¹ (A) | 4×3×3 | 650 | 0.44428 | -0.007193 | 0.007259 | 66.50 |
| 736 cm⁻¹ (A) | 4×3×3 | 500 | 0.15244 | -0.276000 | 0.334825 | 738.11 |
| 736 cm⁻¹ (A) | 5×4×4 | 500 | 0.15244 | -0.275999 | 0.334826 | 738.11 |
| 736 cm⁻¹ (A) | 4×3×3 | 650 | 0.15244 | -0.277844 | 0.332765 | 737.98 |

So the mode at 66 cm⁻¹ (A) moves by 0.00 for the finer mesh, 0.07 for the higher cutoff, 0.07 for freezing the mode in place of single atoms and 0.21 for the noise in the force constants, which add in quadrature to ±0.3 cm⁻¹.

So the mode at 736 cm⁻¹ (A) moves by 0.00 for the finer mesh, 0.13 for the higher cutoff, 2.04 for freezing the mode in place of single atoms and 0.07 for the noise in the force constants, which add in quadrature to ±2.1 cm⁻¹.

The error bars are numerical, and rounded up. They leave out the functional's own error, which is usually the larger, and all effects of temperature.

### Against the learned potential

The search kept no frequencies for this cell, so they can't be compared.

```
Our DFT code, r²SCAN+rVV10, a relaxation of the cell and the atoms: 40 atoms (P1 at rest), 66 s on one NVIDIA GB200 GPU
Our DFT code, r²SCAN+rVV10, the forces and stress at rest: 40 atoms (P1 at rest), 5 s on one NVIDIA GB200 GPU
Our DFT code, r²SCAN+rVV10, the forces of a displaced cell: 40 atoms (P1 at rest), 4 s (median of 240 runs) on one NVIDIA GB200 GPU
Our DFT code, r²SCAN+rVV10, the forces of a frozen mode: 40 atoms (P1 at rest), 5 s (median of 12 runs) on one NVIDIA GB200 GPU
```

### Limits

Only Γ was calculated, so these modes say nothing of distortions that enlarge the cell. They are harmonic, at 0 K.

## Permittivity and Born charges: polymorph F2 of Ge2Bi3Sb3F32

The state of this polymorph that was run is F2-1.

### The electrons' response

A steady field polarises the electrons while the nuclei stay where they are. Density-functional perturbation theory gives that response, local fields included, here in r²SCAN in our DFT code, starting from a mesh of 3×3×3 k-points. The cell is the one that was relaxed for the vibrations, in r²SCAN+rVV10, and the axes are its Cartesian ones. The gap in this run is 5.36 eV.

It printed the following, with the sites numbered from 0 in the order F1, F2, F3, F4, F5, F6, F7, F8, F9, F10, F11, F12, F13, F14, F15, F16, F17, F18, F19, F20, F21, F22, F23, F24, F25, F26, F27, F28, F29, F30, F31, F32, Ge1, Ge2, Sb1, Sb2, Sb3, Bi1, Bi2, Bi3.

```
  ε∞ (high-frequency dielectric tensor):
        2.356664     0.006916    -0.007526
        0.006916     2.313024    -0.006859
       -0.007526    -0.006859     2.414481
  Born effective charges Z* (e; rows j = field, columns β = displacement):
    site 0:
        -0.90676    0.18877    0.05924
         0.22147   -0.81035   -0.06626
        -0.01757   -0.01028   -0.63761
    site 1:
        -0.66741    0.03082   -0.10913
        -0.02474   -0.91979    0.23888
        -0.04827    0.37401   -1.75282
    site 2:
        -0.76876    0.18380   -0.21784
         0.19797   -0.83449    0.14013
        -0.19368    0.09183   -0.74992
    site 3:
        -2.37257    0.08911    0.01875
         0.18431   -0.45802    0.07868
        -0.17812    0.09013   -0.77594
    site 4:
        -0.80428    0.45744    0.12195
         0.33756   -1.62529   -0.48218
         0.13421   -0.62425   -0.86997
    site 5:
        -2.62047   -0.13395   -0.09171
        -0.12795   -0.58082    0.02289
        -0.34628    0.00218   -0.67156
    site 6:
        -2.16947   -0.39930    0.28086
        -0.31579   -0.71962    0.06170
         0.14116    0.06767   -0.60780
    site 7:
        -0.62139    0.04375    0.17129
         0.05970   -0.92446    0.22277
         0.05969    0.50464   -1.86850
    site 8:
        -1.68580   -0.21593    1.13847
        -0.21680   -0.55893    0.27463
         1.24074    0.33390   -1.94266
    site 9:
        -2.62060   -0.00292    0.17098
         0.00513   -0.54906   -0.00276
         0.39639    0.03608   -0.64264
    site 10:
        -0.77069    0.22229   -0.37789
         0.11651   -0.80858    0.41808
        -0.25808    0.59929   -1.68819
    site 11:
        -0.62773   -0.33888   -0.11635
        -0.33954   -2.01278   -0.43958
        -0.07759   -0.30358   -0.70047
    site 12:
        -0.57223   -0.02020    0.05148
        -0.02869   -0.84015    0.14831
         0.06513    0.12894   -0.89925
    site 13:
        -0.85267    0.27419    0.08083
         0.20274   -1.55305   -0.51484
         0.00677   -0.53172   -0.86426
    site 14:
        -0.67760    0.00562    0.02316
         0.02329   -1.06699    0.36917
        -0.00570    0.35410   -1.56319
    site 15:
        -2.31742   -0.04641    0.11617
        -0.18789   -0.55538    0.03941
         0.14946    0.01304   -0.71038
    site 16:
        -0.83164    0.04007   -0.32010
        -0.02529   -0.82354    0.20478
        -0.26191    0.30632   -1.33521
    site 17:
        -0.84865    0.19586    0.06906
         0.26449   -1.33214   -0.38745
         0.12156   -0.40144   -0.81776
    site 18:
        -0.73265    0.01516    0.09285
         0.04114   -0.89701    0.40033
         0.02968    0.42040   -1.33854
    site 19:
        -0.61613   -0.27941   -0.20928
        -0.26834   -1.90785   -0.71563
        -0.18634   -0.51390   -0.94585
    site 20:
        -0.54260   -0.12487   -0.00912
        -0.20849   -1.88905   -0.65096
        -0.09186   -0.89838   -1.10433
    site 21:
        -0.75722   -0.00820    0.23499
        -0.01891   -0.69580   -0.05415
         0.23011   -0.03933   -0.83659
    site 22:
        -0.80428    0.07197    0.03327
         0.04188   -1.18567    0.25572
         0.01313    0.15212   -0.69391
    site 23:
        -1.86418    0.22419   -0.09279
         0.25649   -0.69232    0.07653
        -0.14459    0.06673   -0.62415
    site 24:
        -0.74269   -0.09915   -0.07302
        -0.10159   -0.87397    0.38730
        -0.07832    0.30293   -1.73003
    site 25:
        -0.69180    0.05441    0.11892
         0.01809   -0.99780    0.47833
         0.18169    0.40699   -1.46661
    site 26:
        -0.70933    0.06836   -0.07365
         0.05642   -0.79578    0.24594
        -0.10530    0.16771   -0.88380
    site 27:
        -1.60548   -0.96673   -0.74634
        -0.97884   -1.42565   -0.76479
        -0.83929   -0.89220   -1.20001
    site 28:
        -0.89581    0.44911    0.39725
         0.27899   -1.19529   -0.62921
         0.26401   -0.70249   -1.43010
    site 29:
        -0.67477    0.05152    0.00239
         0.02343   -0.91307   -0.21205
        -0.01118   -0.09890   -0.70721
    site 30:
        -0.82133    0.12427   -0.42859
         0.08813   -0.80892    0.32815
        -0.42508    0.27996   -1.71109
    site 31:
        -0.58634   -0.09456    0.19395
        -0.08228   -1.03760    0.58555
         0.15428    0.62781   -1.76102
    site 32:
         4.64667   -0.00004   -0.30591
        -0.05452    3.31716   -0.10224
        -0.00022   -0.32587    3.92327
    site 33:
         4.50831   -0.28720   -0.02653
        -0.04613    2.57000   -0.61334
         0.35672   -0.55306    4.36983
    site 34:
         4.75342   -0.38648   -0.07512
        -0.06277    4.24251    0.05470
         0.05574   -0.12677    4.00570
    site 35:
         3.51927   -0.10324   -0.04544
         0.00034    5.03132    0.46411
         0.06193    0.23099    4.38259
    site 36:
         3.41263    0.15380    0.00568
         0.40668    4.99269    0.12200
         0.12267    0.22819    4.37136
    site 37:
         4.78934    0.25333   -0.18644
         0.34259    4.04435   -0.07700
        -0.18294    0.29795    4.64263
    site 38:
         4.69922    0.17298    0.34760
         0.10723    4.15768    0.08226
         0.07267    0.13217    4.78453
    site 39:
         4.45189    0.13667   -0.22390
        -0.18606    3.93351    0.01208
        -0.40539   -0.19393    5.05146
  Z* charge neutrality: 3.263e-4 e pre-enforcement
```

The principal values of the electronic permittivity ε∞ are 2.312, 2.357 and 2.416, with a mean of 2.361. Their square roots, 1.520, 1.535 and 1.554, are the refractive indices well below the gap and above the vibrations.

### Born charges

A Born charge Z*(αβ) is the dipole along α that appears for each Å that the atom moves along β, which is also the force along β in a field along α. The charges have to sum to zero over the cell. Our DFT code's raw ones missed that by 0.00033 e, which it took off itself. The printed tensors come to the following in e, for one atom of each site:

| Site | Atoms | Mean | Principal values of the symmetric part |
| --- | --- | --- | --- |
| F1 | 1 | -0.785 | -1.07 -0.66 -0.62 |
| F2 | 1 | -1.113 | -1.86 -0.82 -0.66 |
| F3 | 1 | -0.784 | -1.13 -0.68 -0.54 |
| F4 | 1 | -1.202 | -2.39 -0.79 -0.43 |
| F5 | 1 | -1.100 | -2.05 -0.71 -0.54 |
| F6 | 1 | -1.291 | -2.65 -0.66 -0.56 |
| F7 | 1 | -1.166 | -2.28 -0.64 -0.58 |
| F8 | 1 | -1.138 | -2.00 -0.83 -0.58 |
| F9 | 1 | -1.396 | -3.07 -0.63 -0.49 |
| F10 | 1 | -1.271 | -2.66 -0.61 -0.54 |
| F11 | 1 | -1.089 | -2.02 -0.67 -0.57 |
| F12 | 1 | -1.114 | -2.19 -0.60 -0.55 |
| F13 | 1 | -0.771 | -1.02 -0.73 -0.56 |
| F14 | 1 | -1.090 | -1.89 -0.82 -0.56 |
| F15 | 1 | -1.103 | -1.75 -0.88 -0.68 |
| F16 | 1 | -1.194 | -2.34 -0.70 -0.55 |
| F17 | 1 | -0.997 | -1.55 -0.82 -0.62 |
| F18 | 1 | -1.000 | -1.62 -0.77 -0.60 |
| F19 | 1 | -0.989 | -1.59 -0.76 -0.62 |
| F20 | 1 | -1.157 | -2.27 -0.67 -0.52 |
| F21 | 1 | -1.179 | -2.38 -0.64 -0.51 |
| F22 | 1 | -0.763 | -1.03 -0.70 -0.55 |
| F23 | 1 | -0.895 | -1.26 -0.81 -0.61 |
| F24 | 1 | -1.060 | -1.92 -0.68 -0.58 |
| F25 | 1 | -1.116 | -1.85 -0.87 -0.63 |
| F26 | 1 | -1.052 | -1.74 -0.82 -0.59 |
| F27 | 1 | -0.796 | -1.08 -0.68 -0.63 |
| F28 | 1 | -1.410 | -3.16 -0.60 -0.47 |
| F29 | 1 | -1.174 | -2.17 -0.75 -0.60 |
| F30 | 1 | -0.765 | -1.00 -0.68 -0.62 |
| F31 | 1 | -1.114 | -1.97 -0.72 -0.65 |
| F32 | 1 | -1.128 | -2.13 -0.69 -0.56 |
| Ge1 | 1 | 3.962 | 3.25 3.96 4.68 |
| Ge2 | 1 | 3.816 | 2.39 4.32 4.73 |
| Sb1 | 1 | 4.334 | 4.00 4.17 4.84 |
| Sb2 | 1 | 4.311 | 3.52 4.23 5.18 |
| Sb3 | 1 | 4.259 | 3.36 4.33 5.09 |
| Bi1 | 1 | 4.492 | 3.90 4.62 4.96 |
| Bi2 | 1 | 4.547 | 4.12 4.53 4.99 |
| Bi3 | 1 | 4.479 | 3.92 4.33 5.19 |

The mean Born charges are -1.07 on F (nominally -1), +3.89 on Ge (nominally +4), +4.30 on Sb (nominally +5) and +4.51 on Bi (nominally +3). A Born charge differs from the ion's own charge because electrons shift along the bonds as their lengths change. The nominal charges are only those assumed for the formula, and needn't be the ions' own.

### The lattice's part

In a slow field the ions move too, along the modes that were calculated for the vibrations at Γ. A mode with the mass-weighted eigenvector e has the dipole p(α) = Σ Z*(αβ) e(β)/√m, summed over the atoms, and adds 4π(e²/4πε₀) p(α) p(β)/(V ω²) to the permittivity, where e²/4πε₀ = 14.400 eV Å.

For the mode that adds most, at 66 cm⁻¹ (A), |p|² is 0.12090 e²/amu, ω² is 0.01620 eV/Å²/amu and V is 577.77 Å³. So it adds 4π × 14.400 × 0.12090/(577.77 × 0.01620) = 2.338 to the trace, or 0.779 to the mean. All the real modes that carry a dipole follow.

| cm⁻¹ | Symmetry | Dipole p (e/√amu) | Δε xx | yy | zz | yz | xz | xy | Mean |
| --- | --- | --- | --- | --- | --- | --- | --- | --- | --- |
| 30.9 | A | -0.0639 -0.0203 0.0438 | 0.365 | 0.037 | 0.172 | -0.080 | -0.250 | 0.116 | 0.191 |
| 39.9 | A | -0.0172 -0.0155 0.0028 | 0.016 | 0.013 | 0.000 | -0.002 | -0.003 | 0.014 | 0.010 |
| 42.4 | A | 0.0644 0.0127 0.0737 | 0.196 | 0.008 | 0.257 | 0.044 | 0.225 | 0.039 | 0.154 |
| 49.8 | A | 0.0250 -0.0626 -0.0871 | 0.021 | 0.134 | 0.260 | 0.187 | -0.075 | -0.054 | 0.139 |
| 54.0 | A | -0.0030 -0.0016 -0.0529 | 0.000 | 0.000 | 0.082 | 0.002 | 0.005 | 0.000 | 0.027 |
| 54.9 | A | 0.0211 0.0041 0.0782 | 0.013 | 0.000 | 0.173 | 0.009 | 0.047 | 0.002 | 0.062 |
| 58.9 | A | -0.0147 -0.1083 -0.0938 | 0.005 | 0.288 | 0.216 | 0.249 | 0.034 | 0.039 | 0.170 |
| 64.6 | A | 0.1278 0.0714 -0.0270 | 0.333 | 0.104 | 0.015 | -0.039 | -0.070 | 0.186 | 0.151 |
| 66.4 | A | 0.0489 0.1320 0.3179 | 0.046 | 0.337 | 1.954 | 0.812 | 0.301 | 0.125 | 0.779 |
| 69.7 | A | 0.1062 0.0234 -0.1292 | 0.198 | 0.010 | 0.293 | -0.053 | -0.241 | 0.044 | 0.167 |
| 74.0 | A | 0.0959 0.0028 0.0408 | 0.143 | 0.000 | 0.026 | 0.002 | 0.061 | 0.004 | 0.056 |
| 74.6 | A | 0.0711 0.1465 -0.1002 | 0.077 | 0.329 | 0.154 | -0.225 | -0.109 | 0.159 | 0.187 |
| 80.8 | A | 0.0927 -0.1520 -0.1531 | 0.112 | 0.301 | 0.306 | 0.304 | -0.185 | -0.184 | 0.240 |
| 81.9 | A | -0.1035 -0.1916 -0.0820 | 0.136 | 0.466 | 0.085 | 0.199 | 0.108 | 0.252 | 0.229 |
| 83.6 | A | 0.1460 0.0666 0.2539 | 0.260 | 0.054 | 0.785 | 0.206 | 0.452 | 0.119 | 0.366 |
| 89.6 | A | 0.2164 0.0438 0.0098 | 0.496 | 0.020 | 0.001 | 0.005 | 0.022 | 0.101 | 0.173 |
| 91.6 | A | -0.0157 0.1347 -0.0049 | 0.002 | 0.184 | 0.000 | -0.007 | 0.001 | -0.021 | 0.062 |
| 93.6 | A | 0.0055 0.1003 0.0531 | 0.000 | 0.098 | 0.027 | 0.052 | 0.003 | 0.005 | 0.042 |
| 94.9 | A | -0.2677 -0.1146 0.1482 | 0.678 | 0.124 | 0.208 | -0.161 | -0.375 | 0.290 | 0.337 |
| 99.3 | A | 0.0904 0.1331 0.1207 | 0.071 | 0.153 | 0.126 | 0.139 | 0.094 | 0.104 | 0.116 |
| 103.6 | A | 0.1722 0.1062 -0.0152 | 0.235 | 0.089 | 0.002 | -0.013 | -0.021 | 0.145 | 0.109 |
| 105.6 | A | -0.2168 0.2119 -0.1307 | 0.359 | 0.343 | 0.131 | -0.212 | 0.216 | -0.351 | 0.277 |
| 107.1 | A | 0.1384 0.0099 -0.0464 | 0.142 | 0.001 | 0.016 | -0.003 | -0.048 | 0.010 | 0.053 |
| 112.1 | A | 0.0372 0.2250 -0.1069 | 0.009 | 0.343 | 0.077 | -0.163 | -0.027 | 0.057 | 0.143 |
| 116.5 | A | 0.2082 -0.1030 -0.0162 | 0.272 | 0.067 | 0.002 | 0.010 | -0.021 | -0.134 | 0.113 |
| 117.2 | A | -0.0524 0.0978 0.0797 | 0.017 | 0.059 | 0.039 | 0.048 | -0.026 | -0.032 | 0.039 |
| 119.0 | A | 0.2969 -0.1668 -0.0247 | 0.531 | 0.168 | 0.004 | 0.025 | -0.044 | -0.298 | 0.234 |
| 124.5 | A | 0.0344 -0.0656 -0.2333 | 0.007 | 0.024 | 0.299 | 0.084 | -0.044 | -0.012 | 0.110 |
| 129.3 | A | -0.1057 -0.0362 0.0461 | 0.057 | 0.007 | 0.011 | -0.009 | -0.025 | 0.020 | 0.025 |
| 133.8 | A | 0.1501 -0.0570 0.4194 | 0.107 | 0.015 | 0.837 | -0.114 | 0.299 | -0.041 | 0.320 |
| 135.1 | A | 0.0277 -0.1517 0.2573 | 0.004 | 0.107 | 0.309 | -0.182 | 0.033 | -0.020 | 0.140 |
| 138.1 | A | -0.1510 -0.0421 0.0880 | 0.102 | 0.008 | 0.035 | -0.017 | -0.059 | 0.028 | 0.048 |
| 144.8 | A | -0.0449 0.0501 0.0524 | 0.008 | 0.010 | 0.011 | 0.011 | -0.010 | -0.009 | 0.010 |
| 151.5 | A | -0.2909 0.0055 -0.1100 | 0.314 | 0.000 | 0.045 | -0.002 | 0.119 | -0.006 | 0.120 |
| 154.8 | A | -0.2197 0.0240 0.2662 | 0.172 | 0.002 | 0.252 | 0.023 | -0.208 | -0.019 | 0.142 |
| 162.7 | A | -0.0210 0.1616 -0.1669 | 0.001 | 0.084 | 0.090 | -0.087 | 0.011 | -0.011 | 0.058 |
| 167.3 | A | -0.2599 0.0013 -0.0032 | 0.205 | 0.000 | 0.000 | 0.000 | 0.002 | -0.001 | 0.068 |
| 171.1 | A | 0.2003 -0.0575 0.1348 | 0.117 | 0.010 | 0.053 | -0.023 | 0.079 | -0.034 | 0.060 |
| 172.9 | A | -0.1333 0.1258 -0.1097 | 0.051 | 0.045 | 0.034 | -0.039 | 0.042 | -0.048 | 0.043 |
| 178.6 | A | 0.0006 0.0180 -0.1063 | 0.000 | 0.001 | 0.030 | -0.005 | 0.000 | 0.000 | 0.010 |
| 184.6 | A | -0.0240 0.0657 0.1546 | 0.001 | 0.011 | 0.060 | 0.025 | -0.009 | -0.004 | 0.024 |
| 190.1 | A | 0.0076 0.0525 -0.0690 | 0.000 | 0.007 | 0.011 | -0.009 | -0.001 | 0.001 | 0.006 |
| 192.1 | A | -0.0261 0.0295 -0.0349 | 0.002 | 0.002 | 0.003 | -0.002 | 0.002 | -0.002 | 0.002 |
| 195.4 | A | -0.0477 0.1539 -0.0321 | 0.005 | 0.053 | 0.002 | -0.011 | 0.003 | -0.016 | 0.020 |
| 197.2 | A | 0.0334 -0.1278 -0.1812 | 0.002 | 0.036 | 0.072 | 0.051 | -0.013 | -0.009 | 0.037 |
| 203.1 | A | 0.0291 0.0058 -0.0806 | 0.002 | 0.000 | 0.013 | -0.001 | -0.005 | 0.000 | 0.005 |
| 208.5 | A | 0.1481 -0.0661 0.0140 | 0.043 | 0.009 | 0.000 | -0.002 | 0.004 | -0.019 | 0.017 |
| 211.1 | A | -0.0049 -0.1540 0.0521 | 0.000 | 0.045 | 0.005 | -0.015 | 0.000 | 0.001 | 0.017 |
| 213.1 | A | 0.0502 0.0516 -0.0043 | 0.005 | 0.005 | 0.000 | 0.000 | 0.000 | 0.005 | 0.003 |
| 218.3 | A | -0.1896 0.1531 -0.0729 | 0.064 | 0.042 | 0.010 | -0.020 | 0.025 | -0.052 | 0.039 |
| 221.7 | A | 0.1025 0.0307 -0.1596 | 0.018 | 0.002 | 0.044 | -0.008 | -0.028 | 0.005 | 0.021 |
| 226.8 | A | 0.0180 0.0289 0.0218 | 0.001 | 0.001 | 0.001 | 0.001 | 0.001 | 0.001 | 0.001 |
| 233.7 | A | -0.1847 -0.2164 0.0066 | 0.053 | 0.073 | 0.000 | -0.002 | -0.002 | 0.062 | 0.042 |
| 242.6 | A | -0.0631 0.0514 -0.1179 | 0.006 | 0.004 | 0.020 | -0.009 | 0.011 | -0.005 | 0.010 |
| 252.9 | A | 0.0540 -0.0689 0.2304 | 0.004 | 0.006 | 0.071 | -0.021 | 0.017 | -0.005 | 0.027 |
| 256.2 | A | -0.0206 0.1712 0.1855 | 0.001 | 0.038 | 0.045 | 0.041 | -0.005 | -0.005 | 0.028 |
| 258.6 | A | 0.0015 -0.4936 -0.0018 | 0.000 | 0.310 | 0.000 | 0.001 | 0.000 | -0.001 | 0.103 |
| 261.3 | A | -0.0914 0.0018 -0.3823 | 0.010 | 0.000 | 0.182 | -0.001 | 0.044 | 0.000 | 0.064 |
| 263.9 | A | -0.0788 0.2128 0.0436 | 0.008 | 0.055 | 0.002 | 0.011 | -0.004 | -0.021 | 0.022 |
| 266.9 | A | -0.0533 0.1125 0.1477 | 0.003 | 0.015 | 0.026 | 0.020 | -0.009 | -0.007 | 0.015 |
| 268.7 | A | 0.0172 0.1125 0.1571 | 0.000 | 0.015 | 0.029 | 0.021 | 0.003 | 0.002 | 0.015 |
| 274.2 | A | -0.2267 -0.0614 -0.2361 | 0.058 | 0.004 | 0.063 | 0.016 | 0.061 | 0.016 | 0.042 |
| 276.2 | A | -0.4070 -0.1201 0.2697 | 0.185 | 0.016 | 0.081 | -0.036 | -0.123 | 0.055 | 0.094 |
| 280.4 | A | 0.0143 -0.0619 -0.0034 | 0.000 | 0.004 | 0.000 | 0.000 | 0.000 | -0.001 | 0.001 |
| 288.2 | A | 0.2367 0.1164 -0.0649 | 0.057 | 0.014 | 0.004 | -0.008 | -0.016 | 0.028 | 0.025 |
| 288.7 | A | 0.0018 0.0929 0.1340 | 0.000 | 0.009 | 0.018 | 0.013 | 0.000 | 0.000 | 0.009 |
| 289.9 | A | -0.1315 0.0368 0.0948 | 0.018 | 0.001 | 0.009 | 0.004 | -0.013 | -0.005 | 0.009 |
| 292.0 | A | -0.0483 0.1213 -0.0163 | 0.002 | 0.015 | 0.000 | -0.002 | 0.001 | -0.006 | 0.006 |
| 297.7 | A | -0.1904 -0.0960 0.0989 | 0.035 | 0.009 | 0.009 | -0.009 | -0.018 | 0.018 | 0.018 |
| 300.6 | A | -0.1332 0.0815 0.0074 | 0.017 | 0.006 | 0.000 | 0.001 | -0.001 | -0.010 | 0.008 |
| 304.8 | A | -0.0184 -0.0929 0.0120 | 0.000 | 0.008 | 0.000 | -0.001 | 0.000 | 0.002 | 0.003 |
| 306.6 | A | 0.1844 -0.0277 0.1383 | 0.031 | 0.001 | 0.017 | -0.003 | 0.023 | -0.005 | 0.016 |
| 307.8 | A | 0.1137 0.1137 0.0536 | 0.012 | 0.012 | 0.003 | 0.005 | 0.005 | 0.012 | 0.009 |
| 311.0 | A | 0.1050 0.2291 -0.4069 | 0.010 | 0.046 | 0.146 | -0.082 | -0.038 | 0.021 | 0.067 |
| 313.2 | A | 0.2871 -0.4010 0.2031 | 0.072 | 0.140 | 0.036 | -0.071 | 0.051 | -0.100 | 0.082 |
| 318.4 | A | 0.0622 -0.0858 0.1607 | 0.003 | 0.006 | 0.022 | -0.012 | 0.008 | -0.004 | 0.010 |
| 324.1 | A | 0.0843 0.0536 0.3598 | 0.006 | 0.002 | 0.105 | 0.016 | 0.025 | 0.004 | 0.038 |
| 328.8 | A | -0.2362 -0.1119 0.1351 | 0.044 | 0.010 | 0.014 | -0.012 | -0.025 | 0.021 | 0.023 |
| 331.5 | A | 0.3333 -0.0152 -0.2095 | 0.086 | 0.000 | 0.034 | 0.002 | -0.054 | -0.004 | 0.040 |
| 338.5 | A | 0.2295 0.1106 0.5338 | 0.039 | 0.009 | 0.212 | 0.044 | 0.091 | 0.019 | 0.087 |
| 350.6 | A | 0.1336 0.1430 -0.1566 | 0.012 | 0.014 | 0.017 | -0.016 | -0.014 | 0.013 | 0.015 |
| 356.2 | A | -0.0286 -0.0333 -0.2798 | 0.001 | 0.001 | 0.053 | 0.006 | 0.005 | 0.001 | 0.018 |
| 367.7 | A | 0.0431 -0.3266 -0.4843 | 0.001 | 0.067 | 0.148 | 0.100 | -0.013 | -0.009 | 0.072 |
| 368.3 | A | 0.1612 -0.2121 -0.0232 | 0.016 | 0.028 | 0.000 | 0.003 | -0.002 | -0.021 | 0.015 |
| 383.5 | A | 0.3640 0.0688 -0.4014 | 0.077 | 0.003 | 0.093 | -0.016 | -0.085 | 0.014 | 0.058 |
| 404.9 | A | -0.4032 -0.3328 0.0381 | 0.084 | 0.058 | 0.001 | -0.007 | -0.008 | 0.070 | 0.048 |
| 436.4 | A | -0.2028 -0.2376 -0.0901 | 0.018 | 0.025 | 0.004 | 0.010 | 0.008 | 0.022 | 0.016 |
| 451.3 | A | 0.0009 0.0504 -0.0582 | 0.000 | 0.001 | 0.001 | -0.001 | 0.000 | 0.000 | 0.001 |
| 462.6 | A | -0.3772 -0.0486 -0.1004 | 0.057 | 0.001 | 0.004 | 0.002 | 0.015 | 0.007 | 0.021 |
| 483.9 | A | 0.3897 -0.0205 0.0004 | 0.055 | 0.000 | 0.000 | 0.000 | 0.000 | -0.003 | 0.018 |
| 488.1 | A | 0.2855 0.0213 -0.2020 | 0.029 | 0.000 | 0.015 | -0.002 | -0.021 | 0.002 | 0.015 |
| 503.2 | A | 0.1166 0.2214 -0.0012 | 0.005 | 0.016 | 0.000 | 0.000 | 0.000 | 0.009 | 0.007 |
| 511.5 | A | -0.0170 0.2450 -0.1100 | 0.000 | 0.020 | 0.004 | -0.009 | 0.001 | -0.001 | 0.008 |
| 523.1 | A | -0.1538 -0.1693 -0.4161 | 0.007 | 0.009 | 0.054 | 0.022 | 0.020 | 0.008 | 0.023 |
| 527.0 | A | -0.8064 -0.1974 0.0368 | 0.199 | 0.012 | 0.000 | -0.002 | -0.009 | 0.049 | 0.071 |
| 533.4 | A | 0.2177 -0.0963 -0.1040 | 0.014 | 0.003 | 0.003 | 0.003 | -0.007 | -0.006 | 0.007 |
| 534.8 | A | -0.5622 0.2841 0.0999 | 0.094 | 0.024 | 0.003 | 0.008 | -0.017 | -0.048 | 0.040 |
| 546.2 | A | -0.2090 -0.5003 -0.4531 | 0.012 | 0.071 | 0.059 | 0.065 | 0.027 | 0.030 | 0.048 |
| 549.6 | A | 0.0433 -0.1955 -0.1642 | 0.001 | 0.011 | 0.008 | 0.009 | -0.002 | -0.002 | 0.006 |
| 559.2 | A | 0.0545 -0.0643 0.2435 | 0.001 | 0.001 | 0.016 | -0.004 | 0.004 | -0.001 | 0.006 |
| 570.2 | A | -0.0395 0.5477 0.2772 | 0.000 | 0.079 | 0.020 | 0.040 | -0.003 | -0.006 | 0.033 |
| 587.6 | A | 0.0404 -0.2787 -0.2985 | 0.000 | 0.019 | 0.022 | 0.021 | -0.003 | -0.003 | 0.014 |
| 590.4 | A | 0.6892 -0.0173 0.0461 | 0.116 | 0.000 | 0.001 | 0.000 | 0.008 | -0.003 | 0.039 |
| 601.3 | A | -0.0679 -0.0590 -0.1816 | 0.001 | 0.001 | 0.008 | 0.003 | 0.003 | 0.001 | 0.003 |
| 603.6 | A | 0.1943 -0.1570 0.0239 | 0.009 | 0.006 | 0.000 | -0.001 | 0.001 | -0.007 | 0.005 |
| 610.6 | A | -0.0936 -0.5634 0.3918 | 0.002 | 0.073 | 0.035 | -0.050 | -0.008 | 0.012 | 0.037 |
| 616.5 | A | -0.0564 -0.2204 0.1072 | 0.001 | 0.011 | 0.003 | -0.005 | -0.001 | 0.003 | 0.005 |
| 620.9 | A | -0.0132 0.0839 -0.1134 | 0.000 | 0.002 | 0.003 | -0.002 | 0.000 | 0.000 | 0.001 |
| 631.7 | A | 0.0501 0.0323 -0.0269 | 0.001 | 0.000 | 0.000 | 0.000 | 0.000 | 0.000 | 0.000 |
| 658.2 | A | -0.1198 0.2948 -0.4471 | 0.003 | 0.017 | 0.039 | -0.026 | 0.011 | -0.007 | 0.020 |
| 690.3 | A | 0.1878 -0.1220 -0.2750 | 0.006 | 0.003 | 0.014 | 0.006 | -0.009 | -0.004 | 0.007 |
| 692.4 | A | -0.0102 -0.3452 0.4584 | 0.000 | 0.021 | 0.037 | -0.028 | -0.001 | 0.001 | 0.020 |
| 698.0 | A | -0.3429 0.1877 0.0195 | 0.021 | 0.006 | 0.000 | 0.001 | -0.001 | -0.011 | 0.009 |
| 699.8 | A | 0.1796 -0.2266 -0.1253 | 0.006 | 0.009 | 0.003 | 0.005 | -0.004 | -0.007 | 0.006 |
| 705.8 | A | 0.0263 0.1781 0.0126 | 0.000 | 0.005 | 0.000 | 0.000 | 0.000 | 0.001 | 0.002 |
| 712.3 | A | -0.1554 -0.0505 -0.2178 | 0.004 | 0.000 | 0.008 | 0.002 | 0.006 | 0.001 | 0.004 |
| 736.1 | A | 0.0099 -0.2778 0.1808 | 0.000 | 0.012 | 0.005 | -0.008 | 0.000 | 0.000 | 0.006 |

With ε∞, the static permittivity is:

```
 9.992   0.687   0.212
 0.687   8.026   1.032
 0.212   1.032  11.881
```

Its principal values are 7.61, 10.09 and 12.21, with a mean of 9.97, of which the lattice gives 76%. It is the value at fixed cell shape, harmonic and at 0 K.

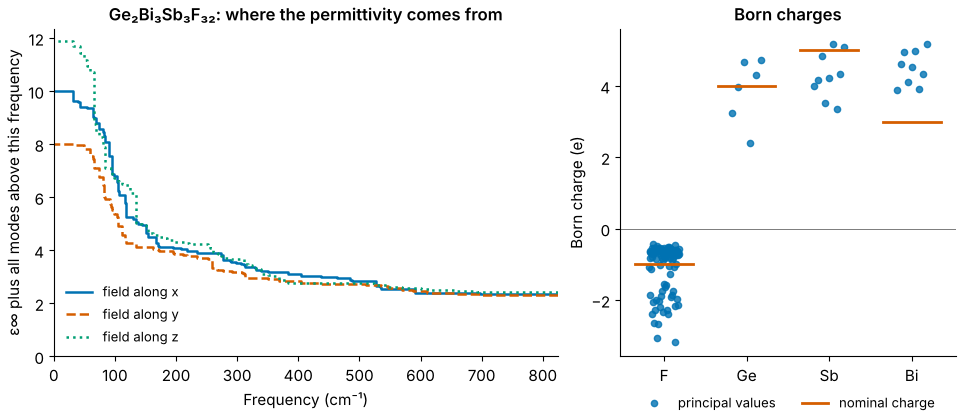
Left: the diagonal entries of the permittivity of polymorph F2 of Ge2Bi3Sb3F32, as ε∞ plus what each real polar mode adds, summed from the highest mode down, so that they reach the static values at zero frequency. Right: the three principal values of the Born charge of each site, by element.

### Longitudinal modes

A long longitudinal wave of polarisation carries its own field, which stiffens it. For a wave along the unit vector q, the dynamical matrix gains 4π(e²/4πε₀) (q·p)(q·p)′/(V q·ε∞·q) between any two polar modes. The table has the polar modes' frequencies in cm⁻¹, in order, without that field and for waves along each axis. A row needn't be one mode throughout, since the field mixes them.

| No field | q along x | q along y | q along z |
| --- | --- | --- | --- |
| 30.9 | 31.4 | 30.9 | 31.1 |
| 39.9 | 39.9 | 39.9 | 39.9 |
| 42.4 | 42.8 | 42.5 | 42.8 |
| 49.8 | 49.9 | 50.1 | 50.2 |
| 54.0 | 54.0 | 54.0 | 54.1 |
| 54.9 | 54.9 | 54.9 | 55.2 |
| 58.9 | 58.9 | 59.6 | 59.2 |
| 64.6 | 65.3 | 64.8 | 64.7 |
| 66.4 | 66.5 | 67.5 | 68.9 |
| 69.7 | 70.2 | 69.7 | 72.0 |
| 74.0 | 74.2 | 74.0 | 74.1 |
| 74.6 | 75.0 | 75.6 | 75.5 |
| 80.8 | 81.0 | 81.2 | 81.3 |
| 81.9 | 82.2 | 83.4 | 82.1 |
| 83.6 | 84.5 | 85.5 | 89.0 |
| 89.6 | 91.0 | 89.7 | 89.7 |
| 91.6 | 91.6 | 92.3 | 91.6 |
| 93.6 | 93.6 | 94.0 | 93.7 |
| 94.9 | 97.6 | 96.1 | 96.5 |
| 99.3 | 99.8 | 100.3 | 100.6 |
| 103.6 | 104.2 | 104.0 | 103.6 |
| 105.6 | 106.6 | 107.1 | 106.6 |
| 107.1 | 109.9 | 108.2 | 107.4 |
| 112.1 | 112.2 | 114.9 | 112.7 |
| 116.5 | 117.1 | 116.9 | 116.6 |
| 117.2 | 117.4 | 117.9 | 117.4 |
| 119.0 | 124.3 | 123.8 | 119.0 |
| 124.5 | 126.5 | 127.3 | 125.9 |
| 129.3 | 130.5 | 129.6 | 129.3 |
| 133.8 | 135.0 | 134.0 | 134.7 |
| 135.1 | 135.6 | 137.7 | 138.0 |
| 138.1 | 140.4 | 140.0 | 144.4 |
| 144.8 | 144.9 | 145.3 | 146.7 |
| 151.5 | 153.4 | 151.5 | 152.0 |
| 154.8 | 160.0 | 154.8 | 159.9 |
| 162.7 | 162.7 | 164.6 | 166.7 |
| 167.3 | 169.5 | 167.3 | 167.3 |
| 171.1 | 172.5 | 171.3 | 172.1 |
| 172.9 | 178.6 | 174.3 | 175.3 |
| 178.6 | 183.3 | 178.6 | 179.9 |
| 184.6 | 185.0 | 184.9 | 186.9 |
| 190.1 | 190.1 | 190.2 | 190.6 |
| 192.1 | 192.2 | 192.2 | 192.2 |
| 195.4 | 195.7 | 196.2 | 195.5 |
| 197.2 | 197.3 | 198.6 | 199.8 |
| 203.1 | 203.1 | 203.1 | 203.8 |
| 208.5 | 209.7 | 208.7 | 208.5 |
| 211.1 | 211.1 | 212.1 | 211.3 |
| 213.1 | 213.2 | 213.3 | 213.1 |
| 218.3 | 220.0 | 219.4 | 218.5 |
| 221.7 | 222.9 | 221.8 | 223.1 |
| 226.8 | 226.8 | 226.8 | 226.8 |
| 233.7 | 235.6 | 235.4 | 233.7 |
| 242.6 | 242.8 | 242.6 | 242.9 |
| 252.9 | 253.0 | 252.9 | 253.7 |
| 256.2 | 256.2 | 256.4 | 256.9 |
| 258.6 | 258.6 | 261.3 | 258.6 |
| 261.3 | 261.5 | 262.7 | 263.8 |
| 263.9 | 264.0 | 266.4 | 264.8 |
| 266.9 | 266.9 | 268.2 | 267.5 |
| 268.7 | 268.7 | 272.8 | 269.9 |
| 274.2 | 274.6 | 274.7 | 275.0 |
| 276.2 | 280.4 | 278.3 | 280.4 |
| 280.4 | 281.8 | 280.9 | 281.5 |
| 288.2 | 288.7 | 288.4 | 288.3 |
| 288.7 | 289.4 | 289.4 | 289.3 |
| 289.9 | 291.5 | 290.1 | 290.7 |
| 292.0 | 292.5 | 293.0 | 292.0 |
| 297.7 | 298.9 | 298.1 | 298.0 |
| 300.6 | 301.5 | 300.8 | 300.6 |
| 304.8 | 304.8 | 305.0 | 304.8 |
| 306.6 | 307.3 | 306.6 | 306.8 |
| 307.8 | 308.6 | 308.1 | 307.9 |
| 311.0 | 311.3 | 311.6 | 312.6 |
| 313.2 | 317.0 | 318.1 | 315.8 |
| 318.4 | 318.8 | 323.5 | 319.2 |
| 324.1 | 324.3 | 325.7 | 327.0 |
| 328.8 | 329.6 | 330.9 | 329.4 |
| 331.5 | 335.9 | 331.7 | 332.7 |
| 338.5 | 344.7 | 339.6 | 348.1 |
| 350.6 | 352.3 | 351.7 | 352.1 |
| 356.2 | 356.3 | 356.2 | 359.8 |
| 367.7 | 367.7 | 368.1 | 368.3 |
| 368.3 | 369.4 | 376.2 | 377.7 |
| 383.5 | 388.4 | 383.9 | 404.6 |
| 404.9 | 412.2 | 410.8 | 413.3 |
| 436.4 | 437.8 | 439.2 | 437.2 |
| 451.3 | 451.3 | 451.4 | 451.5 |
| 462.6 | 466.0 | 462.7 | 463.1 |
| 483.9 | 485.9 | 483.9 | 483.9 |
| 488.1 | 491.6 | 488.1 | 489.6 |
| 503.2 | 503.5 | 504.2 | 503.2 |
| 511.5 | 511.5 | 512.9 | 511.8 |
| 523.1 | 523.2 | 523.6 | 526.8 |
| 527.0 | 531.6 | 527.7 | 527.7 |
| 533.4 | 533.7 | 533.5 | 533.7 |
| 534.8 | 545.3 | 536.4 | 535.2 |
| 546.2 | 549.5 | 548.9 | 549.0 |
| 549.6 | 558.8 | 553.8 | 553.5 |
| 559.2 | 562.8 | 559.3 | 562.2 |
| 570.2 | 570.3 | 579.0 | 574.0 |
| 587.6 | 587.6 | 590.3 | 590.2 |
| 590.4 | 601.1 | 591.0 | 591.4 |
| 601.3 | 602.6 | 601.3 | 602.3 |
| 603.6 | 610.2 | 604.1 | 603.7 |
| 610.6 | 616.2 | 615.5 | 615.5 |
| 616.5 | 620.9 | 620.7 | 618.5 |
| 620.9 | 628.1 | 630.1 | 622.6 |
| 631.7 | 632.8 | 632.1 | 631.8 |
| 658.2 | 659.2 | 662.4 | 665.0 |
| 690.3 | 691.3 | 690.5 | 690.8 |
| 692.4 | 692.4 | 695.2 | 698.0 |
| 698.0 | 699.4 | 698.7 | 699.0 |
| 699.8 | 705.5 | 703.2 | 704.6 |
| 705.8 | 706.5 | 709.7 | 705.8 |
| 712.3 | 715.2 | 712.7 | 716.9 |
| 736.1 | 736.1 | 740.2 | 738.1 |

The Lyddane–Sachs–Teller relation checks the bookkeeping: the product of the squared frequencies with the field, over that without it, has to equal ε(0)/ε∞ along q. Along x the product is 4.240, and 9.992/2.357 = 4.240. Along y the product is 3.470, and 8.026/2.313 = 3.470. Along z the product is 4.921, and 11.881/2.414 = 4.921.

Over all directions the highest polar vibration reaches 742 cm⁻¹, against 736 without the field.

### Error bars

The response was calculated again on the same structure on a mesh of 4×3×3, to see how much rests on the k-points. That run printed:

```
  ε∞ (high-frequency dielectric tensor):
        2.357003     0.006960    -0.007536
        0.006960     2.313071    -0.006855
       -0.007536    -0.006855     2.414537
  Born effective charges Z* (e; rows j = field, columns β = displacement):
    site 0:
        -0.90675    0.18876    0.05924
         0.22147   -0.81035   -0.06626
        -0.01757   -0.01028   -0.63761
    site 1:
        -0.66742    0.03083   -0.10913
        -0.02474   -0.91979    0.23888
        -0.04827    0.37402   -1.75283
    site 2:
        -0.76875    0.18379   -0.21784
         0.19797   -0.83449    0.14013
        -0.19368    0.09183   -0.74992
    site 3:
        -2.37255    0.08912    0.01877
         0.18431   -0.45801    0.07868
        -0.17812    0.09013   -0.77593
    site 4:
        -0.80430    0.45750    0.12198
         0.33755   -1.62525   -0.48216
         0.13421   -0.62424   -0.86996
    site 5:
        -2.62048   -0.13393   -0.09167
        -0.12797   -0.58081    0.02290
        -0.34629    0.00219   -0.67155
    site 6:
        -2.16939   -0.39923    0.28085
        -0.31576   -0.71960    0.06169
         0.14115    0.06766   -0.60779
    site 7:
        -0.62140    0.04377    0.17129
         0.05970   -0.92444    0.22276
         0.05968    0.50465   -1.86852
    site 8:
        -1.68576   -0.21590    1.13842
        -0.21678   -0.55891    0.27460
         1.24072    0.33389   -1.94265
    site 9:
        -2.62058   -0.00293    0.17097
         0.00514   -0.54906   -0.00276
         0.39640    0.03609   -0.64263
    site 10:
        -0.77072    0.22235   -0.37796
         0.11650   -0.80855    0.41805
        -0.25808    0.59929   -1.68819
    site 11:
        -0.62773   -0.33889   -0.11635
        -0.33954   -2.01279   -0.43958
        -0.07759   -0.30359   -0.70047
    site 12:
        -0.57223   -0.02020    0.05147
        -0.02869   -0.84015    0.14831
         0.06513    0.12894   -0.89925
    site 13:
        -0.85268    0.27420    0.08083
         0.20275   -1.55305   -0.51484
         0.00677   -0.53173   -0.86426
    site 14:
        -0.67761    0.00561    0.02316
         0.02330   -1.06698    0.36916
        -0.00571    0.35412   -1.56322
    site 15:
        -2.31741   -0.04639    0.11617
        -0.18788   -0.55537    0.03941
         0.14947    0.01304   -0.71038
    site 16:
        -0.83164    0.04009   -0.32011
        -0.02529   -0.82354    0.20478
        -0.26191    0.30632   -1.33521
    site 17:
        -0.84865    0.19587    0.06907
         0.26449   -1.33214   -0.38745
         0.12156   -0.40144   -0.81776
    site 18:
        -0.73265    0.01516    0.09285
         0.04114   -0.89701    0.40033
         0.02968    0.42040   -1.33854
    site 19:
        -0.61613   -0.27943   -0.20929
        -0.26834   -1.90787   -0.71564
        -0.18634   -0.51391   -0.94586
    site 20:
        -0.54260   -0.12489   -0.00913
        -0.20849   -1.88905   -0.65097
        -0.09186   -0.89837   -1.10432
    site 21:
        -0.75722   -0.00820    0.23499
        -0.01891   -0.69581   -0.05415
         0.23010   -0.03933   -0.83659
    site 22:
        -0.80429    0.07195    0.03329
         0.04188   -1.18569    0.25573
         0.01313    0.15211   -0.69390
    site 23:
        -1.86421    0.22419   -0.09278
         0.25648   -0.69232    0.07653
        -0.14459    0.06673   -0.62415
    site 24:
        -0.74270   -0.09913   -0.07303
        -0.10159   -0.87396    0.38730
        -0.07833    0.30294   -1.73005
    site 25:
        -0.69180    0.05440    0.11893
         0.01809   -0.99780    0.47834
         0.18169    0.40699   -1.46661
    site 26:
        -0.70933    0.06833   -0.07359
         0.05642   -0.79579    0.24597
        -0.10530    0.16771   -0.88380
    site 27:
        -1.60543   -0.96665   -0.74627
        -0.97882   -1.42561   -0.76476
        -0.83928   -0.89218   -1.19998
    site 28:
        -0.89581    0.44912    0.39727
         0.27899   -1.19527   -0.62920
         0.26401   -0.70248   -1.43009
    site 29:
        -0.67480    0.05147    0.00235
         0.02342   -0.91310   -0.21207
        -0.01119   -0.09890   -0.70721
    site 30:
        -0.82135    0.12428   -0.42862
         0.08812   -0.80891    0.32814
        -0.42508    0.27996   -1.71109
    site 31:
        -0.58634   -0.09456    0.19396
        -0.08228   -1.03760    0.58556
         0.15428    0.62780   -1.76101
    site 32:
         4.64673   -0.00003   -0.30595
        -0.05450    3.31715   -0.10225
        -0.00020   -0.32588    3.92327
    site 33:
         4.50833   -0.28726   -0.02654
        -0.04613    2.56998   -0.61333
         0.35672   -0.55307    4.36983
    site 34:
         4.75345   -0.38655   -0.07513
        -0.06276    4.24248    0.05470
         0.05574   -0.12677    4.00568
    site 35:
         3.51926   -0.10323   -0.04543
         0.00034    5.03133    0.46411
         0.06193    0.23100    4.38260
    site 36:
         3.41262    0.15383    0.00570
         0.40668    4.99272    0.12201
         0.12268    0.22819    4.37136
    site 37:
         4.78927    0.25325   -0.18642
         0.34257    4.04431   -0.07699
        -0.18294    0.29795    4.64261
    site 38:
         4.69920    0.17292    0.34756
         0.10723    4.15765    0.08224
         0.07267    0.13216    4.78453
    site 39:
         4.45187    0.13663   -0.22386
        -0.18607    3.93348    0.01211
        -0.40539   -0.19394    5.05148
  Z* charge neutrality: 3.263e-4 e pre-enforcement
```

Its mean ε∞ is 2.3615, and its Born charges differ from the first run's by at most 0.001 e.

The response was calculated again on the same structure in HSE06, from a mesh of 2×2×2, to see how much rests on the functional. That run printed:

```
  ε∞ (high-frequency dielectric tensor):
        2.283268     0.005730    -0.007578
        0.005730     2.245587    -0.007370
       -0.007578    -0.007370     2.340158
  Born effective charges Z* (e; rows j = field, columns β = displacement):
    site 0:
        -0.91861    0.18868    0.05951
         0.22219   -0.81646   -0.06547
        -0.01060   -0.01275   -0.64497
    site 1:
        -0.66819    0.02867   -0.10739
        -0.02498   -0.93498    0.23585
        -0.04732    0.36465   -1.75063
    site 2:
        -0.77828    0.18296   -0.21770
         0.19871   -0.83917    0.13919
        -0.19504    0.09406   -0.75950
    site 3:
        -2.37671    0.09094    0.01112
         0.18114   -0.46838    0.07530
        -0.17795    0.08775   -0.78144
    site 4:
        -0.81102    0.44989    0.11889
         0.33974   -1.63671   -0.48275
         0.13326   -0.61916   -0.87467
    site 5:
        -2.61314   -0.13395   -0.09756
        -0.12951   -0.58770    0.02243
        -0.34114    0.00222   -0.67518
    site 6:
        -2.16438   -0.39645    0.27754
        -0.31804   -0.72759    0.06277
         0.14717    0.06750   -0.61754
    site 7:
        -0.62557    0.04300    0.16983
         0.05977   -0.93913    0.22771
         0.06109    0.50183   -1.88000
    site 8:
        -1.68697   -0.21741    1.14064
        -0.21648   -0.57256    0.27432
         1.24025    0.33059   -1.94193
    site 9:
        -2.62489    0.00096    0.17634
         0.00847   -0.55789   -0.00275
         0.39318    0.03442   -0.64871
    site 10:
        -0.77663    0.21715   -0.37215
         0.11824   -0.82026    0.42228
        -0.25996    0.59376   -1.69279
    site 11:
        -0.63762   -0.33606   -0.11575
        -0.33290   -2.00347   -0.43183
        -0.07786   -0.30320   -0.70958
    site 12:
        -0.58267   -0.02016    0.05152
        -0.02901   -0.84659    0.14902
         0.06506    0.12958   -0.90693
    site 13:
        -0.86665    0.26668    0.07383
         0.20393   -1.55696   -0.51107
         0.00914   -0.52792   -0.86837
    site 14:
        -0.67894    0.00814    0.02277
         0.02330   -1.08046    0.36142
        -0.00431    0.35169   -1.56362
    site 15:
        -2.30451   -0.05208    0.11297
        -0.18359   -0.56614    0.03674
         0.14811    0.01149   -0.71643
    site 16:
        -0.83333    0.03222   -0.31210
        -0.02617   -0.83948    0.20476
        -0.26013    0.29593   -1.32905
    site 17:
        -0.86328    0.20024    0.07069
         0.25805   -1.32974   -0.38062
         0.11138   -0.39298   -0.82041
    site 18:
        -0.74773    0.02251    0.08506
         0.04221   -0.90056    0.39825
         0.03019    0.41493   -1.33926
    site 19:
        -0.62750   -0.27711   -0.20678
        -0.26398   -1.89708   -0.70147
        -0.18675   -0.51432   -0.95180
    site 20:
        -0.55570   -0.12656   -0.01081
        -0.20372   -1.89039   -0.65077
        -0.08847   -0.88379   -1.10647
    site 21:
        -0.76835   -0.00815    0.23430
        -0.01922   -0.70159   -0.05143
         0.23157   -0.03845   -0.84322
    site 22:
        -0.80429    0.06847    0.03126
         0.04026   -1.18681    0.25429
         0.01308    0.15593   -0.69905
    site 23:
        -1.86619    0.22500   -0.09408
         0.25315   -0.70082    0.07715
        -0.14049    0.06737   -0.63367
    site 24:
        -0.74431   -0.10342   -0.07140
        -0.10433   -0.88698    0.38061
        -0.07508    0.30218   -1.72655
    site 25:
        -0.70568    0.05378    0.12442
         0.02570   -1.00006    0.47161
         0.17860    0.40713   -1.46680
    site 26:
        -0.71283    0.06830   -0.07664
         0.05671   -0.79917    0.24298
        -0.10373    0.16774   -0.89212
    site 27:
        -1.60681   -0.97123   -0.74654
        -0.97887   -1.43324   -0.76347
        -0.83446   -0.88632   -1.20852
    site 28:
        -0.90017    0.44210    0.38672
         0.28082   -1.20305   -0.62194
         0.26292   -0.69919   -1.42838
    site 29:
        -0.67885    0.05419    0.00412
         0.02343   -0.91780   -0.21032
        -0.01137   -0.10396   -0.71941
    site 30:
        -0.82270    0.12264   -0.42322
         0.08789   -0.82571    0.32401
        -0.42261    0.28298   -1.71243
    site 31:
        -0.59652   -0.09360    0.19276
        -0.07958   -1.04072    0.58079
         0.15163    0.61897   -1.75686
    site 32:
         4.64901   -0.00129   -0.29563
        -0.05424    3.35512   -0.10269
        -0.00460   -0.31700    3.94324
    site 33:
         4.50758   -0.27040   -0.01732
        -0.04184    2.63064   -0.59574
         0.34783   -0.53213    4.37520
    site 34:
         4.79046   -0.37408   -0.07225
        -0.06315    4.28428    0.04959
         0.05177   -0.12205    4.05771
    site 35:
         3.58268   -0.09820   -0.04348
        -0.00188    5.05617    0.45393
         0.06250    0.22822    4.42008
    site 36:
         3.47757    0.14993    0.00666
         0.39145    5.01951    0.11882
         0.11535    0.21990    4.41197
    site 37:
         4.77943    0.25329   -0.18767
         0.33902    4.05330   -0.07770
        -0.18656    0.28856    4.63443
    site 38:
         4.70514    0.17331    0.33868
         0.10360    4.16000    0.08258
         0.07602    0.13201    4.77704
    site 39:
         4.45714    0.13709   -0.22117
        -0.18629    3.94860    0.00362
        -0.40166   -0.19820    5.04664
  Z* charge neutrality: 4.314e-5 e pre-enforcement
```

Its mean ε∞ is 2.2897, and its Born charges differ from the first run's by at most 0.065 e.

The mean of ε∞ is 2.36 ± 0.01. None of the tests changes it in these digits. With the field's response in HSE06 instead it is 2.29, which the error bar leaves out.

The mean static permittivity is 9.97 ± 0.06. Worked out again, it changes by 0.054 with every frequency raised by 0.15%, as the tests moved the first frozen mode, with its noise added in quadrature. With the field's response in HSE06 instead it is 9.89, which the error bar leaves out.

The error bars are numerical, and rounded up. They leave out the functional's own error, which is usually the larger, and all effects of temperature.

```
Our DFT code, r²SCAN, ε∞ and the Born charges: 40 atoms (P1 at rest), 43 s on one NVIDIA GB200 GPU
Our DFT code, HSE06, ε∞ and the Born charges: 40 atoms (P1 at rest), 49 s on one NVIDIA GB200 GPU
Our DFT code, r²SCAN, ε∞ and the Born charges on the finer mesh: 40 atoms (P1 at rest), 75 s on one NVIDIA GB200 GPU
```

### Limits

The static value is harmonic, at 0 K and fixed cell shape, and leaves out any conduction by ions or electrons.

## Raman spectrum: polymorph F2 of Ge2Bi3Sb3F32

The state of this polymorph that was run is F2-1.

### The Raman tensors

A vibration scatters light if it changes the polarisability. The modes are from r²SCAN+rVV10. Third-order perturbation theory in r²SCAN, in our DFT code, gives how a shift of each atom changes the cell's polarisability. It bounds its own error by the change between its k-meshes and by a sum rule.

It returned these slopes of the polarisability in Å², for a shift of each atom along each axis, and 0.158 Å² as the bound on any one's error. They were then made to sum to zero over the atoms, and averaged over the symmetry.

| Atom | Shift | xx | yy | zz | yz | xz | xy |
| --- | --- | --- | --- | --- | --- | --- | --- |
| F1 | x | -3.5723 | -2.8468 | -2.3412 | 0.0502 | 0.1322 | 1.0918 |
| F1 | y | 1.0329 | 2.3779 | 0.9314 | 0.1510 | 0.0385 | -1.1436 |
| F1 | z | 0.4130 | 0.5072 | 0.3405 | 0.4915 | -0.9658 | -0.0699 |
| F2 | x | -0.0597 | -0.1134 | -0.0761 | 0.0442 | -0.2042 | -0.2499 |
| F2 | y | -1.5284 | -2.4479 | -2.9274 | 0.1107 | -0.1674 | -0.0577 |
| F2 | z | -0.2633 | -0.7699 | 0.4917 | -0.0072 | 0.0420 | -0.0678 |
| F3 | x | 2.7185 | 2.1289 | 1.8850 | -0.1454 | 1.0114 | -1.0370 |
| F3 | y | -1.2393 | -2.8551 | -1.2682 | 0.5840 | -0.2539 | 0.7901 |
| F3 | z | 1.4283 | 1.6820 | 2.5680 | -0.5894 | 1.0719 | -0.3254 |
| F4 | x | -2.2508 | 0.2656 | 0.3677 | 0.1174 | -0.3415 | 0.3656 |
| F4 | y | 0.2977 | 0.1433 | 0.0379 | 0.1996 | -0.0831 | -0.0987 |
| F4 | z | 1.2824 | 0.4317 | 1.1529 | -0.0653 | 0.2214 | -0.1775 |
| F5 | x | -0.4692 | 0.0037 | -0.4706 | 0.1417 | -0.4626 | -0.6295 |
| F5 | y | -1.9067 | -3.1065 | -1.2073 | -1.1345 | 0.4835 | 1.1487 |
| F5 | z | -1.2943 | -1.6711 | -1.4495 | -0.7323 | 0.0607 | 0.5564 |
| F6 | x | 4.7786 | 0.2189 | 0.0274 | 0.1600 | 1.0503 | 0.7688 |
| F6 | y | 0.3084 | -0.1174 | 0.1884 | 0.0321 | 0.1622 | 0.1901 |
| F6 | z | 0.0220 | -0.1805 | -0.3615 | 0.0996 | 0.0784 | -0.0011 |
| F7 | x | -7.2506 | -1.8264 | -1.4062 | 0.4140 | 0.8908 | -1.9216 |
| F7 | y | -1.7436 | 0.2923 | 0.0406 | 0.0725 | 0.2695 | -1.1006 |
| F7 | z | 1.0494 | 0.1828 | 0.1519 | -0.0538 | -0.5531 | 0.4063 |
| F8 | x | -0.4544 | -0.1663 | -0.4274 | -0.0325 | 0.3281 | 0.2450 |
| F8 | y | 1.3249 | 0.8553 | 2.6057 | 0.1154 | -0.2836 | -0.0255 |
| F8 | z | 0.5478 | 1.1747 | 1.1881 | 0.3702 | -0.1380 | -0.2659 |
| F9 | x | -1.0701 | -0.6341 | -1.1816 | 0.3738 | 0.7901 | -0.1301 |
| F9 | y | 0.7826 | 0.7148 | 0.6670 | 0.0566 | 0.1416 | -0.1059 |
| F9 | z | 1.1662 | 0.7152 | 1.6315 | -0.2296 | -1.1238 | 0.4041 |
| F10 | x | -2.1930 | 0.2964 | 0.3227 | -0.0875 | 0.4817 | 0.1306 |
| F10 | y | -0.7891 | -0.5907 | -0.2254 | -0.0229 | 0.0306 | 0.0679 |
| F10 | z | -0.3996 | -0.2838 | -0.6398 | 0.0240 | 0.0760 | -0.0764 |
| F11 | x | -0.1200 | -0.0682 | 0.5005 | -0.1287 | 0.5588 | -0.3344 |
| F11 | y | -1.2776 | -1.4238 | -2.2756 | 0.5259 | -0.5323 | 0.0841 |
| F11 | z | 1.5422 | 0.9782 | 4.1973 | -0.9980 | 1.1655 | -0.3220 |
| F12 | x | -1.0676 | -1.7644 | -0.6146 | -0.1153 | -0.2775 | -0.8652 |
| F12 | y | -0.5772 | -6.8471 | -0.7071 | -0.8632 | -0.2120 | -1.3254 |
| F12 | z | -0.5329 | -2.2276 | -0.9729 | -0.5969 | -0.3092 | -0.3258 |
| F13 | x | 0.6071 | 0.5252 | 0.4310 | 0.0930 | -0.9283 | 0.5733 |
| F13 | y | 0.8876 | 2.6214 | 1.1946 | -0.6891 | -0.0388 | 0.1477 |
| F13 | z | -1.5496 | -2.2186 | -3.7077 | 0.1045 | 0.1888 | 0.0749 |
| F14 | x | -1.8783 | -1.3892 | -1.4221 | -0.0078 | -0.5577 | -0.3952 |
| F14 | y | -0.8600 | -1.9815 | -0.6181 | -0.6495 | 0.6329 | 0.6214 |
| F14 | z | -0.9238 | -1.3093 | -1.3116 | -0.4940 | -0.1095 | 0.8007 |
| F15 | x | 0.2064 | 0.2148 | 0.0031 | -0.1101 | 0.0015 | -0.4322 |
| F15 | y | -1.5098 | -2.0508 | -1.4445 | -0.4168 | 0.0784 | 0.2878 |
| F15 | z | -0.9516 | -1.5053 | -1.8897 | 0.9443 | -0.2122 | -0.1131 |
| F16 | x | 4.9603 | 0.3248 | 0.2378 | -0.1388 | -0.2848 | 0.7062 |
| F16 | y | -0.4993 | -0.5377 | -0.5089 | -0.1140 | 0.1832 | 0.3733 |
| F16 | z | -0.8960 | -0.2331 | -0.7820 | -0.0632 | 0.1819 | 0.0300 |
| F17 | x | 0.4166 | 0.4314 | -0.0150 | -0.0403 | -0.1660 | 0.4842 |
| F17 | y | 1.8767 | 2.2517 | 2.6399 | -0.3715 | 0.5889 | 0.1902 |
| F17 | z | -0.5481 | 0.2005 | -1.6387 | 0.2667 | -0.6275 | -0.0096 |
| F18 | x | 2.3200 | 3.0852 | 2.4299 | 0.9042 | -0.1129 | -0.2131 |
| F18 | y | 0.1426 | -2.3579 | -0.9836 | -1.0771 | -0.0012 | 0.4359 |
| F18 | z | 0.2498 | -0.8084 | -0.4107 | -0.7126 | 0.5658 | -0.0301 |
| F19 | x | -2.1067 | -1.6712 | -1.7302 | 0.0957 | -0.2489 | 0.3775 |
| F19 | y | 0.7591 | 1.8582 | 1.7746 | -0.3595 | -0.4956 | -0.0971 |
| F19 | z | -0.5632 | -1.3015 | -2.4577 | 0.7216 | 0.2491 | -0.4616 |
| F20 | x | 1.0755 | 2.0058 | 1.0090 | 0.5189 | 0.4100 | 0.3240 |
| F20 | y | 0.3730 | 5.3595 | 0.9764 | 1.7872 | 0.1141 | 0.6774 |
| F20 | z | 0.5679 | 3.2906 | 1.7504 | 1.2113 | 0.3219 | 0.2901 |
| F21 | x | 0.9744 | 1.0667 | 0.9460 | 0.2058 | 0.1686 | 0.3471 |
| F21 | y | 0.3370 | 3.0507 | 1.7532 | 1.8316 | -0.0390 | 0.1438 |
| F21 | z | -0.1103 | 1.1001 | 0.7348 | 1.2694 | 0.2029 | -0.1975 |
| F22 | x | -2.9568 | -2.0192 | -2.0051 | -0.0878 | 1.1500 | -0.1472 |
| F22 | y | -0.0186 | -0.0967 | 0.0405 | 0.7996 | 0.0371 | -0.6813 |
| F22 | z | 1.6068 | 2.0203 | 3.0934 | 0.1669 | -0.8626 | 0.0402 |
| F23 | x | 0.5277 | 0.0998 | 0.2166 | 0.0827 | 0.3463 | -0.6993 |
| F23 | y | -2.3002 | -4.5495 | -1.6164 | 1.0059 | 0.1912 | 0.1719 |
| F23 | z | 1.0943 | 1.4096 | 1.3655 | -0.7553 | 0.0083 | 0.0093 |
| F24 | x | 4.7947 | 1.2640 | 1.0759 | -0.2793 | 0.5612 | -0.8534 |
| F24 | y | 0.2445 | 0.8081 | 0.4219 | -0.3261 | -0.2101 | 0.5787 |
| F24 | z | -0.4878 | -0.5247 | -0.7518 | 0.0672 | 0.6414 | -0.0775 |
| F25 | x | 0.9441 | 0.7258 | 0.6513 | -0.2783 | -0.0291 | 0.4654 |
| F25 | y | 1.3980 | 1.8184 | 1.8425 | -0.0995 | 0.1110 | 0.2493 |
| F25 | z | 0.5762 | 0.6471 | 1.3322 | -0.5677 | -0.1321 | 0.0911 |
| F26 | x | 1.8233 | 2.3871 | 1.9929 | -0.2863 | -0.0955 | -0.3254 |
| F26 | y | -0.4579 | -0.3663 | 0.0444 | -0.6858 | 0.1690 | 0.5052 |
| F26 | z | -0.4621 | -2.2385 | -2.6115 | 0.8606 | -0.2359 | 0.1894 |
| F27 | x | -0.9177 | -0.4934 | -0.5405 | -0.0322 | -0.8238 | 0.5050 |
| F27 | y | 1.5335 | 2.5559 | 1.1510 | -0.9280 | -0.0001 | -0.2321 |
| F27 | z | -2.7991 | -2.3981 | -3.5010 | 0.5623 | -0.3606 | 0.0874 |
| F28 | x | -0.6003 | -0.4951 | -0.6999 | -0.5102 | -0.3079 | -0.1065 |
| F28 | y | -0.6666 | -0.7988 | -0.6750 | -0.4747 | -0.5300 | -0.3425 |
| F28 | z | -0.0400 | -0.0632 | -0.0301 | -0.5039 | -0.5971 | -0.3202 |
| F29 | x | 0.6053 | 0.0621 | 0.2094 | -0.2781 | 0.4917 | 0.0006 |
| F29 | y | 0.5328 | 0.4974 | 0.6678 | 0.9263 | -0.7684 | -0.4711 |
| F29 | z | 1.8167 | 1.9757 | 2.1350 | 1.0842 | -0.7653 | -0.8551 |
| F30 | x | 0.1109 | -0.0243 | 0.1990 | -0.0090 | 0.4524 | 0.8567 |
| F30 | y | 2.3137 | 3.5607 | 1.8888 | 0.4075 | -0.0364 | -0.0899 |
| F30 | z | 1.7335 | 1.3669 | 2.6674 | 0.8272 | 0.0721 | 0.0084 |
| F31 | x | -0.3084 | -0.1758 | -0.2650 | 0.3580 | -0.1521 | -0.2398 |
| F31 | y | -1.3441 | -1.9082 | -2.2495 | 0.1339 | -0.3089 | 0.0467 |
| F31 | z | -0.6794 | -0.4904 | -1.4479 | 0.6340 | -0.2595 | 0.2106 |
| F32 | x | -0.4740 | -0.3409 | -0.7788 | 0.2692 | 0.5754 | -0.3081 |
| F32 | y | -0.5543 | -1.8117 | -3.1683 | 1.2714 | 0.5259 | -0.2474 |
| F32 | z | 0.8718 | 2.5835 | 5.8528 | -2.2210 | -0.9857 | 0.4624 |
| Ge1 | x | -1.0874 | -0.3980 | 0.1086 | 0.1328 | -1.3700 | -0.4772 |
| Ge1 | y | 0.4874 | 1.8443 | -2.1048 | -1.1964 | 0.4937 | 0.0149 |
| Ge1 | z | -0.5126 | -1.1204 | 0.2001 | -2.0389 | 0.8820 | 1.0074 |
| Ge2 | x | -0.4924 | -0.3456 | 0.2015 | -0.1359 | 0.7475 | -0.9188 |
| Ge2 | y | 0.1310 | -0.0524 | 0.4935 | 0.0484 | -0.2857 | -0.0114 |
| Ge2 | z | 0.1417 | -0.1235 | 0.2332 | -0.1592 | 0.4817 | -0.0396 |
| Sb1 | x | 1.1999 | 0.6795 | 0.0192 | -0.1766 | -0.9099 | 1.5227 |
| Sb1 | y | 0.4848 | 0.6257 | 0.9088 | 0.3767 | 0.0998 | -0.3216 |
| Sb1 | z | 0.2782 | 1.0453 | -1.3536 | 0.5084 | -0.3884 | -0.9256 |
| Sb2 | x | 1.2083 | -1.6210 | -0.0783 | -1.6409 | -0.1334 | -1.0879 |
| Sb2 | y | 0.0721 | -0.6144 | 1.1502 | -0.4338 | -0.7975 | -0.5955 |
| Sb2 | z | 0.1939 | -1.6927 | -1.5942 | 0.9220 | 0.0876 | -1.0009 |
| Sb3 | x | 0.2891 | -0.1889 | -0.2961 | 0.1351 | -1.3816 | 0.9367 |
| Sb3 | y | 0.4458 | 1.2183 | -1.3208 | -0.8167 | 0.5875 | 0.1975 |
| Sb3 | z | -0.5003 | 1.4296 | 0.5477 | -0.8674 | 0.0709 | 0.6434 |
| Bi1 | x | 4.1675 | 1.5722 | 2.8890 | 0.4060 | -1.5085 | 2.2395 |
| Bi1 | y | 2.4177 | 4.2219 | 2.0097 | 0.0079 | 0.9877 | 1.9194 |
| Bi1 | z | -2.1852 | -1.2034 | -3.4552 | 1.7499 | 2.7805 | 0.0360 |
| Bi2 | x | -2.1489 | -0.8750 | -0.7216 | -0.2892 | -0.0674 | -0.7115 |
| Bi2 | y | -0.4483 | -2.7839 | -0.7521 | -0.1706 | -0.5563 | -1.3676 |
| Bi2 | z | 0.1736 | 0.7697 | 1.5556 | -1.1628 | -0.2838 | -0.0013 |
| Bi3 | x | -2.2495 | 0.0994 | -0.6533 | 0.3075 | 0.2156 | 0.1426 |
| Bi3 | y | -0.4629 | 0.6230 | 0.6243 | 0.3857 | -0.3259 | -0.5271 |
| Bi3 | z | -1.0565 | -1.1466 | -2.8230 | -0.0674 | -0.5407 | 0.3158 |

Summing over the atoms with a mode's eigenvector, over the roots of the masses, gives its Raman tensor, in Å²/√amu. A degenerate mode has one for each partner.

| cm⁻¹ | Symmetry | xx | yy | zz | yz | xz | xy |
| --- | --- | --- | --- | --- | --- | --- | --- |
| 30.9 | A | -0.046 | 0.053 | -0.046 | 0.037 | 0.001 | -0.044 |
| 39.9 | A | -0.023 | -0.024 | -0.050 | 0.008 | 0.031 | -0.007 |
| 42.4 | A | -0.093 | -0.038 | -0.038 | 0.038 | 0.012 | 0.027 |
| 49.8 | A | 0.044 | -0.025 | -0.016 | 0.048 | -0.030 | 0.054 |
| 54.0 | A | -0.020 | -0.005 | 0.026 | -0.003 | -0.035 | -0.012 |
| 54.9 | A | 0.009 | -0.014 | -0.046 | 0.015 | 0.013 | -0.045 |
| 58.9 | A | 0.000 | -0.093 | 0.077 | 0.046 | -0.018 | 0.002 |
| 64.6 | A | -0.048 | -0.129 | 0.082 | 0.035 | -0.070 | 0.015 |
| 66.4 | A | 0.006 | 0.012 | -0.061 | 0.034 | 0.006 | -0.010 |
| 69.7 | A | 0.102 | 0.182 | 0.124 | 0.007 | -0.002 | 0.011 |
| 74.0 | A | 0.002 | -0.040 | 0.049 | 0.053 | 0.015 | -0.071 |
| 74.6 | A | -0.089 | 0.111 | -0.032 | -0.029 | 0.041 | 0.048 |
| 80.8 | A | 0.041 | -0.063 | -0.039 | -0.009 | 0.004 | -0.033 |
| 81.9 | A | -0.080 | -0.063 | 0.010 | -0.035 | -0.042 | -0.068 |
| 83.6 | A | -0.043 | 0.017 | -0.027 | 0.024 | 0.076 | -0.002 |
| 89.6 | A | -0.043 | -0.068 | -0.007 | 0.007 | -0.034 | 0.081 |
| 91.6 | A | 0.044 | -0.018 | 0.055 | -0.042 | -0.041 | 0.045 |
| 93.6 | A | 0.203 | 0.176 | 0.061 | -0.056 | -0.039 | 0.043 |
| 94.9 | A | -0.021 | -0.026 | -0.126 | 0.075 | 0.138 | 0.029 |
| 99.3 | A | -0.016 | 0.037 | 0.083 | 0.008 | 0.027 | -0.028 |
| 103.6 | A | 0.059 | -0.056 | 0.014 | 0.028 | -0.043 | -0.019 |
| 105.6 | A | 0.023 | -0.202 | 0.031 | 0.043 | -0.008 | -0.103 |
| 107.1 | A | -0.036 | -0.115 | 0.004 | 0.032 | 0.010 | 0.044 |
| 112.1 | A | -0.152 | -0.004 | -0.053 | 0.046 | -0.027 | -0.098 |
| 116.5 | A | 0.043 | 0.175 | 0.075 | 0.024 | 0.067 | 0.009 |
| 117.2 | A | 0.133 | 0.274 | 0.068 | 0.050 | 0.054 | 0.110 |
| 119.0 | A | -0.090 | 0.045 | 0.027 | 0.034 | 0.025 | -0.046 |
| 124.5 | A | 0.068 | 0.089 | 0.112 | 0.054 | 0.029 | 0.066 |
| 129.3 | A | 0.058 | 0.145 | 0.081 | -0.055 | 0.044 | -0.037 |
| 133.8 | A | 0.034 | -0.005 | 0.175 | -0.037 | -0.040 | 0.050 |
| 135.1 | A | -0.080 | -0.080 | -0.102 | 0.026 | 0.097 | 0.002 |
| 138.1 | A | 0.013 | 0.010 | -0.067 | 0.008 | 0.098 | -0.035 |
| 144.8 | A | -0.067 | -0.072 | -0.042 | -0.029 | -0.015 | -0.022 |
| 151.5 | A | 0.243 | 0.134 | 0.249 | 0.005 | 0.046 | 0.004 |
| 154.8 | A | 0.082 | -0.031 | -0.105 | 0.009 | -0.028 | -0.003 |
| 162.7 | A | 0.146 | 0.159 | -0.008 | -0.016 | 0.019 | 0.055 |
| 167.3 | A | 0.066 | -0.053 | 0.127 | -0.040 | 0.040 | 0.017 |
| 171.1 | A | -0.004 | -0.112 | -0.038 | -0.021 | -0.013 | 0.000 |
| 172.9 | A | 0.167 | -0.024 | 0.178 | -0.060 | 0.068 | -0.023 |
| 178.6 | A | -0.018 | 0.070 | 0.037 | 0.027 | -0.030 | 0.107 |
| 184.6 | A | -0.060 | -0.143 | -0.030 | -0.047 | 0.067 | -0.064 |
| 190.1 | A | -0.006 | -0.014 | -0.092 | 0.064 | 0.021 | -0.037 |
| 192.1 | A | 0.141 | 0.080 | -0.072 | -0.025 | 0.029 | 0.000 |
| 195.4 | A | -0.047 | -0.058 | -0.070 | -0.045 | 0.083 | 0.038 |
| 197.2 | A | 0.010 | -0.145 | 0.161 | 0.046 | -0.038 | 0.052 |
| 203.1 | A | -0.072 | 0.117 | 0.135 | 0.045 | 0.010 | -0.013 |
| 208.5 | A | -0.020 | 0.014 | -0.029 | -0.026 | -0.038 | 0.000 |
| 211.1 | A | 0.016 | 0.120 | -0.194 | 0.062 | -0.047 | 0.022 |
| 213.1 | A | -0.074 | -0.106 | -0.110 | -0.037 | 0.081 | 0.048 |
| 218.3 | A | -0.179 | -0.146 | 0.001 | 0.104 | 0.073 | 0.010 |
| 221.7 | A | -0.089 | 0.039 | 0.104 | 0.012 | -0.044 | -0.087 |
| 226.8 | A | 0.076 | 0.024 | 0.017 | -0.016 | -0.011 | 0.017 |
| 233.7 | A | 0.073 | -0.036 | 0.126 | 0.067 | 0.019 | -0.012 |
| 242.6 | A | 0.179 | 0.158 | 0.373 | -0.027 | 0.025 | 0.001 |
| 252.9 | A | -0.134 | 0.267 | -0.013 | -0.106 | -0.007 | 0.007 |
| 256.2 | A | 0.188 | -0.073 | 0.082 | 0.123 | -0.063 | 0.052 |
| 258.6 | A | -0.200 | -0.010 | -0.013 | 0.135 | 0.131 | -0.182 |
| 261.3 | A | -0.248 | 0.063 | -0.073 | 0.069 | -0.044 | 0.106 |
| 263.9 | A | 0.210 | -0.259 | 0.373 | 0.027 | 0.106 | 0.128 |
| 266.9 | A | -0.143 | 0.075 | 0.214 | 0.076 | 0.082 | -0.195 |
| 268.7 | A | -0.112 | 0.140 | -0.138 | 0.142 | 0.000 | 0.005 |
| 274.2 | A | -0.052 | -0.072 | -0.204 | -0.129 | 0.097 | -0.083 |
| 276.2 | A | 0.008 | 0.099 | -0.093 | -0.131 | -0.094 | 0.075 |
| 280.4 | A | -0.084 | -0.127 | -0.139 | 0.134 | -0.097 | -0.058 |
| 288.2 | A | -0.013 | 0.080 | -0.217 | 0.035 | 0.241 | -0.029 |
| 288.7 | A | -0.007 | -0.180 | 0.117 | 0.057 | 0.170 | -0.046 |
| 289.9 | A | -0.332 | 0.059 | 0.010 | 0.042 | -0.043 | -0.053 |
| 292.0 | A | -0.201 | 0.004 | -0.071 | 0.042 | -0.087 | -0.253 |
| 297.7 | A | 0.021 | 0.116 | 0.035 | 0.055 | -0.067 | 0.036 |
| 300.6 | A | 0.082 | 0.213 | 0.144 | -0.026 | -0.010 | -0.059 |
| 304.8 | A | -0.062 | 0.214 | -0.015 | 0.043 | -0.092 | 0.022 |
| 306.6 | A | 0.242 | 0.049 | 0.171 | 0.011 | 0.155 | -0.071 |
| 307.8 | A | -0.056 | 0.044 | 0.179 | 0.131 | -0.127 | -0.111 |
| 311.0 | A | 0.201 | 0.236 | 0.014 | 0.087 | -0.224 | 0.007 |
| 313.2 | A | -0.017 | -0.165 | 0.396 | -0.298 | 0.113 | 0.274 |
| 318.4 | A | 0.030 | 0.153 | 0.073 | -0.143 | -0.122 | 0.210 |
| 324.1 | A | -0.189 | -0.033 | -0.013 | 0.039 | 0.033 | -0.078 |
| 328.8 | A | -0.287 | 0.001 | -0.018 | -0.115 | -0.083 | 0.040 |
| 331.5 | A | 0.627 | 0.221 | 0.228 | 0.013 | -0.089 | 0.055 |
| 338.5 | A | -0.284 | -0.034 | -0.279 | 0.046 | -0.015 | -0.013 |
| 350.6 | A | -0.363 | -0.250 | 0.112 | -0.116 | -0.093 | -0.123 |
| 356.2 | A | -0.113 | -0.123 | 0.082 | -0.119 | -0.108 | -0.015 |
| 367.7 | A | -0.055 | -0.089 | 0.275 | -0.077 | -0.160 | -0.064 |
| 368.3 | A | -0.328 | -0.323 | -0.168 | -0.022 | -0.144 | 0.068 |
| 383.5 | A | 0.584 | 0.682 | 0.578 | 0.166 | -0.252 | 0.053 |
| 404.9 | A | -0.038 | -0.173 | -0.317 | -0.087 | -0.011 | -0.098 |
| 436.4 | A | -0.115 | -0.241 | -0.350 | 0.319 | 0.219 | -0.217 |
| 451.3 | A | 0.177 | 0.102 | 0.275 | -0.016 | 0.076 | 0.151 |
| 462.6 | A | -0.334 | 0.472 | 0.493 | 0.008 | 0.203 | 0.007 |
| 483.9 | A | 0.410 | -0.623 | -0.508 | -0.220 | -0.032 | 0.053 |
| 488.1 | A | -0.008 | -0.490 | -0.438 | -0.040 | 0.039 | 0.239 |
| 503.2 | A | 0.196 | -0.668 | 0.424 | -0.731 | 0.129 | -0.113 |
| 511.5 | A | -0.558 | -0.186 | 0.743 | -0.466 | -0.146 | -0.161 |
| 523.1 | A | -0.309 | 0.149 | 0.427 | -0.188 | 0.361 | 0.221 |
| 527.0 | A | 0.843 | -0.344 | -0.440 | 0.092 | 0.103 | 0.184 |
| 533.4 | A | -0.053 | -0.091 | -0.149 | 0.095 | 0.064 | -0.063 |
| 534.8 | A | 0.303 | -0.347 | -0.151 | -0.220 | -0.005 | 0.204 |
| 546.2 | A | 0.048 | 0.173 | 0.277 | -0.023 | -0.205 | 0.151 |
| 549.6 | A | 0.294 | -0.665 | 0.184 | -0.497 | -0.198 | 0.052 |
| 559.2 | A | 0.023 | 0.150 | 0.452 | -0.400 | 0.060 | 0.125 |
| 570.2 | A | 0.076 | 0.702 | -0.137 | -0.219 | 0.124 | 0.388 |
| 587.6 | A | -0.240 | 0.509 | 0.252 | 0.161 | -0.019 | 0.275 |
| 590.4 | A | 0.071 | -0.084 | -0.129 | -0.057 | -0.259 | 0.408 |
| 601.3 | A | -0.466 | -0.256 | -0.442 | 0.120 | -0.098 | 0.075 |
| 603.6 | A | -0.188 | -1.181 | -1.158 | -0.058 | 0.128 | 0.184 |
| 610.6 | A | -0.655 | 0.116 | -0.100 | 0.055 | 0.144 | -0.007 |
| 616.5 | A | -0.483 | -1.734 | -0.973 | -0.068 | 0.100 | -0.119 |
| 620.9 | A | 0.398 | 0.262 | 0.486 | -0.161 | 0.088 | 0.062 |
| 631.7 | A | -2.633 | -2.153 | -2.211 | -0.023 | -0.052 | -0.042 |
| 658.2 | A | -0.137 | -0.069 | -0.175 | 0.126 | -0.015 | -0.036 |
| 690.3 | A | 0.548 | 0.271 | 0.394 | -0.024 | -0.086 | 0.073 |
| 692.4 | A | 0.479 | 0.577 | 0.460 | -0.050 | 0.132 | -0.052 |
| 698.0 | A | -0.904 | -0.872 | -0.881 | -0.033 | 0.300 | 0.129 |
| 699.8 | A | -0.160 | -0.246 | -0.210 | 0.028 | -0.028 | -0.082 |
| 705.8 | A | 0.191 | 0.158 | -0.043 | -0.228 | 0.226 | -0.296 |
| 712.3 | A | 0.693 | 0.819 | 0.747 | -0.027 | 0.276 | -0.229 |
| 736.1 | A | -0.751 | -1.177 | -0.331 | 0.256 | 0.005 | 0.095 |

### The lines of a powder

A powder sees only a tensor's mean a and its anisotropy γ, summed in squares over any partners. The activity, here for each primitive cell, is 45a² + 7γ², and the depolarisation ratio is 3γ²/(45a² + 4γ²), which is 0.75 unless the mode keeps the whole symmetry. For the strongest line, at 632 cm⁻¹ (A), a² = 5.4385 and γ² = 0.2215 Å⁴/amu, so 45a² + 7γ² = 246.28. A line's area is the activity times (ν₀ − ν)⁴ (n + 1)/ν, where ν₀ is the laser's 18,797 cm⁻¹ and n is the mode's occupation, here 0.051 at 300 K. These modes include polar ones. Light that is sent straight back makes a wave along its own path, whose field mixes those modes and moves some of their scattering to other frequencies. So the waves were found for 300 directions, and each one's scattering was shared among the modes that it is made of, with a weight of 1/(1 + (Δ/15 cm⁻¹)⁴) for its distance Δ from each. That usually lowers a polar line's activity, and mixing can raise it. The depolarisation ratios are those of the plain tensors. For this line the activity that is seen becomes 217.36. As the share of the light that is sent straight back, this line's is 39.8 × 10⁻⁹ per cm and steradian.

| cm⁻¹ | Symmetry | a² | γ² | Activity (Å⁴/amu) | Activity seen | Depolarisation | Area (strongest = 100) | Kinetic energy and motion |
| --- | --- | --- | --- | --- | --- | --- | --- | --- |
| 30.9 | A | 0.0002 | 0.0198 | 0.146 | 0.148 | 0.68 | 11.0 | F 70%, Sb 20% |
| 39.9 | A | 0.0010 | 0.0038 | 0.0736 | 0.0753 | 0.18 | 3.4 | F 52%, Sb 29%, Bi 17% |
| 42.4 | A | 0.0032 | 0.0099 | 0.213 | 0.203 | 0.16 | 8.2 | F 72% |
| 49.8 | A | 0 | 0.0225 | 0.157 | 0.153 | 0.75 | 4.5 | F 51%, Sb 25%, Bi 17% |
| 54.0 | A | 0 | 0.0057 | 0.0398 | 0.0389 | 0.75 | 1.0 | Bi 41%, F 35% |
| 54.9 | A | 0.0003 | 0.0095 | 0.0790 | 0.0783 | 0.56 | 1.9 | F 40%, Bi 35%, Sb 22% |
| 58.9 | A | 0 | 0.0290 | 0.204 | 0.224 | 0.74 | 4.8 | F 46%, Bi 37% |
| 64.6 | A | 0.0010 | 0.0532 | 0.416 | 0.412 | 0.62 | 7.5 | F 53%, Sb 21% |
| 66.4 | A | 0.0002 | 0.0087 | 0.0704 | 0.238 | 0.59 | 4.1 | F 54%, Bi 33% |
| 69.7 | A | 0.0185 | 0.0056 | 0.870 | 0.633 | 0.02 | 10.0 | F 44%, Bi 33%, Sb 20% |
| 74.0 | A | 0 | 0.0302 | 0.212 | 0.247 | 0.75 | 3.5 | F 57%, Sb 23% |
| 74.6 | A | 0 | 0.0468 | 0.328 | 0.367 | 0.75 | 5.1 | F 55%, Bi 22%, Sb 17% |
| 80.8 | A | 0.0004 | 0.0126 | 0.107 | 0.160 | 0.55 | 1.9 | F 63%, Bi 17%, Sb 16% |
| 81.9 | A | 0.0020 | 0.0298 | 0.297 | 0.288 | 0.43 | 3.4 | F 62%, Bi 31% |
| 83.6 | A | 0.0003 | 0.0218 | 0.167 | 0.201 | 0.65 | 2.3 | F 50%, Bi 37% |
| 89.6 | A | 0.0015 | 0.0260 | 0.251 | 0.311 | 0.45 | 3.1 | F 56%, Bi 27% |
| 91.6 | A | 0.0007 | 0.0213 | 0.182 | 0.270 | 0.54 | 2.6 | F 67%, Bi 20% |
| 93.6 | A | 0.0214 | 0.0366 | 1.22 | 0.990 | 0.10 | 9.1 | F 68%, Bi 17% |
| 94.9 | A | 0.0033 | 0.0867 | 0.756 | 0.539 | 0.52 | 4.8 | F 58%, Bi 28% |
| 99.3 | A | 0.0012 | 0.0123 | 0.141 | 0.209 | 0.36 | 1.7 | F 72%, Bi 16% |
| 103.6 | A | 0 | 0.0189 | 0.134 | 0.230 | 0.73 | 1.8 | F 65%, Sb 18% |
| 105.6 | A | 0.0024 | 0.0905 | 0.744 | 0.441 | 0.58 | 3.3 | F 63%, Bi 20% |
| 107.1 | A | 0.0024 | 0.0202 | 0.249 | 0.386 | 0.32 | 2.8 | F 71% |
| 112.1 | A | 0.0049 | 0.0541 | 0.597 | 0.579 | 0.37 | 3.8 | F 67%, Bi 21% |
| 116.5 | A | 0.0095 | 0.0297 | 0.637 | 0.967 | 0.16 | 6.0 | F 74% |
| 117.2 | A | 0.0251 | 0.0863 | 1.73 | 1.34 | 0.18 | 8.2 | F 52%, Bi 38% |
| 119.0 | A | 0 | 0.0280 | 0.198 | 0.431 | 0.74 | 2.6 | F 71%, Bi 17% |
| 124.5 | A | 0.0080 | 0.0258 | 0.541 | 0.435 | 0.17 | 2.4 | F 76%, Bi 16% |
| 129.3 | A | 0.0090 | 0.0253 | 0.581 | 0.524 | 0.15 | 2.7 | F 71% |
| 133.8 | A | 0.0046 | 0.0433 | 0.512 | 0.519 | 0.34 | 2.5 | F 63%, Bi 20% |
| 135.1 | A | 0.0077 | 0.0305 | 0.559 | 0.629 | 0.20 | 3.0 | F 81% |
| 138.1 | A | 0.0002 | 0.0388 | 0.281 | 0.340 | 0.71 | 1.6 | F 88% |
| 144.8 | A | 0.0037 | 0.0054 | 0.203 | 0.340 | 0.09 | 1.4 | F 90% |
| 151.5 | A | 0.0436 | 0.0191 | 2.09 | 1.42 | 0.03 | 5.6 | F 71%, Bi 21% |
| 154.8 | A | 0.0003 | 0.0294 | 0.220 | 0.503 | 0.67 | 1.9 | F 85% |
| 162.7 | A | 0.0098 | 0.0370 | 0.699 | 0.462 | 0.19 | 1.6 | F 90%; bends SbF₆ groups |
| 167.3 | A | 0.0022 | 0.0355 | 0.346 | 0.303 | 0.44 | 1.0 | F 93%; bends SbF₆ groups |
| 171.1 | A | 0.0027 | 0.0110 | 0.197 | 0.310 | 0.20 | 1.0 | F 91% |
| 172.9 | A | 0.0115 | 0.0646 | 0.970 | 0.733 | 0.25 | 2.3 | F 92% |
| 178.6 | A | 0.0009 | 0.0449 | 0.354 | 0.316 | 0.62 | 0.9 | F 93% |
| 184.6 | A | 0.0060 | 0.0427 | 0.571 | 0.596 | 0.29 | 1.7 | F 85% |
| 190.1 | A | 0.0014 | 0.0245 | 0.234 | 0.247 | 0.46 | 0.7 | F 96%; bends SbF₆ groups |
| 192.1 | A | 0.0025 | 0.0404 | 0.394 | 0.429 | 0.44 | 1.1 | F 93%; bends SbF₆ groups |
| 195.4 | A | 0.0034 | 0.0315 | 0.375 | 0.342 | 0.34 | 0.9 | F 89% |
| 197.2 | A | 0.0001 | 0.0893 | 0.629 | 0.653 | 0.74 | 1.6 | F 97%; bends SbF₆ groups |
| 203.1 | A | 0.0036 | 0.0462 | 0.486 | 0.459 | 0.40 | 1.1 | F 97%; bends SbF₆ groups |
| 208.5 | A | 0.0001 | 0.0080 | 0.0626 | 0.0972 | 0.63 | 0.2 | F 93% |
| 211.1 | A | 0.0004 | 0.0963 | 0.691 | 0.615 | 0.72 | 1.4 | F 96%; bends SbF₆ groups |
| 213.1 | A | 0.0094 | 0.0320 | 0.645 | 0.677 | 0.17 | 1.5 | F 94% |
| 218.3 | A | 0.0117 | 0.0763 | 1.06 | 0.947 | 0.28 | 2.0 | F 92% |
| 221.7 | A | 0.0003 | 0.0579 | 0.420 | 0.492 | 0.71 | 1.0 | F 94% |
| 226.8 | A | 0.0015 | 0.0051 | 0.104 | 0.107 | 0.17 | 0.2 | F 96%; bends GeF₆ groups |
| 233.7 | A | 0.0030 | 0.0354 | 0.380 | 0.533 | 0.39 | 1.0 | F 91% |
| 242.6 | A | 0.0561 | 0.0459 | 2.84 | 2.76 | 0.05 | 5.0 | F 95%; bends GeF₆ groups |
| 252.9 | A | 0.0016 | 0.161 | 1.20 | 1.32 | 0.68 | 2.2 | F 83%, Sb 16%; bends SbF₆ groups |
| 256.2 | A | 0.0043 | 0.117 | 1.01 | 0.792 | 0.53 | 1.3 | F 83%, Sb 15%; bends SbF₆ groups |
| 258.6 | A | 0.0055 | 0.240 | 1.93 | 1.67 | 0.60 | 2.7 | F 79%, Sb 18%; bends SbF₆ groups |
| 261.3 | A | 0.0074 | 0.126 | 1.22 | 1.50 | 0.45 | 2.4 | F 82%, Sb 17%; bends SbF₆ groups |
| 263.9 | A | 0.0117 | 0.408 | 3.38 | 2.86 | 0.57 | 4.5 | F 90%; bends SbF₆ groups |
| 266.9 | A | 0.0024 | 0.248 | 1.85 | 2.10 | 0.68 | 3.3 | F 90%; bends SbF₆ groups |
| 268.7 | A | 0.0014 | 0.131 | 0.979 | 1.35 | 0.67 | 2.1 | F 88%; bends SbF₆ groups |
| 274.2 | A | 0.0120 | 0.119 | 1.37 | 1.31 | 0.35 | 2.0 | F 93%; bends SbF₆ groups |
| 276.2 | A | 0 | 0.123 | 0.863 | 1.26 | 0.75 | 1.9 | F 86%; bends SbF₆ groups |
| 280.4 | A | 0.0136 | 0.0945 | 1.27 | 1.60 | 0.29 | 2.3 | F 88%; bends SbF₆ groups |
| 288.2 | A | 0.0025 | 0.250 | 1.86 | 1.60 | 0.67 | 2.2 | F 93%; bends SbF₆ groups |
| 288.7 | A | 0.0005 | 0.169 | 1.21 | 1.41 | 0.72 | 1.9 | F 85%; bends SbF₆ groups |
| 289.9 | A | 0.0077 | 0.155 | 1.43 | 1.35 | 0.48 | 1.8 | F 88%; bends SbF₆ groups |
| 292.0 | A | 0.0079 | 0.252 | 2.12 | 1.61 | 0.55 | 2.2 | F 93% |
| 297.7 | A | 0.0033 | 0.0344 | 0.388 | 0.681 | 0.36 | 0.9 | F 92% |
| 300.6 | A | 0.0214 | 0.0255 | 1.14 | 1.52 | 0.07 | 2.0 | F 87%; bends SbF₆ groups |
| 304.8 | A | 0.0021 | 0.0977 | 0.777 | 1.00 | 0.61 | 1.3 | F 90%; bends GeF₆ groups |
| 306.6 | A | 0.0237 | 0.116 | 1.88 | 2.03 | 0.23 | 2.6 | F 91% |
| 307.8 | A | 0.0031 | 0.179 | 1.39 | 1.44 | 0.63 | 1.8 | F 89% |
| 311.0 | A | 0.0226 | 0.216 | 2.53 | 2.21 | 0.34 | 2.7 | F 90%; bends SbF₆ groups |
| 313.2 | A | 0.0051 | 0.783 | 5.71 | 2.85 | 0.70 | 3.5 | F 89%; bends SbF₆ groups |
| 318.4 | A | 0.0073 | 0.250 | 2.08 | 2.31 | 0.56 | 2.7 | F 89%; bends SbF₆ groups |
| 324.1 | A | 0.0061 | 0.0541 | 0.653 | 0.994 | 0.33 | 1.1 | F 78%, Ge 20%; bends GeF₆ groups |
| 328.8 | A | 0.0103 | 0.143 | 1.47 | 1.33 | 0.41 | 1.5 | F 74%, Ge 24%; bends GeF₆ groups |
| 331.5 | A | 0.129 | 0.195 | 7.15 | 4.70 | 0.09 | 5.3 | F 82% |
| 338.5 | A | 0.0396 | 0.0690 | 2.26 | 3.05 | 0.10 | 3.3 | F 76%, Ge 22%; bends GeF₆ groups |
| 350.6 | A | 0.0279 | 0.296 | 3.33 | 2.71 | 0.36 | 2.8 | F 87%; bends GeF₆ groups |
| 356.2 | A | 0.0026 | 0.118 | 0.949 | 1.16 | 0.60 | 1.2 | F 68%, Ge 29%; bends GeF₆ groups |
| 367.7 | A | 0.0019 | 0.228 | 1.68 | 3.23 | 0.69 | 3.1 | F 83%, Ge 15%; bends GeF₆ groups |
| 368.3 | A | 0.0744 | 0.102 | 4.06 | 3.86 | 0.08 | 3.7 | F 84%; bends GeF₆ groups |
| 383.5 | A | 0.377 | 0.292 | 19.0 | 11.8 | 0.05 | 10.7 | F 90%; bends GeF₆ groups |
| 404.9 | A | 0.0309 | 0.111 | 2.17 | 4.24 | 0.18 | 3.6 | F 94%; stretches Bi–F |
| 436.4 | A | 0.0553 | 0.634 | 6.93 | 7.06 | 0.38 | 5.3 | F 96%; stretches Bi–F |
| 451.3 | A | 0.0341 | 0.109 | 2.30 | 2.47 | 0.17 | 1.8 | F 97%; stretches Ge–F out of phase |
| 462.6 | A | 0.0443 | 0.793 | 7.54 | 5.61 | 0.46 | 3.9 | F 98%; stretches Ge–F out of phase |
| 483.9 | A | 0.0579 | 1.12 | 10.4 | 8.24 | 0.47 | 5.4 | F 98%; stretches Ge–F out of phase |
| 488.1 | A | 0.0975 | 0.391 | 7.12 | 8.70 | 0.20 | 5.6 | F 98%; stretches Ge–F out of phase |
| 503.2 | A | 0.0003 | 2.69 | 18.8 | 18.9 | 0.75 | 11.7 | F 97%; stretches Sb–F out of phase |
| 511.5 | A | 0 | 2.14 | 15.0 | 15.9 | 0.75 | 9.7 | F 98%; stretches Sb–F out of phase |
| 523.1 | A | 0.0079 | 1.06 | 7.75 | 8.68 | 0.69 | 5.1 | F 89%; stretches Bi–F |
| 527.0 | A | 0.0004 | 1.69 | 11.9 | 8.12 | 0.75 | 4.7 | F 92%; stretches Sb–F out of phase |
| 533.4 | A | 0.0095 | 0.0584 | 0.838 | 1.51 | 0.26 | 0.9 | F 94%; stretches Sb–F out of phase |
| 534.8 | A | 0.0042 | 0.604 | 4.42 | 3.78 | 0.70 | 2.2 | F 85%; stretches Ge–F out of phase |
| 546.2 | A | 0.0275 | 0.236 | 2.89 | 4.43 | 0.32 | 2.5 | F 85%; stretches Ge–F out of phase |
| 549.6 | A | 0.0039 | 1.69 | 12.0 | 10.1 | 0.73 | 5.6 | F 92%; stretches Sb–F out of phase |
| 559.2 | A | 0.0435 | 0.684 | 6.75 | 6.09 | 0.44 | 3.3 | F 80%, Ge 17%; stretches Ge–F out of phase |
| 570.2 | A | 0.0456 | 1.21 | 10.5 | 9.03 | 0.53 | 4.8 | F 80% |
| 587.6 | A | 0.0301 | 0.740 | 6.53 | 6.77 | 0.51 | 3.4 | F 86%; stretches Sb–F out of phase |
| 590.4 | A | 0.0023 | 0.742 | 5.30 | 5.87 | 0.73 | 3.0 | F 82%, Sb 17%; stretches Sb–F out of phase |
| 601.3 | A | 0.151 | 0.129 | 7.68 | 10.3 | 0.05 | 5.1 | F 87%; stretches Sb–F |
| 603.6 | A | 0.710 | 1.12 | 39.8 | 29.5 | 0.09 | 14.4 | F 91%; stretches Sb–F |
| 610.6 | A | 0.0454 | 0.547 | 5.87 | 16.8 | 0.39 | 8.1 | F 93%; stretches Sb–F |
| 616.5 | A | 1.13 | 1.28 | 59.8 | 43.5 | 0.07 | 20.6 | F 90%; stretches Sb–F |
| 620.9 | A | 0.146 | 0.151 | 7.62 | 10.7 | 0.06 | 5.0 | F 98%; stretches Ge–F symmetrically |
| 631.7 | A | 5.44 | 0.221 | 246 | 217 | 0.00 | 100.0 | F 97%; stretches Ge–F |
| 658.2 | A | 0.0161 | 0.0609 | 1.15 | 1.45 | 0.19 | 0.6 | F 75%, Ge 24%; stretches Ge–F out of phase |
| 690.3 | A | 0.164 | 0.0976 | 8.04 | 8.76 | 0.04 | 3.6 | F 85%; stretches Sb–F out of phase |
| 692.4 | A | 0.256 | 0.0795 | 12.1 | 10.2 | 0.02 | 4.2 | F 85%; stretches Sb–F out of phase |
| 698.0 | A | 0.784 | 0.324 | 37.6 | 25.0 | 0.03 | 10.1 | F 84%, Sb 16%; stretches Sb–F out of phase |
| 699.8 | A | 0.0423 | 0.0301 | 2.11 | 13.0 | 0.04 | 5.3 | F 83%, Sb 17%; stretches Sb–F out of phase |
| 705.8 | A | 0.0104 | 0.618 | 4.80 | 9.79 | 0.63 | 3.9 | F 82%, Sb 18%; stretches Sb–F out of phase |
| 712.3 | A | 0.567 | 0.400 | 28.3 | 19.7 | 0.04 | 7.8 | F 82%, Sb 18%; stretches Sb–F out of phase |
| 736.1 | A | 0.567 | 0.761 | 30.8 | 28.6 | 0.08 | 10.8 | F 79%, Ge 21%; stretches Ge–F out of phase |

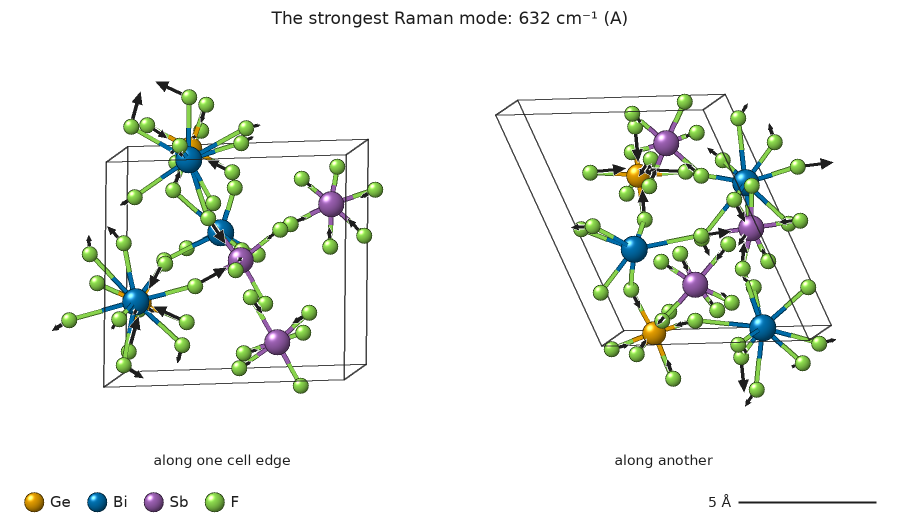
The strongest Raman mode of polymorph F2 of Ge2Bi3Sb3F32, at 632 cm⁻¹ (A). Its kinetic energy and motion: F 97%; stretches Ge–F. The arrows give the atoms' displacements, much enlarged and seen along two edges of the cell. Those under 15% of the largest are left out.

With each line a Lorentzian of 6 cm⁻¹, an assumed width, the spectrum's peaks are as follows, in % of the tallest.

| cm⁻¹ | Height |
| --- | --- |
| 31 | 12.2 |
| 42 | 12.3 |
| 50 | 8.5 |
| 60 | 10.3 |
| 66 | 17.0 |
| 69 | 17.9 |
| 74 | 14.9 |
| 82 | 10.8 |
| 94 | 18.2 |
| 106 | 10.4 |
| 117 | 18.6 |
| 130 | 6.6 |
| 134 | 8.0 |
| 145 | 4.0 |
| 152 | 7.5 |
| 163 | 3.3 |
| 172 | 4.3 |
| 185 | 2.9 |
| 196 | 3.6 |
| 203 | 2.5 |
| 212 | 3.8 |
| 218 | 3.6 |
| 234 | 2.2 |
| 242 | 5.9 |
| 264 | 9.7 |
| 275 | 5.9 |
| 280 | 5.1 |
| 289 | 8.0 |
| 308 | 7.8 |
| 312 | 8.0 |
| 318 | 5.5 |
| 331 | 7.4 |
| 338 | 4.9 |
| 351 | 3.9 |
| 368 | 7.4 |
| 384 | 11.1 |
| 405 | 4.0 |
| 436 | 5.6 |
| 451 | 2.5 |
| 462 | 4.5 |
| 485 | 8.1 |
| 488 | 8.4 |
| 503 | 13.4 |
| 512 | 11.8 |
| 524 | 8.4 |
| 534 | 4.9 |
| 549 | 7.7 |
| 559 | 4.8 |
| 570 | 5.9 |
| 589 | 7.2 |
| 604 | 21.3 |
| 616 | 28.3 |
| 632 | 100.0 |
| 657 | 2.4 |
| 692 | 10.2 |
| 698 | 16.5 |
| 705 | 8.3 |
| 712 | 9.5 |
| 736 | 11.0 |

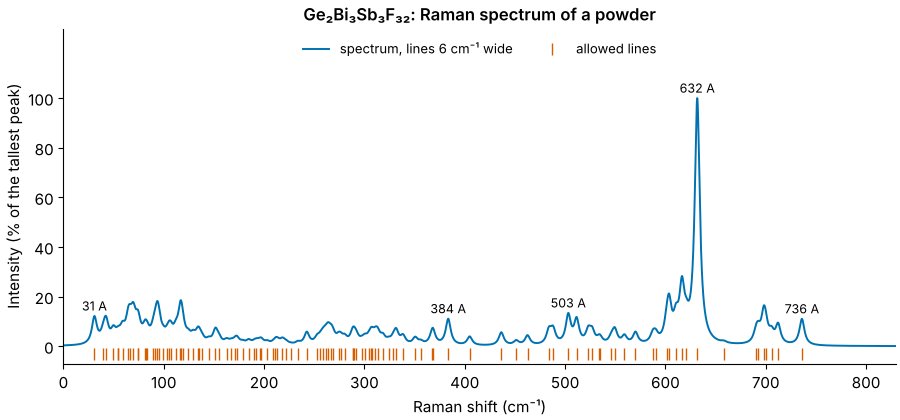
The Stokes Raman spectrum of a powder of polymorph F2 of Ge2Bi3Sb3F32, for a laser at 532 nm and 300 K, with resonance left out, with an assumed width of 6 cm⁻¹. The ticks mark every real line that symmetry allows.

### Error bars

The program's bound of 0.158 Å² is 2% of the largest slope, 7.25 Å². An area goes as a slope's square, so the strongest lines' areas are within about 5%, and weak lines' less well.

The error bars are numerical, and rounded up. They leave out the functional's own error, which is usually the larger, and all effects of temperature.

```
Our DFT code, r²SCAN, the Raman tensors by third-order perturbation theory: 40 atoms (P1 at rest), 4.9 min on one NVIDIA GB200 GPU
```

### Limits

The polarisability is the static one. Widths are assumed, and overtones and longitudinal lines are left out.

## The vibrations under pressure: polymorph F2 of Ge2Bi3Sb3F32

The state of this polymorph that was run is F2-1.

The modes are from r²SCAN+rVV10, in our DFT code.

Pressure shortens bonds and usually raises their frequencies, and a mode that falls instead may point to a coming distortion. The elastic constants and the atoms' shifts under strain, from strained cells, gave the cell and the atoms for a small pressure of each sign. Each of those cells then had its force constants calculated as the relaxed one had, by displacements of 0.015 Å in r²SCAN+rVV10, in our DFT code.

### The squeezed cell

Its vectors, as rows in Å, are:

```
 8.0420   0.3111  -0.0903
 3.8649   8.5301   0.1314
 3.9222   0.5384   8.4338
```

It returned this stress in GPa, positive in tension:

```
-0.2232  -0.0008   0.0098
-0.0008  -0.2094  -0.0024
 0.0098  -0.0024  -0.2092
```

So its pressure is +0.2194 GPa from the relaxed cell's -0.0054, at a volume -1.20% from it. The largest force left on an atom is 39.6 meV/Å. Its displaced cells returned these forces in eV/Å, with the shifts in Å:

```
at rest
F1 0.01482 -0.00828 -0.00010
F2 0.00198 -0.00113 0.00264
F3 -0.01043 0.01291 -0.00915
F4 0.00227 0.00182 -0.00218
F5 0.00092 0.01241 0.01025
F6 -0.01586 -0.00267 0.00124
F7 0.00501 -0.00184 -0.00070
F8 0.00116 -0.01288 0.00086
F9 -0.00482 -0.00341 0.00066
F10 0.01173 0.00704 0.00455
F11 -0.00043 0.01319 -0.01118
F12 0.00638 0.01075 0.00637
F13 -0.00365 -0.00141 0.00510
F14 0.00632 0.00560 0.00527
F15 -0.00172 0.00419 0.00727
F16 -0.00359 0.00216 -0.00098
F17 -0.00043 -0.00609 0.00217
F18 -0.00293 0.00149 0.00168
F19 0.01152 -0.00894 0.00623
F20 -0.00732 -0.00469 -0.00873
F21 -0.00466 -0.01037 -0.00443
F22 0.00113 -0.00160 -0.00122
F23 -0.00694 0.03277 -0.02114
F24 -0.00833 -0.00031 0.00014
F25 -0.00344 -0.00240 0.00157
F26 -0.00445 0.00337 0.00279
F27 0.01027 -0.01272 0.02426
F28 0.00090 -0.00341 -0.00134
F29 -0.00160 -0.00421 -0.00882
F30 -0.00139 -0.02497 -0.02252
F31 0.00047 0.00039 0.00013
F32 0.00314 0.00353 -0.00438
Ge1 0.00110 -0.01935 0.01134
Ge2 0.00235 -0.00235 0.00391
Sb1 -0.00010 0.01381 0.00061
Sb2 -0.00785 0.00562 0.00352
Sb3 0.00246 -0.00092 -0.00507
Bi1 -0.00151 -0.00015 0.00384
Bi2 0.00309 0.00199 -0.00688
Bi3 0.00443 0.00108 0.00240

F1 moved by 0.01499 0.00058 -0.00017
F1 -0.36516 0.14202 0.04932
F2 0.00197 0.00058 0.00270
F3 -0.00897 0.01216 -0.00332
F4 0.00233 0.00185 -0.00198
F5 0.00080 0.01325 0.01027
F6 -0.01798 -0.00407 0.00085
F7 0.00592 -0.00173 -0.00061
F8 0.00161 -0.01520 0.00076
F9 -0.00549 -0.00347 0.00108
F10 0.01415 0.00679 0.00449
F11 -0.00025 0.01315 -0.01141
F12 0.00681 0.01147 0.00714
F13 0.00488 -0.00224 -0.00386
F14 0.00473 0.00098 0.00343
F15 0.00188 -0.00400 0.00863
F16 -0.00348 0.00198 -0.00103
F17 -0.00036 -0.00546 0.00275
F18 0.00148 -0.00350 0.00048
F19 0.01127 -0.00905 0.00641
F20 0.00722 0.00206 -0.00102
F21 -0.00459 -0.01162 -0.00430
F22 0.00241 -0.00176 -0.00101
F23 -0.00311 0.02765 -0.02669
F24 -0.00842 0.00046 -0.00099
F25 -0.00330 -0.00113 0.00156
F26 -0.00481 0.00322 0.00477
F27 0.01184 -0.01232 0.02315
F28 0.00122 -0.00313 -0.00106
F29 -0.00113 -0.00582 -0.00973
F30 -0.00135 -0.02519 -0.02347
F31 0.00059 0.00053 0.00037
F32 0.00426 -0.00624 0.00405
Ge1 -0.00279 -0.00930 0.01438
Ge2 0.00251 -0.00524 0.00343
Sb1 -0.00345 0.01218 0.00408
Sb2 0.34021 -0.12555 -0.04701
Sb3 -0.00013 0.00103 -0.01049
Bi1 -0.00041 0.00075 0.00090
Bi2 0.00404 -0.00424 -0.00907
Bi3 0.00306 0.00815 0.00205

F1 moved by -0.01499 -0.00058 0.00017
F1 0.37003 -0.14615 -0.04537
F2 0.00198 -0.00283 0.00258
F3 -0.01183 0.01364 -0.01497
F4 0.00220 0.00179 -0.00237
F5 0.00104 0.01156 0.01023
F6 -0.01372 -0.00132 0.00162
F7 0.00409 -0.00196 -0.00078
F8 0.00072 -0.01056 0.00097
F9 -0.00415 -0.00334 0.00024
F10 0.00931 0.00730 0.00462
F11 -0.00062 0.01324 -0.01094
F12 0.00596 0.01003 0.00559
F13 -0.01198 -0.00047 0.01363
F14 0.00774 0.01018 0.00707
F15 -0.00535 0.01255 0.00587
F16 -0.00371 0.00234 -0.00093
F17 -0.00051 -0.00672 0.00160
F18 -0.00739 0.00649 0.00289
F19 0.01177 -0.00883 0.00605
F20 -0.02131 -0.01116 -0.01610
F21 -0.00472 -0.00912 -0.00455
F22 -0.00014 -0.00145 -0.00143
F23 -0.01078 0.03797 -0.01546
F24 -0.00822 -0.00109 0.00128
F25 -0.00358 -0.00367 0.00158
F26 -0.00411 0.00351 0.00084
F27 0.00869 -0.01314 0.02540
F28 0.00058 -0.00370 -0.00163
F29 -0.00207 -0.00259 -0.00790
F30 -0.00142 -0.02475 -0.02157
F31 0.00035 0.00024 -0.00011
F32 0.00189 0.01312 -0.01259
Ge1 0.00493 -0.02945 0.00829
Ge2 0.00220 0.00054 0.00438
Sb1 0.00323 0.01547 -0.00290
Sb2 -0.33150 0.12407 0.04966
Sb3 0.00501 -0.00286 0.00036
Bi1 -0.00261 -0.00105 0.00679
Bi2 0.00221 0.00817 -0.00469
Bi3 0.00581 -0.00600 0.00276

F1 moved by 0.00619 0.01366 0.00021
F1 -0.00277 -0.03657 0.00071
F2 0.00257 0.00122 0.00212
F3 -0.00974 0.01149 -0.00677
F4 0.00158 0.00243 -0.00248
F5 0.00083 0.01361 0.01060
F6 -0.01694 0.00024 0.00278
F7 0.00467 -0.00200 -0.00076
F8 0.00059 -0.01138 0.00042
F9 -0.00453 -0.00353 0.00038
F10 0.01227 0.00747 0.00462
F11 -0.00044 0.01329 -0.01094
F12 0.00645 0.01026 0.00650
F13 0.00331 -0.00678 -0.00112
F14 -0.00444 0.01612 0.01319
F15 -0.00498 0.00816 0.00618
F16 -0.00306 0.00305 -0.00103
F17 -0.00014 -0.00544 0.00236
F18 -0.00321 -0.00037 0.00175
F19 0.01161 -0.00904 0.00668
F20 0.00654 -0.00517 -0.00343
F21 -0.00468 -0.00961 -0.00400
F22 0.00161 -0.00177 -0.00133
F23 -0.00861 0.03257 -0.01973
F24 -0.00757 -0.00007 -0.00068
F25 -0.00285 -0.00040 0.00121
F26 -0.00464 0.00322 0.00395
F27 0.01097 -0.01307 0.02399
F28 0.00194 -0.00208 -0.00045
F29 -0.00198 -0.00345 -0.00836
F30 -0.00138 -0.02557 -0.02284
F31 0.00037 0.00133 -0.00052
F32 -0.00739 0.00826 -0.01252
Ge1 0.00434 -0.02153 0.01046
Ge2 0.00103 -0.00727 0.00457
Sb1 -0.00174 0.01415 0.00122
Sb2 0.01183 0.02889 0.00095
Sb3 0.00171 0.00068 -0.00660
Bi1 -0.00174 -0.00243 0.00605
Bi2 0.00022 -0.00500 -0.00962
Bi3 0.00838 -0.00391 0.00251

F1 moved by -0.00619 -0.01366 -0.00021
F1 0.03478 0.01911 -0.00135
F2 0.00141 -0.00347 0.00316
F3 -0.01110 0.01435 -0.01151
F4 0.00295 0.00122 -0.00187
F5 0.00101 0.01121 0.00990
F6 -0.01479 -0.00550 -0.00024
F7 0.00534 -0.00168 -0.00064
F8 0.00172 -0.01438 0.00130
F9 -0.00510 -0.00328 0.00094
F10 0.01119 0.00662 0.00449
F11 -0.00043 0.01310 -0.01142
F12 0.00631 0.01123 0.00623
F13 -0.01060 0.00388 0.01125
F14 0.01726 -0.00506 -0.00280
F15 0.00147 0.00028 0.00835
F16 -0.00413 0.00126 -0.00093
F17 -0.00073 -0.00674 0.00197
F18 -0.00271 0.00339 0.00163
F19 0.01143 -0.00884 0.00579
F20 -0.02091 -0.00430 -0.01393
F21 -0.00463 -0.01114 -0.00486
F22 0.00064 -0.00144 -0.00111
F23 -0.00527 0.03296 -0.02256
F24 -0.00909 -0.00056 0.00098
F25 -0.00404 -0.00441 0.00194
F26 -0.00427 0.00351 0.00164
F27 0.00955 -0.01238 0.02454
F28 -0.00014 -0.00473 -0.00223
F29 -0.00123 -0.00496 -0.00926
F30 -0.00139 -0.02435 -0.02219
F31 0.00057 -0.00056 0.00076
F32 0.01378 -0.00114 0.00380
Ge1 -0.00211 -0.01720 0.01221
Ge2 0.00367 0.00256 0.00328
Sb1 0.00156 0.01346 -0.00002
Sb2 -0.03031 -0.01666 0.00651
Sb3 0.00320 -0.00250 -0.00354
Bi1 -0.00130 0.00212 0.00166
Bi2 0.00592 0.00898 -0.00418
Bi3 0.00047 0.00604 0.00230

F1 moved by 0.00631 0.00087 0.01358
F1 -0.09028 0.03061 -0.02933
F2 0.00190 -0.00060 0.00177
F3 -0.00527 0.01178 0.00236
F4 0.00176 0.00181 -0.00235
F5 0.00076 0.01274 0.01040
F6 -0.01668 -0.00156 0.00124
F7 0.00581 -0.00168 -0.00013
F8 0.00137 -0.01370 -0.00035
F9 -0.00598 -0.00348 0.00205
F10 0.01237 0.00726 0.00421
F11 -0.00043 0.01298 -0.01038
F12 0.00749 0.01210 0.00823
F13 -0.01311 -0.00150 0.00548
F14 -0.00055 0.01397 0.00658
F15 0.00018 0.00078 0.00577
F16 -0.00324 0.00238 -0.00101
F17 -0.00004 -0.00554 0.00288
F18 -0.00226 0.00042 -0.00035
F19 0.01173 -0.00917 0.00720
F20 0.00821 -0.00016 -0.00706
F21 -0.00441 -0.01130 -0.00401
F22 0.00184 -0.00193 -0.00083
F23 -0.01020 0.03511 -0.01921
F24 -0.00927 -0.00046 0.00069
F25 -0.00340 -0.00178 0.00057
F26 -0.00474 0.00284 0.00538
F27 0.01073 -0.01278 0.02417
F28 0.00115 -0.00332 -0.00080
F29 -0.00163 -0.00413 -0.00871
F30 -0.00155 -0.02457 -0.02179
F31 0.00078 -0.00002 0.00108
F32 0.01321 -0.01247 0.00353
Ge1 0.00154 -0.01868 0.01471
Ge2 0.00193 -0.00368 0.00428
Sb1 0.00010 0.01341 -0.00121
Sb2 0.08467 -0.02741 0.01542
Sb3 -0.00218 0.00171 -0.01273
Bi1 -0.00100 0.00147 -0.00227
Bi2 0.00225 -0.00283 -0.00810
Bi3 0.00643 0.00136 0.00262

F1 moved by -0.00631 -0.00087 -0.01358
F1 0.12056 -0.04700 0.03056
F2 0.00206 -0.00166 0.00351
F3 -0.01576 0.01403 -0.02118
F4 0.00277 0.00183 -0.00200
F5 0.00107 0.01208 0.01010
F6 -0.01504 -0.00377 0.00125
F7 0.00422 -0.00201 -0.00127
F8 0.00096 -0.01206 0.00207
F9 -0.00367 -0.00334 -0.00072
F10 0.01109 0.00683 0.00490
F11 -0.00044 0.01341 -0.01197
F12 0.00525 0.00938 0.00449
F13 0.00583 -0.00128 0.00475
F14 0.01320 -0.00279 0.00399
F15 -0.00363 0.00765 0.00879
F16 -0.00394 0.00193 -0.00095
F17 -0.00083 -0.00665 0.00147
F18 -0.00366 0.00260 0.00371
F19 0.01131 -0.00870 0.00526
F20 -0.02243 -0.00912 -0.01039
F21 -0.00490 -0.00942 -0.00483
F22 0.00040 -0.00127 -0.00160
F23 -0.00374 0.03047 -0.02303
F24 -0.00739 -0.00017 -0.00041
F25 -0.00348 -0.00302 0.00257
F26 -0.00416 0.00391 0.00018
F27 0.00980 -0.01266 0.02435
F28 0.00064 -0.00350 -0.00189
F29 -0.00158 -0.00429 -0.00892
F30 -0.00121 -0.02536 -0.02324
F31 0.00016 0.00078 -0.00082
F32 -0.00670 0.01912 -0.01218
Ge1 0.00066 -0.02004 0.00796
Ge2 0.00277 -0.00102 0.00353
Sb1 -0.00032 0.01421 0.00242
Sb2 -0.10141 0.03874 -0.00952
Sb3 0.00714 -0.00361 0.00261
Bi1 -0.00203 -0.00175 0.00994
Bi2 0.00394 0.00678 -0.00565
Bi3 0.00246 0.00074 0.00217

F2 moved by 0.01499 0.00058 -0.00017
F1 0.01485 -0.00756 -0.00022
F2 -0.05858 -0.01927 0.00700
F3 -0.01001 0.01288 -0.00908
F4 0.02678 -0.02326 0.00272
F5 0.00041 0.01291 0.01048
F6 -0.01269 -0.00296 -0.00261
F7 0.00469 -0.00185 -0.00071
F8 0.00203 -0.01278 0.00092
F9 -0.00410 -0.00349 0.00103
F10 0.01561 0.00767 0.00906
F11 0.00006 0.01361 -0.01143
F12 0.00640 0.01022 0.00607
F13 -0.00494 0.00218 0.00617
F14 0.00710 0.00625 0.00547
F15 -0.00052 0.00433 0.00720
F16 0.01878 0.01996 -0.01679
F17 -0.00236 -0.00586 0.00168
F18 -0.00246 0.00143 0.00159
F19 0.01147 -0.00930 0.00653
F20 -0.00930 -0.00457 -0.00944
F21 -0.00395 -0.00992 -0.00420
F22 0.00207 -0.00206 -0.00198
F23 -0.00609 0.03288 -0.02118
F24 -0.00798 -0.00033 0.00028
F25 -0.00886 0.01213 0.00804
F26 -0.00430 0.00369 0.00243
F27 0.01023 -0.01274 0.02433
F28 -0.00003 -0.00464 -0.00211
F29 -0.00104 -0.00396 -0.00854
F30 -0.00137 -0.02482 -0.02245
F31 -0.00167 -0.00278 0.00650
F32 0.00324 0.00367 -0.00437
Ge1 -0.00614 -0.02035 0.01144
Ge2 0.02708 0.00794 0.00061
Sb1 -0.00007 0.01324 0.00068
Sb2 -0.00753 0.00288 0.00431
Sb3 0.00009 -0.00046 -0.00425
Bi1 -0.00120 0.00133 0.00259
Bi2 0.01453 0.00467 -0.00776
Bi3 -0.01026 -0.00094 -0.00001

F2 moved by -0.01499 -0.00058 0.00017
F1 0.01479 -0.00902 0.00001
F2 0.06285 0.01759 -0.00162
F3 -0.01086 0.01294 -0.00924
F4 -0.02261 0.02761 -0.00718
F5 0.00144 0.01189 0.01001
F6 -0.01916 -0.00237 0.00524
F7 0.00532 -0.00184 -0.00068
F8 0.00029 -0.01297 0.00080
F9 -0.00553 -0.00333 0.00028
F10 0.00800 0.00643 0.00020
F11 -0.00092 0.01278 -0.01094
F12 0.00637 0.01127 0.00666
F13 -0.00233 -0.00498 0.00402
F14 0.00554 0.00493 0.00506
F15 -0.00292 0.00406 0.00734
F16 -0.02557 -0.01517 0.01435
F17 0.00149 -0.00634 0.00268
F18 -0.00341 0.00154 0.00177
F19 0.01159 -0.00857 0.00591
F20 -0.00533 -0.00479 -0.00803
F21 -0.00537 -0.01083 -0.00467
F22 0.00021 -0.00115 -0.00048
F23 -0.00779 0.03266 -0.02109
F24 -0.00867 -0.00030 0.00000
F25 0.00177 -0.01705 -0.00499
F26 -0.00461 0.00307 0.00313
F27 0.01031 -0.01271 0.02419
F28 0.00178 -0.00222 -0.00061
F29 -0.00218 -0.00444 -0.00907
F30 -0.00140 -0.02511 -0.02260
F31 0.00270 0.00349 -0.00613
F32 0.00304 0.00337 -0.00437
Ge1 0.00835 -0.01837 0.01122
Ge2 -0.02261 -0.01414 0.00790
Sb1 -0.00014 0.01439 0.00056
Sb2 -0.00813 0.00848 0.00271
Sb3 0.00482 -0.00139 -0.00584
Bi1 -0.00183 -0.00157 0.00506
Bi2 -0.00838 -0.00091 -0.00640
Bi3 0.01910 0.00309 0.00484

F2 moved by 0.00619 0.01366 0.00021
F1 0.01628 -0.00636 -0.00043
F2 -0.02837 -0.28274 0.06520
F3 -0.01019 0.01319 -0.00893
F4 -0.01486 0.00633 -0.00427
F5 0.00090 0.01102 0.01065
F6 -0.01246 -0.00381 -0.00108
F7 0.00500 -0.00135 -0.00109
F8 0.00164 -0.01393 0.00205
F9 -0.00437 -0.00271 -0.00096
F10 0.01116 0.00585 0.00546
F11 -0.00029 0.01438 -0.01275
F12 0.00649 0.01149 0.00637
F13 -0.00132 0.01643 0.01031
F14 0.00751 0.00972 0.00625
F15 -0.00110 0.00295 0.00820
F16 0.02098 0.01449 -0.01645
F17 -0.00175 -0.00339 -0.00135
F18 -0.00408 0.00473 0.00236
F19 0.01169 -0.00910 0.00607
F20 -0.00730 0.00986 -0.01916
F21 -0.00447 -0.01183 -0.00487
F22 0.00062 -0.00198 -0.00074
F23 -0.00653 0.03274 -0.02136
F24 -0.00871 0.00013 0.00022
F25 0.00483 0.04134 0.02709
F26 -0.00422 0.00303 0.00281
F27 0.00979 -0.01212 0.02408
F28 -0.00259 -0.00694 -0.00390
F29 -0.00110 -0.00517 -0.00973
F30 -0.00140 -0.02420 -0.02221
F31 -0.00300 -0.00043 -0.00546
F32 0.00401 0.00595 -0.00565
Ge1 -0.00220 -0.01673 0.01127
Ge2 0.01656 0.17673 -0.07448
Sb1 0.00106 0.01082 0.00139
Sb2 -0.01237 -0.01350 0.00468
Sb3 0.00231 -0.00006 -0.00509
Bi1 -0.00035 -0.00120 0.00820
Bi2 0.01131 0.02650 0.01559
Bi3 0.00086 -0.00012 0.00169

F2 moved by -0.00619 -0.01366 -0.00021
F1 0.01333 -0.01022 0.00022
F2 0.03262 0.26771 -0.05274
F3 -0.01069 0.01264 -0.00940
F4 0.01931 -0.00283 -0.00005
F5 0.00094 0.01374 0.00985
F6 -0.01925 -0.00151 0.00360
F7 0.00500 -0.00234 -0.00031
F8 0.00068 -0.01185 -0.00031
F9 -0.00526 -0.00411 0.00228
F10 0.01224 0.00822 0.00364
F11 -0.00058 0.01200 -0.00962
F12 0.00627 0.01001 0.00637
F13 -0.00604 -0.01997 -0.00049
F14 0.00515 0.00144 0.00427
F15 -0.00235 0.00543 0.00636
F16 -0.02745 -0.00993 0.01398
F17 0.00086 -0.00882 0.00568
F18 -0.00176 -0.00179 0.00100
F19 0.01139 -0.00874 0.00632
F20 -0.00724 -0.01971 0.00212
F21 -0.00485 -0.00893 -0.00401
F22 0.00164 -0.00122 -0.00170
F23 -0.00737 0.03282 -0.02092
F24 -0.00793 -0.00077 0.00007
F25 -0.01135 -0.04418 -0.02288
F26 -0.00470 0.00377 0.00272
F27 0.01075 -0.01333 0.02445
F28 0.00427 0.00000 0.00115
F29 -0.00211 -0.00325 -0.00790
F30 -0.00138 -0.02573 -0.02284
F31 0.00393 0.00109 0.00577
F32 0.00228 0.00107 -0.00307
Ge1 0.00446 -0.02198 0.01138
Ge2 -0.01289 -0.16931 0.07438
Sb1 -0.00125 0.01683 -0.00017
Sb2 -0.00331 0.02493 0.00231
Sb3 0.00262 -0.00183 -0.00497
Bi1 -0.00266 0.00100 -0.00055
Bi2 -0.00524 -0.02266 -0.02913
Bi3 0.00788 0.00231 0.00312

F2 moved by 0.00631 0.00087 0.01358
F1 0.01497 -0.00843 -0.00104
F2 -0.02364 0.03773 -0.11126
F3 -0.01016 0.01246 -0.00791
F4 0.02207 -0.01533 -0.00588
F5 -0.00213 0.01939 0.01203
F6 -0.02104 -0.00263 -0.00053
F7 0.00458 -0.00193 -0.00009
F8 0.00169 -0.01151 -0.00100
F9 -0.00469 -0.00425 0.00322
F10 0.02043 0.00786 0.00664
F11 -0.00034 0.01246 -0.00847
F12 0.00579 0.00897 0.00685
F13 -0.00288 0.00780 0.00451
F14 0.00688 0.00503 0.00430
F15 -0.00124 0.00492 0.00456
F16 -0.01809 -0.00475 -0.00123
F17 -0.00080 -0.00989 0.00307
F18 -0.00260 0.00049 0.00038
F19 0.00813 -0.01317 0.01463
F20 -0.00927 -0.01647 -0.00625
F21 -0.00365 -0.00811 -0.00217
F22 0.00021 -0.00151 0.00032
F23 -0.00646 0.03235 -0.02092
F24 -0.00685 0.00000 0.00092
F25 -0.00305 0.02018 -0.00290
F26 -0.00374 -0.00205 0.00998
F27 0.01033 -0.01241 0.02428
F28 0.01539 0.00998 0.00935
F29 -0.00163 -0.00252 -0.00626
F30 -0.00111 -0.02508 -0.02191
F31 0.01016 -0.01693 0.03423
F32 0.00287 0.00235 -0.00365
Ge1 -0.00219 -0.02186 0.01324
Ge2 0.01290 -0.03195 0.05156
Sb1 -0.00030 0.01140 -0.00418
Sb2 -0.00669 0.00837 0.01243
Sb3 0.00292 0.00169 -0.01609
Bi1 -0.00894 0.00402 -0.00967
Bi2 0.00214 0.00175 0.01295
Bi3 0.00004 0.00156 0.00198

F2 moved by -0.00631 -0.00087 -0.01358
F1 0.01468 -0.00812 0.00082
F2 0.02747 -0.04282 0.11426
F3 -0.01070 0.01335 -0.01037
F4 -0.01737 0.01896 0.00174
F5 0.00391 0.00556 0.00847
F6 -0.01071 -0.00272 0.00295
F7 0.00546 -0.00175 -0.00130
F8 0.00063 -0.01423 0.00269
F9 -0.00498 -0.00258 -0.00182
F10 0.00326 0.00625 0.00257
F11 -0.00053 0.01390 -0.01383
F12 0.00697 0.01252 0.00590
F13 -0.00440 -0.01070 0.00570
F14 0.00576 0.00615 0.00622
F15 -0.00220 0.00347 0.00995
F16 0.01063 0.00886 -0.00048
F17 -0.00005 -0.00233 0.00136
F18 -0.00326 0.00247 0.00297
F19 0.01483 -0.00480 -0.00199
F20 -0.00541 0.00682 -0.01114
F21 -0.00566 -0.01260 -0.00664
F22 0.00203 -0.00170 -0.00271
F23 -0.00741 0.03319 -0.02137
F24 -0.00982 -0.00062 -0.00064
F25 -0.00394 -0.02486 0.00570
F26 -0.00514 0.00867 -0.00429
F27 0.01020 -0.01302 0.02422
F28 -0.01333 -0.01656 -0.01188
F29 -0.00156 -0.00590 -0.01139
F30 -0.00166 -0.02485 -0.02312
F31 -0.00941 0.01814 -0.03485
F32 0.00342 0.00470 -0.00514
Ge1 0.00433 -0.01688 0.00956
Ge2 -0.00778 0.02972 -0.04420
Sb1 0.00009 0.01618 0.00536
Sb2 -0.00898 0.00285 -0.00526
Sb3 0.00200 -0.00347 0.00574
Bi1 0.00586 -0.00445 0.01731
Bi2 0.00390 0.00257 -0.02381
Bi3 0.00884 0.00062 0.00276

F3 moved by 0.01499 0.00058 -0.00017
F1 0.01619 -0.00832 0.00487
F2 0.00240 -0.00103 0.00271
F3 -0.22121 0.14544 -0.14480
F4 0.00237 0.00186 -0.00219
F5 0.00106 0.01194 0.01012
F6 -0.01578 -0.00264 0.00155
F7 0.00379 -0.00266 -0.00125
F8 0.00123 -0.01326 0.00093
F9 -0.00439 -0.00289 0.00046
F10 0.01149 0.00699 0.00452
F11 -0.00007 0.01204 -0.01091
F12 0.01344 0.01576 0.01776
F13 0.00259 -0.00129 0.00814
F14 0.00917 0.00221 0.00685
F15 -0.00225 0.00392 0.00702
F16 -0.00330 0.00118 -0.00128
F17 -0.00098 -0.00412 0.00169
F18 -0.00179 0.00073 0.00173
F19 0.01190 -0.01239 0.01043
F20 -0.00665 -0.00380 -0.00755
F21 -0.00940 -0.01200 -0.00531
F22 0.01401 -0.01053 -0.00024
F23 -0.00684 0.03312 -0.02101
F24 -0.00649 -0.00060 0.00000
F25 -0.00346 -0.00279 0.00163
F26 -0.00950 0.00489 -0.00061
F27 0.01018 -0.01276 0.02352
F28 0.00134 -0.00321 -0.00100
F29 -0.00173 -0.00383 -0.00839
F30 0.00315 -0.02770 -0.02772
F31 0.00058 0.00064 -0.00029
F32 0.00334 0.00294 -0.00282
Ge1 0.00139 -0.01952 0.01094
Ge2 0.00147 -0.00126 0.00448
Sb1 -0.00178 0.01824 0.00495
Sb2 -0.01490 0.00802 -0.00447
Sb3 0.19359 -0.12573 0.11795
Bi1 -0.00082 -0.00451 0.00272
Bi2 0.00354 0.00238 -0.00882
Bi3 0.00312 0.00451 0.00372

F3 moved by -0.01499 -0.00058 0.00017
F1 0.01341 -0.00822 -0.00503
F2 0.00156 -0.00122 0.00259
F3 0.20695 -0.12787 0.13464
F4 0.00216 0.00179 -0.00216
F5 0.00077 0.01287 0.01037
F6 -0.01593 -0.00271 0.00094
F7 0.00621 -0.00102 -0.00014
F8 0.00109 -0.01252 0.00079
F9 -0.00524 -0.00393 0.00087
F10 0.01197 0.00709 0.00459
F11 -0.00079 0.01433 -0.01143
F12 -0.00085 0.00558 -0.00537
F13 -0.00966 -0.00151 0.00216
F14 0.00354 0.00889 0.00373
F15 -0.00118 0.00445 0.00752
F16 -0.00389 0.00314 -0.00068
F17 0.00013 -0.00802 0.00265
F18 -0.00406 0.00222 0.00163
F19 0.01119 -0.00551 0.00204
F20 -0.00798 -0.00556 -0.00989
F21 0.00019 -0.00885 -0.00351
F22 -0.01227 0.00763 -0.00211
F23 -0.00705 0.03244 -0.02127
F24 -0.01015 -0.00004 0.00028
F25 -0.00343 -0.00201 0.00152
F26 0.00068 0.00174 0.00632
F27 0.01035 -0.01268 0.02499
F28 0.00044 -0.00362 -0.00169
F29 -0.00148 -0.00459 -0.00925
F30 -0.00579 -0.02229 -0.01748
F31 0.00036 0.00014 0.00055
F32 0.00295 0.00410 -0.00593
Ge1 0.00083 -0.01919 0.01176
Ge2 0.00325 -0.00350 0.00335
Sb1 0.00162 0.00941 -0.00369
Sb2 -0.00083 0.00326 0.01139
Sb3 -0.19515 0.13217 -0.13609
Bi1 -0.00223 0.00425 0.00494
Bi2 0.00261 0.00163 -0.00501
Bi3 0.00570 -0.00228 0.00112

F3 moved by 0.00619 0.01366 0.00021
F1 0.01487 -0.00942 0.00138
F2 0.00212 -0.00079 0.00226
F3 0.02718 -0.06492 0.03316
F4 0.00377 0.00252 -0.00261
F5 0.00062 0.01325 0.01051
F6 -0.01597 -0.00264 0.00137
F7 0.00395 -0.00124 0.00036
F8 0.00104 -0.01272 0.00168
F9 -0.00364 -0.00245 -0.00003
F10 0.01177 0.00715 0.00453
F11 -0.00092 0.01394 -0.01172
F12 0.01567 0.00941 0.01660
F13 -0.00171 -0.00218 0.00634
F14 0.00437 0.00715 0.00475
F15 -0.00195 0.00463 0.00846
F16 -0.00502 0.00281 -0.00107
F17 0.00150 0.00525 0.00033
F18 -0.00283 0.00183 0.00199
F19 0.01021 -0.00943 0.00551
F20 -0.00752 -0.00511 -0.00888
F21 -0.01190 0.01007 -0.00537
F22 0.00121 -0.00726 -0.00120
F23 -0.00681 0.03244 -0.02087
F24 -0.00768 -0.00009 0.00018
F25 -0.00348 -0.00149 0.00031
F26 -0.00763 0.00460 -0.00745
F27 0.01025 -0.01291 0.02430
F28 0.00216 -0.00184 -0.00127
F29 -0.00178 -0.00355 -0.00824
F30 -0.00136 -0.02596 -0.02287
F31 0.00119 0.00230 0.00055
F32 0.00307 0.00332 -0.00377
Ge1 0.00091 -0.01943 0.00974
Ge2 0.00218 -0.00777 0.00649
Sb1 0.00165 0.01336 -0.00007
Sb2 -0.00661 0.00769 0.00310
Sb3 -0.03835 0.06228 -0.04459
Bi1 -0.00438 -0.00641 0.00132
Bi2 0.00400 -0.00056 -0.00415
Bi3 0.00582 -0.00581 -0.00108

F3 moved by -0.00619 -0.01366 -0.00021
F1 0.01476 -0.00714 -0.00160
F2 0.00185 -0.00147 0.00304
F3 -0.04812 0.09259 -0.05192
F4 0.00075 0.00111 -0.00174
F5 0.00121 0.01157 0.00999
F6 -0.01575 -0.00271 0.00112
F7 0.00607 -0.00245 -0.00178
F8 0.00129 -0.01305 0.00006
F9 -0.00600 -0.00436 0.00136
F10 0.01169 0.00693 0.00458
F11 0.00005 0.01245 -0.01064
F12 -0.00304 0.01216 -0.00403
F13 -0.00554 -0.00064 0.00386
F14 0.00830 0.00404 0.00580
F15 -0.00150 0.00375 0.00610
F16 -0.00215 0.00149 -0.00089
F17 -0.00247 -0.01792 0.00406
F18 -0.00304 0.00116 0.00138
F19 0.01285 -0.00850 0.00699
F20 -0.00711 -0.00426 -0.00859
F21 0.00236 -0.03023 -0.00356
F22 0.00112 0.00401 -0.00120
F23 -0.00707 0.03310 -0.02141
F24 -0.00898 -0.00053 0.00010
F25 -0.00341 -0.00331 0.00286
F26 -0.00129 0.00205 0.01299
F27 0.01028 -0.01253 0.02422
F28 -0.00037 -0.00499 -0.00142
F29 -0.00142 -0.00487 -0.00940
F30 -0.00143 -0.02396 -0.02216
F31 -0.00026 -0.00155 -0.00032
F32 0.00322 0.00373 -0.00499
Ge1 0.00131 -0.01925 0.01293
Ge2 0.00251 0.00311 0.00130
Sb1 -0.00186 0.01423 0.00131
Sb2 -0.00911 0.00351 0.00391
Sb3 0.04370 -0.06589 0.03510
Bi1 0.00137 0.00610 0.00640
Bi2 0.00216 0.00458 -0.00966
Bi3 0.00304 0.00794 0.00584

F3 moved by 0.00631 0.00087 0.01358
F1 0.02088 -0.00857 0.01154
F2 0.00224 -0.00089 0.00383
F3 -0.22168 0.16352 -0.20121
F4 0.00246 0.00178 -0.00214
F5 0.00111 0.01180 0.01020
F6 -0.01453 -0.00234 0.00199
F7 0.00378 -0.00130 -0.00030
F8 0.00118 -0.01295 0.00129
F9 -0.00414 -0.00283 -0.00042
F10 0.01040 0.00679 0.00536
F11 -0.00043 0.01308 -0.01195
F12 0.01933 0.01610 0.01623
F13 0.00183 -0.00129 0.00727
F14 0.00969 0.00149 0.00658
F15 -0.00223 0.00528 0.00865
F16 -0.00350 0.00157 -0.00116
F17 -0.00108 -0.00663 0.00077
F18 -0.00202 0.00075 0.00201
F19 0.01341 -0.01245 0.00856
F20 -0.00578 -0.00278 -0.00617
F21 -0.00694 -0.01114 -0.00942
F22 0.00146 -0.00311 -0.00588
F23 -0.00706 0.03301 -0.02033
F24 -0.00736 -0.00022 0.00043
F25 -0.00365 -0.00355 0.00307
F26 -0.00398 -0.00827 0.01932
F27 0.01005 -0.01285 0.02481
F28 0.00115 -0.00371 -0.00105
F29 -0.00184 -0.00377 -0.00812
F30 -0.00224 -0.02494 -0.02329
F31 0.00018 0.00037 -0.00098
F32 0.00362 0.00240 -0.00176
Ge1 0.00198 -0.02011 0.00757
Ge2 0.00199 -0.00041 0.00367
Sb1 0.00072 0.01435 0.00133
Sb2 -0.01855 0.00892 -0.00599
Sb3 0.19672 -0.14087 0.16116
Bi1 -0.00112 -0.00542 0.00412
Bi2 0.00113 0.00615 -0.01475
Bi3 0.00283 0.00306 0.00516

F3 moved by -0.00631 -0.00087 -0.01358
F1 0.00893 -0.00796 -0.01122
F2 0.00173 -0.00136 0.00145
F3 0.21260 -0.14880 0.18977
F4 0.00208 0.00187 -0.00222
F5 0.00072 0.01303 0.01030
F6 -0.01720 -0.00301 0.00050
F7 0.00625 -0.00238 -0.00109
F8 0.00115 -0.01281 0.00042
F9 -0.00551 -0.00399 0.00175
F10 0.01307 0.00730 0.00374
F11 -0.00045 0.01331 -0.01040
F12 -0.00709 0.00515 -0.00387
F13 -0.00897 -0.00151 0.00295
F14 0.00305 0.00959 0.00398
F15 -0.00121 0.00311 0.00588
F16 -0.00369 0.00274 -0.00081
F17 0.00023 -0.00546 0.00355
F18 -0.00384 0.00221 0.00135
F19 0.00966 -0.00546 0.00396
F20 -0.00884 -0.00659 -0.01129
F21 -0.00228 -0.00972 0.00063
F22 0.00084 -0.00015 0.00361
F23 -0.00683 0.03254 -0.02195
F24 -0.00932 -0.00041 -0.00014
F25 -0.00324 -0.00124 0.00006
F26 -0.00481 0.01534 -0.01425
F27 0.01048 -0.01259 0.02371
F28 0.00064 -0.00311 -0.00162
F29 -0.00136 -0.00465 -0.00951
F30 -0.00057 -0.02497 -0.02171
F31 0.00077 0.00040 0.00125
F32 0.00268 0.00463 -0.00698
Ge1 0.00023 -0.01861 0.01512
Ge2 0.00272 -0.00433 0.00420
Sb1 -0.00088 0.01323 -0.00018
Sb2 0.00275 0.00238 0.01299
Sb3 -0.20363 0.15013 -0.17818
Bi1 -0.00193 0.00518 0.00352
Bi2 0.00506 -0.00223 0.00101
Bi3 0.00600 -0.00083 -0.00030

F4 moved by 0.01499 0.00058 -0.00017
F1 0.01490 -0.00901 -0.00065
F2 0.02702 -0.03153 0.01413
F3 -0.01039 0.01458 -0.00907
F4 -0.22370 0.02934 0.03093
F5 -0.00052 0.01454 0.01294
F6 -0.02073 0.00005 -0.00340
F7 0.00698 -0.00203 -0.00104
F8 0.00403 -0.00980 -0.00567
F9 -0.01022 -0.00811 0.01423
F10 0.01632 0.00716 0.00432
F11 0.00308 0.00736 0.00187
F12 0.00611 0.01162 0.00641
F13 -0.00392 -0.00446 0.00567
F14 0.01331 -0.00622 -0.00103
F15 -0.00003 0.00790 0.00244
F16 0.02867 0.00500 -0.00412
F17 0.01408 0.00837 -0.01981
F18 0.00199 -0.00628 -0.00121
F19 0.01115 -0.00921 0.00831
F20 -0.00791 -0.00868 -0.00946
F21 -0.00531 -0.00289 -0.00036
F22 0.00176 -0.00097 -0.00108
F23 -0.00661 0.03295 -0.02201
F24 -0.01013 -0.00008 0.00131
F25 0.03235 0.00031 0.02677
F26 -0.00443 0.00244 0.00538
F27 0.01008 -0.01260 0.02442
F28 0.00120 -0.00271 0.00038
F29 -0.00089 -0.00442 -0.01194
F30 -0.00114 -0.02595 -0.02217
F31 0.00341 -0.00415 -0.02373
F32 0.00403 0.00402 -0.00715
Ge1 -0.00224 -0.02419 0.02166
Ge2 0.09897 -0.00507 -0.01889
Sb1 -0.00081 0.01669 -0.00672
Sb2 -0.00932 0.01700 0.00922
Sb3 0.00097 -0.00740 -0.00893
Bi1 0.00794 -0.00553 0.01089
Bi2 0.00647 0.00928 -0.02599
Bi3 0.00346 0.00266 0.00313

F4 moved by -0.01499 -0.00058 0.00017
F1 0.01473 -0.00751 0.00045
F2 -0.02287 0.02848 -0.00867
F3 -0.01048 0.01123 -0.00924
F4 0.21505 -0.02400 -0.02939
F5 0.00234 0.01023 0.00747
F6 -0.01085 -0.00532 0.00577
F7 0.00301 -0.00165 -0.00037
F8 -0.00181 -0.01602 0.00754
F9 0.00079 0.00128 -0.01285
F10 0.00711 0.00691 0.00480
F11 -0.00400 0.01915 -0.02452
F12 0.00665 0.00986 0.00632
F13 -0.00337 0.00167 0.00451
F14 -0.00074 0.01766 0.01169
F15 -0.00342 0.00039 0.01219
F16 -0.03637 -0.00079 0.00217
F17 -0.01489 -0.02019 0.02379
F18 -0.00786 0.00940 0.00463
F19 0.01189 -0.00867 0.00414
F20 -0.00672 -0.00068 -0.00800
F21 -0.00396 -0.01796 -0.00854
F22 0.00049 -0.00225 -0.00136
F23 -0.00726 0.03261 -0.02027
F24 -0.00650 -0.00055 -0.00103
F25 -0.03819 -0.00484 -0.02275
F26 -0.00447 0.00429 0.00019
F27 0.01046 -0.01285 0.02408
F28 0.00059 -0.00412 -0.00306
F29 -0.00230 -0.00400 -0.00566
F30 -0.00163 -0.02396 -0.02288
F31 -0.00274 0.00484 0.02399
F32 0.00226 0.00303 -0.00158
Ge1 0.00428 -0.01445 0.00090
Ge2 -0.07826 -0.00132 0.02113
Sb1 0.00061 0.01088 0.00812
Sb2 -0.00643 -0.00589 -0.00225
Sb3 0.00396 0.00562 -0.00117
Bi1 -0.01096 0.00533 -0.00340
Bi2 -0.00008 -0.00533 0.01234
Bi3 0.00191 -0.00052 0.00077

F4 moved by 0.00619 0.01366 0.00021
F1 0.01487 -0.00800 -0.00039
F2 -0.01107 0.00171 0.00018
F3 -0.01041 0.01429 -0.00921
F4 -0.06219 -0.04165 0.01473
F5 0.00067 0.01259 0.01189
F6 -0.01581 0.00101 -0.00674
F7 0.00592 -0.00185 -0.00099
F8 0.00228 -0.01266 -0.00138
F9 -0.01058 -0.00409 -0.00362
F10 0.01335 0.00681 0.00416
F11 0.00091 0.01060 -0.00547
F12 0.00635 0.01166 0.00625
F13 -0.00403 -0.00126 0.00485
F14 0.00961 -0.00051 0.00185
F15 0.00075 0.00533 0.00506
F16 0.00805 0.00182 -0.00192
F17 0.01600 0.00299 -0.01776
F18 -0.00662 0.00297 0.00191
F19 0.01140 -0.00873 0.00678
F20 -0.00753 -0.00480 -0.00900
F21 -0.00395 -0.00759 -0.00281
F22 0.00132 -0.00091 -0.00114
F23 -0.00657 0.03343 -0.02181
F24 -0.00904 -0.00012 0.00042
F25 0.01842 -0.00593 0.01622
F26 -0.00442 0.00339 0.00362
F27 0.01023 -0.01245 0.02468
F28 0.00003 -0.00464 -0.00139
F29 -0.00094 -0.00504 -0.01018
F30 -0.00129 -0.02509 -0.02228
F31 -0.00409 -0.00403 0.00234
F32 0.00318 0.00385 -0.00515
Ge1 -0.00250 -0.02037 0.01680
Ge2 0.02724 0.02184 0.00026
Sb1 -0.00046 0.01448 -0.00314
Sb2 -0.00557 0.00594 0.00592
Sb3 0.00161 -0.00634 -0.00655
Bi1 0.00108 0.00247 0.00935
Bi2 0.00653 0.00894 -0.00954
Bi3 0.00726 0.00992 0.00322

F4 moved by -0.00619 -0.01366 -0.00021
F1 0.01478 -0.00855 0.00018
F2 0.01502 -0.00379 0.00504
F3 -0.01045 0.01154 -0.00910
F4 0.06563 0.04539 -0.01909
F5 0.00117 0.01221 0.00859
F6 -0.01589 -0.00641 0.00942
F7 0.00409 -0.00184 -0.00041
F8 0.00001 -0.01311 0.00315
F9 0.00097 -0.00279 0.00500
F10 0.01009 0.00727 0.00495
F11 -0.00179 0.01580 -0.01693
F12 0.00642 0.00983 0.00648
F13 -0.00326 -0.00154 0.00534
F14 0.00300 0.01178 0.00872
F15 -0.00429 0.00300 0.00954
F16 -0.01532 0.00246 -0.00003
F17 -0.01644 -0.01493 0.02160
F18 0.00073 0.00003 0.00148
F19 0.01164 -0.00915 0.00567
F20 -0.00710 -0.00456 -0.00847
F21 -0.00539 -0.01318 -0.00607
F22 0.00093 -0.00231 -0.00129
F23 -0.00732 0.03212 -0.02046
F24 -0.00761 -0.00051 -0.00013
F25 -0.02495 0.00103 -0.01281
F26 -0.00448 0.00335 0.00196
F27 0.01030 -0.01300 0.02384
F28 0.00176 -0.00220 -0.00131
F29 -0.00227 -0.00337 -0.00743
F30 -0.00148 -0.02484 -0.02277
F31 0.00495 0.00485 -0.00183
F32 0.00311 0.00320 -0.00359
Ge1 0.00472 -0.01833 0.00578
Ge2 -0.02174 -0.02699 0.00728
Sb1 0.00025 0.01314 0.00439
Sb2 -0.01017 0.00525 0.00109
Sb3 0.00332 0.00452 -0.00356
Bi1 -0.00409 -0.00268 -0.00172
Bi2 -0.00033 -0.00495 -0.00410
Bi3 0.00148 -0.00772 0.00162

F4 moved by 0.00631 0.00087 0.01358
F1 0.01505 -0.00895 -0.00058
F2 0.01597 -0.01721 0.00128
F3 -0.01041 0.01321 -0.00906
F4 -0.06202 0.01673 -0.07740
F5 0.00074 0.01494 0.01398
F6 -0.02182 -0.00876 0.00847
F7 0.00457 -0.00214 -0.00001
F8 -0.00030 -0.01178 -0.00285
F9 0.00020 -0.01290 0.01987
F10 0.01444 0.00692 0.00467
F11 0.00133 0.01085 -0.00491
F12 0.00606 0.01007 0.00645
F13 -0.00398 -0.00242 0.00461
F14 0.00952 -0.00125 0.00134
F15 -0.00211 0.00567 0.00399
F16 0.00952 0.00388 -0.00357
F17 -0.00351 -0.00707 -0.00262
F18 -0.00381 0.00059 0.00040
F19 0.01141 -0.00950 0.00826
F20 -0.00768 -0.00662 -0.00920
F21 -0.00420 -0.00715 -0.00277
F22 0.00144 -0.00138 -0.00128
F23 -0.00738 0.03220 -0.02084
F24 -0.00736 -0.00039 0.00174
F25 0.02746 0.00025 0.01504
F26 -0.00444 0.00240 0.00507
F27 0.01023 -0.01249 0.02504
F28 0.00294 -0.00143 0.00144
F29 -0.00234 -0.00273 -0.00730
F30 -0.00119 -0.02542 -0.02200
F31 -0.01158 0.00481 0.01269
F32 0.00319 0.00308 -0.00402
Ge1 0.00470 -0.02015 0.01263
Ge2 0.00000 0.00188 0.03552
Sb1 -0.00107 0.01317 -0.00710
Sb2 -0.00632 0.01076 0.00701
Sb3 0.00162 -0.00282 -0.00794
Bi1 0.00215 0.00077 -0.00408
Bi2 -0.00166 0.00904 -0.02163
Bi3 0.02063 0.00134 0.01965

F4 moved by -0.00631 -0.00087 -0.01358
F1 0.01459 -0.00760 0.00037
F2 -0.01207 0.01487 0.00375
F3 -0.01045 0.01260 -0.00925
F4 0.06789 -0.01345 0.07334
F5 0.00111 0.00990 0.00656
F6 -0.01002 0.00325 -0.00584
F7 0.00543 -0.00154 -0.00138
F8 0.00263 -0.01401 0.00464
F9 -0.01006 0.00659 -0.01929
F10 0.00902 0.00716 0.00444
F11 -0.00223 0.01554 -0.01749
F12 0.00671 0.01142 0.00629
F13 -0.00331 -0.00039 0.00558
F14 0.00308 0.01256 0.00924
F15 -0.00132 0.00270 0.01057
F16 -0.01693 0.00041 0.00160
F17 0.00248 -0.00522 0.00717
F18 -0.00202 0.00238 0.00296
F19 0.01163 -0.00839 0.00420
F20 -0.00694 -0.00275 -0.00828
F21 -0.00513 -0.01364 -0.00611
F22 0.00082 -0.00184 -0.00115
F23 -0.00651 0.03334 -0.02143
F24 -0.00929 -0.00023 -0.00147
F25 -0.03342 -0.00485 -0.01166
F26 -0.00446 0.00433 0.00052
F27 0.01030 -0.01295 0.02347
F28 -0.00114 -0.00539 -0.00413
F29 -0.00087 -0.00569 -0.01031
F30 -0.00159 -0.02450 -0.02305
F31 0.01280 -0.00416 -0.01248
F32 0.00310 0.00397 -0.00472
Ge1 -0.00248 -0.01854 0.01003
Ge2 0.00460 -0.00661 -0.02744
Sb1 0.00091 0.01440 0.00834
Sb2 -0.00940 0.00042 0.00001
Sb3 0.00329 0.00103 -0.00221
Bi1 -0.00532 -0.00101 0.01167
Bi2 0.00779 -0.00497 0.00788
Bi3 -0.01322 0.00083 -0.01495

F5 moved by 0.01499 0.00058 -0.00017
F1 0.01473 -0.00829 -0.00022
F2 0.00144 -0.00093 -0.00018
F3 -0.01029 0.01255 -0.00901
F4 0.00087 0.00215 -0.00170
F5 -0.05592 0.00898 0.00424
F6 -0.01606 0.00429 0.00401
F7 0.01742 -0.01250 -0.01162
F8 0.00219 -0.01198 0.00151
F9 -0.00463 -0.00362 0.00079
F10 0.01692 0.00733 0.00413
F11 -0.00644 0.01432 -0.01249
F12 0.00696 0.01060 0.00638
F13 -0.00357 -0.00174 0.00491
F14 0.00673 0.00566 0.00522
F15 -0.00130 0.00452 0.00724
F16 -0.00250 0.00208 -0.00190
F17 -0.00041 -0.00557 0.00146
F18 -0.00191 0.00078 0.00202
F19 0.01062 -0.00842 0.00658
F20 -0.00785 -0.00911 -0.01077
F21 -0.00487 -0.01018 -0.00407
F22 0.00115 -0.00167 -0.00123
F23 -0.00675 0.03284 -0.02113
F24 0.00018 0.01223 0.00777
F25 -0.00015 -0.00492 -0.00749
F26 -0.00447 0.00150 0.00561
F27 0.00624 -0.01897 0.02552
F28 0.01169 -0.00507 0.00314
F29 0.00054 -0.00329 -0.00879
F30 -0.00265 -0.02549 -0.02293
F31 0.00048 0.00055 -0.00008
F32 0.00406 0.00315 -0.00422
Ge1 -0.00345 -0.02236 0.01016
Ge2 0.00445 -0.00294 0.00806
Sb1 0.02830 0.03083 0.01269
Sb2 -0.00921 0.00828 0.00434
Sb3 0.00333 0.00016 -0.00611
Bi1 -0.01384 -0.00340 0.00321
Bi2 0.01365 -0.00249 -0.00654
Bi3 0.00432 0.00013 0.00148

F5 moved by -0.01499 -0.00058 0.00017
F1 0.01491 -0.00827 0.00001
F2 0.00252 -0.00133 0.00546
F3 -0.01057 0.01327 -0.00930
F4 0.00364 0.00149 -0.00266
F5 0.05765 0.01743 0.01710
F6 -0.01568 -0.00972 -0.00157
F7 -0.00763 0.00913 0.01050
F8 0.00012 -0.01380 0.00018
F9 -0.00504 -0.00319 0.00055
F10 0.00655 0.00675 0.00497
F11 0.00553 0.01202 -0.01013
F12 0.00580 0.01091 0.00636
F13 -0.00373 -0.00108 0.00528
F14 0.00592 0.00553 0.00531
F15 -0.00214 0.00386 0.00729
F16 -0.00466 0.00224 -0.00008
F17 -0.00046 -0.00661 0.00288
F18 -0.00396 0.00219 0.00133
F19 0.01242 -0.00945 0.00589
F20 -0.00677 -0.00030 -0.00672
F21 -0.00444 -0.01056 -0.00478
F22 0.00111 -0.00154 -0.00120
F23 -0.00714 0.03269 -0.02115
F24 -0.01663 -0.01247 -0.00732
F25 -0.00665 0.00008 0.01039
F26 -0.00443 0.00522 0.00000
F27 0.01437 -0.00660 0.02297
F28 -0.00955 -0.00186 -0.00565
F29 -0.00377 -0.00516 -0.00885
F30 -0.00012 -0.02448 -0.02216
F31 0.00047 0.00023 0.00034
F32 0.00222 0.00391 -0.00454
Ge1 0.00567 -0.01628 0.01255
Ge2 0.00026 -0.00177 -0.00022
Sb1 -0.02890 -0.00459 -0.01225
Sb2 -0.00647 0.00297 0.00271
Sb3 0.00158 -0.00201 -0.00405
Bi1 0.01083 0.00304 0.00443
Bi2 -0.00743 0.00612 -0.00730
Bi3 0.00457 0.00200 0.00342

F5 moved by 0.00619 0.01366 0.00021
F1 0.01550 -0.00743 -0.00022
F2 0.00236 -0.00273 0.00815
F3 -0.01084 0.01381 -0.00955
F4 0.00371 0.00125 -0.00030
F5 -0.01918 -0.19973 -0.09789
F6 -0.00570 0.01251 0.00737
F7 -0.00439 -0.00404 0.00293
F8 0.00183 -0.01459 0.00359
F9 -0.00461 -0.00461 0.00284
F10 -0.00073 0.00701 0.00568
F11 -0.00056 0.00635 0.00066
F12 0.00711 0.01333 0.00708
F13 -0.00359 -0.00090 0.00576
F14 0.00638 0.00522 0.00544
F15 -0.00132 0.00396 0.00983
F16 -0.00471 0.00146 0.00008
F17 -0.00043 -0.00708 0.00359
F18 -0.00353 0.00134 0.00145
F19 0.01065 -0.00515 0.00262
F20 -0.00667 0.00357 -0.00514
F21 -0.00497 -0.01119 -0.00517
F22 0.00124 -0.00089 -0.00184
F23 -0.00613 0.03708 -0.02266
F24 0.01268 0.00981 0.01020
F25 -0.00413 -0.00521 0.00318
F26 -0.00546 0.00738 -0.00270
F27 0.00442 0.00976 0.02196
F28 -0.00244 -0.00963 -0.00437
F29 0.00042 -0.00547 -0.01066
F30 -0.00155 -0.02089 -0.01767
F31 0.00101 -0.00092 0.00213
F32 0.00410 0.00439 -0.00619
Ge1 -0.00393 -0.02371 0.01192
Ge2 0.00309 0.00150 -0.00204
Sb1 0.00907 0.17775 0.08126
Sb2 -0.00863 0.00125 0.00311
Sb3 0.00326 -0.00705 -0.00043
Bi1 -0.00574 0.01048 0.00169
Bi2 0.02036 -0.00407 -0.00992
Bi3 0.00202 0.00607 -0.00575

F5 moved by -0.00619 -0.01366 -0.00021
F1 0.01414 -0.00914 0.00000
F2 0.00160 0.00051 -0.00292
F3 -0.01002 0.01201 -0.00875
F4 0.00081 0.00241 -0.00404
F5 0.02192 0.21391 0.11075
F6 -0.02638 -0.01855 -0.00522
F7 0.01439 0.00017 -0.00441
F8 0.00050 -0.01114 -0.00189
F9 -0.00504 -0.00221 -0.00151
F10 0.02437 0.00711 0.00341
F11 -0.00038 0.01982 -0.02323
F12 0.00566 0.00814 0.00566
F13 -0.00370 -0.00193 0.00443
F14 0.00627 0.00596 0.00509
F15 -0.00212 0.00444 0.00466
F16 -0.00248 0.00287 -0.00204
F17 -0.00044 -0.00509 0.00076
F18 -0.00232 0.00161 0.00191
F19 0.01241 -0.01282 0.00991
F20 -0.00798 -0.01302 -0.01236
F21 -0.00434 -0.00952 -0.00368
F22 0.00102 -0.00233 -0.00059
F23 -0.00775 0.02846 -0.01961
F24 -0.02866 -0.01010 -0.00964
F25 -0.00281 0.00050 0.00007
F26 -0.00345 -0.00068 0.00834
F27 0.01587 -0.03454 0.02635
F28 0.00411 0.00287 0.00167
F29 -0.00365 -0.00293 -0.00695
F30 -0.00123 -0.02910 -0.02739
F31 -0.00007 0.00169 -0.00187
F32 0.00219 0.00264 -0.00256
Ge1 0.00619 -0.01508 0.01076
Ge2 0.00159 -0.00629 0.00982
Sb1 -0.01014 -0.13881 -0.07182
Sb2 -0.00707 0.01009 0.00396
Sb3 0.00163 0.00523 -0.00976
Bi1 0.00264 -0.01072 0.00597
Bi2 -0.01416 0.00751 -0.00394
Bi3 0.00685 -0.00397 0.01063

F5 moved by 0.00631 0.00087 0.01358
F1 0.01482 -0.00790 -0.00003
F2 0.00201 -0.00086 0.00346
F3 -0.01052 0.01313 -0.00912
F4 0.00428 0.00239 0.00060
F5 -0.02579 -0.10234 -0.11403
F6 -0.01051 0.00738 0.00377
F7 0.00092 -0.00108 -0.00298
F8 0.00181 -0.01321 0.00351
F9 -0.00366 -0.00393 0.00216
F10 0.00802 0.00684 0.00476
F11 0.00149 0.01912 0.02569
F12 0.00682 0.01181 0.00677
F13 -0.00352 -0.00142 0.00576
F14 0.00647 0.00604 0.00625
F15 -0.00141 0.00359 0.00924
F16 -0.00514 0.00198 0.00077
F17 -0.00048 -0.00664 0.00394
F18 -0.00189 0.00134 0.00231
F19 0.01181 -0.00938 0.00517
F20 -0.00687 -0.00256 -0.00774
F21 -0.00472 -0.01109 -0.00437
F22 0.00103 -0.00152 -0.00101
F23 -0.00666 0.03411 -0.02203
F24 0.00203 0.00860 0.00215
F25 -0.00883 -0.00031 0.00889
F26 -0.00451 0.00499 -0.00008
F27 0.00912 -0.01987 0.01972
F28 0.00646 -0.00786 -0.00202
F29 -0.00026 -0.00523 -0.01039
F30 -0.00178 -0.02184 -0.02144
F31 0.00071 -0.00003 0.00160
F32 0.00390 0.00405 -0.00579
Ge1 -0.00318 -0.02120 0.01223
Ge2 0.00383 -0.00329 -0.00369
Sb1 0.01172 0.11590 0.08677
Sb2 -0.00983 0.00441 0.00257
Sb3 0.00192 -0.00162 -0.00423
Bi1 -0.00658 0.00278 0.00299
Bi2 0.01747 -0.00939 -0.00194
Bi3 -0.00052 0.00409 -0.01018

F5 moved by -0.00631 -0.00087 -0.01358
F1 0.01482 -0.00866 -0.00017
F2 0.00196 -0.00142 0.00188
F3 -0.01034 0.01270 -0.00919
F4 0.00027 0.00122 -0.00502
F5 0.02827 0.12187 0.13196
F6 -0.02132 -0.01299 -0.00130
F7 0.00911 -0.00266 0.00150
F8 0.00048 -0.01257 -0.00177
F9 -0.00595 -0.00288 -0.00086
F10 0.01539 0.00723 0.00435
F11 -0.00238 0.00749 -0.04663
F12 0.00595 0.00969 0.00596
F13 -0.00378 -0.00139 0.00443
F14 0.00618 0.00517 0.00429
F15 -0.00203 0.00477 0.00532
F16 -0.00207 0.00232 -0.00272
F17 -0.00039 -0.00553 0.00039
F18 -0.00400 0.00166 0.00105
F19 0.01122 -0.00849 0.00728
F20 -0.00775 -0.00676 -0.00970
F21 -0.00459 -0.00967 -0.00450
F22 0.00123 -0.00169 -0.00143
F23 -0.00724 0.03142 -0.02024
F24 -0.01847 -0.00902 -0.00191
F25 0.00208 -0.00449 -0.00579
F26 -0.00440 0.00174 0.00565
F27 0.01144 -0.00563 0.02876
F28 -0.00452 0.00099 -0.00064
F29 -0.00295 -0.00319 -0.00723
F30 -0.00100 -0.02812 -0.02365
F31 0.00023 0.00079 -0.00136
F32 0.00239 0.00301 -0.00296
Ge1 0.00546 -0.01745 0.01041
Ge2 0.00085 -0.00138 0.01153
Sb1 -0.01266 -0.08315 -0.08386
Sb2 -0.00587 0.00678 0.00442
Sb3 0.00300 -0.00022 -0.00587
Bi1 0.00352 -0.00309 0.00473
Bi2 -0.01150 0.01350 -0.01204
Bi3 0.00934 -0.00189 0.01492

F6 moved by 0.01499 0.00058 -0.00017
F1 0.01262 -0.00832 0.00007
F2 0.00512 0.00129 -0.00472
F3 -0.01033 0.01272 -0.00770
F4 -0.00275 0.00439 -0.00683
F5 0.00051 0.02443 0.01602
F6 -0.29588 -0.04747 -0.00272
F7 0.00535 -0.00168 -0.00077
F8 0.02372 -0.03246 0.01548
F9 -0.00640 -0.00366 0.00219
F10 0.05664 0.00502 -0.00119
F11 0.00011 0.01284 -0.00809
F12 0.00532 0.00935 0.00649
F13 -0.00401 -0.00237 0.00473
F14 0.00723 0.00421 0.00534
F15 0.02477 0.00869 0.03948
F16 0.00009 0.00227 -0.00192
F17 -0.00050 -0.00589 0.00129
F18 -0.00280 -0.00088 0.00130
F19 0.01143 -0.01157 0.01423
F20 -0.00811 -0.01128 -0.01213
F21 -0.00456 -0.00782 -0.00049
F22 0.00110 -0.00140 0.00062
F23 0.01426 0.05772 -0.03371
F24 -0.00750 0.00169 0.00044
F25 -0.00366 0.00176 -0.00556
F26 -0.00483 -0.00310 0.01221
F27 0.01111 -0.01031 0.02386
F28 0.01691 0.01379 0.01532
F29 0.01865 -0.01785 -0.02930
F30 -0.00057 -0.02389 -0.02292
F31 0.00038 0.00031 -0.00248
F32 0.00311 0.00159 -0.00472
Ge1 0.12700 0.00351 -0.00284
Ge2 0.00173 -0.00612 0.01403
Sb1 -0.00093 0.00466 -0.00231
Sb2 -0.00480 0.01436 0.00636
Sb3 0.00477 0.00040 -0.01591
Bi1 -0.01229 0.00097 0.00676
Bi2 0.00965 -0.00018 -0.00476
Bi3 0.00833 0.01026 -0.01520

F6 moved by -0.01499 -0.00058 0.00017
F1 0.01697 -0.00814 -0.00025
F2 -0.00107 -0.00353 0.00982
F3 -0.01053 0.01309 -0.01058
F4 0.00713 -0.00083 0.00262
F5 0.00121 0.00044 0.00449
F6 0.28265 0.04510 0.00276
F7 0.00469 -0.00201 -0.00064
F8 -0.02178 0.00733 -0.01403
F9 -0.00325 -0.00315 -0.00082
F10 -0.03238 0.00898 0.01013
F11 -0.00098 0.01354 -0.01426
F12 0.00743 0.01217 0.00624
F13 -0.00330 -0.00045 0.00547
F14 0.00542 0.00700 0.00520
F15 -0.02849 -0.00058 -0.02583
F16 -0.00724 0.00205 -0.00006
F17 -0.00038 -0.00629 0.00307
F18 -0.00305 0.00384 0.00206
F19 0.01146 -0.00627 -0.00181
F20 -0.00655 0.00180 -0.00539
F21 -0.00476 -0.01292 -0.00836
F22 0.00116 -0.00181 -0.00306
F23 -0.02811 0.00724 -0.00826
F24 -0.00919 -0.00230 -0.00017
F25 -0.00328 -0.00649 0.00857
F26 -0.00414 0.00970 -0.00642
F27 0.00944 -0.01513 0.02465
F28 -0.01483 -0.02022 -0.01762
F29 -0.02198 0.00963 0.01209
F30 -0.00220 -0.02604 -0.02213
F31 0.00056 0.00046 0.00276
F32 0.00317 0.00548 -0.00406
Ge1 -0.14703 -0.04557 0.02754
Ge2 0.00315 0.00137 -0.00615
Sb1 0.00075 0.02300 0.00357
Sb2 -0.01076 -0.00318 0.00068
Sb3 0.00028 -0.00228 0.00572
Bi1 0.00912 -0.00140 0.00087
Bi2 0.00031 0.00440 -0.00828
Bi3 0.00037 -0.00804 0.01988

F6 moved by 0.00619 0.01366 0.00021
F1 0.01257 -0.00491 0.00145
F2 0.00297 -0.00119 -0.00016
F3 -0.01035 0.01284 -0.00823
F4 0.00236 0.00554 -0.01118
F5 0.00683 0.03034 0.01939
F6 -0.17189 -0.07536 0.00352
F7 0.00482 -0.00115 -0.00047
F8 -0.00348 -0.01578 0.00074
F9 -0.00559 -0.00318 0.00113
F10 0.03563 0.00488 0.00178
F11 -0.00015 0.01329 -0.00899
F12 0.00572 0.01070 0.00633
F13 -0.00424 -0.00157 0.00526
F14 0.00641 0.00622 0.00554
F15 0.01830 0.00164 0.02996
F16 -0.00215 0.00191 -0.00133
F17 -0.00014 -0.00563 0.00149
F18 -0.00338 0.00138 0.00146
F19 0.01012 -0.01098 0.00715
F20 -0.00928 -0.00740 -0.01023
F21 -0.00488 -0.01015 -0.00276
F22 0.00111 -0.00144 -0.00032
F23 0.02130 0.05624 -0.03581
F24 -0.00702 0.00172 0.00033
F25 -0.00339 -0.00145 -0.00080
F26 -0.00470 -0.00034 0.00820
F27 0.01085 -0.00981 0.02366
F28 0.00728 0.00364 0.00533
F29 0.00140 -0.01186 -0.01347
F30 -0.00071 -0.02353 -0.02282
F31 0.00059 0.00014 -0.00122
F32 0.00275 0.00403 -0.00519
Ge1 0.07302 0.01698 0.00240
Ge2 -0.00068 -0.00280 0.00883
Sb1 -0.00149 0.00219 -0.00267
Sb2 -0.00257 0.00368 0.00338
Sb3 0.00488 -0.00053 -0.00988
Bi1 -0.00508 -0.00131 0.00470
Bi2 0.00441 0.00566 -0.00500
Bi3 0.00785 0.00739 -0.00149

F6 moved by -0.00619 -0.01366 -0.00021
F1 0.01708 -0.01171 -0.00169
F2 0.00100 -0.00108 0.00542
F3 -0.01051 0.01298 -0.01007
F4 0.00216 -0.00185 0.00663
F5 -0.00471 -0.00478 0.00150
F6 0.14549 0.06994 -0.00181
F7 0.00516 -0.00254 -0.00092
F8 0.00597 -0.01014 0.00111
F9 -0.00404 -0.00364 0.00020
F10 -0.01195 0.00923 0.00727
F11 -0.00072 0.01307 -0.01330
F12 0.00704 0.01080 0.00640
F13 -0.00305 -0.00125 0.00493
F14 0.00625 0.00496 0.00500
F15 -0.02196 0.00687 -0.01583
F16 -0.00503 0.00241 -0.00063
F17 -0.00073 -0.00655 0.00285
F18 -0.00249 0.00158 0.00190
F19 0.01286 -0.00687 0.00523
F20 -0.00538 -0.00199 -0.00726
F21 -0.00444 -0.01058 -0.00609
F22 0.00115 -0.00176 -0.00212
F23 -0.03607 0.00844 -0.00582
F24 -0.00958 -0.00234 -0.00003
F25 -0.00350 -0.00337 0.00395
F26 -0.00423 0.00703 -0.00252
F27 0.00967 -0.01561 0.02484
F28 -0.00545 -0.01042 -0.00799
F29 -0.00439 0.00339 -0.00431
F30 -0.00206 -0.02641 -0.02221
F31 0.00035 0.00062 0.00146
F32 0.00354 0.00300 -0.00357
Ge1 -0.07624 -0.05525 0.02081
Ge2 0.00539 -0.00191 -0.00098
Sb1 0.00132 0.02541 0.00382
Sb2 -0.01312 0.00758 0.00365
Sb3 0.00009 -0.00135 -0.00028
Bi1 0.00199 0.00109 0.00302
Bi2 0.00216 -0.00181 -0.00869
Bi3 0.00100 -0.00519 0.00614

F6 moved by 0.00631 0.00087 0.01358
F1 0.01342 -0.00646 0.00012
F2 -0.00029 -0.00089 -0.00048
F3 -0.01010 0.01281 -0.00792
F4 -0.00348 -0.00337 0.00483
F5 0.00342 0.02337 0.01412
F6 -0.14231 -0.01947 -0.06192
F7 0.00503 -0.00163 -0.00059
F8 0.01623 -0.02469 0.00486
F9 -0.00691 -0.00420 0.00371
F10 0.03454 0.00612 0.00012
F11 0.00016 0.01262 -0.00832
F12 0.00612 0.00971 0.00677
F13 -0.00403 -0.00171 0.00522
F14 0.00697 0.00468 0.00519
F15 0.03185 0.01092 0.03580
F16 -0.00154 0.00201 -0.00093
F17 -0.00074 -0.00658 0.00288
F18 -0.00278 -0.00001 0.00120
F19 0.01843 -0.01417 0.02217
F20 -0.00836 -0.00790 -0.01100
F21 -0.00367 -0.00779 -0.00066
F22 0.00102 -0.00162 0.00127
F23 -0.00604 0.03508 -0.02838
F24 -0.00771 0.00057 0.00041
F25 -0.00398 0.00003 -0.00375
F26 -0.00389 0.00052 0.00653
F27 0.01024 -0.01166 0.02368
F28 0.00706 0.00388 0.00594
F29 -0.00705 -0.00353 -0.00930
F30 -0.00112 -0.02472 -0.02241
F31 0.00044 0.00054 0.00118
F32 0.00316 0.00295 -0.00555
Ge1 0.03967 -0.01252 0.02864
Ge2 0.00618 -0.00245 0.00565
Sb1 -0.00018 0.00938 -0.00220
Sb2 -0.00501 0.00808 0.00577
Sb3 -0.00035 0.00148 -0.01535
Bi1 -0.00382 -0.00248 0.00175
Bi2 0.01642 0.00305 0.00266
Bi3 0.00297 0.01005 -0.01174

F6 moved by -0.00631 -0.00087 -0.01358
F1 0.01621 -0.01009 -0.00032
F2 0.00422 -0.00137 0.00573
F3 -0.01076 0.01300 -0.01039
F4 0.00812 0.00715 -0.00930
F5 -0.00154 0.00170 0.00641
F6 0.11163 0.01414 0.06418
F7 0.00499 -0.00205 -0.00081
F8 -0.01404 -0.00089 -0.00301
F9 -0.00271 -0.00261 -0.00240
F10 -0.01070 0.00793 0.00896
F11 -0.00103 0.01377 -0.01403
F12 0.00664 0.01175 0.00595
F13 -0.00327 -0.00110 0.00498
F14 0.00568 0.00653 0.00535
F15 -0.03654 -0.00299 -0.02227
F16 -0.00566 0.00230 -0.00104
F17 -0.00013 -0.00560 0.00145
F18 -0.00309 0.00298 0.00217
F19 0.00486 -0.00392 -0.00898
F20 -0.00629 -0.00151 -0.00649
F21 -0.00562 -0.01292 -0.00817
F22 0.00122 -0.00161 -0.00368
F23 -0.00756 0.03068 -0.01397
F24 -0.00894 -0.00118 -0.00013
F25 -0.00292 -0.00479 0.00684
F26 -0.00501 0.00619 -0.00094
F27 0.01030 -0.01376 0.02483
F28 -0.00520 -0.01063 -0.00854
F29 0.00398 -0.00499 -0.00849
F30 -0.00165 -0.02520 -0.02264
F31 0.00050 0.00023 -0.00094
F32 0.00312 0.00410 -0.00321
Ge1 -0.03925 -0.02635 -0.00516
Ge2 -0.00143 -0.00223 0.00220
Sb1 -0.00003 0.01817 0.00343
Sb2 -0.01065 0.00316 0.00124
Sb3 0.00521 -0.00324 0.00520
Bi1 0.00070 0.00224 0.00598
Bi2 -0.00924 0.00100 -0.01651
Bi3 0.00586 -0.00798 0.01651

F7 moved by 0.01499 0.00058 -0.00017
F1 0.01577 -0.00909 0.00038
F2 0.00166 -0.00095 0.00229
F3 -0.01164 0.01231 -0.00990
F4 0.00423 0.00197 -0.00358
F5 0.01366 -0.00378 0.00079
F6 -0.01552 -0.00299 0.00113
F7 -0.32380 -0.03362 0.03643
F8 0.00058 -0.01274 0.00270
F9 0.00918 -0.00512 -0.01345
F10 0.01245 0.00823 0.00490
F11 0.02059 -0.00139 0.00869
F12 0.01185 0.00252 0.00215
F13 -0.00379 -0.00147 0.00643
F14 0.00615 0.00572 0.00674
F15 -0.00183 0.00469 0.00695
F16 -0.00518 0.00218 -0.00075
F17 -0.00055 -0.00407 -0.00231
F18 -0.00411 0.00138 0.00206
F19 0.01171 -0.01036 0.00671
F20 -0.00822 -0.00567 -0.00814
F21 -0.00433 -0.01076 -0.00455
F22 0.00152 -0.00217 -0.00218
F23 -0.00634 0.03563 -0.02161
F24 0.01136 -0.00393 0.00108
F25 -0.00307 -0.00275 -0.00010
F26 -0.00565 0.00246 0.00373
F27 0.01929 -0.00540 0.01138
F28 0.01665 0.01047 0.00845
F29 -0.00320 0.00011 -0.00539
F30 0.01103 -0.01555 -0.01718
F31 -0.00205 0.00308 -0.00483
F32 0.00855 0.00100 0.00538
Ge1 0.00178 -0.02514 0.00869
Ge2 0.00442 -0.00404 0.01074
Sb1 0.24273 0.05054 -0.03290
Sb2 -0.00615 0.00971 -0.00478
Sb3 0.00466 0.00718 -0.00161
Bi1 -0.01783 -0.00552 0.00795
Bi2 -0.00465 0.00620 -0.00947
Bi3 -0.00192 0.00115 -0.00302

F7 moved by -0.01499 -0.00058 0.00017
F1 0.01386 -0.00746 -0.00059
F2 0.00231 -0.00131 0.00300
F3 -0.00919 0.01348 -0.00842
F4 0.00031 0.00168 -0.00075
F5 -0.01182 0.02836 0.01951
F6 -0.01622 -0.00236 0.00136
F7 0.31020 0.02751 -0.03428
F8 0.00176 -0.01302 -0.00095
F9 -0.01907 -0.00162 0.01511
F10 0.01103 0.00584 0.00420
F11 -0.02118 0.02741 -0.03059
F12 0.00076 0.01924 0.01072
F13 -0.00351 -0.00135 0.00377
F14 0.00650 0.00549 0.00379
F15 -0.00161 0.00368 0.00761
F16 -0.00201 0.00214 -0.00122
F17 -0.00027 -0.00809 0.00667
F18 -0.00175 0.00160 0.00133
F19 0.01133 -0.00751 0.00574
F20 -0.00639 -0.00372 -0.00931
F21 -0.00498 -0.01002 -0.00431
F22 0.00074 -0.00104 -0.00025
F23 -0.00755 0.02990 -0.02067
F24 -0.02820 0.00336 -0.00083
F25 -0.00381 -0.00204 0.00325
F26 -0.00323 0.00420 0.00185
F27 0.00111 -0.01987 0.03685
F28 -0.01524 -0.01767 -0.01141
F29 0.00007 -0.00856 -0.01227
F30 -0.01372 -0.03406 -0.02765
F31 0.00308 -0.00236 0.00520
F32 -0.00238 0.00610 -0.01441
Ge1 0.00041 -0.01357 0.01399
Ge2 0.00022 -0.00073 -0.00295
Sb1 -0.21773 -0.01991 0.03024
Sb2 -0.00962 0.00152 0.01180
Sb3 0.00010 -0.00896 -0.00850
Bi1 0.01393 0.00480 -0.00010
Bi2 0.01092 -0.00211 -0.00423
Bi3 0.01085 0.00104 0.00771

F7 moved by 0.00619 0.01366 0.00021
F1 0.01533 -0.00883 0.00023
F2 0.00182 -0.00057 0.00241
F3 -0.01171 0.01362 -0.00862
F4 0.00289 0.00196 -0.00296
F5 -0.00383 0.00827 0.01161
F6 -0.01559 -0.00217 0.00131
F7 -0.15328 -0.05383 0.02175
F8 0.00108 -0.01268 0.00189
F9 0.00482 -0.00492 -0.01037
F10 0.01190 0.00832 0.00488
F11 -0.00198 0.00597 -0.00845
F12 0.00472 0.00784 0.00589
F13 -0.00371 -0.00159 0.00622
F14 0.00633 0.00478 0.00583
F15 -0.00174 0.00526 0.00693
F16 -0.00422 0.00228 -0.00114
F17 -0.00031 -0.00562 -0.00079
F18 -0.00352 0.00054 0.00152
F19 0.01094 -0.00836 0.00591
F20 -0.00832 -0.00430 -0.00894
F21 -0.00445 -0.00889 -0.00396
F22 0.00110 -0.00136 -0.00153
F23 -0.00647 0.03581 -0.02177
F24 0.00529 -0.00420 0.00101
F25 -0.00341 -0.00234 0.00082
F26 -0.00649 0.00660 0.00309
F27 0.02374 -0.00955 0.01022
F28 0.01100 0.00657 0.00529
F29 -0.00138 0.00011 -0.00590
F30 0.01684 -0.01797 -0.01679
F31 -0.00103 0.00195 -0.00293
F32 0.00519 0.00070 0.00078
Ge1 0.00099 -0.02642 0.00862
Ge2 0.00340 -0.00352 0.00844
Sb1 0.10782 0.05780 -0.01453
Sb2 -0.00618 0.00990 -0.00008
Sb3 0.00711 -0.00322 -0.00601
Bi1 -0.00694 0.00389 0.00624
Bi2 0.00108 -0.00217 -0.00844
Bi3 0.00119 0.00030 0.00233

F7 moved by -0.00619 -0.01366 -0.00021
F1 0.01431 -0.00773 -0.00044
F2 0.00215 -0.00169 0.00289
F3 -0.00915 0.01219 -0.00969
F4 0.00163 0.00169 -0.00138
F5 0.00549 0.01669 0.00895
F6 -0.01612 -0.00317 0.00118
F7 0.15843 0.05070 -0.02228
F8 0.00125 -0.01308 -0.00020
F9 -0.01467 -0.00187 0.01196
F10 0.01154 0.00575 0.00422
F11 0.00081 0.02053 -0.01408
F12 0.00811 0.01366 0.00683
F13 -0.00358 -0.00124 0.00398
F14 0.00632 0.00641 0.00469
F15 -0.00169 0.00312 0.00762
F16 -0.00296 0.00204 -0.00082
F17 -0.00054 -0.00654 0.00517
F18 -0.00234 0.00244 0.00186
F19 0.01211 -0.00951 0.00655
F20 -0.00630 -0.00507 -0.00852
F21 -0.00486 -0.01187 -0.00490
F22 0.00116 -0.00185 -0.00090
F23 -0.00741 0.02972 -0.02052
F24 -0.02213 0.00361 -0.00075
F25 -0.00349 -0.00245 0.00234
F26 -0.00243 0.00017 0.00250
F27 -0.00305 -0.01590 0.03794
F28 -0.00941 -0.01360 -0.00811
F29 -0.00185 -0.00864 -0.01180
F30 -0.01912 -0.03172 -0.02800
F31 0.00201 -0.00119 0.00324
F32 0.00111 0.00641 -0.00959
Ge1 0.00120 -0.01224 0.01415
Ge2 0.00128 -0.00121 -0.00068
Sb1 -0.10237 -0.03091 0.01491
Sb2 -0.00955 0.00134 0.00709
Sb3 -0.00222 0.00144 -0.00411
Bi1 0.00340 -0.00440 0.00150
Bi2 0.00520 0.00611 -0.00530
Bi3 0.00775 0.00186 0.00251

F7 moved by 0.00631 0.00087 0.01358
F1 0.01531 -0.00873 0.00065
F2 0.00186 -0.00143 0.00312
F3 -0.01153 0.01402 -0.00885
F4 0.00280 0.00172 -0.00195
F5 -0.00458 0.01411 0.00861
F6 -0.01577 -0.00252 0.00133
F7 -0.09875 -0.00810 -0.02897
F8 0.00099 -0.01254 0.00276
F9 0.00074 -0.00405 -0.00411
F10 0.01165 0.00718 0.00467
F11 0.02202 0.00115 -0.00016
F12 0.00631 0.00922 0.00474
F13 -0.00357 -0.00162 0.00646
F14 0.00669 0.00642 0.00705
F15 -0.00179 0.00408 0.00800
F16 -0.00400 0.00183 -0.00024
F17 -0.00250 -0.00776 0.00429
F18 -0.00267 0.00187 0.00308
F19 0.01155 -0.00917 0.00583
F20 -0.00702 -0.00562 -0.00791
F21 -0.00457 -0.01032 -0.00430
F22 0.00094 -0.00167 -0.00125
F23 -0.00698 0.03331 -0.02161
F24 -0.00341 -0.00125 -0.00113
F25 -0.00335 -0.00245 0.00244
F26 -0.00483 0.00375 0.00180
F27 -0.00007 -0.01745 0.02591
F28 0.00411 -0.00074 0.00035
F29 -0.00139 -0.00283 -0.00832
F30 0.01070 -0.01735 -0.02307
F31 -0.00069 0.00110 -0.00191
F32 0.01020 0.00261 0.00244
Ge1 0.00116 -0.02139 0.01018
Ge2 0.00379 -0.00016 0.00268
Sb1 0.07456 0.02530 0.01760
Sb2 -0.00979 0.00798 -0.00538
Sb3 0.00484 -0.00114 -0.00315
Bi1 -0.00631 -0.00066 0.01024
Bi2 0.00270 0.00198 -0.00682
Bi3 0.00066 0.00132 -0.00508

F7 moved by -0.00631 -0.00087 -0.01358
F1 0.01432 -0.00781 -0.00086
F2 0.00211 -0.00082 0.00217
F3 -0.00934 0.01181 -0.00945
F4 0.00174 0.00193 -0.00240
F5 0.00633 0.01077 0.01195
F6 -0.01594 -0.00282 0.00116
F7 0.10781 0.00436 0.02848
F8 0.00133 -0.01324 -0.00103
F9 -0.01041 -0.00275 0.00547
F10 0.01180 0.00690 0.00444
F11 -0.02228 0.02485 -0.02198
F12 0.00648 0.01228 0.00799
F13 -0.00372 -0.00119 0.00373
F14 0.00596 0.00477 0.00348
F15 -0.00164 0.00429 0.00655
F16 -0.00319 0.00248 -0.00172
F17 0.00160 -0.00443 0.00011
F18 -0.00319 0.00110 0.00027
F19 0.01150 -0.00871 0.00663
F20 -0.00761 -0.00372 -0.00957
F21 -0.00474 -0.01044 -0.00456
F22 0.00132 -0.00153 -0.00119
F23 -0.00690 0.03223 -0.02067
F24 -0.01332 0.00063 0.00141
F25 -0.00354 -0.00234 0.00073
F26 -0.00407 0.00297 0.00377
F27 0.02063 -0.00794 0.02263
F28 -0.00233 -0.00609 -0.00305
F29 -0.00181 -0.00562 -0.00932
F30 -0.01324 -0.03235 -0.02198
F31 0.00164 -0.00034 0.00218
F32 -0.00422 0.00447 -0.01146
Ge1 0.00105 -0.01728 0.01250
Ge2 0.00091 -0.00455 0.00512
Sb1 -0.07442 0.00234 -0.01735
Sb2 -0.00591 0.00320 0.01248
Sb3 0.00006 -0.00069 -0.00696
Bi1 0.00354 0.00048 -0.00262
Bi2 0.00351 0.00194 -0.00697
Bi3 0.00818 0.00087 0.00986

F8 moved by 0.01499 0.00058 -0.00017
F1 0.01520 -0.00900 -0.00003
F2 0.00286 -0.00107 0.00290
F3 -0.01037 0.01275 -0.00916
F4 0.00541 0.00175 -0.00519
F5 0.00198 0.01256 0.01045
F6 0.00691 -0.01854 0.00804
F7 0.00440 -0.00167 -0.00062
F8 -0.04672 0.00876 0.01056
F9 -0.00467 -0.00382 0.00093
F10 0.02712 0.02520 -0.00226
F11 -0.00119 0.01465 -0.01369
F12 0.00639 0.01052 0.00627
F13 -0.00397 -0.00145 0.00506
F14 0.00598 0.00268 0.00832
F15 -0.01092 -0.00121 0.00446
F16 -0.00501 0.00194 0.00054
F17 -0.00001 -0.00591 0.00205
F18 -0.00435 0.00742 -0.00031
F19 0.01198 -0.00911 0.00637
F20 -0.00722 -0.00497 -0.00856
F21 -0.00425 -0.01146 -0.00499
F22 0.00098 -0.00171 -0.00121
F23 -0.00849 0.03235 -0.02085
F24 -0.00758 -0.00025 -0.00001
F25 -0.00092 -0.00171 0.00246
F26 -0.00406 0.00328 0.00240
F27 0.01028 -0.01237 0.02419
F28 0.00187 -0.00302 -0.00161
F29 -0.00970 -0.00443 -0.00772
F30 -0.00136 -0.02472 -0.02250
F31 0.00066 0.00048 -0.00048
F32 0.00342 -0.00476 -0.00615
Ge1 0.02906 -0.03265 0.01505
Ge2 -0.00265 -0.00291 0.00256
Sb1 -0.00093 0.01147 0.00084
Sb2 -0.00465 0.00905 0.00164
Sb3 0.00229 0.00015 -0.00460
Bi1 -0.00091 0.00044 0.00712
Bi2 -0.01240 0.00122 -0.00599
Bi3 0.01556 0.00005 -0.00628

F8 moved by -0.01499 -0.00058 0.00017
F1 0.01443 -0.00754 -0.00018
F2 0.00111 -0.00120 0.00239
F3 -0.01050 0.01308 -0.00914
F4 -0.00075 0.00189 0.00072
F5 -0.00013 0.01228 0.01007
F6 -0.03808 0.01266 -0.00534
F7 0.00562 -0.00202 -0.00077
F8 0.04941 -0.03495 -0.00927
F9 -0.00507 -0.00304 0.00047
F10 -0.00382 -0.01162 0.01151
F11 0.00035 0.01171 -0.00861
F12 0.00638 0.01098 0.00647
F13 -0.00332 -0.00137 0.00512
F14 0.00666 0.00859 0.00216
F15 0.00736 0.00992 0.01032
F16 -0.00219 0.00236 -0.00255
F17 -0.00086 -0.00626 0.00227
F18 -0.00153 -0.00438 0.00364
F19 0.01106 -0.00878 0.00611
F20 -0.00741 -0.00441 -0.00891
F21 -0.00506 -0.00922 -0.00382
F22 0.00129 -0.00150 -0.00122
F23 -0.00540 0.03322 -0.02144
F24 -0.00907 -0.00038 0.00030
F25 -0.00603 -0.00309 0.00067
F26 -0.00486 0.00344 0.00321
F27 0.01026 -0.01307 0.02433
F28 -0.00006 -0.00380 -0.00104
F29 0.00649 -0.00391 -0.01026
F30 -0.00141 -0.02522 -0.02254
F31 0.00027 0.00028 0.00070
F32 0.00292 0.01189 -0.00258
Ge1 -0.02726 -0.00534 0.00743
Ge2 0.00737 -0.00178 0.00534
Sb1 0.00073 0.01614 0.00034
Sb2 -0.01103 0.00212 0.00542
Sb3 0.00261 -0.00203 -0.00558
Bi1 -0.00213 -0.00071 0.00051
Bi2 0.01857 0.00278 -0.00785
Bi3 -0.00689 0.00225 0.01161

F8 moved by 0.00619 0.01366 0.00021
F1 0.01280 -0.00613 -0.00006
F2 0.00249 -0.00218 0.00405
F3 -0.01075 0.01318 -0.00908
F4 0.00624 0.00074 -0.00358
F5 0.00226 0.01043 0.00979
F6 -0.02442 -0.00370 0.00023
F7 0.00492 -0.00163 -0.00035
F8 0.00839 -0.20704 0.01812
F9 -0.00273 -0.00194 -0.00123
F10 0.03806 0.02750 -0.00434
F11 -0.00158 0.01513 -0.01492
F12 0.00644 0.01134 0.00650
F13 -0.00435 0.00042 0.00436
F14 0.00417 0.00867 0.00172
F15 -0.01320 0.04110 0.03935
F16 -0.00623 0.00097 -0.00006
F17 -0.00036 -0.00627 0.00180
F18 -0.00054 0.01924 -0.00548
F19 0.01118 -0.00848 0.00493
F20 -0.00669 -0.00123 -0.00721
F21 -0.00469 -0.01713 -0.00614
F22 0.00112 -0.00115 -0.00050
F23 -0.00825 0.03574 -0.02321
F24 -0.00808 -0.00021 0.00014
F25 -0.00278 -0.00366 0.00314
F26 -0.00392 0.00394 0.00142
F27 0.01071 -0.01189 0.02435
F28 0.00059 -0.00562 -0.00309
F29 -0.00419 -0.00972 -0.02930
F30 -0.00131 -0.02406 -0.02271
F31 0.00080 -0.00060 -0.00111
F32 -0.00421 0.01781 0.00158
Ge1 0.00069 0.07495 -0.01351
Ge2 -0.00002 0.00050 0.00333
Sb1 -0.00167 0.01086 0.00197
Sb2 -0.00052 -0.00992 0.00384
Sb3 0.00395 -0.00149 -0.00494
Bi1 -0.00295 0.00657 0.00407
Bi2 -0.00527 0.00593 -0.00510
Bi3 0.00388 0.01903 0.02122

F8 moved by -0.00619 -0.01366 -0.00021
F1 0.01683 -0.01043 -0.00016
F2 0.00148 -0.00006 0.00123
F3 -0.01012 0.01265 -0.00923
F4 -0.00171 0.00290 -0.00081
F5 -0.00041 0.01440 0.01073
F6 -0.00742 -0.00150 0.00221
F7 0.00511 -0.00206 -0.00103
F8 -0.00787 0.18985 -0.01988
F9 -0.00709 -0.00498 0.00272
F10 -0.01564 -0.01429 0.01381
F11 0.00076 0.01119 -0.00730
F12 0.00632 0.01015 0.00623
F13 -0.00296 -0.00322 0.00581
F14 0.00840 0.00252 0.00873
F15 0.01028 -0.03393 -0.02587
F16 -0.00093 0.00335 -0.00191
F17 -0.00051 -0.00591 0.00254
F18 -0.00512 -0.01551 0.00851
F19 0.01185 -0.00939 0.00754
F20 -0.00795 -0.00812 -0.01024
F21 -0.00461 -0.00353 -0.00269
F22 0.00114 -0.00206 -0.00195
F23 -0.00562 0.02984 -0.01907
F24 -0.00857 -0.00042 0.00016
F25 -0.00409 -0.00113 0.00000
F26 -0.00500 0.00280 0.00419
F27 0.00983 -0.01357 0.02418
F28 0.00121 -0.00119 0.00042
F29 0.00106 0.00154 0.01167
F30 -0.00146 -0.02589 -0.02232
F31 0.00014 0.00137 0.00135
F32 0.01021 -0.01042 -0.01011
Ge1 0.00366 -0.12176 0.04013
Ge2 0.00471 -0.00523 0.00452
Sb1 0.00143 0.01681 -0.00086
Sb2 -0.01502 0.02107 0.00322
Sb3 0.00095 -0.00038 -0.00519
Bi1 -0.00002 -0.00684 0.00353
Bi2 0.01162 -0.00203 -0.00870
Bi3 0.00513 -0.01659 -0.01609

F8 moved by 0.00631 0.00087 0.01358
F1 0.01478 -0.00884 -0.00121
F2 0.00234 0.00006 0.00090
F3 -0.01039 0.01364 -0.00878
F4 -0.00232 0.00223 -0.00437
F5 0.00195 0.01481 0.01253
F6 0.00650 -0.01540 0.00184
F7 0.00642 -0.00148 0.00045
F8 -0.01179 0.00602 -0.14115
F9 -0.02133 -0.01192 0.01606
F10 0.00672 0.00588 -0.00010
F11 0.00373 0.00758 0.00081
F12 0.00650 0.01148 0.00735
F13 -0.00370 -0.00217 0.00480
F14 0.00774 -0.00053 0.00555
F15 -0.00902 0.02673 0.00464
F16 0.00180 0.00280 -0.00118
F17 -0.00010 -0.00604 0.00316
F18 -0.00394 -0.00216 -0.00006
F19 0.01303 -0.00969 0.00883
F20 -0.00730 -0.00576 -0.00981
F21 -0.00410 0.00206 0.00168
F22 0.00172 -0.00122 -0.00073
F23 -0.00709 0.02933 -0.02206
F24 -0.00916 -0.00035 0.00115
F25 -0.00296 -0.00170 -0.00069
F26 -0.00482 0.00304 0.00511
F27 0.01024 -0.01276 0.02439
F28 0.00023 -0.00167 0.00100
F29 -0.00458 -0.01795 0.04942
F30 -0.00127 -0.02602 -0.02177
F31 0.00044 0.00130 0.00323
F32 0.00066 0.00887 -0.00705
Ge1 0.01180 -0.02086 0.04411
Ge2 -0.00011 -0.00439 0.00415
Sb1 -0.00249 0.01563 -0.00826
Sb2 -0.00782 0.01077 0.01162
Sb3 -0.00128 -0.00511 -0.01164
Bi1 0.01133 -0.01241 -0.01264
Bi2 -0.00170 0.00043 -0.00749
Bi3 0.00931 0.00579 0.04624

F8 moved by -0.00631 -0.00087 -0.01358
F1 0.01484 -0.00770 0.00102
F2 0.00163 -0.00233 0.00441
F3 -0.01048 0.01217 -0.00952
F4 0.00690 0.00141 0.00010
F5 -0.00010 0.00996 0.00793
F6 -0.03809 0.00992 0.00053
F7 0.00359 -0.00219 -0.00187
F8 0.01275 -0.02955 0.14480
F9 0.01199 0.00531 -0.01499
F10 0.01709 0.00846 0.00910
F11 -0.00468 0.01888 -0.02334
F12 0.00627 0.01004 0.00538
F13 -0.00359 -0.00064 0.00540
F14 0.00485 0.01189 0.00491
F15 0.00572 -0.01840 0.01035
F16 -0.00903 0.00150 -0.00078
F17 -0.00076 -0.00614 0.00120
F18 -0.00191 0.00512 0.00349
F19 0.01001 -0.00818 0.00359
F20 -0.00733 -0.00360 -0.00764
F21 -0.00522 -0.02302 -0.01059
F22 0.00053 -0.00199 -0.00168
F23 -0.00681 0.03625 -0.02027
F24 -0.00750 -0.00027 -0.00089
F25 -0.00391 -0.00311 0.00388
F26 -0.00408 0.00370 0.00044
F27 0.01029 -0.01267 0.02410
F28 0.00153 -0.00520 -0.00375
F29 0.00127 0.00872 -0.06529
F30 -0.00150 -0.02389 -0.02328
F31 0.00051 -0.00053 -0.00295
F32 0.00564 -0.00190 -0.00179
Ge1 -0.00942 -0.01971 -0.02086
Ge2 0.00482 -0.00029 0.00357
Sb1 0.00230 0.01192 0.00963
Sb2 -0.00788 0.00043 -0.00470
Sb3 0.00622 0.00330 0.00152
Bi1 -0.01441 0.01212 0.02048
Bi2 0.00775 0.00360 -0.00619
Bi3 0.00018 -0.00340 -0.04546

F9 moved by 0.01499 0.00058 -0.00017
F1 0.01410 -0.00763 -0.00111
F2 0.00267 -0.00090 0.00240
F3 -0.01003 0.01406 -0.00863
F4 -0.00339 -0.00204 0.00563
F5 0.00113 0.01246 0.01136
F6 -0.01746 -0.00276 -0.00039
F7 0.01901 0.00257 -0.00132
F8 0.00102 -0.01004 -0.01813
F9 -0.12113 -0.00877 0.05513
F10 0.01312 0.00708 0.00271
F11 0.02492 0.01516 0.00265
F12 0.00835 0.01702 0.00696
F13 -0.00344 -0.00226 0.00477
F14 0.00844 0.00030 0.00247
F15 -0.00287 0.01330 -0.00266
F16 0.01106 0.00262 0.00009
F17 0.01525 -0.00930 0.01023
F18 -0.00122 -0.00170 -0.00206
F19 0.01189 -0.00809 0.00687
F20 -0.00697 -0.00449 -0.00955
F21 -0.00488 -0.00472 -0.00057
F22 0.00119 -0.00057 -0.00024
F23 -0.00691 0.03166 -0.02300
F24 -0.01322 -0.00107 0.00471
F25 -0.00296 -0.00297 0.00166
F26 -0.00426 0.00401 0.00336
F27 0.01069 -0.01233 0.02359
F28 -0.00730 -0.00796 -0.00186
F29 0.00391 -0.01800 -0.02023
F30 0.00031 -0.02572 -0.02058
F31 0.00710 -0.00494 0.00533
F32 0.00398 0.01013 -0.01710
Ge1 0.00154 -0.01997 0.03058
Ge2 -0.00601 0.00427 -0.00620
Sb1 -0.00902 0.01979 -0.01181
Sb2 -0.01057 0.00767 0.01396
Sb3 -0.00030 -0.01007 -0.01062
Bi1 0.04863 -0.00403 -0.04050
Bi2 0.00495 0.00326 -0.00422
Bi3 0.01864 0.00492 0.00629

F9 moved by -0.01499 -0.00058 0.00017
F1 0.01553 -0.00892 0.00090
F2 0.00128 -0.00135 0.00289
F3 -0.01085 0.01176 -0.00968
F4 0.00781 0.00575 -0.01008
F5 0.00072 0.01236 0.00911
F6 -0.01422 -0.00258 0.00288
F7 -0.00907 -0.00625 -0.00007
F8 0.00130 -0.01571 0.02000
F9 0.11022 0.00397 -0.05111
F10 0.01031 0.00700 0.00640
F11 -0.02688 0.01098 -0.02554
F12 0.00441 0.00450 0.00575
F13 -0.00385 -0.00056 0.00541
F14 0.00423 0.01087 0.00805
F15 -0.00055 -0.00506 0.01730
F16 -0.01825 0.00169 -0.00206
F17 -0.01551 -0.00288 -0.00564
F18 -0.00460 0.00468 0.00541
F19 0.01116 -0.00979 0.00560
F20 -0.00766 -0.00487 -0.00792
F21 -0.00442 -0.01604 -0.00831
F22 0.00106 -0.00266 -0.00219
F23 -0.00697 0.03387 -0.01927
F24 -0.00332 0.00042 -0.00430
F25 -0.00394 -0.00184 0.00150
F26 -0.00465 0.00272 0.00223
F27 0.00985 -0.01312 0.02493
F28 0.00903 0.00117 -0.00069
F29 -0.00707 0.00949 0.00260
F30 -0.00307 -0.02419 -0.02447
F31 -0.00609 0.00557 -0.00507
F32 0.00231 -0.00302 0.00827
Ge1 0.00065 -0.01868 -0.00797
Ge2 0.01090 -0.00893 0.01397
Sb1 0.00864 0.00772 0.01312
Sb2 -0.00517 0.00354 -0.00688
Sb3 0.00523 0.00826 0.00048
Bi1 -0.04883 0.00309 0.04424
Bi2 0.00121 0.00069 -0.00958
Bi3 -0.01091 -0.00366 -0.00022

F9 moved by 0.00619 0.01366 0.00021
F1 0.01448 -0.00812 -0.00052
F2 0.00217 -0.00032 0.00177
F3 -0.00982 0.01410 -0.00863
F4 -0.00412 0.00150 -0.00636
F5 0.00085 0.01137 0.01037
F6 -0.01674 -0.00237 -0.00007
F7 0.00893 -0.00097 -0.00079
F8 0.00061 -0.00993 -0.01495
F9 -0.05463 -0.04819 0.02975
F10 0.01268 0.00760 0.00344
F11 0.01341 0.01051 -0.00325
F12 0.01115 0.01785 0.00481
F13 -0.00420 -0.00164 0.00577
F14 0.00848 -0.00096 0.00319
F15 -0.00261 0.01040 0.00136
F16 0.00711 0.00259 -0.00007
F17 0.00899 -0.01114 0.00721
F18 -0.00409 -0.00039 0.00222
F19 0.01194 -0.00752 0.00616
F20 -0.00723 -0.00400 -0.00880
F21 -0.00341 -0.00525 -0.00226
F22 0.00177 0.00017 -0.00067
F23 -0.00704 0.03298 -0.02269
F24 -0.01310 -0.00126 -0.00424
F25 -0.00330 -0.00298 0.00126
F26 -0.00394 0.00475 0.00256
F27 0.00996 -0.01257 0.02362
F28 -0.00414 -0.00443 0.00343
F29 0.00180 -0.01218 -0.01640
F30 -0.00236 -0.02542 -0.02283
F31 -0.00237 -0.00049 0.00298
F32 0.00341 0.00534 -0.00855
Ge1 0.00192 -0.02318 0.02395
Ge2 0.00008 0.00483 0.00073
Sb1 0.00303 0.02050 -0.00186
Sb2 -0.00595 0.00777 0.00628
Sb3 -0.00280 -0.01343 -0.00917
Bi1 0.00089 0.01759 0.00614
Bi2 0.00273 0.00117 -0.00492
Bi3 0.02546 0.02570 -0.00992

F9 moved by -0.00619 -0.01366 -0.00021
F1 0.01516 -0.00844 0.00033
F2 0.00179 -0.00193 0.00352
F3 -0.01103 0.01172 -0.00967
F4 0.00867 0.00224 0.00196
F5 0.00098 0.01346 0.01013
F6 -0.01496 -0.00298 0.00257
F7 0.00093 -0.00278 -0.00059
F8 0.00173 -0.01589 0.01695
F9 0.04686 0.04197 -0.03032
F10 0.01078 0.00648 0.00568
F11 -0.01460 0.01598 -0.01927
F12 0.00177 0.00385 0.00780
F13 -0.00309 -0.00118 0.00443
F14 0.00413 0.01226 0.00738
F15 -0.00081 -0.00208 0.01321
F16 -0.01438 0.00170 -0.00191
F17 -0.00975 -0.00110 -0.00283
F18 -0.00177 0.00338 0.00116
F19 0.01110 -0.01034 0.00629
F20 -0.00740 -0.00538 -0.00866
F21 -0.00595 -0.01557 -0.00659
F22 0.00048 -0.00338 -0.00176
F23 -0.00685 0.03257 -0.01958
F24 -0.00353 0.00057 0.00460
F25 -0.00359 -0.00181 0.00190
F26 -0.00495 0.00199 0.00301
F27 0.01057 -0.01289 0.02491
F28 0.00594 -0.00241 -0.00619
F29 -0.00502 0.00383 -0.00116
F30 -0.00042 -0.02452 -0.02222
F31 0.00330 0.00128 -0.00275
F32 0.00287 0.00166 -0.00009
Ge1 0.00027 -0.01547 -0.00139
Ge2 0.00474 -0.00954 0.00715
Sb1 -0.00328 0.00712 0.00307
Sb2 -0.00975 0.00347 0.00067
Sb3 0.00767 0.01155 -0.00094
Bi1 -0.00410 -0.01774 0.00181
Bi2 0.00344 0.00278 -0.00886
Bi3 -0.01798 -0.02442 0.01628

F9 moved by 0.00631 0.00087 0.01358
F1 0.01493 -0.00850 0.00070
F2 0.00272 -0.00287 0.00495
F3 -0.01041 0.01283 -0.00989
F4 0.01279 -0.01040 0.01549
F5 0.00104 0.01450 0.01206
F6 -0.01516 -0.00290 0.00296
F7 -0.00193 -0.00540 0.00051
F8 0.00155 -0.01402 0.00792
F9 -0.00742 0.00277 -0.08742
F10 0.01111 0.00713 0.00604
F11 0.01560 0.01755 -0.01097
F12 0.00572 0.00838 0.00467
F13 -0.00396 -0.00089 0.00496
F14 0.00520 0.00875 0.00667
F15 -0.00113 0.00009 0.01258
F16 -0.01072 0.00109 -0.00182
F17 0.00941 -0.00609 0.00089
F18 -0.00607 0.00429 0.00595
F19 0.01127 -0.00887 0.00565
F20 -0.00735 -0.00412 -0.00761
F21 -0.00414 -0.01300 -0.00725
F22 0.00142 -0.00181 -0.00217
F23 -0.00708 0.03274 -0.01977
F24 -0.00183 -0.00489 0.01470
F25 -0.00241 -0.00249 0.00469
F26 -0.00413 0.00305 0.00227
F27 0.01099 -0.01353 0.02611
F28 0.00245 0.00318 0.00656
F29 -0.00418 0.00306 -0.00280
F30 -0.00087 -0.02647 -0.02333
F31 0.00159 -0.00077 -0.00589
F32 0.00237 0.00089 0.00152
Ge1 0.00177 -0.01889 0.00021
Ge2 -0.00442 0.00190 0.00422
Sb1 -0.00678 0.01593 -0.00368
Sb2 -0.00455 0.00331 -0.00321
Sb3 0.00275 0.00132 0.00011
Bi1 -0.01897 0.00297 0.03949
Bi2 0.00017 -0.00082 -0.01462
Bi3 0.00866 0.00100 0.00854

F9 moved by -0.00631 -0.00087 -0.01358
F1 0.01471 -0.00806 -0.00091
F2 0.00126 0.00059 0.00034
F3 -0.01046 0.01300 -0.00842
F4 -0.00789 0.01350 -0.01911
F5 0.00079 0.01030 0.00843
F6 -0.01659 -0.00245 -0.00046
F7 0.01194 0.00173 -0.00192
F8 0.00077 -0.01172 -0.00631
F9 -0.00297 -0.00903 0.08910
F10 0.01237 0.00696 0.00306
F11 -0.01694 0.00873 -0.01137
F12 0.00703 0.01309 0.00807
F13 -0.00333 -0.00193 0.00523
F14 0.00746 0.00243 0.00386
F15 -0.00231 0.00831 0.00194
F16 0.00352 0.00322 -0.00014
F17 -0.01005 -0.00607 0.00345
F18 0.00013 -0.00127 -0.00249
F19 0.01177 -0.00902 0.00682
F20 -0.00728 -0.00526 -0.00986
F21 -0.00516 -0.00774 -0.00161
F22 0.00084 -0.00140 -0.00027
F23 -0.00681 0.03282 -0.02251
F24 -0.01504 0.00453 -0.01509
F25 -0.00445 -0.00230 -0.00154
F26 -0.00478 0.00367 0.00332
F27 0.00953 -0.01191 0.02240
F28 -0.00061 -0.01015 -0.00943
F29 0.00096 -0.01144 -0.01483
F30 -0.00190 -0.02345 -0.02170
F31 -0.00070 0.00153 0.00611
F32 0.00391 0.00611 -0.01019
Ge1 0.00045 -0.01987 0.02248
Ge2 0.00905 -0.00659 0.00371
Sb1 0.00670 0.01169 0.00484
Sb2 -0.01109 0.00796 0.01022
Sb3 0.00217 -0.00315 -0.01025
Bi1 0.01683 -0.00336 -0.03211
Bi2 0.00600 0.00483 0.00084
Bi3 0.00015 0.00119 -0.00370

F10 moved by 0.01499 0.00058 -0.00017
F1 0.01724 -0.00876 -0.00048
F2 0.00591 -0.00368 0.01036
F3 -0.01069 0.01310 -0.01053
F4 0.00690 0.00150 -0.00134
F5 0.00663 -0.00372 0.00458
F6 0.02818 0.00319 0.00519
F7 0.00575 -0.00192 -0.00112
F8 0.01633 0.01116 -0.01352
F9 -0.00343 -0.00294 -0.00072
F10 -0.26028 -0.00358 0.01768
F11 -0.00117 0.01352 -0.01461
F12 0.00747 0.01282 0.00647
F13 -0.00312 -0.00045 0.00544
F14 0.00536 0.00670 0.00539
F15 0.02631 0.00906 -0.02537
F16 -0.00713 0.00188 0.00025
F17 -0.00005 -0.00628 0.00334
F18 -0.00304 0.00435 0.00202
F19 0.01598 -0.00329 -0.00518
F20 -0.00387 0.00272 -0.00488
F21 -0.00533 -0.01323 -0.00885
F22 0.00105 -0.00147 -0.00299
F23 0.02423 0.01451 -0.00825
F24 -0.00969 -0.00224 -0.00021
F25 -0.00202 -0.00672 0.00825
F26 -0.00302 0.00627 -0.00358
F27 0.00956 -0.01518 0.02476
F28 -0.00556 -0.01179 -0.00936
F29 0.00923 0.01327 0.01036
F30 -0.00217 -0.02596 -0.02238
F31 0.00079 0.00029 0.00276
F32 0.00330 0.00525 -0.00428
Ge1 0.10525 -0.01652 0.02226
Ge2 0.00006 0.00167 -0.00758
Sb1 0.00183 0.02452 0.00554
Sb2 -0.01211 -0.00226 0.00051
Sb3 0.00294 -0.00393 0.00648
Bi1 0.00687 -0.00283 0.00079
Bi2 0.02291 -0.00098 -0.01605
Bi3 0.00260 -0.00801 0.01888

F10 moved by -0.01499 -0.00058 0.00017
F1 0.01239 -0.00780 0.00027
F2 -0.00203 0.00146 -0.00524
F3 -0.01017 0.01273 -0.00777
F4 -0.00238 0.00216 -0.00303
F5 -0.00490 0.02889 0.01601
F6 -0.06045 -0.00861 -0.00281
F7 0.00425 -0.00175 -0.00028
F8 -0.01402 -0.03642 0.01509
F9 -0.00621 -0.00388 0.00205
F10 0.27017 0.01421 -0.01069
F11 0.00031 0.01286 -0.00770
F12 0.00530 0.00866 0.00626
F13 -0.00417 -0.00237 0.00475
F14 0.00729 0.00449 0.00515
F15 -0.02931 -0.00076 0.03892
F16 -0.00003 0.00241 -0.00218
F17 -0.00081 -0.00590 0.00100
F18 -0.00282 -0.00137 0.00135
F19 0.00702 -0.01471 0.01787
F20 -0.01081 -0.01219 -0.01263
F21 -0.00397 -0.00751 0.00000
F22 0.00119 -0.00175 0.00061
F23 -0.03761 0.05033 -0.03357
F24 -0.00695 0.00162 0.00050
F25 -0.00481 0.00199 -0.00517
F26 -0.00583 0.00043 0.00920
F27 0.01095 -0.01018 0.02371
F28 0.00754 0.00494 0.00663
F29 -0.01244 -0.02148 -0.02764
F30 -0.00060 -0.02396 -0.02266
F31 0.00015 0.00048 -0.00252
F32 0.00298 0.00178 -0.00447
Ge1 -0.08421 -0.01971 0.00159
Ge2 0.00454 -0.00639 0.01544
Sb1 -0.00202 0.00290 -0.00435
Sb2 -0.00360 0.01355 0.00655
Sb3 0.00189 0.00217 -0.01673
Bi1 -0.00987 0.00263 0.00696
Bi2 -0.02230 0.00587 0.00368
Bi3 0.00635 0.01018 -0.01415

F10 moved by 0.00619 0.01366 0.00021
F1 0.01556 -0.00795 0.00003
F2 0.00431 -0.00365 0.00646
F3 -0.01059 0.01312 -0.00994
F4 0.00430 0.00140 -0.00198
F5 0.00354 0.00556 0.00760
F6 0.00064 -0.00162 0.00285
F7 0.00636 -0.00107 -0.00127
F8 0.02359 0.01077 -0.01483
F9 -0.00426 -0.00267 0.00018
F10 -0.10605 -0.04568 0.00345
F11 -0.00106 0.01408 -0.01341
F12 0.00703 0.01254 0.00648
F13 -0.00340 -0.00071 0.00538
F14 0.00596 0.00695 0.00527
F15 0.00657 0.00012 -0.00253
F16 -0.00530 0.00180 -0.00085
F17 -0.00024 -0.00589 0.00247
F18 -0.00290 0.00405 0.00179
F19 0.01351 -0.00740 0.00233
F20 -0.00342 -0.00038 -0.00659
F21 -0.00507 -0.01299 -0.00662
F22 0.00087 -0.00169 -0.00157
F23 -0.01022 0.02885 -0.02177
F24 -0.01001 -0.00020 -0.00031
F25 -0.00644 -0.00347 0.00276
F26 -0.00132 0.00443 -0.00191
F27 0.00963 -0.01174 0.02333
F28 -0.00589 -0.00347 0.00136
F29 0.01001 0.00466 0.00564
F30 -0.00172 -0.02465 -0.02283
F31 0.00063 0.00023 0.00166
F32 0.00323 0.00568 -0.00484
Ge1 0.06396 0.00682 0.01666
Ge2 0.00208 0.00119 0.00031
Sb1 0.00120 0.01348 0.00522
Sb2 -0.01004 -0.00250 0.00132
Sb3 0.00184 -0.00108 0.00040
Bi1 0.00160 -0.00574 0.00026
Bi2 -0.00117 0.01041 -0.00654
Bi3 0.00267 -0.00157 0.01459

F10 moved by -0.00619 -0.01366 -0.00021
F1 0.01405 -0.00860 -0.00023
F2 -0.00038 0.00142 -0.00120
F3 -0.01027 0.01270 -0.00836
F4 0.00024 0.00224 -0.00237
F5 -0.00173 0.01930 0.01291
F6 -0.03231 -0.00377 -0.00035
F7 0.00365 -0.00261 -0.00013
F8 -0.02042 -0.03560 0.01607
F9 -0.00538 -0.00414 0.00114
F10 0.12452 0.05946 0.00557
F11 0.00019 0.01231 -0.00894
F12 0.00573 0.00896 0.00625
F13 -0.00390 -0.00211 0.00481
F14 0.00668 0.00425 0.00526
F15 -0.01014 0.00810 0.01715
F16 -0.00189 0.00251 -0.00110
F17 -0.00062 -0.00629 0.00187
F18 -0.00297 -0.00107 0.00156
F19 0.00953 -0.01047 0.01010
F20 -0.01137 -0.00910 -0.01091
F21 -0.00424 -0.00777 -0.00223
F22 0.00139 -0.00151 -0.00087
F23 -0.00388 0.03681 -0.02058
F24 -0.00664 -0.00042 0.00060
F25 -0.00042 -0.00133 0.00038
F26 -0.00765 0.00229 0.00759
F27 0.01092 -0.01372 0.02520
F28 0.00767 -0.00339 -0.00402
F29 -0.01295 -0.01299 -0.02293
F30 -0.00105 -0.02527 -0.02221
F31 0.00031 0.00054 -0.00140
F32 0.00304 0.00137 -0.00391
Ge1 -0.05753 -0.04596 0.00623
Ge2 0.00259 -0.00591 0.00749
Sb1 -0.00144 0.01410 -0.00402
Sb2 -0.00559 0.01376 0.00575
Sb3 0.00311 -0.00078 -0.01055
Bi1 -0.00459 0.00546 0.00742
Bi2 0.00753 -0.00659 -0.00734
Bi3 0.00619 0.00382 -0.00970

F10 moved by 0.00631 0.00087 0.01358
F1 0.01576 -0.00836 -0.00057
F2 0.00763 -0.00320 0.00610
F3 -0.01056 0.01297 -0.00892
F4 0.00400 0.00136 -0.00159
F5 0.00293 0.00686 0.00814
F6 -0.00239 -0.00062 0.00090
F7 0.00569 -0.00165 -0.00094
F8 0.00217 -0.00861 -0.00699
F9 -0.00588 -0.00360 0.00238
F10 -0.08956 -0.00507 -0.04198
F11 -0.00063 0.01287 -0.01130
F12 0.00670 0.01194 0.00698
F13 -0.00333 -0.00092 0.00539
F14 0.00612 0.00548 0.00509
F15 -0.01171 0.00450 0.00826
F16 -0.00419 0.00125 0.00088
F17 0.00016 -0.00654 0.00370
F18 -0.00292 0.00225 0.00161
F19 0.01332 -0.00658 0.00221
F20 -0.00513 -0.00172 -0.00781
F21 -0.00501 -0.01080 -0.00455
F22 0.00070 -0.00131 -0.00081
F23 0.01428 0.02042 -0.01829
F24 -0.00934 -0.00081 -0.00010
F25 -0.00052 -0.00527 0.00366
F26 -0.00712 0.00366 0.00317
F27 0.00976 -0.01363 0.02379
F28 -0.00642 -0.00027 0.00131
F29 0.01356 0.01195 0.00627
F30 -0.00173 -0.02572 -0.02236
F31 0.00115 0.00037 0.00307
F32 0.00337 0.00447 -0.00527
Ge1 0.05931 -0.01605 0.03869
Ge2 -0.00156 0.00147 -0.00441
Sb1 0.00117 0.01846 0.00252
Sb2 -0.01010 0.00230 0.00341
Sb3 0.00416 -0.00289 -0.00578
Bi1 0.00181 -0.00631 -0.00107
Bi2 -0.00163 0.00468 0.00194
Bi3 0.00596 0.00269 0.00329

F10 moved by -0.00631 -0.00087 -0.01358
F1 0.01387 -0.00820 0.00036
F2 -0.00392 0.00099 -0.00096
F3 -0.01030 0.01286 -0.00939
F4 0.00049 0.00229 -0.00275
F5 -0.00110 0.01796 0.01235
F6 -0.02925 -0.00472 0.00157
F7 0.00433 -0.00203 -0.00046
F8 0.00000 -0.01730 0.00876
F9 -0.00378 -0.00322 -0.00102
F10 0.10913 0.01882 0.05153
F11 -0.00024 0.01351 -0.01104
F12 0.00607 0.00956 0.00576
F13 -0.00397 -0.00190 0.00481
F14 0.00654 0.00571 0.00545
F15 0.00822 0.00384 0.00646
F16 -0.00298 0.00308 -0.00288
F17 -0.00103 -0.00563 0.00064
F18 -0.00295 0.00071 0.00176
F19 0.00972 -0.01131 0.01027
F20 -0.00953 -0.00769 -0.00966
F21 -0.00430 -0.00994 -0.00429
F22 0.00156 -0.00190 -0.00162
F23 -0.02778 0.04478 -0.02401
F24 -0.00733 0.00018 0.00038
F25 -0.00643 0.00054 -0.00051
F26 -0.00179 0.00306 0.00243
F27 0.01077 -0.01180 0.02472
F28 0.00816 -0.00648 -0.00395
F29 -0.01623 -0.01989 -0.02344
F30 -0.00104 -0.02421 -0.02268
F31 -0.00022 0.00041 -0.00282
F32 0.00292 0.00257 -0.00349
Ge1 -0.05396 -0.02228 -0.01675
Ge2 0.00631 -0.00626 0.01227
Sb1 -0.00137 0.00914 -0.00128
Sb2 -0.00558 0.00899 0.00363
Sb3 0.00072 0.00104 -0.00437
Bi1 -0.00477 0.00597 0.00875
Bi2 0.00814 -0.00082 -0.01594
Bi3 0.00288 -0.00046 0.00140

F11 moved by 0.01499 0.00058 -0.00017
F1 0.01501 -0.00837 -0.00020
F2 0.00249 -0.00113 0.00245
F3 -0.01009 0.01226 -0.00925
F4 0.00544 0.00167 -0.00185
F5 -0.00503 0.01453 0.01492
F6 -0.01536 -0.00261 0.00161
F7 0.02545 -0.01312 0.01396
F8 0.00057 -0.01384 0.00546
F9 0.02148 0.00012 0.00680
F10 0.01105 0.00673 0.00466
F11 -0.06666 0.01570 -0.03445
F12 0.00722 0.01096 0.00615
F13 -0.00375 -0.00135 0.00499
F14 0.00541 0.00573 0.00424
F15 -0.00186 0.00236 0.00894
F16 -0.00208 0.00508 -0.00630
F17 0.00162 -0.00559 0.00171
F18 -0.00333 0.00255 0.00237
F19 0.01106 -0.00850 0.00610
F20 -0.00711 -0.00460 -0.00842
F21 -0.00485 -0.01275 -0.00468
F22 0.00106 -0.00164 -0.00136
F23 -0.00701 0.03265 -0.02086
F24 -0.00545 0.00485 -0.00698
F25 -0.00331 -0.00238 0.00140
F26 -0.00440 0.00285 0.00259
F27 0.00920 -0.01323 0.02504
F28 0.00383 -0.00452 -0.00337
F29 -0.00084 -0.00437 -0.00807
F30 -0.00658 -0.02624 -0.02281
F31 0.00146 0.00025 0.00024
F32 0.00395 0.00387 -0.00435
Ge1 0.00060 -0.01812 0.00869
Ge2 -0.00230 -0.00301 0.00579
Sb1 0.02637 0.01513 -0.00045
Sb2 -0.00761 0.00525 0.00311
Sb3 0.00256 0.00124 -0.00364
Bi1 -0.01725 -0.00198 0.00813
Bi2 0.00515 0.00222 -0.00623
Bi3 0.01391 0.00136 0.00391

F11 moved by -0.01499 -0.00058 0.00017
F1 0.01463 -0.00818 -0.00001
F2 0.00148 -0.00113 0.00284
F3 -0.01077 0.01356 -0.00906
F4 -0.00091 0.00196 -0.00249
F5 0.00690 0.01033 0.00577
F6 -0.01635 -0.00273 0.00088
F7 -0.01599 0.00987 -0.01586
F8 0.00176 -0.01193 -0.00371
F9 -0.03004 -0.00667 -0.00511
F10 0.01240 0.00735 0.00445
F11 0.06511 0.01131 0.01067
F12 0.00554 0.01055 0.00659
F13 -0.00355 -0.00147 0.00520
F14 0.00724 0.00548 0.00629
F15 -0.00157 0.00601 0.00562
F16 -0.00513 -0.00083 0.00443
F17 -0.00249 -0.00659 0.00265
F18 -0.00254 0.00043 0.00100
F19 0.01199 -0.00938 0.00636
F20 -0.00752 -0.00476 -0.00905
F21 -0.00445 -0.00803 -0.00417
F22 0.00120 -0.00158 -0.00108
F23 -0.00687 0.03289 -0.02142
F24 -0.01117 -0.00534 0.00709
F25 -0.00357 -0.00241 0.00177
F26 -0.00449 0.00388 0.00299
F27 0.01137 -0.01224 0.02353
F28 -0.00200 -0.00235 0.00061
F29 -0.00236 -0.00407 -0.00957
F30 0.00383 -0.02383 -0.02217
F31 -0.00051 0.00052 0.00002
F32 0.00233 0.00319 -0.00442
Ge1 0.00160 -0.02055 0.01399
Ge2 0.00701 -0.00167 0.00197
Sb1 -0.02656 0.01136 0.00287
Sb2 -0.00808 0.00598 0.00394
Sb3 0.00234 -0.00308 -0.00649
Bi1 0.01425 0.00170 -0.00035
Bi2 0.00107 0.00172 -0.00755
Bi3 -0.00513 0.00074 0.00098

F11 moved by 0.00619 0.01366 0.00021
F1 0.01485 -0.00819 -0.00032
F2 0.00251 -0.00012 0.00170
F3 -0.01136 0.01384 -0.00891
F4 -0.00145 0.00160 -0.00188
F5 -0.00018 0.00621 0.01852
F6 -0.01592 -0.00237 0.00099
F7 0.00108 -0.00797 -0.00005
F8 0.00206 -0.01184 -0.00322
F9 0.00825 -0.00567 0.00668
F10 0.01165 0.00766 0.00413
F11 -0.01970 -0.11097 0.07783
F12 0.00677 0.01202 0.00689
F13 -0.00365 -0.00156 0.00618
F14 0.00658 0.00372 0.00552
F15 -0.00161 0.00564 0.00578
F16 0.00239 0.00513 -0.00878
F17 0.00084 -0.00713 0.00307
F18 -0.00266 -0.00056 0.00079
F19 0.01066 -0.00559 0.00669
F20 -0.00729 -0.00410 -0.00866
F21 -0.00585 -0.00658 -0.00511
F22 0.00124 -0.00057 -0.00131
F23 -0.00678 0.03466 -0.02233
F24 0.00010 0.00078 -0.00669
F25 -0.00340 -0.00287 0.00015
F26 -0.00600 0.00460 0.00317
F27 0.00893 -0.01215 0.01996
F28 -0.00097 -0.00503 -0.00099
F29 -0.00108 -0.00410 -0.00925
F30 -0.00481 -0.00358 -0.03020
F31 0.00166 -0.00023 0.00166
F32 0.00383 0.00360 -0.00557
Ge1 0.00115 -0.02362 0.01408
Ge2 -0.00226 -0.00145 0.00496
Sb1 0.00188 0.11789 -0.08421
Sb2 -0.00848 0.00689 0.00402
Sb3 0.00487 -0.00955 -0.00621
Bi1 -0.00682 0.00614 0.00195
Bi2 0.00448 0.00078 -0.00772
Bi3 0.01447 0.00464 0.01667

F11 moved by -0.00619 -0.01366 -0.00021
F1 0.01479 -0.00836 0.00011
F2 0.00145 -0.00214 0.00360
F3 -0.00951 0.01198 -0.00940
F4 0.00597 0.00205 -0.00246
F5 0.00204 0.01864 0.00211
F6 -0.01580 -0.00297 0.00149
F7 0.00904 0.00418 -0.00123
F8 0.00027 -0.01392 0.00491
F9 -0.01765 -0.00122 -0.00527
F10 0.01181 0.00643 0.00497
F11 0.01988 0.13442 -0.09528
F12 0.00600 0.00946 0.00584
F13 -0.00365 -0.00127 0.00402
F14 0.00606 0.00746 0.00500
F15 -0.00182 0.00277 0.00874
F16 -0.00973 -0.00089 0.00706
F17 -0.00172 -0.00504 0.00127
F18 -0.00321 0.00354 0.00258
F19 0.01240 -0.01237 0.00575
F20 -0.00734 -0.00527 -0.00881
F21 -0.00341 -0.01422 -0.00370
F22 0.00102 -0.00265 -0.00112
F23 -0.00711 0.03090 -0.01996
F24 -0.01657 -0.00138 0.00679
F25 -0.00350 -0.00191 0.00301
F26 -0.00291 0.00214 0.00241
F27 0.01160 -0.01332 0.02857
F28 0.00275 -0.00177 -0.00168
F29 -0.00213 -0.00431 -0.00840
F30 0.00190 -0.04551 -0.01502
F31 -0.00073 0.00101 -0.00141
F32 0.00247 0.00345 -0.00319
Ge1 0.00106 -0.01511 0.00865
Ge2 0.00703 -0.00329 0.00283
Sb1 -0.00327 -0.08767 0.08049
Sb2 -0.00721 0.00439 0.00301
Sb3 0.00002 0.00779 -0.00394
Bi1 0.00380 -0.00646 0.00573
Bi2 0.00171 0.00313 -0.00603
Bi3 -0.00581 -0.00268 -0.01203

F11 moved by 0.00631 0.00087 0.01358
F1 0.01468 -0.00799 0.00073
F2 0.00209 -0.00264 0.00538
F3 -0.01008 0.01204 -0.01004
F4 0.01555 0.00203 -0.00132
F5 -0.00261 0.02470 0.04790
F6 -0.01285 -0.00178 0.00291
F7 0.03100 -0.01201 0.00815
F8 -0.00112 -0.01633 0.01598
F9 0.01908 0.00027 -0.00257
F10 0.00834 0.00609 0.00596
F11 -0.05457 0.10604 -0.19285
F12 0.00680 0.00985 0.00502
F13 -0.00361 -0.00060 0.00471
F14 0.00573 0.01010 0.01016
F15 -0.00228 -0.00248 0.01432
F16 -0.01103 -0.00056 0.00335
F17 -0.00011 -0.00483 0.00050
F18 -0.00290 0.00563 0.00445
F19 0.01107 -0.00844 0.00479
F20 -0.00665 -0.00341 -0.00706
F21 -0.00482 -0.01643 -0.00703
F22 0.00104 -0.00237 -0.00200
F23 -0.00696 0.03119 -0.01962
F24 -0.01820 -0.00220 0.00024
F25 -0.00371 -0.00175 0.00586
F26 -0.00368 0.00265 0.00110
F27 0.01099 -0.01617 0.02891
F28 -0.00004 -0.00176 -0.00180
F29 -0.00092 -0.00433 -0.00661
F30 -0.00373 -0.02908 -0.02793
F31 0.00012 0.00062 -0.00246
F32 0.00303 0.00374 -0.00153
Ge1 -0.00087 -0.01344 0.00076
Ge2 0.00209 -0.00248 0.00272
Sb1 0.02076 -0.05996 0.11394
Sb2 -0.00846 -0.00034 -0.00411
Sb3 0.00286 0.00566 0.00184
Bi1 -0.00957 -0.00592 0.01595
Bi2 0.00956 -0.00715 -0.01296
Bi3 0.00398 0.00384 -0.00575

F11 moved by -0.00631 -0.00087 -0.01358
F1 0.01496 -0.00857 -0.00093
F2 0.00189 0.00036 -0.00007
F3 -0.01077 0.01376 -0.00827
F4 -0.01067 0.00163 -0.00304
F5 0.00455 -0.00018 -0.02870
F6 -0.01882 -0.00358 -0.00039
F7 -0.02152 0.00866 -0.00965
F8 0.00336 -0.00951 -0.01387
F9 -0.02816 -0.00694 0.00377
F10 0.01508 0.00798 0.00318
F11 0.05316 -0.08674 0.17768
F12 0.00596 0.01165 0.00771
F13 -0.00368 -0.00220 0.00545
F14 0.00688 0.00119 0.00049
F15 -0.00118 0.01067 0.00037
F16 0.00370 0.00482 -0.00530
F17 -0.00073 -0.00731 0.00379
F18 -0.00298 -0.00257 -0.00106
F19 0.01195 -0.00940 0.00767
F20 -0.00798 -0.00596 -0.01039
F21 -0.00450 -0.00443 -0.00190
F22 0.00121 -0.00085 -0.00045
F23 -0.00692 0.03432 -0.02261
F24 0.00147 0.00153 0.00019
F25 -0.00315 -0.00304 -0.00268
F26 -0.00521 0.00406 0.00449
F27 0.00958 -0.00930 0.01972
F28 0.00178 -0.00502 -0.00083
F29 -0.00228 -0.00408 -0.01096
F30 0.00099 -0.02114 -0.01693
F31 0.00082 0.00016 0.00266
F32 0.00324 0.00331 -0.00719
Ge1 0.00307 -0.02511 0.02168
Ge2 0.00250 -0.00224 0.00522
Sb1 -0.02109 0.09535 -0.12053
Sb2 -0.00722 0.01149 0.01110
Sb3 0.00207 -0.00746 -0.01188
Bi1 0.00663 0.00559 -0.00819
Bi2 -0.00343 0.01113 -0.00099
Bi3 0.00543 -0.00203 0.01164

F12 moved by 0.01499 0.00058 -0.00017
F1 0.01529 -0.00845 0.00096
F2 0.00197 -0.00096 0.00191
F3 -0.00326 0.01968 0.00199
F4 0.00202 0.00194 -0.00246
F5 0.00147 0.01304 0.01047
F6 -0.01696 -0.00290 0.00144
F7 0.01050 -0.00631 -0.00312
F8 0.00116 -0.01280 0.00100
F9 -0.00283 0.00113 -0.00134
F10 0.01288 0.00732 0.00439
F11 0.00041 0.01327 -0.01113
F12 -0.08214 -0.08048 -0.04214
F13 -0.00289 -0.00152 0.00512
F14 0.00682 0.00534 0.00566
F15 -0.00181 0.00445 0.00771
F16 -0.00337 0.00208 -0.00108
F17 -0.00093 -0.00740 0.00221
F18 -0.00268 0.00138 0.00164
F19 0.00722 -0.01171 0.00618
F20 -0.00768 -0.00520 -0.00924
F21 -0.00431 -0.00563 -0.00270
F22 -0.00361 -0.00650 -0.00601
F23 -0.00627 0.03199 -0.02019
F24 -0.00298 0.00277 0.00207
F25 -0.00330 -0.00198 0.00105
F26 0.00408 0.01911 -0.00357
F27 0.01111 -0.01287 0.02425
F28 0.00279 -0.00120 -0.00044
F29 -0.00239 -0.00254 -0.00728
F30 0.00042 -0.02529 -0.02276
F31 -0.00016 0.00114 -0.00192
F32 0.00269 0.00304 -0.00284
Ge1 0.00020 -0.01885 0.00905
Ge2 0.00315 -0.00167 0.00534
Sb1 -0.00928 0.01355 0.00121
Sb2 -0.00918 0.00728 0.00121
Sb3 0.07043 0.08257 0.04137
Bi1 0.00327 -0.01311 0.00189
Bi2 0.00525 -0.00225 -0.00315
Bi3 0.00290 -0.00144 0.00324

F12 moved by -0.01499 -0.00058 0.00017
F1 0.01436 -0.00810 -0.00117
F2 0.00200 -0.00130 0.00338
F3 -0.01741 0.00627 -0.01995
F4 0.00252 0.00170 -0.00189
F5 0.00036 0.01176 0.01002
F6 -0.01476 -0.00245 0.00106
F7 -0.00033 0.00249 0.00164
F8 0.00117 -0.01297 0.00072
F9 -0.00684 -0.00803 0.00272
F10 0.01058 0.00677 0.00471
F11 -0.00128 0.01310 -0.01121
F12 0.09484 0.09905 0.05341
F13 -0.00440 -0.00130 0.00507
F14 0.00583 0.00586 0.00488
F15 -0.00163 0.00392 0.00683
F16 -0.00382 0.00223 -0.00088
F17 0.00006 -0.00476 0.00214
F18 -0.00319 0.00159 0.00172
F19 0.01579 -0.00626 0.00628
F20 -0.00695 -0.00417 -0.00822
F21 -0.00503 -0.01517 -0.00618
F22 0.00586 0.00323 0.00357
F23 -0.00762 0.03358 -0.02210
F24 -0.01380 -0.00349 -0.00187
F25 -0.00358 -0.00282 0.00209
F26 -0.01271 -0.01195 0.00898
F27 0.00942 -0.01257 0.02425
F28 -0.00097 -0.00560 -0.00223
F29 -0.00081 -0.00587 -0.01035
F30 -0.00320 -0.02465 -0.02229
F31 0.00111 -0.00037 0.00218
F32 0.00361 0.00402 -0.00591
Ge1 0.00200 -0.01987 0.01364
Ge2 0.00154 -0.00304 0.00250
Sb1 0.00914 0.01410 0.00003
Sb2 -0.00652 0.00397 0.00581
Sb3 -0.06576 -0.08176 -0.05008
Bi1 -0.00648 0.01302 0.00580
Bi2 0.00097 0.00623 -0.01063
Bi3 0.00597 0.00363 0.00155

F12 moved by 0.00619 0.01366 0.00021
F1 0.01571 -0.00915 0.00144
F2 0.00145 -0.00007 0.00078
F3 -0.00256 0.01213 -0.00106
F4 0.00292 0.00244 -0.00334
F5 0.00090 0.01533 0.01133
F6 -0.01760 -0.00224 0.00088
F7 -0.00034 -0.00308 0.00027
F8 0.00093 -0.01217 0.00170
F9 0.00131 0.00288 -0.00525
F10 0.01405 0.00807 0.00475
F11 0.00002 0.01446 -0.01221
F12 -0.10879 -0.23520 -0.10457
F13 -0.00329 -0.00218 0.00588
F14 0.00663 0.00514 0.00611
F15 -0.00159 0.00583 0.00829
F16 -0.00495 0.00357 -0.00098
F17 -0.00229 -0.00365 -0.00152
F18 -0.00289 0.00109 0.00221
F19 0.01111 0.01196 -0.00011
F20 -0.00787 -0.00600 -0.00927
F21 -0.00073 0.00139 0.00021
F22 -0.00250 0.00237 0.00841
F23 -0.00704 0.03315 -0.02058
F24 -0.00002 0.00226 0.00242
F25 -0.00337 -0.00061 -0.00048
F26 0.01073 0.01961 -0.00754
F27 0.01089 -0.01375 0.02518
F28 0.01364 0.00773 0.00501
F29 -0.00636 0.00487 -0.00182
F30 0.00003 -0.02680 -0.02357
F31 -0.00227 0.00491 -0.00798
F32 0.00251 0.00169 0.00130
Ge1 0.00174 -0.02369 0.00546
Ge2 0.00607 -0.00579 0.01079
Sb1 -0.00498 0.01542 0.00090
Sb2 -0.00872 0.01163 -0.00337
Sb3 0.09331 0.19662 0.09356
Bi1 -0.00573 -0.02304 0.00054
Bi2 -0.00084 -0.01003 0.00249
Bi3 0.00079 -0.00711 0.00374

F12 moved by -0.00619 -0.01366 -0.00021
F1 0.01392 -0.00739 -0.00165
F2 0.00252 -0.00220 0.00451
F3 -0.01830 0.01347 -0.01719
F4 0.00161 0.00120 -0.00100
F5 0.00091 0.00949 0.00916
F6 -0.01412 -0.00313 0.00159
F7 0.01031 -0.00050 -0.00164
F8 0.00139 -0.01359 0.00000
F9 -0.01112 -0.00988 0.00675
F10 0.00942 0.00600 0.00433
F11 -0.00091 0.01193 -0.01015
F12 0.11347 0.24024 0.10724
F13 -0.00401 -0.00063 0.00430
F14 0.00601 0.00609 0.00442
F15 -0.00185 0.00252 0.00625
F16 -0.00222 0.00073 -0.00098
F17 0.00146 -0.00849 0.00591
F18 -0.00298 0.00191 0.00115
F19 0.01177 -0.02939 0.01246
F20 -0.00676 -0.00338 -0.00817
F21 -0.00861 -0.02224 -0.00908
F22 0.00461 -0.00578 -0.01080
F23 -0.00682 0.03233 -0.02169
F24 -0.01688 -0.00295 -0.00224
F25 -0.00352 -0.00419 0.00363
F26 -0.01917 -0.01262 0.01291
F27 0.00962 -0.01168 0.02333
F28 -0.01212 -0.01474 -0.00783
F29 0.00328 -0.01351 -0.01599
F30 -0.00281 -0.02311 -0.02145
F31 0.00329 -0.00422 0.00845
F32 0.00380 0.00541 -0.01012
Ge1 0.00043 -0.01487 0.01734
Ge2 -0.00142 0.00104 -0.00306
Sb1 0.00494 0.01210 0.00028
Sb2 -0.00696 -0.00048 0.01041
Sb3 -0.08015 -0.18121 -0.09326
Bi1 0.00276 0.02228 0.00705
Bi2 0.00710 0.01414 -0.01618
Bi3 0.00813 0.00931 0.00101

F12 moved by 0.00631 0.00087 0.01358
F1 0.01578 -0.00861 0.00194
F2 0.00169 -0.00090 0.00286
F3 0.00341 0.02121 0.00074
F4 0.00224 0.00176 -0.00228
F5 0.00112 0.01350 0.01075
F6 -0.01625 -0.00284 0.00167
F7 0.00296 -0.00234 -0.00148
F8 0.00106 -0.01266 0.00197
F9 -0.00312 -0.00298 -0.00230
F10 0.01239 0.00726 0.00506
F11 -0.00032 0.01394 -0.01249
F12 -0.07681 -0.12598 -0.10078
F13 -0.00325 -0.00189 0.00642
F14 0.00680 0.00550 0.00639
F15 -0.00148 0.00499 0.00910
F16 -0.00388 0.00263 -0.00085
F17 -0.00048 -0.00932 0.00235
F18 -0.00328 0.00160 0.00268
F19 0.00974 -0.01196 0.00089
F20 -0.00774 -0.00491 -0.00692
F21 -0.00254 -0.00273 -0.00295
F22 -0.00216 0.00951 0.00601
F23 -0.00620 0.03194 -0.01996
F24 -0.00232 0.00265 0.00149
F25 -0.00333 -0.00225 0.00233
F26 -0.00483 0.00550 -0.00418
F27 0.01066 -0.01311 0.02483
F28 0.00483 0.00004 0.00054
F29 -0.00305 -0.00138 -0.00628
F30 -0.00034 -0.02579 -0.02365
F31 -0.00111 0.00196 -0.00438
F32 0.00270 0.00407 0.00050
Ge1 0.00022 -0.01933 0.00638
Ge2 0.00421 -0.00075 0.00472
Sb1 -0.00427 0.01403 0.00245
Sb2 -0.00904 0.00757 -0.00694
Sb3 0.07028 0.11843 0.08974
Bi1 -0.00132 -0.01626 0.00836
Bi2 0.00377 0.00056 -0.00664
Bi3 0.00324 -0.00265 0.00189

F12 moved by -0.00631 -0.00087 -0.01358
F1 0.01386 -0.00794 -0.00215
F2 0.00228 -0.00136 0.00244
F3 -0.02374 0.00483 -0.01867
F4 0.00229 0.00188 -0.00207
F5 0.00071 0.01130 0.00974
F6 -0.01545 -0.00250 0.00083
F7 0.00700 -0.00132 0.00011
F8 0.00126 -0.01312 -0.00025
F9 -0.00651 -0.00379 0.00363
F10 0.01105 0.00683 0.00405
F11 -0.00056 0.01244 -0.00986
F12 0.08684 0.13975 0.11123
F13 -0.00404 -0.00093 0.00377
F14 0.00585 0.00568 0.00414
F15 -0.00195 0.00340 0.00545
F16 -0.00331 0.00168 -0.00112
F17 -0.00037 -0.00288 0.00201
F18 -0.00257 0.00137 0.00068
F19 0.01325 -0.00602 0.01156
F20 -0.00687 -0.00444 -0.01056
F21 -0.00678 -0.01804 -0.00593
F22 0.00425 -0.01250 -0.00828
F23 -0.00770 0.03363 -0.02232
F24 -0.01450 -0.00338 -0.00126
F25 -0.00356 -0.00255 0.00082
F26 -0.00415 0.00112 0.00973
F27 0.00987 -0.01234 0.02369
F28 -0.00303 -0.00686 -0.00323
F29 -0.00015 -0.00705 -0.01135
F30 -0.00244 -0.02414 -0.02139
F31 0.00207 -0.00120 0.00467
F32 0.00361 0.00292 -0.00936
Ge1 0.00199 -0.01939 0.01629
Ge2 0.00049 -0.00398 0.00310
Sb1 0.00417 0.01360 -0.00125
Sb2 -0.00670 0.00368 0.01403
Sb3 -0.06266 -0.11281 -0.09779
Bi1 -0.00179 0.01616 -0.00081
Bi2 0.00241 0.00344 -0.00722
Bi3 0.00559 0.00482 0.00294

F13 moved by 0.01499 0.00058 -0.00017
F1 0.02287 -0.00431 -0.01441
F2 0.00065 0.00271 0.00424
F3 -0.00437 0.01212 -0.00607
F4 0.00187 0.00160 -0.00238
F5 0.00099 0.01245 0.01034
F6 -0.01623 -0.00316 0.00102
F7 0.00485 -0.00186 -0.00057
F8 0.00086 -0.01342 0.00095
F9 -0.00462 -0.00412 0.00029
F10 0.01229 0.00709 0.00466
F11 -0.00053 0.01321 -0.01105
F12 0.00713 0.01075 0.00641
F13 -0.05983 -0.05074 0.07748
F14 0.00387 0.01706 0.00353
F15 -0.00115 0.00343 0.00730
F16 -0.00342 0.00286 -0.00084
F17 -0.00010 -0.00574 0.00222
F18 -0.00183 -0.01416 0.01004
F19 0.01166 -0.00872 0.00571
F20 -0.01152 -0.00411 -0.00328
F21 -0.00392 -0.01041 -0.00429
F22 0.00579 -0.00083 -0.00337
F23 -0.00636 0.03206 -0.02176
F24 -0.00808 -0.00020 -0.00015
F25 -0.00301 -0.00157 0.00167
F26 -0.00445 0.00306 0.00365
F27 0.01070 -0.01272 0.02454
F28 0.00106 -0.00328 -0.00127
F29 -0.00150 -0.00448 -0.00906
F30 -0.00182 -0.02478 -0.02179
F31 0.00036 0.00075 -0.00016
F32 0.00171 0.00510 -0.00638
Ge1 -0.00031 -0.01740 0.01220
Ge2 0.00175 -0.00473 0.00422
Sb1 -0.00058 0.01388 0.00042
Sb2 0.03906 0.04824 -0.06813
Sb3 -0.00351 0.00078 -0.00563
Bi1 -0.00202 -0.00047 0.00504
Bi2 0.00345 0.00108 -0.00788
Bi3 0.00821 0.00301 0.00253

F13 moved by -0.01499 -0.00058 0.00017
F1 0.00652 -0.01231 0.01463
F2 0.00327 -0.00502 0.00104
F3 -0.01668 0.01368 -0.01232
F4 0.00266 0.00205 -0.00197
F5 0.00085 0.01237 0.01015
F6 -0.01549 -0.00218 0.00147
F7 0.00517 -0.00182 -0.00084
F8 0.00147 -0.01234 0.00077
F9 -0.00502 -0.00270 0.00104
F10 0.01117 0.00700 0.00445
F11 -0.00034 0.01317 -0.01130
F12 0.00563 0.01073 0.00631
F13 0.05145 0.04776 -0.06691
F14 0.00882 -0.00595 0.00701
F15 -0.00228 0.00496 0.00724
F16 -0.00377 0.00146 -0.00112
F17 -0.00076 -0.00644 0.00212
F18 -0.00406 0.01697 -0.00658
F19 0.01139 -0.00915 0.00673
F20 -0.00314 -0.00527 -0.01425
F21 -0.00538 -0.01031 -0.00456
F22 -0.00340 -0.00233 0.00088
F23 -0.00752 0.03350 -0.02052
F24 -0.00858 -0.00042 0.00043
F25 -0.00387 -0.00323 0.00148
F26 -0.00445 0.00367 0.00192
F27 0.00983 -0.01273 0.02397
F28 0.00072 -0.00355 -0.00142
F29 -0.00171 -0.00394 -0.00858
F30 -0.00094 -0.02515 -0.02324
F31 0.00058 0.00003 0.00042
F32 0.00459 0.00198 -0.00243
Ge1 0.00252 -0.02132 0.01049
Ge2 0.00296 0.00001 0.00357
Sb1 0.00039 0.01374 0.00082
Sb2 -0.05332 -0.03646 0.07449
Sb3 0.00838 -0.00265 -0.00444
Bi1 -0.00101 0.00018 0.00266
Bi2 0.00272 0.00293 -0.00586
Bi3 0.00065 -0.00091 0.00224

F13 moved by 0.00619 0.01366 0.00021
F1 0.01742 -0.01159 -0.00552
F2 0.00413 0.01749 0.01033
F3 -0.00771 0.01177 -0.00775
F4 -0.00070 0.00313 -0.00207
F5 0.00062 0.01309 0.01040
F6 -0.01689 -0.00264 0.00124
F7 0.00492 -0.00198 -0.00081
F8 0.00092 -0.01127 0.00008
F9 -0.00550 -0.00358 0.00137
F10 0.01282 0.00737 0.00467
F11 -0.00041 0.01304 -0.01037
F12 0.00662 0.01004 0.00602
F13 -0.06200 -0.16051 0.17625
F14 0.01025 0.02670 0.00050
F15 -0.00153 0.00491 0.00688
F16 -0.00128 0.00400 -0.00108
F17 0.00001 -0.00523 0.00241
F18 -0.01027 0.00766 -0.00458
F19 0.01157 -0.00874 0.00588
F20 -0.00860 -0.00807 -0.00116
F21 -0.00448 -0.00829 -0.00345
F22 0.00465 -0.00129 -0.00284
F23 -0.00661 0.03224 -0.02166
F24 -0.00821 -0.00028 -0.00011
F25 -0.00245 0.00042 0.00208
F26 -0.00452 0.00309 0.00333
F27 0.01025 -0.01289 0.02386
F28 0.00154 -0.00250 -0.00091
F29 -0.00160 -0.00397 -0.00933
F30 -0.00122 -0.02529 -0.02054
F31 0.00017 0.00224 -0.00092
F32 0.00327 0.00513 -0.00874
Ge1 0.00069 -0.02008 0.01270
Ge2 0.00122 -0.01187 0.00567
Sb1 -0.00006 0.01446 0.00064
Sb2 0.04238 0.13442 -0.16150
Sb3 -0.00042 0.00019 -0.00416
Bi1 -0.00135 -0.00212 0.00545
Bi2 0.00288 -0.00076 -0.01107
Bi3 0.00946 -0.00846 -0.00118

F13 moved by -0.00619 -0.01366 -0.00021
F1 0.01218 -0.00483 0.00533
F2 -0.00011 -0.01907 -0.00465
F3 -0.01317 0.01405 -0.01056
F4 0.00521 0.00052 -0.00228
F5 0.00121 0.01173 0.01010
F6 -0.01483 -0.00271 0.00125
F7 0.00510 -0.00170 -0.00059
F8 0.00141 -0.01450 0.00165
F9 -0.00414 -0.00323 -0.00004
F10 0.01065 0.00671 0.00444
F11 -0.00046 0.01335 -0.01200
F12 0.00615 0.01145 0.00671
F13 0.05538 0.15996 -0.17489
F14 0.00212 -0.01634 0.01024
F15 -0.00190 0.00346 0.00768
F16 -0.00589 0.00030 -0.00089
F17 -0.00089 -0.00694 0.00193
F18 0.00459 -0.00467 0.00801
F19 0.01148 -0.00914 0.00657
F20 -0.00602 -0.00133 -0.01635
F21 -0.00483 -0.01246 -0.00541
F22 -0.00233 -0.00192 0.00038
F23 -0.00727 0.03330 -0.02062
F24 -0.00846 -0.00034 0.00039
F25 -0.00443 -0.00519 0.00110
F26 -0.00438 0.00363 0.00226
F27 0.01028 -0.01255 0.02465
F28 0.00025 -0.00432 -0.00178
F29 -0.00161 -0.00445 -0.00831
F30 -0.00155 -0.02462 -0.02451
F31 0.00076 -0.00145 0.00116
F32 0.00303 0.00197 -0.00007
Ge1 0.00150 -0.01860 0.00998
Ge2 0.00351 0.00711 0.00218
Sb1 -0.00014 0.01311 0.00059
Sb2 -0.05867 -0.12555 0.17683
Sb3 0.00529 -0.00199 -0.00597
Bi1 -0.00168 0.00180 0.00227
Bi2 0.00330 0.00480 -0.00275
Bi3 -0.00069 0.01064 0.00600

F13 moved by 0.00631 0.00087 0.01358
F1 0.01039 -0.00949 -0.00209
F2 0.00232 0.00637 0.00234
F3 -0.00516 0.01252 -0.00694
F4 0.00251 0.00131 -0.00296
F5 0.00074 0.01319 0.01100
F6 -0.01640 -0.00255 0.00141
F7 0.00613 -0.00130 0.00013
F8 0.00103 -0.01374 0.00060
F9 -0.00510 -0.00289 0.00052
F10 0.01233 0.00722 0.00473
F11 -0.00061 0.01433 -0.01146
F12 0.00670 0.01148 0.00765
F13 0.03010 0.12937 -0.24449
F14 0.00632 0.01041 -0.00069
F15 -0.00170 0.00413 0.00660
F16 -0.00381 0.00199 -0.00147
F17 -0.00036 -0.00600 0.00179
F18 0.00081 -0.01445 0.00351
F19 0.01135 -0.00934 0.00730
F20 -0.00710 0.00008 0.00873
F21 -0.00429 -0.01204 -0.00477
F22 0.00123 -0.00196 -0.00146
F23 -0.00715 0.03276 -0.02039
F24 -0.00933 0.00019 0.00106
F25 -0.00330 -0.00199 0.00092
F26 -0.00436 0.00301 0.00537
F27 0.01109 -0.01301 0.02654
F28 0.00180 -0.00267 -0.00018
F29 -0.00167 -0.00405 -0.00803
F30 -0.00005 -0.02057 -0.01427
F31 0.00042 -0.00084 0.00000
F32 0.00196 0.00028 -0.00027
Ge1 0.00119 -0.01911 0.01017
Ge2 0.00233 -0.00146 0.00765
Sb1 -0.00120 0.00956 -0.00644
Sb2 -0.04670 -0.12226 0.22986
Sb3 0.00016 0.00152 -0.01021
Bi1 -0.00143 0.00018 0.00079
Bi2 0.00266 -0.00393 -0.01019
Bi3 0.00615 0.00376 0.00763

F13 moved by -0.00631 -0.00087 -0.01358
F1 0.01918 -0.00700 0.00175
F2 0.00164 -0.00854 0.00291
F3 -0.01583 0.01329 -0.01139
F4 0.00203 0.00233 -0.00139
F5 0.00109 0.01163 0.00949
F6 -0.01532 -0.00280 0.00107
F7 0.00387 -0.00240 -0.00153
F8 0.00130 -0.01202 0.00112
F9 -0.00455 -0.00393 0.00083
F10 0.01115 0.00687 0.00436
F11 -0.00025 0.01203 -0.01087
F12 0.00606 0.01001 0.00509
F13 -0.03296 -0.12410 0.24558
F14 0.00634 0.00090 0.01116
F15 -0.00174 0.00424 0.00794
F16 -0.00338 0.00233 -0.00048
F17 -0.00050 -0.00617 0.00256
F18 -0.00654 0.01709 -0.00020
F19 0.01169 -0.00854 0.00516
F20 -0.00749 -0.00928 -0.02550
F21 -0.00503 -0.00869 -0.00408
F22 0.00101 -0.00125 -0.00095
F23 -0.00672 0.03279 -0.02190
F24 -0.00731 -0.00082 -0.00078
F25 -0.00358 -0.00280 0.00221
F26 -0.00456 0.00373 0.00023
F27 0.00945 -0.01243 0.02194
F28 -0.00001 -0.00415 -0.00250
F29 -0.00154 -0.00437 -0.00961
F30 -0.00276 -0.02950 -0.03108
F31 0.00053 0.00162 0.00026
F32 0.00432 0.00680 -0.00855
Ge1 0.00101 -0.01959 0.01255
Ge2 0.00235 -0.00323 0.00014
Sb1 0.00099 0.01810 0.00767
Sb2 0.02661 0.12552 -0.21373
Sb3 0.00479 -0.00338 0.00003
Bi1 -0.00160 -0.00047 0.00688
Bi2 0.00352 0.00783 -0.00353
Bi3 0.00275 -0.00164 -0.00285

F14 moved by 0.01499 0.00058 -0.00017
F1 0.01352 -0.01910 -0.00603
F2 0.00274 -0.00003 0.00282
F3 -0.00762 0.00954 -0.00679
F4 0.00887 0.00223 -0.00197
F5 0.00133 0.01227 0.01023
F6 -0.01500 -0.00296 0.00153
F7 0.00482 -0.00180 -0.00020
F8 0.00076 -0.01487 0.00250
F9 -0.00297 -0.00209 -0.00141
F10 0.01081 0.00712 0.00474
F11 -0.00136 0.01382 -0.01128
F12 0.00686 0.01083 0.00664
F13 -0.00594 0.00503 0.00598
F14 -0.12671 -0.06073 -0.05663
F15 -0.00202 0.00055 0.01144
F16 -0.00421 0.00796 0.00098
F17 0.00591 -0.00292 0.00572
F18 0.02985 0.01280 0.01764
F19 0.01133 -0.00894 0.00557
F20 -0.00770 -0.00252 -0.00677
F21 -0.00526 -0.01857 -0.00895
F22 0.00164 -0.00195 -0.00151
F23 -0.00666 0.03226 -0.02094
F24 -0.00803 -0.00032 -0.00015
F25 0.00217 0.00402 -0.00172
F26 -0.00453 0.00295 0.00267
F27 0.01097 -0.01277 0.02513
F28 0.00109 -0.00311 -0.00165
F29 -0.00167 -0.00424 -0.00836
F30 -0.00162 -0.02502 -0.02219
F31 0.00137 0.00119 0.00043
F32 -0.00100 0.00359 -0.00495
Ge1 0.00108 -0.01797 0.00834
Ge2 -0.00649 -0.00942 0.00307
Sb1 -0.00055 0.01407 -0.00110
Sb2 0.06261 0.07792 0.05370
Sb3 0.00164 0.00461 -0.00519
Bi1 -0.00364 -0.00092 0.00353
Bi2 0.00229 -0.00063 -0.00499
Bi3 0.03129 -0.01188 0.00010

F14 moved by -0.01499 -0.00058 0.00017
F1 0.01613 0.00262 0.00586
F2 0.00122 -0.00225 0.00246
F3 -0.01327 0.01633 -0.01155
F4 -0.00437 0.00141 -0.00238
F5 0.00051 0.01255 0.01027
F6 -0.01673 -0.00239 0.00096
F7 0.00519 -0.00188 -0.00120
F8 0.00155 -0.01089 -0.00077
F9 -0.00669 -0.00473 0.00275
F10 0.01266 0.00697 0.00437
F11 0.00049 0.01257 -0.01106
F12 0.00590 0.01066 0.00608
F13 -0.00144 -0.00783 0.00418
F14 0.13797 0.07097 0.06547
F15 -0.00142 0.00779 0.00315
F16 -0.00297 -0.00371 -0.00296
F17 -0.00701 -0.00935 -0.00154
F18 -0.03420 -0.00934 -0.01354
F19 0.01171 -0.00895 0.00689
F20 -0.00697 -0.00690 -0.01074
F21 -0.00406 -0.00224 0.00006
F22 0.00061 -0.00126 -0.00093
F23 -0.00722 0.03328 -0.02134
F24 -0.00862 -0.00030 0.00044
F25 -0.00918 -0.00898 0.00500
F26 -0.00438 0.00377 0.00290
F27 0.00957 -0.01267 0.02340
F28 0.00070 -0.00371 -0.00104
F29 -0.00153 -0.00418 -0.00928
F30 -0.00115 -0.02491 -0.02284
F31 -0.00044 -0.00043 -0.00019
F32 0.00724 0.00344 -0.00394
Ge1 0.00112 -0.02074 0.01433
Ge2 0.01124 0.00481 0.00476
Sb1 0.00034 0.01352 0.00228
Sb2 -0.07867 -0.06478 -0.04517
Sb3 0.00329 -0.00643 -0.00492
Bi1 0.00062 0.00061 0.00424
Bi2 0.00389 0.00466 -0.00879
Bi3 -0.02165 0.01289 0.00435

F14 moved by 0.00619 0.01366 0.00021
F1 0.00964 -0.00024 0.00712
F2 0.00272 0.00324 0.00170
F3 -0.01237 0.01447 -0.01088
F4 -0.00577 0.00080 -0.00390
F5 0.00116 0.01195 0.01068
F6 -0.01681 -0.00158 0.00097
F7 0.00511 -0.00270 0.00033
F8 -0.00179 -0.00940 -0.00354
F9 -0.00859 -0.00741 0.00535
F10 0.01231 0.00798 0.00401
F11 -0.00059 0.01146 -0.00670
F12 0.00637 0.01043 0.00653
F13 0.00522 0.01833 0.00443
F14 -0.10570 -0.18967 -0.10550
F15 -0.00163 0.00926 0.00291
F16 0.00212 0.01427 0.00278
F17 0.00467 -0.00571 0.00602
F18 0.02089 -0.00322 0.00928
F19 0.01191 -0.00822 0.00645
F20 -0.00361 0.00286 -0.00166
F21 -0.00365 -0.00127 0.00030
F22 0.00207 -0.00039 -0.00185
F23 -0.00771 0.03457 -0.02119
F24 -0.00830 -0.00123 0.00097
F25 0.00204 0.00336 -0.00385
F26 -0.00481 0.00449 0.00325
F27 0.01084 -0.01335 0.02553
F28 0.00120 -0.00316 -0.00084
F29 -0.00172 -0.00356 -0.00942
F30 -0.00159 -0.02628 -0.02292
F31 0.00148 0.00104 0.00197
F32 0.00204 -0.00214 0.00417
Ge1 0.00303 -0.02574 0.01541
Ge2 -0.00534 -0.00983 0.00315
Sb1 -0.00066 0.01993 -0.00456
Sb2 0.06014 0.15431 0.08608
Sb3 0.00130 -0.00734 -0.00514
Bi1 -0.00067 0.00297 -0.00361
Bi2 0.00162 -0.00524 -0.00599
Bi3 0.02343 0.00198 0.00214

F14 moved by -0.00619 -0.01366 -0.00021
F1 0.01978 -0.01621 -0.00720
F2 0.00123 -0.00550 0.00361
F3 -0.00849 0.01134 -0.00742
F4 0.01033 0.00285 -0.00044
F5 0.00067 0.01287 0.00982
F6 -0.01493 -0.00377 0.00151
F7 0.00491 -0.00098 -0.00173
F8 0.00416 -0.01637 0.00530
F9 -0.00103 0.00062 -0.00405
F10 0.01117 0.00611 0.00509
F11 -0.00027 0.01495 -0.01566
F12 0.00640 0.01107 0.00620
F13 -0.01216 -0.02038 0.00561
F14 0.11317 0.19066 0.10704
F15 -0.00181 -0.00084 0.01158
F16 -0.00951 -0.01055 -0.00496
F17 -0.00565 -0.00645 -0.00175
F18 -0.02635 0.00592 -0.00580
F19 0.01114 -0.00967 0.00601
F20 -0.01101 -0.01224 -0.01579
F21 -0.00567 -0.01943 -0.00912
F22 0.00021 -0.00283 -0.00059
F23 -0.00617 0.03097 -0.02109
F24 -0.00836 0.00061 -0.00069
F25 -0.00911 -0.00827 0.00716
F26 -0.00410 0.00223 0.00236
F27 0.00969 -0.01210 0.02299
F28 0.00060 -0.00366 -0.00184
F29 -0.00148 -0.00486 -0.00821
F30 -0.00118 -0.02366 -0.02211
F31 -0.00056 -0.00025 -0.00174
F32 0.00419 0.00906 -0.01299
Ge1 -0.00082 -0.01296 0.00731
Ge2 0.01016 0.00507 0.00466
Sb1 0.00047 0.00766 0.00574
Sb2 -0.07081 -0.13229 -0.06992
Sb3 0.00356 0.00551 -0.00501
Bi1 -0.00235 -0.00330 0.01135
Bi2 0.00455 0.00923 -0.00784
Bi3 -0.01456 -0.00019 0.00261

F14 moved by 0.00631 0.00087 0.01358
F1 0.01203 -0.00341 -0.00054
F2 0.00246 0.00046 0.00158
F3 -0.00794 0.01045 -0.00759
F4 -0.00125 0.00113 -0.00341
F5 0.00106 0.01250 0.01124
F6 -0.01550 -0.00250 0.00122
F7 0.00630 -0.00193 0.00071
F8 0.00387 -0.01842 0.00059
F9 -0.00674 -0.00410 0.00270
F10 0.01150 0.00708 0.00437
F11 -0.00169 0.01392 -0.00585
F12 0.00692 0.01145 0.00742
F13 -0.00565 -0.00209 0.00039
F14 -0.10720 -0.11398 -0.12334
F15 -0.00159 0.00632 0.00386
F16 -0.00065 0.00954 0.00002
F17 0.00570 -0.00393 0.00545
F18 0.02425 0.00670 0.00417
F19 0.01169 -0.00873 0.00674
F20 -0.00491 0.00090 -0.00504
F21 -0.00432 -0.00882 -0.00318
F22 0.00195 -0.00126 -0.00153
F23 -0.00734 0.03336 -0.02097
F24 -0.00964 -0.00064 0.00127
F25 -0.00354 -0.00182 -0.00122
F26 -0.00463 0.00336 0.00408
F27 0.01084 -0.01301 0.02584
F28 0.00084 -0.00331 -0.00085
F29 -0.00170 -0.00403 -0.00812
F30 -0.00163 -0.02531 -0.02049
F31 0.00154 0.00053 0.00202
F32 0.00535 0.00545 0.01676
Ge1 0.00169 -0.01830 0.01229
Ge2 -0.00376 -0.00787 0.00616
Sb1 -0.00029 0.01613 -0.00891
Sb2 0.05466 0.11356 0.10196
Sb3 0.00003 -0.00163 -0.00768
Bi1 -0.00101 0.00245 -0.00599
Bi2 0.00264 -0.00123 -0.00729
Bi3 0.02565 -0.00899 0.01116

F14 moved by -0.00631 -0.00087 -0.01358
F1 0.01751 -0.01312 0.00027
F2 0.00150 -0.00272 0.00370
F3 -0.01298 0.01544 -0.01074
F4 0.00571 0.00249 -0.00095
F5 0.00078 0.01230 0.00923
F6 -0.01622 -0.00285 0.00126
F7 0.00372 -0.00175 -0.00211
F8 -0.00150 -0.00746 0.00119
F9 -0.00295 -0.00276 -0.00132
F10 0.01198 0.00701 0.00472
F11 0.00087 0.01240 -0.01664
F12 0.00585 0.01006 0.00532
F13 -0.00169 -0.00083 0.00971
F14 0.11649 0.11718 0.12977
F15 -0.00184 0.00209 0.01063
F16 -0.00657 -0.00539 -0.00197
F17 -0.00677 -0.00833 -0.00116
F18 -0.02930 -0.00358 -0.00087
F19 0.01136 -0.00915 0.00573
F20 -0.00974 -0.01029 -0.01246
F21 -0.00498 -0.01179 -0.00560
F22 0.00030 -0.00194 -0.00090
F23 -0.00654 0.03219 -0.02132
F24 -0.00702 0.00002 -0.00099
F25 -0.00331 -0.00294 0.00435
F26 -0.00428 0.00338 0.00151
F27 0.00970 -0.01243 0.02267
F28 0.00094 -0.00353 -0.00184
F29 -0.00150 -0.00440 -0.00952
F30 -0.00114 -0.02460 -0.02458
F31 -0.00060 0.00022 -0.00175
F32 0.00101 0.00170 -0.02475
Ge1 0.00052 -0.02039 0.01045
Ge2 0.00853 0.00322 0.00158
Sb1 0.00008 0.01146 0.01022
Sb2 -0.06740 -0.09434 -0.09089
Sb3 0.00485 -0.00029 -0.00249
Bi1 -0.00197 -0.00268 0.01360
Bi2 0.00353 0.00520 -0.00645
Bi3 -0.01694 0.01121 -0.00664

F15 moved by 0.01499 0.00058 -0.00017
F1 0.01832 -0.01329 0.00059
F2 0.00318 -0.00105 0.00268
F3 -0.01097 0.01292 -0.00944
F4 0.00410 0.00390 -0.00348
F5 0.00134 0.01262 0.01033
F6 0.01073 0.00682 0.02643
F7 0.00492 -0.00178 -0.00076
F8 -0.00784 -0.02062 -0.00163
F9 -0.00551 -0.00377 0.00143
F10 0.03968 0.00378 -0.01899
F11 -0.00069 0.01352 -0.01204
F12 0.00629 0.01098 0.00666
F13 -0.00311 -0.00141 0.00488
F14 0.00583 0.00618 0.00573
F15 -0.06609 0.00716 0.00941
F16 -0.00146 0.00005 0.00037
F17 0.00011 -0.00620 0.00199
F18 -0.00268 0.00117 0.00174
F19 0.01187 -0.00932 0.00672
F20 -0.00648 -0.00436 -0.00842
F21 -0.00650 -0.01095 -0.00790
F22 0.00139 -0.00004 0.00209
F23 -0.01048 0.03228 -0.02072
F24 -0.00826 -0.00028 0.00016
F25 -0.00263 -0.00250 0.00166
F26 -0.00402 0.00322 0.00244
F27 0.01013 -0.01240 0.02394
F28 0.00160 -0.00343 -0.00143
F29 -0.00291 -0.00431 -0.00904
F30 -0.00142 -0.02490 -0.02263
F31 0.00097 0.00046 -0.00013
F32 0.00348 0.00289 -0.00367
Ge1 0.02620 -0.01820 0.00950
Ge2 -0.00343 -0.00194 0.00481
Sb1 0.00010 0.01278 0.00120
Sb2 -0.01147 0.00700 0.00303
Sb3 0.00508 0.00011 -0.00631
Bi1 -0.00133 0.00011 0.00411
Bi2 -0.01373 0.00254 -0.00695
Bi3 0.01569 0.00024 0.00163

F15 moved by -0.01499 -0.00058 0.00017
F1 0.01136 -0.00339 -0.00077
F2 0.00078 -0.00120 0.00262
F3 -0.00989 0.01290 -0.00888
F4 0.00050 -0.00019 -0.00089
F5 0.00049 0.01222 0.01017
F6 -0.04198 -0.01191 -0.02321
F7 0.00510 -0.00191 -0.00064
F8 0.01028 -0.00554 0.00326
F9 -0.00417 -0.00306 -0.00007
F10 -0.01677 0.01038 0.02884
F11 -0.00017 0.01286 -0.01029
F12 0.00647 0.01050 0.00607
F13 -0.00418 -0.00141 0.00532
F14 0.00683 0.00500 0.00480
F15 0.06255 0.00193 0.00522
F16 -0.00581 0.00432 -0.00238
F17 -0.00098 -0.00597 0.00234
F18 -0.00319 0.00178 0.00162
F19 0.01117 -0.00857 0.00574
F20 -0.00815 -0.00502 -0.00905
F21 -0.00283 -0.00979 -0.00097
F22 0.00084 -0.00322 -0.00459
F23 -0.00341 0.03329 -0.02167
F24 -0.00840 -0.00034 0.00012
F25 -0.00425 -0.00229 0.00150
F26 -0.00489 0.00351 0.00315
F27 0.01041 -0.01304 0.02457
F28 0.00020 -0.00337 -0.00125
F29 -0.00028 -0.00413 -0.00864
F30 -0.00135 -0.02503 -0.02241
F31 -0.00003 0.00031 0.00037
F32 0.00282 0.00414 -0.00508
Ge1 -0.02394 -0.02077 0.01190
Ge2 0.00813 -0.00279 0.00303
Sb1 -0.00031 0.01482 0.00002
Sb2 -0.00424 0.00432 0.00399
Sb3 -0.00016 -0.00192 -0.00377
Bi1 -0.00170 -0.00041 0.00360
Bi2 0.01991 0.00142 -0.00684
Bi3 -0.00678 0.00158 0.00316

F15 moved by 0.00619 0.01366 0.00021
F1 0.00862 -0.00300 -0.00014
F2 0.00266 -0.00239 0.00333
F3 -0.01090 0.01347 -0.00810
F4 0.00633 0.00229 -0.00282
F5 0.00139 0.01217 0.00961
F6 0.00006 -0.00332 0.01703
F7 0.00538 -0.00095 -0.00107
F8 -0.00916 0.02459 0.02294
F9 0.00280 -0.00097 -0.00684
F10 0.02753 -0.00019 -0.00653
F11 -0.00231 0.01561 -0.01727
F12 0.00654 0.01240 0.00712
F13 -0.00415 -0.00037 0.00520
F14 0.00272 0.01223 0.00867
F15 -0.02207 -0.10602 -0.05964
F16 -0.00503 0.00037 -0.00044
F17 0.00002 -0.00579 0.00196
F18 -0.00310 0.00549 0.00326
F19 0.01153 -0.00969 0.00701
F20 -0.00751 -0.00411 -0.00866
F21 -0.00605 -0.01459 -0.00467
F22 0.00243 0.00027 0.00399
F23 -0.00951 0.03408 -0.03335
F24 -0.00866 0.00054 -0.00056
F25 -0.00308 -0.00296 0.00233
F26 -0.00424 0.00304 0.00302
F27 0.01048 -0.01136 0.02326
F28 0.00068 -0.00444 -0.00204
F29 -0.00167 -0.00745 -0.00844
F30 -0.00131 -0.02370 -0.02295
F31 0.00080 -0.00015 -0.00013
F32 0.00217 0.00627 -0.00486
Ge1 0.00977 0.02825 0.06644
Ge2 -0.00110 -0.00012 0.00373
Sb1 -0.00051 0.00767 0.00519
Sb2 -0.00303 -0.00474 0.00130
Sb3 0.00461 -0.00071 -0.01225
Bi1 -0.00327 0.00013 0.00618
Bi2 -0.00587 0.00525 -0.00682
Bi3 0.00602 0.02293 0.00599

F15 moved by -0.00619 -0.01366 -0.00021
F1 0.02109 -0.01358 -0.00005
F2 0.00131 0.00013 0.00198
F3 -0.00996 0.01235 -0.01023
F4 -0.00172 0.00138 -0.00155
F5 0.00045 0.01261 0.01086
F6 -0.03169 -0.00216 -0.01433
F7 0.00463 -0.00273 -0.00034
F8 0.01099 -0.04927 -0.02033
F9 -0.01234 -0.00582 0.00808
F10 -0.00381 0.01437 0.01551
F11 0.00141 0.01081 -0.00518
F12 0.00622 0.00910 0.00560
F13 -0.00315 -0.00243 0.00499
F14 0.00988 -0.00096 0.00191
F15 0.01925 0.11234 0.07407
F16 -0.00217 0.00392 -0.00151
F17 -0.00089 -0.00639 0.00238
F18 -0.00277 -0.00249 0.00013
F19 0.01151 -0.00818 0.00542
F20 -0.00711 -0.00523 -0.00879
F21 -0.00326 -0.00614 -0.00413
F22 -0.00023 -0.00352 -0.00655
F23 -0.00434 0.03153 -0.00893
F24 -0.00800 -0.00116 0.00084
F25 -0.00380 -0.00185 0.00084
F26 -0.00466 0.00370 0.00255
F27 0.01006 -0.01408 0.02526
F28 0.00109 -0.00241 -0.00067
F29 -0.00152 -0.00104 -0.00923
F30 -0.00146 -0.02622 -0.02210
F31 0.00014 0.00091 0.00038
F32 0.00412 0.00079 -0.00388
Ge1 -0.00797 -0.06760 -0.04358
Ge2 0.00579 -0.00455 0.00407
Sb1 0.00030 0.01991 -0.00391
Sb2 -0.01265 0.01591 0.00568
Sb3 0.00028 -0.00117 0.00223
Bi1 0.00022 -0.00037 0.00155
Bi2 0.01203 -0.00124 -0.00692
Bi3 0.00269 -0.01918 -0.00212

F15 moved by 0.00631 0.00087 0.01358
F1 0.01721 -0.01165 -0.00186
F2 0.00236 -0.00014 -0.00003
F3 -0.01093 0.01421 -0.00778
F4 -0.00127 0.00244 -0.00394
F5 0.00101 0.01508 0.01210
F6 0.02575 0.01057 0.02723
F7 0.00471 -0.00200 0.00014
F8 -0.00707 0.02030 -0.00246
F9 -0.01364 -0.00548 0.01023
F10 -0.00537 0.00856 0.00860
F11 0.00106 0.01109 -0.00540
F12 0.00674 0.01173 0.00811
F13 -0.00342 -0.00176 0.00435
F14 0.00990 0.00010 0.00076
F15 -0.02653 -0.06596 -0.22942
F16 0.00213 0.00041 -0.00072
F17 0.00007 -0.00635 0.00261
F18 -0.00248 -0.00159 -0.00203
F19 0.01309 -0.01017 0.01101
F20 -0.00725 -0.00635 -0.01014
F21 -0.00631 -0.00946 0.01577
F22 0.00382 0.00203 0.00474
F23 -0.00699 0.02539 -0.00393
F24 -0.00801 -0.00096 0.00112
F25 -0.00374 -0.00171 -0.00159
F26 -0.00516 0.00270 0.00649
F27 0.00970 -0.01351 0.02435
F28 0.00222 -0.00092 0.00207
F29 -0.00382 0.00173 -0.00316
F30 -0.00181 -0.02618 -0.02142
F31 0.00073 0.00052 0.00135
F32 0.00309 0.00430 -0.00475
Ge1 0.01113 0.00058 0.17170
Ge2 -0.00065 -0.00305 0.00796
Sb1 0.00067 0.01721 -0.00596
Sb2 -0.00945 0.00980 0.01133
Sb3 0.00010 -0.00861 -0.02175
Bi1 0.00203 -0.00421 -0.00486
Bi2 -0.00364 -0.00047 -0.00969
Bi3 0.01001 0.02176 0.00885

F15 moved by -0.00631 -0.00087 -0.01358
F1 0.01240 -0.00489 0.00163
F2 0.00159 -0.00212 0.00531
F3 -0.00992 0.01159 -0.01052
F4 0.00578 0.00117 -0.00039
F5 0.00082 0.00975 0.00840
F6 -0.05597 -0.01542 -0.02387
F7 0.00531 -0.00168 -0.00154
F8 0.00921 -0.04589 0.00388
F9 0.00399 -0.00135 -0.00890
F10 0.02889 0.00551 0.00029
F11 -0.00191 0.01527 -0.01690
F12 0.00602 0.00975 0.00461
F13 -0.00388 -0.00105 0.00585
F14 0.00274 0.01109 0.00978
F15 0.02338 0.07033 0.22881
F16 -0.00941 0.00397 -0.00126
F17 -0.00094 -0.00583 0.00174
F18 -0.00339 0.00458 0.00542
F19 0.00995 -0.00771 0.00143
F20 -0.00739 -0.00304 -0.00734
F21 -0.00279 -0.01125 -0.02542
F22 -0.00169 -0.00539 -0.00732
F23 -0.00691 0.03988 -0.03791
F24 -0.00865 0.00033 -0.00084
F25 -0.00315 -0.00308 0.00473
F26 -0.00374 0.00401 -0.00092
F27 0.01083 -0.01194 0.02415
F28 -0.00042 -0.00589 -0.00476
F29 0.00060 -0.01013 -0.01452
F30 -0.00096 -0.02377 -0.02362
F31 0.00021 0.00025 -0.00109
F32 0.00320 0.00275 -0.00402
Ge1 -0.01026 -0.03590 -0.13330
Ge2 0.00542 -0.00167 -0.00018
Sb1 -0.00086 0.01044 0.00719
Sb2 -0.00618 0.00143 -0.00431
Sb3 0.00481 0.00691 0.01169
Bi1 -0.00507 0.00392 0.01256
Bi2 0.00959 0.00444 -0.00403
Bi3 -0.00129 -0.01938 -0.00450

F16 moved by 0.01499 0.00058 -0.00017
F1 0.01491 -0.00770 0.00021
F2 0.02391 0.01630 -0.02461
F3 -0.01011 0.01121 -0.00912
F4 0.03532 -0.00021 -0.00254
F5 0.00205 0.01065 0.00810
F6 -0.01215 -0.00279 0.00181
F7 0.00343 -0.00181 -0.00043
F8 -0.00013 -0.01541 0.00768
F9 0.00958 0.00221 -0.01439
F10 0.00816 0.00675 0.00548
F11 0.00089 0.01964 -0.02057
F12 0.00666 0.00921 0.00605
F13 -0.00355 0.00117 0.00464
F14 0.00561 0.01268 0.00868
F15 0.00055 0.00140 0.01275
F16 -0.24325 0.02024 0.05149
F17 0.01950 -0.02778 0.01107
F18 -0.00415 0.00853 0.00566
F19 0.01200 -0.00893 0.00373
F20 -0.00716 -0.00140 -0.00843
F21 -0.00324 -0.01558 -0.00756
F22 0.00101 -0.00454 -0.00222
F23 -0.00693 0.03272 -0.02030
F24 -0.00631 -0.00056 -0.00083
F25 0.00357 -0.00705 -0.02015
F26 -0.00427 0.00410 0.00057
F27 0.01040 -0.01289 0.02427
F28 0.00090 -0.00403 -0.00235
F29 -0.00192 -0.00416 -0.00615
F30 -0.00163 -0.02398 -0.02277
F31 0.02857 -0.00073 0.01842
F32 0.00251 0.00317 -0.00199
Ge1 0.00036 -0.01669 0.00181
Ge2 0.14307 -0.02101 -0.02081
Sb1 0.00117 0.01159 0.00681
Sb2 -0.00578 -0.00409 -0.00056
Sb3 0.00104 0.00743 0.00035
Bi1 -0.01179 0.00798 -0.00507
Bi2 0.00251 -0.00105 0.00783
Bi3 -0.01530 -0.00459 0.00343

F16 moved by -0.01499 -0.00058 0.00017
F1 0.01474 -0.00886 -0.00043
F2 -0.02016 -0.01911 0.03043
F3 -0.01077 0.01459 -0.00919
F4 -0.03016 0.00382 -0.00175
F5 -0.00021 0.01415 0.01237
F6 -0.01953 -0.00257 0.00070
F7 0.00659 -0.00187 -0.00096
F8 0.00239 -0.01041 -0.00583
F9 -0.01898 -0.00889 0.01539
F10 0.01526 0.00734 0.00360
F11 -0.00181 0.00682 -0.00191
F12 0.00611 0.01232 0.00670
F13 -0.00375 -0.00397 0.00554
F14 0.00692 -0.00152 0.00183
F15 -0.00395 0.00690 0.00191
F16 0.25500 -0.02013 -0.05912
F17 -0.02039 0.01606 -0.00686
F18 -0.00178 -0.00538 -0.00221
F19 0.01101 -0.00894 0.00874
F20 -0.00747 -0.00795 -0.00902
F21 -0.00604 -0.00530 -0.00137
F22 0.00117 0.00137 -0.00017
F23 -0.00696 0.03283 -0.02197
F24 -0.01036 -0.00006 0.00109
F25 -0.01021 0.00234 0.02336
F26 -0.00464 0.00264 0.00499
F27 0.01013 -0.01256 0.02425
F28 0.00088 -0.00280 -0.00037
F29 -0.00127 -0.00428 -0.01147
F30 -0.00114 -0.02595 -0.02227
F31 -0.02828 0.00137 -0.01873
F32 0.00377 0.00388 -0.00677
Ge1 0.00191 -0.02196 0.02078
Ge2 -0.15877 0.02012 0.03430
Sb1 -0.00133 0.01605 -0.00560
Sb2 -0.00979 0.01529 0.00762
Sb3 0.00402 -0.00921 -0.01049
Bi1 0.00861 -0.00829 0.01283
Bi2 0.00359 0.00496 -0.02151
Bi3 0.02563 0.00716 0.00155

F16 moved by 0.00619 0.01366 0.00021
F1 0.01465 -0.00707 0.00029
F2 0.02587 0.01110 -0.02249
F3 -0.01122 0.01328 -0.00936
F4 0.01854 -0.00052 -0.00178
F5 0.00133 0.01103 0.00929
F6 -0.01424 -0.00301 0.00131
F7 0.00436 -0.00171 -0.00091
F8 0.00052 -0.01504 0.00444
F9 0.00154 -0.00080 -0.00682
F10 0.01004 0.00668 0.00419
F11 0.00260 0.01764 -0.01896
F12 0.00638 0.01154 0.00667
F13 -0.00304 0.00124 0.00436
F14 0.01106 0.01878 0.01128
F15 -0.00266 0.00217 0.00869
F16 -0.08503 -0.05545 0.01298
F17 -0.00997 -0.00456 -0.00022
F18 -0.00268 0.00490 0.00363
F19 0.01112 -0.00872 0.00616
F20 -0.00701 -0.00237 -0.00871
F21 -0.00545 -0.01388 -0.00621
F22 -0.00199 0.00239 0.00054
F23 -0.00702 0.03302 -0.02092
F24 -0.00739 -0.00023 -0.00036
F25 -0.00648 -0.00688 0.00350
F26 -0.00458 0.00388 0.00201
F27 0.01028 -0.01254 0.02417
F28 -0.00006 -0.00510 -0.00227
F29 -0.00151 -0.00482 -0.00769
F30 -0.00145 -0.02408 -0.02266
F31 0.01822 -0.00428 0.01116
F32 0.00303 0.00361 -0.00277
Ge1 0.00152 -0.01688 0.00844
Ge2 0.03031 0.01949 0.00213
Sb1 0.00049 0.01150 0.00462
Sb2 -0.00931 -0.00454 -0.00038
Sb3 0.00685 -0.00150 -0.00598
Bi1 -0.00476 0.00688 0.00263
Bi2 0.00327 0.00535 0.00169
Bi3 0.00387 0.00950 0.00429

F16 moved by -0.00619 -0.01366 -0.00021
F1 0.01497 -0.00947 -0.00048
F2 -0.02250 -0.01366 0.02840
F3 -0.00964 0.01253 -0.00895
F4 -0.01370 0.00417 -0.00256
F5 0.00052 0.01377 0.01118
F6 -0.01747 -0.00234 0.00118
F7 0.00565 -0.00198 -0.00049
F8 0.00178 -0.01075 -0.00267
F9 -0.01109 -0.00596 0.00805
F10 0.01341 0.00741 0.00491
F11 -0.00338 0.00884 -0.00362
F12 0.00639 0.00995 0.00606
F13 -0.00424 -0.00403 0.00582
F14 0.00175 -0.00703 -0.00050
F15 -0.00080 0.00619 0.00587
F16 0.07751 0.05915 -0.01535
F17 0.00919 -0.00777 0.00463
F18 -0.00318 -0.00189 -0.00024
F19 0.01192 -0.00915 0.00629
F20 -0.00761 -0.00699 -0.00875
F21 -0.00387 -0.00692 -0.00267
F22 0.00430 -0.00571 -0.00300
F23 -0.00687 0.03253 -0.02136
F24 -0.00925 -0.00040 0.00063
F25 -0.00025 0.00203 -0.00063
F26 -0.00433 0.00285 0.00357
F27 0.01025 -0.01291 0.02435
F28 0.00186 -0.00171 -0.00042
F29 -0.00170 -0.00360 -0.00993
F30 -0.00132 -0.02584 -0.02239
F31 -0.01743 0.00514 -0.01104
F32 0.00326 0.00342 -0.00595
Ge1 0.00072 -0.02181 0.01422
Ge2 -0.02601 -0.02371 0.00585
Sb1 -0.00067 0.01611 -0.00336
Sb2 -0.00639 0.01573 0.00734
Sb3 -0.00192 -0.00033 -0.00415
Bi1 0.00164 -0.00717 0.00499
Bi2 0.00285 -0.00147 -0.01543
Bi3 0.00564 -0.00724 0.00059

F16 moved by 0.00631 0.00087 0.01358
F1 0.01481 -0.00802 0.00003
F2 -0.00167 -0.00243 -0.00313
F3 -0.01061 0.01228 -0.00920
F4 0.01338 0.00128 -0.00358
F5 0.00053 0.01305 0.01140
F6 -0.01513 -0.00271 0.00192
F7 0.00458 -0.00210 0.00005
F8 0.00204 -0.01368 0.00289
F9 0.00220 -0.00052 -0.00703
F10 0.01135 0.00649 0.00632
F11 -0.00431 0.01006 -0.00844
F12 0.00641 0.01020 0.00643
F13 -0.00345 -0.00039 0.00433
F14 0.00794 0.01221 0.00694
F15 0.00043 0.00295 0.00923
F16 -0.05783 -0.00004 -0.04015
F17 0.01190 -0.01925 0.00138
F18 -0.00307 0.00396 0.00308
F19 0.01052 -0.00858 0.00700
F20 -0.00731 -0.00426 -0.00860
F21 -0.00507 -0.01275 -0.00604
F22 0.00024 -0.00095 -0.00175
F23 -0.00674 0.03253 -0.02027
F24 -0.00782 -0.00056 0.00054
F25 -0.01564 0.00203 0.01286
F26 -0.00464 0.00301 0.00338
F27 0.01029 -0.01289 0.02484
F28 0.00208 -0.00251 -0.00010
F29 -0.00155 -0.00355 -0.00623
F30 -0.00149 -0.02528 -0.02245
F31 0.02427 0.00003 0.01035
F32 0.00297 0.00312 -0.00245
Ge1 -0.00109 -0.01810 0.00435
Ge2 0.02435 -0.00251 0.02921
Sb1 0.00093 0.01494 -0.00259
Sb2 -0.00777 0.00175 0.00165
Sb3 0.00472 0.00006 -0.00459
Bi1 -0.00901 0.00519 -0.00354
Bi2 0.00531 0.00432 -0.01084
Bi3 0.00295 0.00162 0.01281

F16 moved by -0.00631 -0.00087 -0.01358
F1 0.01484 -0.00853 -0.00024
F2 0.00584 0.00030 0.00818
F3 -0.01025 0.01354 -0.00911
F4 -0.00867 0.00235 -0.00075
F5 0.00131 0.01176 0.00908
F6 -0.01656 -0.00264 0.00057
F7 0.00545 -0.00159 -0.00144
F8 0.00034 -0.01209 -0.00114
F9 -0.01176 -0.00624 0.00827
F10 0.01209 0.00758 0.00282
F11 0.00348 0.01636 -0.01393
F12 0.00636 0.01131 0.00631
F13 -0.00384 -0.00241 0.00586
F14 0.00470 -0.00090 0.00359
F15 -0.00379 0.00540 0.00536
F16 0.05018 0.00406 0.03819
F17 -0.01273 0.00716 0.00313
F18 -0.00281 -0.00095 0.00030
F19 0.01253 -0.00930 0.00544
F20 -0.00732 -0.00508 -0.00887
F21 -0.00425 -0.00803 -0.00284
F22 0.00201 -0.00225 -0.00067
F23 -0.00714 0.03301 -0.02200
F24 -0.00884 -0.00006 -0.00027
F25 0.00855 -0.00671 -0.00969
F26 -0.00427 0.00372 0.00220
F27 0.01024 -0.01256 0.02368
F28 -0.00031 -0.00433 -0.00261
F29 -0.00166 -0.00487 -0.01140
F30 -0.00128 -0.02465 -0.02259
F31 -0.02394 0.00065 -0.01027
F32 0.00332 0.00394 -0.00631
Ge1 0.00327 -0.02056 0.01828
Ge2 -0.01919 -0.00228 -0.02122
Sb1 -0.00113 0.01268 0.00383
Sb2 -0.00792 0.00944 0.00538
Sb3 0.00020 -0.00186 -0.00554
Bi1 0.00597 -0.00553 0.01123
Bi2 0.00088 -0.00036 -0.00278
Bi3 0.00610 0.00056 -0.00804

F17 moved by 0.01499 0.00058 -0.00017
F1 0.01490 -0.00797 0.00029
F2 0.00009 -0.00154 0.00295
F3 -0.01104 0.01590 -0.00980
F4 0.01689 0.01360 -0.01291
F5 0.00098 0.01232 0.01013
F6 -0.01591 -0.00229 0.00088
F7 0.00496 -0.00160 -0.00307
F8 0.00160 -0.01301 0.00103
F9 0.00995 -0.00034 0.00412
F10 0.01209 0.00709 0.00500
F11 0.00163 0.01361 -0.01176
F12 0.00590 0.00906 0.00649
F13 -0.00332 -0.00102 0.00500
F14 0.01292 0.00828 0.00909
F15 -0.00118 0.00445 0.00755
F16 0.01634 -0.01756 0.00415
F17 -0.06629 -0.03027 -0.00158
F18 -0.00145 0.00134 0.00188
F19 0.01155 -0.00921 0.00617
F20 -0.00733 -0.00487 -0.00868
F21 -0.00415 -0.00983 -0.00448
F22 0.00119 -0.00222 -0.00151
F23 -0.00688 0.03306 -0.02099
F24 -0.00627 -0.00076 0.00058
F25 -0.00582 -0.00572 0.00935
F26 -0.00438 0.00339 0.00274
F27 0.01051 -0.01268 0.02415
F28 0.00399 -0.00058 0.00009
F29 -0.00258 -0.00252 -0.00750
F30 -0.00096 -0.02483 -0.02279
F31 -0.00466 0.01478 0.00461
F32 0.00301 0.00213 -0.00150
Ge1 0.00018 -0.02026 0.00977
Ge2 0.02878 0.01219 -0.00109
Sb1 -0.00366 0.01289 0.00280
Sb2 -0.01017 0.00359 0.00026
Sb3 0.00341 -0.00012 -0.00351
Bi1 0.00411 0.00025 -0.00167
Bi2 0.00346 0.00271 -0.00943
Bi3 -0.01241 -0.00147 0.00318

F17 moved by -0.01499 -0.00058 0.00017
F1 0.01473 -0.00858 -0.00050
F2 0.00387 -0.00069 0.00231
F3 -0.00984 0.00996 -0.00851
F4 -0.01250 -0.01025 0.00885
F5 0.00087 0.01248 0.01035
F6 -0.01579 -0.00306 0.00161
F7 0.00506 -0.00208 0.00164
F8 0.00072 -0.01277 0.00072
F9 -0.02021 -0.00657 -0.00297
F10 0.01137 0.00700 0.00411
F11 -0.00249 0.01277 -0.01062
F12 0.00686 0.01245 0.00623
F13 -0.00397 -0.00178 0.00519
F14 -0.00005 0.00301 0.00159
F15 -0.00225 0.00392 0.00700
F16 -0.02328 0.02137 -0.00600
F17 0.06544 0.01690 0.00671
F18 -0.00440 0.00164 0.00149
F19 0.01150 -0.00867 0.00629
F20 -0.00730 -0.00449 -0.00878
F21 -0.00516 -0.01092 -0.00438
F22 0.00107 -0.00099 -0.00093
F23 -0.00701 0.03250 -0.02129
F24 -0.01038 0.00013 -0.00031
F25 -0.00112 0.00099 -0.00632
F26 -0.00452 0.00335 0.00284
F27 0.01002 -0.01276 0.02437
F28 -0.00220 -0.00626 -0.00278
F29 -0.00062 -0.00591 -0.01013
F30 -0.00181 -0.02509 -0.02225
F31 0.00585 -0.01390 -0.00426
F32 0.00328 0.00492 -0.00725
Ge1 0.00203 -0.01844 0.01290
Ge2 -0.02389 -0.01520 0.00801
Sb1 0.00344 0.01472 -0.00152
Sb2 -0.00553 0.00761 0.00674
Sb3 0.00150 -0.00176 -0.00661
Bi1 -0.00720 -0.00046 0.00920
Bi2 0.00269 0.00122 -0.00428
Bi3 0.02124 0.00370 0.00155

F17 moved by 0.00619 0.01366 0.00021
F1 0.01542 -0.00777 0.00034
F2 0.00128 0.00134 -0.00114
F3 -0.00932 0.02518 -0.01135
F4 0.02028 0.00965 -0.01336
F5 0.00143 0.01121 0.00954
F6 -0.01574 -0.00213 0.00054
F7 0.00670 -0.00210 -0.00406
F8 0.00150 -0.01319 0.00094
F9 -0.00116 -0.00578 0.00351
F10 0.01171 0.00735 0.00438
F11 0.00092 0.01211 -0.01038
F12 0.00484 0.01301 0.00363
F13 -0.00322 -0.00054 0.00496
F14 0.01205 0.00576 0.00776
F15 -0.00162 0.00466 0.00718
F16 -0.01530 0.00479 -0.00338
F17 -0.03798 -0.27908 0.07964
F18 -0.00208 0.00076 0.00164
F19 0.01131 -0.00781 0.00555
F20 -0.00712 -0.00387 -0.00869
F21 -0.00398 -0.00756 -0.00383
F22 0.00004 -0.00002 -0.00100
F23 -0.00701 0.03356 -0.02126
F24 -0.00732 -0.00079 0.00026
F25 -0.00513 -0.00373 -0.00207
F26 -0.00409 0.00496 0.00096
F27 0.01059 -0.01268 0.02412
F28 -0.00006 -0.00495 -0.00163
F29 -0.00163 -0.00444 -0.00776
F30 -0.00075 -0.02489 -0.02289
F31 0.01373 0.04253 0.02111
F32 0.00310 0.00276 -0.00293
Ge1 0.00080 -0.02110 0.01131
Ge2 0.00893 0.19005 -0.08186
Sb1 -0.00479 0.01535 0.00300
Sb2 -0.01083 0.00304 0.00107
Sb3 0.00520 -0.01337 -0.00138
Bi1 0.00807 0.02156 0.00972
Bi2 0.00327 0.00018 -0.00235
Bi3 -0.00203 0.00599 0.00017

F17 moved by -0.00619 -0.01366 -0.00021
F1 0.01422 -0.00879 -0.00054
F2 0.00271 -0.00356 0.00643
F3 -0.01144 0.00116 -0.00702
F4 -0.01624 -0.00617 0.00939
F5 0.00041 0.01360 0.01095
F6 -0.01597 -0.00321 0.00196
F7 0.00333 -0.00161 0.00263
F8 0.00081 -0.01258 0.00079
F9 -0.00847 -0.00098 -0.00220
F10 0.01175 0.00674 0.00473
F11 -0.00178 0.01426 -0.01198
F12 0.00788 0.00853 0.00904
F13 -0.00406 -0.00228 0.00524
F14 0.00070 0.00544 0.00284
F15 -0.00182 0.00373 0.00737
F16 0.00819 -0.00037 0.00140
F17 0.03599 0.28100 -0.08290
F18 -0.00378 0.00221 0.00173
F19 0.01174 -0.01005 0.00690
F20 -0.00751 -0.00549 -0.00878
F21 -0.00534 -0.01315 -0.00502
F22 0.00220 -0.00317 -0.00143
F23 -0.00687 0.03199 -0.02103
F24 -0.00929 0.00014 0.00002
F25 -0.00174 -0.00095 0.00515
F26 -0.00482 0.00179 0.00459
F27 0.00995 -0.01277 0.02440
F28 0.00192 -0.00180 -0.00104
F29 -0.00159 -0.00395 -0.00988
F30 -0.00201 -0.02505 -0.02216
F31 -0.01329 -0.04376 -0.02184
F32 0.00318 0.00426 -0.00577
Ge1 0.00142 -0.01762 0.01136
Ge2 -0.00233 -0.20741 0.09840
Sb1 0.00455 0.01230 -0.00175
Sb2 -0.00489 0.00823 0.00590
Sb3 -0.00022 0.01142 -0.00868
Bi1 -0.01131 -0.02195 -0.00249
Bi2 0.00287 0.00372 -0.01139
Bi3 0.01094 -0.00385 0.00468

F17 moved by 0.00631 0.00087 0.01358
F1 0.01540 -0.00818 0.00053
F2 0.00088 -0.00455 0.00377
F3 -0.01101 0.01296 -0.01061
F4 -0.01022 -0.00389 -0.00239
F5 0.00027 0.01401 0.01216
F6 -0.01667 -0.00283 0.00216
F7 0.00111 -0.00298 0.00221
F8 0.00129 -0.01330 0.00195
F9 0.00836 -0.00043 -0.00242
F10 0.01297 0.00686 0.00576
F11 -0.00004 0.01444 -0.01284
F12 0.00630 0.00642 0.00661
F13 -0.00346 -0.00098 0.00463
F14 0.01250 0.00906 0.00856
F15 -0.00164 0.00417 0.00788
F16 0.01212 -0.01170 -0.00351
F17 -0.03634 0.05935 -0.08597
F18 -0.00278 0.00225 0.00256
F19 0.01119 -0.00975 0.00700
F20 -0.00748 -0.00562 -0.00847
F21 -0.00419 -0.01092 -0.00526
F22 0.00155 -0.00243 -0.00213
F23 -0.00695 0.03292 -0.02036
F24 -0.00244 -0.00166 0.00141
F25 0.00009 -0.01774 0.03178
F26 -0.00424 0.00233 0.00404
F27 0.01028 -0.01303 0.02568
F28 0.01196 0.00740 0.00393
F29 -0.00399 0.00020 -0.00528
F30 -0.00131 -0.02535 -0.02287
F31 0.00224 0.02410 -0.00419
F32 0.00258 -0.00019 0.00315
Ge1 0.00113 -0.02029 0.00538
Ge2 0.01796 -0.05897 0.06753
Sb1 0.00041 0.01256 -0.00186
Sb2 -0.00950 0.00389 -0.00241
Sb3 0.00310 0.00404 -0.00220
Bi1 -0.01240 -0.00732 -0.00436
Bi2 0.00224 0.00739 -0.02071
Bi3 -0.00127 -0.00225 0.00915

F17 moved by -0.00631 -0.00087 -0.01358
F1 0.01422 -0.00837 -0.00076
F2 0.00308 0.00234 0.00142
F3 -0.00985 0.01280 -0.00767
F4 0.01497 0.00767 -0.00214
F5 0.00155 0.01080 0.00833
F6 -0.01507 -0.00251 0.00031
F7 0.00898 -0.00069 -0.00366
F8 0.00105 -0.01247 -0.00026
F9 -0.01830 -0.00645 0.00386
F10 0.01051 0.00721 0.00332
F11 -0.00085 0.01191 -0.00946
F12 0.00646 0.01517 0.00610
F13 -0.00383 -0.00183 0.00555
F14 0.00030 0.00216 0.00199
F15 -0.00179 0.00421 0.00664
F16 -0.01941 0.01599 0.00137
F17 0.03630 -0.06789 0.09036
F18 -0.00306 0.00070 0.00078
F19 0.01185 -0.00813 0.00548
F20 -0.00715 -0.00375 -0.00901
F21 -0.00512 -0.00983 -0.00358
F22 0.00070 -0.00077 -0.00029
F23 -0.00694 0.03263 -0.02193
F24 -0.01437 0.00108 -0.00114
F25 -0.00689 0.01262 -0.02798
F26 -0.00467 0.00439 0.00158
F27 0.01025 -0.01240 0.02282
F28 -0.01045 -0.01452 -0.00669
F29 0.00085 -0.00871 -0.01239
F30 -0.00147 -0.02457 -0.02216
F31 -0.00113 -0.02340 0.00484
F32 0.00373 0.00733 -0.01207
Ge1 0.00105 -0.01839 0.01739
Ge2 -0.01378 0.05087 -0.05914
Sb1 -0.00054 0.01507 0.00302
Sb2 -0.00619 0.00734 0.00959
Sb3 0.00179 -0.00591 -0.00806
Bi1 0.00909 0.00710 0.01095
Bi2 0.00403 -0.00331 0.00706
Bi3 0.01009 0.00449 -0.00439

F18 moved by 0.01499 0.00058 -0.00017
F1 0.01918 -0.01058 -0.00123
F2 0.00252 -0.00252 0.00282
F3 -0.00931 0.01253 -0.00869
F4 0.00716 -0.00439 -0.00508
F5 0.00197 0.01125 0.01099
F6 -0.01581 -0.00319 0.00136
F7 0.00383 -0.00201 0.00015
F8 -0.00014 -0.00891 -0.00004
F9 -0.00320 -0.00546 -0.00332
F10 0.01173 0.00719 0.00460
F11 -0.00080 0.01357 -0.01083
F12 0.00663 0.01067 0.00585
F13 -0.00280 -0.00958 0.00856
F14 0.03760 0.01627 0.01908
F15 -0.00147 0.00406 0.00757
F16 -0.00455 0.00299 -0.00063
F17 0.00101 -0.00584 0.00165
F18 -0.25933 0.09019 0.01904
F19 0.01161 -0.00892 0.00594
F20 -0.01026 -0.00715 -0.00998
F21 -0.00419 -0.01077 -0.00459
F22 0.00181 -0.00115 -0.00207
F23 -0.00662 0.03282 -0.02117
F24 -0.00625 -0.00037 0.00000
F25 -0.00213 -0.00216 0.00176
F26 -0.00443 0.00318 0.00283
F27 0.01388 -0.01148 0.03081
F28 0.00095 -0.00361 -0.00166
F29 -0.00173 -0.00429 -0.00881
F30 -0.00128 -0.02443 -0.02112
F31 0.00063 0.00035 -0.00122
F32 0.01095 0.00507 -0.01940
Ge1 0.00143 -0.01921 0.01120
Ge2 -0.00435 -0.00142 0.00523
Sb1 -0.00236 0.01445 -0.00656
Sb2 0.18434 -0.09086 -0.02179
Sb3 0.00009 -0.00070 -0.00389
Bi1 -0.00335 -0.00172 0.01040
Bi2 0.00203 0.00485 -0.00639
Bi3 0.02498 0.01128 0.00861

F18 moved by -0.01499 -0.00058 0.00017
F1 0.01052 -0.00598 0.00101
F2 0.00146 0.00025 0.00247
F3 -0.01156 0.01331 -0.00963
F4 -0.00256 0.00787 0.00068
F5 -0.00013 0.01356 0.00952
F6 -0.01593 -0.00216 0.00112
F7 0.00618 -0.00168 -0.00154
F8 0.00250 -0.01679 0.00174
F9 -0.00648 -0.00137 0.00466
F10 0.01175 0.00690 0.00450
F11 -0.00006 0.01279 -0.01149
F12 0.00613 0.01083 0.00688
F13 -0.00435 0.00686 0.00150
F14 -0.02642 -0.00556 -0.00926
F15 -0.00197 0.00436 0.00694
F16 -0.00258 0.00131 -0.00134
F17 -0.00189 -0.00635 0.00268
F18 0.26726 -0.09616 -0.01806
F19 0.01144 -0.00896 0.00653
F20 -0.00429 -0.00220 -0.00746
F21 -0.00513 -0.00988 -0.00421
F22 0.00045 -0.00205 -0.00037
F23 -0.00727 0.03274 -0.02111
F24 -0.01041 -0.00026 0.00029
F25 -0.00475 -0.00266 0.00140
F26 -0.00447 0.00356 0.00277
F27 0.00671 -0.01391 0.01783
F28 0.00083 -0.00322 -0.00103
F29 -0.00148 -0.00414 -0.00885
F30 -0.00149 -0.02550 -0.02391
F31 0.00032 0.00041 0.00147
F32 -0.00483 0.00190 0.01108
Ge1 0.00080 -0.01955 0.01154
Ge2 0.00902 -0.00321 0.00261
Sb1 0.00217 0.01318 0.00773
Sb2 -0.21265 0.11186 0.03179
Sb3 0.00479 -0.00122 -0.00625
Bi1 0.00034 0.00146 -0.00274
Bi2 0.00414 -0.00083 -0.00739
Bi3 -0.01612 -0.00952 -0.00409

F18 moved by 0.00619 0.01366 0.00021
F1 0.01216 -0.00907 0.00039
F2 0.00201 0.00161 0.00159
F3 -0.01065 0.01340 -0.00939
F4 -0.00292 0.00396 -0.00123
F5 0.00072 0.01208 0.01069
F6 -0.01798 -0.00201 0.00076
F7 0.00446 -0.00283 0.00014
F8 0.00510 0.00337 -0.00607
F9 -0.00698 -0.00485 0.00321
F10 0.01422 0.00848 0.00408
F11 0.00051 0.01079 -0.00731
F12 0.00641 0.01035 0.00634
F13 -0.01779 0.00779 -0.00318
F14 0.02989 0.00109 0.01185
F15 -0.00208 0.00831 0.00425
F16 0.00222 0.00304 -0.00133
F17 0.00007 -0.00666 0.00282
F18 -0.02413 -0.05884 0.00101
F19 0.01170 -0.00842 0.00651
F20 -0.01319 0.00774 -0.00004
F21 -0.00468 -0.00184 0.00017
F22 0.00250 -0.00062 -0.00218
F23 -0.00699 0.03392 -0.02169
F24 -0.00723 -0.00099 0.00073
F25 -0.00308 -0.00158 0.00013
F26 -0.00478 0.00415 0.00417
F27 0.01389 -0.01302 0.02962
F28 0.00178 -0.00280 -0.00040
F29 -0.00163 -0.00389 -0.01034
F30 -0.00137 -0.02577 -0.02223
F31 0.00065 0.00082 0.00068
F32 0.00531 -0.00225 -0.00703
Ge1 0.00229 -0.02671 0.01657
Ge2 0.00168 -0.00452 0.00495
Sb1 -0.00154 0.01938 -0.00500
Sb2 0.00051 0.04277 0.00554
Sb3 -0.00014 -0.00630 -0.00606
Bi1 -0.00105 0.00147 0.00210
Bi2 0.00245 -0.00487 -0.00832
Bi3 0.00768 -0.00664 -0.00651

F18 moved by -0.00619 -0.01366 -0.00021
F1 0.01756 -0.00752 -0.00060
F2 0.00196 -0.00389 0.00370
F3 -0.01020 0.01241 -0.00891
F4 0.00753 -0.00036 -0.00315
F5 0.00111 0.01274 0.00980
F6 -0.01371 -0.00334 0.00173
F7 0.00554 -0.00085 -0.00155
F8 -0.00299 -0.02979 0.00812
F9 -0.00263 -0.00193 -0.00190
F10 0.00921 0.00559 0.00504
F11 -0.00140 0.01565 -0.01511
F12 0.00636 0.01113 0.00638
F13 0.01033 -0.01061 0.01324
F14 -0.01767 0.01034 -0.00145
F15 -0.00134 0.00001 0.01035
F16 -0.00952 0.00127 -0.00062
F17 -0.00094 -0.00550 0.00151
F18 0.01839 0.06356 0.00279
F19 0.01134 -0.00947 0.00594
F20 -0.00157 -0.01702 -0.01731
F21 -0.00462 -0.01909 -0.00913
F22 -0.00025 -0.00260 -0.00026
F23 -0.00689 0.03161 -0.02058
F24 -0.00940 0.00037 -0.00046
F25 -0.00380 -0.00321 0.00303
F26 -0.00413 0.00257 0.00140
F27 0.00670 -0.01241 0.01898
F28 0.00001 -0.00401 -0.00229
F29 -0.00157 -0.00451 -0.00725
F30 -0.00140 -0.02415 -0.02280
F31 0.00028 -0.00004 -0.00045
F32 0.00111 0.00940 -0.00188
Ge1 -0.00012 -0.01192 0.00603
Ge2 0.00304 -0.00021 0.00286
Sb1 0.00135 0.00820 0.00626
Sb2 -0.01546 -0.03221 0.00132
Sb3 0.00507 0.00458 -0.00404
Bi1 -0.00200 -0.00184 0.00569
Bi2 0.00373 0.00886 -0.00544
Bi3 0.00100 0.00818 0.01101

F18 moved by 0.00631 0.00087 0.01358
F1 0.01533 -0.00865 -0.00208
F2 0.00207 -0.00081 0.00137
F3 -0.00995 0.01306 -0.00868
F4 0.00127 0.00090 -0.00341
F5 0.00168 0.01153 0.01107
F6 -0.01628 -0.00291 0.00095
F7 0.00486 -0.00231 0.00095
F8 -0.00075 -0.01674 -0.00050
F9 -0.00765 -0.00233 0.00483
F10 0.01215 0.00715 0.00434
F11 0.00016 0.01199 -0.00834
F12 0.00644 0.01123 0.00715
F13 0.00391 -0.01402 0.00495
F14 0.03397 0.01091 0.00720
F15 -0.00168 0.00596 0.00345
F16 -0.00018 0.00286 -0.00114
F17 0.00036 -0.00615 0.00281
F18 -0.09316 0.02857 -0.03771
F19 0.01167 -0.00897 0.00704
F20 -0.01207 0.00479 -0.00618
F21 -0.00462 -0.00587 -0.00156
F22 0.00131 -0.00131 -0.00120
F23 -0.00678 0.03328 -0.02145
F24 -0.00770 -0.00068 0.00128
F25 -0.00300 -0.00209 -0.00001
F26 -0.00475 0.00364 0.00425
F27 0.01602 -0.01105 0.03170
F28 0.00126 -0.00328 -0.00056
F29 -0.00176 -0.00408 -0.00848
F30 -0.00107 -0.02448 -0.02062
F31 0.00087 -0.00004 0.00095
F32 -0.00899 0.00187 0.00227
Ge1 0.00087 -0.01819 0.01357
Ge2 -0.00029 -0.00253 0.00547
Sb1 -0.00382 0.01602 -0.00957
Sb2 0.05504 -0.01964 0.02682
Sb3 0.00105 -0.00344 -0.00850
Bi1 0.00077 0.00164 -0.00283
Bi2 0.00238 -0.00042 -0.00718
Bi3 0.01105 -0.00541 0.00757

F18 moved by -0.00631 -0.00087 -0.01358
F1 0.01437 -0.00792 0.00186
F2 0.00189 -0.00146 0.00392
F3 -0.01091 0.01276 -0.00962
F4 0.00327 0.00274 -0.00095
F5 0.00018 0.01327 0.00943
F6 -0.01544 -0.00244 0.00154
F7 0.00514 -0.00138 -0.00234
F8 0.00307 -0.00894 0.00219
F9 -0.00195 -0.00453 -0.00358
F10 0.01132 0.00694 0.00477
F11 -0.00103 0.01440 -0.01401
F12 0.00632 0.01027 0.00558
F13 -0.01127 0.01146 0.00526
F14 -0.02217 0.00014 0.00339
F15 -0.00175 0.00240 0.01113
F16 -0.00705 0.00145 -0.00082
F17 -0.00123 -0.00602 0.00153
F18 0.08723 -0.02518 0.04047
F19 0.01137 -0.00892 0.00542
F20 -0.00261 -0.01411 -0.01130
F21 -0.00469 -0.01494 -0.00733
F22 0.00094 -0.00191 -0.00123
F23 -0.00710 0.03227 -0.02083
F24 -0.00893 0.00005 -0.00100
F25 -0.00388 -0.00271 0.00317
F26 -0.00416 0.00309 0.00133
F27 0.00473 -0.01427 0.01704
F28 0.00053 -0.00355 -0.00214
F29 -0.00145 -0.00434 -0.00916
F30 -0.00169 -0.02544 -0.02440
F31 0.00007 0.00081 -0.00071
F32 0.01520 0.00518 -0.01111
Ge1 0.00135 -0.02054 0.00910
Ge2 0.00500 -0.00215 0.00235
Sb1 0.00358 0.01161 0.01072
Sb2 -0.06983 0.03053 -0.01907
Sb3 0.00388 0.00163 -0.00163
Bi1 -0.00381 -0.00195 0.01056
Bi2 0.00379 0.00445 -0.00658
Bi3 -0.00227 0.00725 -0.00295

F19 moved by 0.01499 0.00058 -0.00017
F1 0.01456 -0.00808 0.00021
F2 0.00185 -0.00085 -0.00129
F3 -0.01020 0.01132 -0.00728
F4 0.00186 0.00188 -0.00216
F5 0.00006 0.01202 0.01099
F6 -0.01590 -0.00435 0.00842
F7 0.00516 -0.00253 -0.00070
F8 0.00165 -0.01346 0.00227
F9 -0.00445 -0.00305 0.00020
F10 0.01654 0.00716 0.00443
F11 -0.00086 0.01256 -0.01138
F12 0.00187 0.01345 0.00627
F13 -0.00350 -0.00141 0.00481
F14 0.00612 0.00614 0.00551
F15 -0.00136 0.00397 0.00873
F16 -0.00306 0.00150 -0.00229
F17 -0.00041 -0.00627 0.00176
F18 -0.00285 0.00167 0.00179
F19 -0.14578 0.08213 -0.07556
F20 -0.00810 -0.00582 -0.00949
F21 0.00360 -0.00493 0.01210
F22 -0.00351 0.00202 -0.00893
F23 -0.00411 0.03282 -0.01862
F24 -0.00821 -0.00010 0.00015
F25 -0.00314 -0.00042 -0.00144
F26 0.02597 -0.01334 -0.00236
F27 0.01069 -0.01301 0.02426
F28 0.00225 -0.00184 -0.00115
F29 0.00237 -0.00607 -0.00716
F30 -0.00046 -0.02559 -0.02249
F31 0.00108 0.00019 -0.00060
F32 0.00301 0.00336 -0.00408
Ge1 -0.00646 -0.01817 0.00485
Ge2 0.00136 -0.00241 0.00798
Sb1 -0.00134 0.01641 0.00056
Sb2 -0.00731 0.00578 0.00344
Sb3 0.10843 -0.08087 0.07443
Bi1 -0.00431 -0.00007 0.00430
Bi2 0.02018 0.00018 -0.01043
Bi3 0.00670 -0.00193 -0.00004

F19 moved by -0.01499 -0.00058 0.00017
F1 0.01508 -0.00848 -0.00042
F2 0.00212 -0.00141 0.00657
F3 -0.01072 0.01453 -0.01104
F4 0.00267 0.00177 -0.00219
F5 0.00178 0.01278 0.00950
F6 -0.01578 -0.00099 -0.00600
F7 0.00485 -0.00116 -0.00070
F8 0.00067 -0.01230 -0.00056
F9 -0.00519 -0.00376 0.00113
F10 0.00689 0.00694 0.00466
F11 0.00000 0.01380 -0.01097
F12 0.01086 0.00818 0.00642
F13 -0.00379 -0.00141 0.00538
F14 0.00653 0.00506 0.00502
F15 -0.00208 0.00441 0.00580
F16 -0.00412 0.00281 0.00033
F17 -0.00045 -0.00590 0.00258
F18 -0.00301 0.00131 0.00158
F19 0.16592 -0.09607 0.08504
F20 -0.00654 -0.00356 -0.00797
F21 -0.01270 -0.01567 -0.02052
F22 0.00577 -0.00518 0.00647
F23 -0.00982 0.03271 -0.02372
F24 -0.00844 -0.00053 0.00013
F25 -0.00374 -0.00437 0.00459
F26 -0.03359 0.01928 0.00770
F27 0.00984 -0.01244 0.02426
F28 -0.00046 -0.00498 -0.00155
F29 -0.00570 -0.00228 -0.01052
F30 -0.00231 -0.02436 -0.02255
F31 -0.00014 0.00060 0.00086
F32 0.00327 0.00369 -0.00468
Ge1 0.00871 -0.02055 0.01794
Ge2 0.00334 -0.00231 -0.00018
Sb1 0.00112 0.01126 0.00067
Sb2 -0.00839 0.00546 0.00360
Sb3 -0.10227 0.07541 -0.08097
Bi1 0.00131 -0.00031 0.00336
Bi2 -0.01364 0.00395 -0.00395
Bi3 0.00216 0.00409 0.00486

F19 moved by 0.00619 0.01366 0.00021
F1 0.01462 -0.00824 -0.00014
F2 0.00156 -0.00097 -0.00281
F3 -0.01340 0.01321 -0.01044
F4 0.00188 0.00217 -0.00260
F5 0.00089 0.01585 0.00969
F6 -0.01811 -0.00432 0.00059
F7 0.00377 -0.00097 -0.00040
F8 0.00119 -0.01261 0.00079
F9 -0.00394 -0.00221 0.00014
F10 0.01868 0.00628 0.00452
F11 -0.00034 0.01618 -0.01113
F12 0.00130 0.03325 0.00350
F13 -0.00341 -0.00129 0.00451
F14 0.00621 0.00655 0.00555
F15 -0.00189 0.00353 0.00694
F16 -0.00342 0.00211 -0.00115
F17 -0.00072 -0.00493 0.00128
F18 -0.00291 0.00208 0.00168
F19 0.03025 -0.08638 0.04963
F20 -0.00789 -0.00681 -0.00913
F21 0.00495 -0.01324 0.00855
F22 -0.00099 -0.00065 -0.01243
F23 -0.00514 0.03139 -0.01911
F24 -0.00721 0.00073 0.00035
F25 -0.00334 0.00003 -0.00166
F26 -0.00855 -0.00526 0.00526
F27 0.01020 -0.01205 0.02426
F28 0.00455 -0.00075 -0.00025
F29 -0.00218 -0.00379 -0.00799
F30 -0.00126 -0.02392 -0.02217
F31 0.00019 0.00100 -0.00114
F32 0.00303 0.00376 -0.00385
Ge1 -0.00025 -0.01647 0.00996
Ge2 0.00303 -0.00438 0.00823
Sb1 0.00009 0.00674 0.00006
Sb2 -0.00742 0.00478 0.00373
Sb3 -0.01364 0.06345 -0.04519
Bi1 -0.00340 -0.01013 0.00200
Bi2 -0.00109 0.00787 -0.00002
Bi3 0.00410 -0.00161 0.00039

F19 moved by -0.00619 -0.01366 -0.00021
F1 0.01502 -0.00832 -0.00007
F2 0.00240 -0.00128 0.00803
F3 -0.00750 0.01265 -0.00790
F4 0.00265 0.00147 -0.00176
F5 0.00095 0.00905 0.01075
F6 -0.01360 -0.00106 0.00194
F7 0.00625 -0.00270 -0.00100
F8 0.00113 -0.01315 0.00092
F9 -0.00571 -0.00462 0.00121
F10 0.00484 0.00780 0.00459
F11 -0.00052 0.01027 -0.01119
F12 0.01164 -0.01239 0.00935
F13 -0.00388 -0.00152 0.00567
F14 0.00645 0.00464 0.00498
F15 -0.00155 0.00485 0.00759
F16 -0.00376 0.00220 -0.00082
F17 -0.00014 -0.00725 0.00307
F18 -0.00296 0.00089 0.00167
F19 -0.00813 0.06851 -0.03809
F20 -0.00674 -0.00258 -0.00835
F21 -0.01416 -0.00763 -0.01725
F22 0.00327 -0.00248 0.01008
F23 -0.00877 0.03415 -0.02319
F24 -0.00945 -0.00135 -0.00006
F25 -0.00354 -0.00482 0.00480
F26 -0.00065 0.01210 0.00039
F27 0.01033 -0.01338 0.02425
F28 -0.00271 -0.00606 -0.00246
F29 -0.00101 -0.00464 -0.00965
F30 -0.00152 -0.02599 -0.02287
F31 0.00075 -0.00024 0.00140
F32 0.00326 0.00329 -0.00492
Ge1 0.00245 -0.02221 0.01274
Ge2 0.00167 -0.00034 -0.00039
Sb1 -0.00027 0.02078 0.00116
Sb2 -0.00827 0.00646 0.00333
Sb3 0.01948 -0.06505 0.03570
Bi1 0.00036 0.00988 0.00567
Bi2 0.00721 -0.00375 -0.01376
Bi3 0.00474 0.00384 0.00442

F19 moved by 0.00631 0.00087 0.01358
F1 0.01487 -0.00784 0.00090
F2 0.00230 -0.00144 0.00900
F3 -0.00656 0.00977 -0.00784
F4 0.00401 0.00153 -0.00103
F5 0.00102 0.00861 0.00950
F6 -0.00858 -0.00599 0.01606
F7 0.00547 -0.00259 -0.00126
F8 0.00156 -0.01453 0.00406
F9 -0.00404 -0.00351 -0.00039
F10 0.00351 0.00792 0.00529
F11 -0.00076 0.01363 -0.01267
F12 0.00444 0.00667 0.00113
F13 -0.00402 -0.00157 0.00625
F14 0.00562 0.00635 0.00614
F15 -0.00111 0.00458 0.01240
F16 -0.00567 0.00284 0.00027
F17 -0.00046 -0.00678 0.00278
F18 -0.00317 0.00199 0.00264
F19 -0.13138 0.10860 -0.16071
F20 -0.00729 -0.00229 -0.00729
F21 0.01585 0.00144 0.01730
F22 -0.00019 -0.01078 0.01218
F23 -0.00471 0.03400 -0.01975
F24 -0.00866 -0.00064 -0.00041
F25 -0.00349 -0.00588 0.00748
F26 0.00208 0.00091 -0.00963
F27 0.01062 -0.01318 0.02423
F28 -0.00127 -0.00539 -0.00550
F29 0.00171 -0.00694 -0.00942
F30 -0.00096 -0.02540 -0.02320
F31 0.00102 0.00040 0.00049
F32 0.00310 0.00359 -0.00422
Ge1 -0.00570 -0.01793 0.00490
Ge2 0.00262 -0.00119 -0.00257
Sb1 -0.00098 0.01791 0.00480
Sb2 -0.00750 0.00395 -0.00148
Sb3 0.10176 -0.10322 0.13121
Bi1 -0.00239 0.00453 0.00773
Bi2 0.02178 0.00434 -0.01318
Bi3 0.00556 -0.00644 -0.00617

F19 moved by -0.00631 -0.00087 -0.01358
F1 0.01478 -0.00872 -0.00111
F2 0.00167 -0.00082 -0.00372
F3 -0.01434 0.01608 -0.01052
F4 0.00053 0.00212 -0.00333
F5 0.00081 0.01625 0.01100
F6 -0.02341 0.00082 -0.01428
F7 0.00455 -0.00109 -0.00013
F8 0.00075 -0.01122 -0.00233
F9 -0.00558 -0.00329 0.00170
F10 0.02001 0.00615 0.00382
F11 -0.00011 0.01273 -0.00969
F12 0.00825 0.01496 0.01151
F13 -0.00327 -0.00125 0.00394
F14 0.00702 0.00486 0.00439
F15 -0.00234 0.00380 0.00214
F16 -0.00152 0.00147 -0.00224
F17 -0.00041 -0.00539 0.00155
F18 -0.00270 0.00100 0.00073
F19 0.14769 -0.11812 0.16654
F20 -0.00734 -0.00708 -0.01017
F21 -0.02432 -0.02181 -0.02543
F22 0.00228 0.00732 -0.01424
F23 -0.00923 0.03151 -0.02254
F24 -0.00799 0.00001 0.00070
F25 -0.00339 0.00111 -0.00437
F26 -0.01122 0.00592 0.01506
F27 0.00991 -0.01226 0.02429
F28 0.00306 -0.00142 0.00285
F29 -0.00498 -0.00143 -0.00818
F30 -0.00181 -0.02452 -0.02184
F31 -0.00007 0.00038 -0.00025
F32 0.00318 0.00346 -0.00452
Ge1 0.00800 -0.02077 0.01773
Ge2 0.00206 -0.00352 0.01044
Sb1 0.00079 0.00970 -0.00363
Sb2 -0.00820 0.00730 0.00850
Sb3 -0.09009 0.09248 -0.13445
Bi1 -0.00064 -0.00489 -0.00005
Bi2 -0.01573 -0.00032 -0.00086
Bi3 0.00335 0.00850 0.01099

F20 moved by 0.01499 0.00058 -0.00017
F1 0.02874 -0.00002 0.00965
F2 -0.00008 0.00051 0.00086
F3 -0.00971 0.01232 -0.00772
F4 0.00152 0.00193 -0.00232
F5 0.00019 0.01374 0.01106
F6 -0.01680 -0.00447 0.00054
F7 0.00408 -0.00253 0.00005
F8 0.00121 -0.01208 0.00077
F9 -0.00446 -0.00344 0.00047
F10 0.01539 0.00996 0.00524
F11 -0.00022 0.01313 -0.01050
F12 0.00602 0.01025 0.00605
F13 -0.00782 -0.00116 0.00727
F14 0.00589 0.01006 0.00806
F15 -0.00085 0.00362 0.00692
F16 -0.00333 0.00246 -0.00110
F17 -0.00047 -0.00582 0.00195
F18 -0.00585 -0.00309 -0.00151
F19 0.01072 -0.00930 0.00674
F20 -0.09885 -0.08374 -0.08134
F21 -0.00452 -0.00993 -0.00372
F22 0.00148 -0.00179 -0.00137
F23 -0.00565 0.03207 -0.02142
F24 -0.00632 -0.00025 0.00019
F25 -0.00300 -0.00122 0.00025
F26 -0.00552 0.00445 0.00836
F27 0.01642 -0.01653 0.02736
F28 0.00257 -0.00205 -0.00011
F29 -0.00126 -0.00399 -0.00869
F30 -0.00098 -0.02477 -0.02156
F31 0.00021 0.00077 -0.00058
F32 0.00404 0.01715 -0.00826
Ge1 -0.00443 -0.01869 0.01237
Ge2 0.00254 -0.00392 0.00558
Sb1 -0.00339 0.01539 -0.00433
Sb2 0.06574 0.07217 0.06458
Sb3 0.00342 0.00074 -0.00832
Bi1 -0.00197 -0.00229 0.00657
Bi2 0.00967 -0.01008 -0.00977
Bi3 0.00562 0.00044 0.00174

F20 moved by -0.01499 -0.00058 0.00017
F1 0.00029 -0.01678 -0.01021
F2 0.00404 -0.00287 0.00448
F3 -0.01116 0.01350 -0.01059
F4 0.00302 0.00172 -0.00203
F5 0.00165 0.01106 0.00943
F6 -0.01494 -0.00086 0.00195
F7 0.00593 -0.00116 -0.00144
F8 0.00111 -0.01367 0.00095
F9 -0.00518 -0.00337 0.00086
F10 0.00816 0.00423 0.00388
F11 -0.00065 0.01325 -0.01185
F12 0.00674 0.01124 0.00668
F13 0.00060 -0.00160 0.00297
F14 0.00678 0.00117 0.00250
F15 -0.00258 0.00478 0.00761
F16 -0.00386 0.00185 -0.00086
F17 -0.00039 -0.00636 0.00239
F18 0.00000 0.00607 0.00488
F19 0.01232 -0.00857 0.00572
F20 0.08431 0.07754 0.06626
F21 -0.00480 -0.01081 -0.00513
F22 0.00078 -0.00142 -0.00107
F23 -0.00823 0.03349 -0.02085
F24 -0.01031 -0.00038 0.00010
F25 -0.00388 -0.00359 0.00291
F26 -0.00342 0.00228 -0.00272
F27 0.00432 -0.00905 0.02123
F28 -0.00081 -0.00479 -0.00260
F29 -0.00194 -0.00442 -0.00893
F30 -0.00179 -0.02516 -0.02346
F31 0.00073 0.00000 0.00084
F32 0.00232 -0.01025 -0.00044
Ge1 0.00661 -0.02006 0.01031
Ge2 0.00217 -0.00077 0.00223
Sb1 0.00319 0.01227 0.00550
Sb2 -0.08146 -0.06340 -0.05982
Sb3 0.00151 -0.00258 -0.00180
Bi1 -0.00105 0.00200 0.00112
Bi2 -0.00332 0.01381 -0.00403
Bi3 0.00322 0.00167 0.00305

F20 moved by 0.00619 0.01366 0.00021
F1 0.02683 -0.00789 0.00576
F2 0.00046 0.01451 -0.01042
F3 -0.00927 0.01183 -0.00696
F4 -0.00172 0.00341 -0.00256
F5 -0.00379 0.02324 0.01409
F6 -0.02220 -0.00345 0.00049
F7 0.00373 -0.00131 -0.00095
F8 0.00079 -0.00894 -0.00032
F9 -0.00454 -0.00280 0.00108
F10 0.02003 0.00957 0.00461
F11 -0.00028 0.01370 -0.00966
F12 0.00581 0.00945 0.00630
F13 -0.00452 -0.00483 0.01088
F14 0.00794 0.01417 0.01079
F15 -0.00109 0.00441 0.00530
F16 -0.00058 0.00326 -0.00204
F17 -0.00067 -0.00506 0.00120
F18 -0.00673 0.01298 0.01009
F19 0.01026 -0.01083 0.00940
F20 -0.11043 -0.18801 -0.11713
F21 -0.00452 -0.00853 -0.00224
F22 0.00103 -0.00232 -0.00048
F23 -0.00599 0.03090 -0.02115
F24 -0.00636 0.00078 -0.00030
F25 -0.00210 0.00327 -0.00573
F26 -0.00494 0.00342 0.01226
F27 0.01009 -0.01285 0.02369
F28 0.01207 0.00608 0.00852
F29 -0.00147 -0.00297 -0.00828
F30 -0.00098 -0.02486 -0.02170
F31 -0.00045 0.00185 -0.00238
F32 0.01676 0.03483 -0.01541
Ge1 -0.00203 -0.02031 0.01377
Ge2 0.00400 -0.00905 0.01194
Sb1 -0.00066 0.00814 -0.00314
Sb2 0.07031 0.13229 0.10022
Sb3 0.00363 0.00386 -0.01430
Bi1 -0.00558 -0.01003 0.01069
Bi2 0.00193 -0.01258 -0.01403
Bi3 0.00522 -0.00933 -0.00194

F20 moved by -0.00619 -0.01366 -0.00021
F1 0.00269 -0.00850 -0.00601
F2 0.00341 -0.01644 0.01530
F3 -0.01158 0.01398 -0.01133
F4 0.00621 0.00024 -0.00180
F5 0.00549 0.00186 0.00649
F6 -0.00958 -0.00196 0.00197
F7 0.00629 -0.00233 -0.00046
F8 0.00155 -0.01681 0.00202
F9 -0.00512 -0.00400 0.00027
F10 0.00364 0.00461 0.00451
F11 -0.00060 0.01270 -0.01267
F12 0.00696 0.01206 0.00641
F13 -0.00267 0.00219 -0.00055
F14 0.00473 -0.00287 -0.00021
F15 -0.00233 0.00396 0.00922
F16 -0.00658 0.00105 0.00006
F17 -0.00020 -0.00710 0.00314
F18 0.00099 -0.01002 -0.00681
F19 0.01277 -0.00711 0.00311
F20 0.10243 0.18754 0.10989
F21 -0.00479 -0.01222 -0.00660
F22 0.00121 -0.00090 -0.00194
F23 -0.00787 0.03461 -0.02112
F24 -0.01032 -0.00137 0.00058
F25 -0.00476 -0.00800 0.00872
F26 -0.00398 0.00325 -0.00653
F27 0.01036 -0.01252 0.02476
F28 -0.01005 -0.01275 -0.01101
F29 -0.00172 -0.00545 -0.00935
F30 -0.00180 -0.02505 -0.02333
F31 0.00139 -0.00108 0.00262
F32 -0.01097 -0.02886 0.00697
Ge1 0.00412 -0.01832 0.00894
Ge2 0.00072 0.00433 -0.00404
Sb1 0.00054 0.01924 0.00436
Sb2 -0.09228 -0.13071 -0.10380
Sb3 0.00130 -0.00559 0.00411
Bi1 0.00247 0.00961 -0.00310
Bi2 0.00427 0.01727 0.00046
Bi3 0.00364 0.01143 0.00672

F20 moved by 0.00631 0.00087 0.01358
F1 0.02767 -0.00272 0.00256
F2 0.00091 -0.01028 0.00453
F3 -0.00898 0.01194 -0.00637
F4 0.00112 0.00197 -0.00241
F5 -0.00160 0.01794 0.01239
F6 -0.01960 -0.00352 0.00009
F7 0.00513 -0.00257 0.00020
F8 0.00125 -0.01089 -0.00045
F9 -0.00539 -0.00315 0.00206
F10 0.01708 0.00891 0.00409
F11 -0.00004 0.01310 -0.00930
F12 0.00578 0.01009 0.00829
F13 -0.00046 0.00358 0.02046
F14 0.00781 0.01407 0.00923
F15 -0.00107 0.00394 0.00552
F16 -0.00308 0.00222 -0.00106
F17 -0.00042 -0.00592 0.00228
F18 -0.00571 0.00940 0.00348
F19 0.01047 -0.00928 0.00834
F20 -0.11188 -0.12240 -0.16601
F21 -0.00449 -0.00847 -0.00208
F22 0.00040 -0.00194 0.00016
F23 -0.00620 0.03187 -0.02163
F24 -0.00709 0.00016 0.00034
F25 -0.00298 0.00011 -0.00494
F26 -0.00369 0.00768 0.01746
F27 0.01453 -0.01490 0.02506
F28 0.00653 0.00125 0.00386
F29 -0.00142 -0.00371 -0.00862
F30 -0.00066 -0.02432 -0.02072
F31 0.00063 0.00020 0.00083
F32 0.00210 0.00690 -0.01314
Ge1 -0.00195 -0.01963 0.01451
Ge2 0.00344 -0.00038 0.00649
Sb1 -0.00405 0.01238 -0.00524
Sb2 0.07386 0.11272 0.13151
Sb3 0.00490 0.00028 -0.01875
Bi1 -0.00268 -0.00223 0.00335
Bi2 0.00460 -0.01873 -0.00538
Bi3 0.00520 -0.00565 -0.00100

F20 moved by -0.00631 -0.00087 -0.01358
F1 0.00160 -0.01390 -0.00275
F2 0.00309 0.00808 0.00074
F3 -0.01189 0.01387 -0.01192
F4 0.00343 0.00166 -0.00194
F5 0.00341 0.00692 0.00812
F6 -0.01212 -0.00185 0.00239
F7 0.00488 -0.00113 -0.00159
F8 0.00107 -0.01487 0.00218
F9 -0.00424 -0.00366 -0.00074
F10 0.00643 0.00521 0.00501
F11 -0.00083 0.01328 -0.01305
F12 0.00697 0.01138 0.00444
F13 -0.00690 -0.00650 -0.01092
F14 0.00484 -0.00288 0.00131
F15 -0.00236 0.00444 0.00903
F16 -0.00412 0.00208 -0.00090
F17 -0.00046 -0.00626 0.00206
F18 -0.00005 -0.00648 -0.00007
F19 0.01256 -0.00858 0.00411
F20 0.10254 0.12333 0.15570
F21 -0.00482 -0.01224 -0.00675
F22 0.00185 -0.00127 -0.00259
F23 -0.00768 0.03368 -0.02065
F24 -0.00956 -0.00078 -0.00006
F25 -0.00390 -0.00489 0.00803
F26 -0.00511 -0.00074 -0.01130
F27 0.00605 -0.01057 0.02342
F28 -0.00474 -0.00809 -0.00655
F29 -0.00178 -0.00471 -0.00902
F30 -0.00211 -0.02563 -0.02434
F31 0.00032 0.00058 -0.00056
F32 0.00431 0.00035 0.00447
Ge1 0.00412 -0.01909 0.00818
Ge2 0.00128 -0.00425 0.00131
Sb1 0.00384 0.01524 0.00650
Sb2 -0.09502 -0.11196 -0.13185
Sb3 0.00010 -0.00212 0.00854
Bi1 -0.00036 0.00193 0.00439
Bi2 0.00170 0.02261 -0.00816
Bi3 0.00364 0.00781 0.00577

F21 moved by 0.01499 0.00058 -0.00017
F1 0.01484 -0.00830 0.00011
F2 0.00273 -0.00132 0.00349
F3 -0.01508 0.00810 -0.00920
F4 0.00180 0.00293 -0.00138
F5 0.00072 0.01213 0.01026
F6 -0.01568 -0.00302 0.00232
F7 0.00532 -0.00170 -0.00076
F8 0.00156 -0.01338 0.00176
F9 -0.00494 -0.00176 0.00110
F10 0.01101 0.00684 0.00450
F11 -0.00069 0.01215 -0.01139
F12 0.00677 0.01533 0.00856
F13 -0.00292 -0.00148 0.00511
F14 0.00541 0.00743 0.00598
F15 -0.00350 0.00331 0.00596
F16 -0.00233 0.00062 -0.00200
F17 0.00008 -0.00545 0.00240
F18 -0.00248 0.00154 0.00165
F19 0.01954 -0.00277 0.02419
F20 -0.00717 -0.00456 -0.00858
F21 -0.08745 -0.08323 -0.02559
F22 0.00833 0.01037 -0.00246
F23 -0.00654 0.03265 -0.02083
F24 -0.00873 0.00003 0.00003
F25 -0.00319 -0.00278 0.00186
F26 -0.00872 -0.00081 -0.00192
F27 0.01024 -0.01264 0.02408
F28 0.00108 -0.00163 -0.00582
F29 -0.00089 -0.00465 -0.00899
F30 -0.00135 -0.02510 -0.02261
F31 0.00399 0.00259 0.00059
F32 0.00325 0.00378 -0.00445
Ge1 -0.00013 -0.01810 0.01019
Ge2 -0.00286 -0.00335 0.00168
Sb1 0.00037 0.01406 0.00082
Sb2 -0.00941 0.00487 0.00259
Sb3 0.06705 0.07132 0.01914
Bi1 -0.00422 -0.00530 0.00607
Bi2 0.00788 0.00419 -0.00900
Bi3 0.01634 -0.01293 -0.00947

F21 moved by -0.01499 -0.00058 0.00017
F1 0.01480 -0.00826 -0.00032
F2 0.00124 -0.00093 0.00181
F3 -0.00577 0.01779 -0.00907
F4 0.00273 0.00075 -0.00294
F5 0.00112 0.01269 0.01024
F6 -0.01605 -0.00233 0.00017
F7 0.00471 -0.00198 -0.00064
F8 0.00077 -0.01237 -0.00009
F9 -0.00471 -0.00502 0.00024
F10 0.01247 0.00725 0.00461
F11 -0.00019 0.01425 -0.01096
F12 0.00602 0.00620 0.00419
F13 -0.00438 -0.00136 0.00510
F14 0.00726 0.00374 0.00454
F15 0.00009 0.00505 0.00850
F16 -0.00490 0.00373 0.00007
F17 -0.00094 -0.00670 0.00194
F18 -0.00339 0.00140 0.00170
F19 0.00327 -0.01525 -0.01224
F20 -0.00746 -0.00482 -0.00889
F21 0.07824 0.06552 0.01827
F22 -0.00633 -0.01394 0.00014
F23 -0.00735 0.03290 -0.02145
F24 -0.00794 -0.00066 0.00025
F25 -0.00369 -0.00201 0.00130
F26 -0.00020 0.00758 0.00757
F27 0.01029 -0.01280 0.02443
F28 0.00067 -0.00519 0.00309
F29 -0.00232 -0.00377 -0.00866
F30 -0.00142 -0.02483 -0.02243
F31 -0.00294 -0.00175 -0.00033
F32 0.00304 0.00327 -0.00432
Ge1 0.00236 -0.02061 0.01254
Ge2 0.00753 -0.00141 0.00609
Sb1 -0.00056 0.01355 0.00040
Sb2 -0.00627 0.00643 0.00445
Sb3 -0.06213 -0.07580 -0.03028
Bi1 0.00118 0.00495 0.00167
Bi2 -0.00173 -0.00019 -0.00481
Bi3 -0.00714 0.01493 0.01415

F21 moved by 0.00619 0.01366 0.00021
F1 0.01365 -0.00697 -0.00046
F2 0.00279 -0.00291 0.00514
F3 -0.01449 0.03149 -0.01022
F4 0.00894 0.00195 -0.00176
F5 0.00104 0.01137 0.00951
F6 -0.01338 -0.00370 0.00324
F7 0.00474 -0.00013 -0.00059
F8 0.00072 -0.01980 0.01457
F9 0.00012 0.00026 -0.00432
F10 0.00886 0.00550 0.00539
F11 -0.00293 0.01766 -0.01648
F12 0.01052 0.02246 0.01238
F13 -0.00349 0.00074 0.00336
F14 -0.00195 0.01894 0.00993
F15 -0.00285 -0.00020 0.00837
F16 -0.00768 0.00012 -0.00156
F17 0.00016 -0.00324 0.00137
F18 -0.00344 0.01037 0.00600
F19 0.02028 -0.01134 0.02342
F20 -0.00689 -0.00295 -0.00703
F21 -0.09572 -0.21538 -0.07209
F22 0.01472 0.00863 -0.00426
F23 -0.00648 0.03183 -0.01996
F24 -0.00880 0.00079 -0.00028
F25 -0.00345 -0.00379 0.00399
F26 -0.00809 0.00546 0.02015
F27 0.01013 -0.01200 0.02448
F28 0.00198 -0.00254 -0.00824
F29 -0.00075 -0.00563 -0.00702
F30 -0.00234 -0.02262 -0.02184
F31 0.00359 0.00170 -0.00032
F32 0.00276 0.00475 -0.00327
Ge1 -0.00079 -0.01010 0.00492
Ge2 -0.00246 -0.00264 0.00252
Sb1 0.00285 0.00660 0.00348
Sb2 -0.00475 -0.00816 0.00067
Sb3 0.07219 0.15013 0.03537
Bi1 -0.00765 -0.00878 0.00750
Bi2 0.00641 0.01260 -0.01718
Bi3 0.01192 -0.00052 -0.00890

F21 moved by -0.00619 -0.01366 -0.00021
F1 0.01598 -0.00955 0.00026
F2 0.00117 0.00064 0.00016
F3 -0.00615 -0.00613 -0.00798
F4 -0.00436 0.00170 -0.00257
F5 0.00080 0.01343 0.01098
F6 -0.01835 -0.00167 -0.00075
F7 0.00528 -0.00355 -0.00081
F8 0.00162 -0.00610 -0.01265
F9 -0.00973 -0.00697 0.00564
F10 0.01462 0.00857 0.00371
F11 0.00202 0.00875 -0.00591
F12 0.00225 -0.00095 0.00034
F13 -0.00381 -0.00353 0.00682
F14 0.01448 -0.00757 0.00066
F15 -0.00055 0.00851 0.00591
F16 0.00048 0.00414 -0.00043
F17 -0.00102 -0.00895 0.00297
F18 -0.00242 -0.00731 -0.00259
F19 0.00272 -0.00629 -0.01108
F20 -0.00774 -0.00640 -0.01042
F21 0.09423 0.21033 0.06974
F22 -0.01289 -0.01202 0.00201
F23 -0.00741 0.03373 -0.02234
F24 -0.00786 -0.00142 0.00056
F25 -0.00343 -0.00103 -0.00083
F26 -0.00068 0.00139 -0.01470
F27 0.01041 -0.01344 0.02404
F28 -0.00021 -0.00433 0.00547
F29 -0.00244 -0.00281 -0.01059
F30 -0.00044 -0.02730 -0.02321
F31 -0.00259 -0.00094 0.00056
F32 0.00352 0.00231 -0.00547
Ge1 0.00298 -0.02848 0.01783
Ge2 0.00710 -0.00202 0.00530
Sb1 -0.00305 0.02101 -0.00223
Sb2 -0.01092 0.01925 0.00629
Sb3 -0.07494 -0.16869 -0.05235
Bi1 0.00460 0.00854 0.00026
Bi2 -0.00024 -0.00859 0.00327
Bi3 -0.00304 0.00373 0.01414

F21 moved by 0.00631 0.00087 0.01358
F1 0.01487 -0.00784 0.00030
F2 0.00258 -0.00187 0.00526
F3 -0.01334 0.01146 -0.01383
F4 0.00612 0.00222 -0.00189
F5 0.00120 0.01135 0.01018
F6 -0.01205 -0.00286 0.00386
F7 0.00499 -0.00118 -0.00056
F8 0.00091 -0.01504 0.00831
F9 -0.00118 -0.00191 -0.00389
F10 0.00730 0.00648 0.00632
F11 -0.00089 0.01241 -0.01395
F12 0.00818 0.01713 0.00813
F13 -0.00326 -0.00038 0.00456
F14 0.00121 0.01363 0.00859
F15 -0.00553 0.00432 0.02919
F16 -0.00607 0.00093 -0.00171
F17 -0.00028 -0.00505 0.00137
F18 -0.00310 0.00669 0.00463
F19 0.02955 -0.00074 0.02820
F20 -0.00665 -0.00267 -0.00664
F21 -0.05982 -0.10903 -0.10106
F22 0.00286 0.00069 -0.00630
F23 -0.00643 0.03195 -0.01900
F24 -0.00861 -0.00022 0.00003
F25 -0.00344 -0.00365 0.00407
F26 -0.00813 0.01309 0.01821
F27 0.01019 -0.01257 0.02479
F28 -0.00224 -0.00720 0.00157
F29 -0.00113 -0.00478 -0.00718
F30 -0.00189 -0.02424 -0.02255
F31 0.00204 0.00121 -0.00098
F32 0.00296 0.00383 -0.00281
Ge1 -0.00019 -0.01696 -0.00059
Ge2 -0.00106 -0.00242 0.00304
Sb1 0.00104 0.01272 0.00082
Sb2 -0.00811 -0.00179 -0.00136
Sb3 0.04591 0.06692 0.04264
Bi1 -0.00230 -0.00199 0.00725
Bi2 0.00538 0.00767 -0.02205
Bi3 0.00841 -0.00030 0.00501

F21 moved by -0.00631 -0.00087 -0.01358
F1 0.01476 -0.00871 -0.00052
F2 0.00139 -0.00039 0.00002
F3 -0.00750 0.01451 -0.00444
F4 -0.00157 0.00146 -0.00245
F5 0.00064 0.01348 0.01033
F6 -0.01964 -0.00248 -0.00138
F7 0.00503 -0.00250 -0.00083
F8 0.00143 -0.01071 -0.00659
F9 -0.00844 -0.00489 0.00519
F10 0.01613 0.00760 0.00279
F11 0.00001 0.01397 -0.00842
F12 0.00462 0.00442 0.00466
F13 -0.00403 -0.00242 0.00561
F14 0.01136 -0.00232 0.00198
F15 0.00189 0.00399 -0.01391
F16 -0.00113 0.00336 -0.00027
F17 -0.00058 -0.00710 0.00296
F18 -0.00276 -0.00368 -0.00125
F19 -0.00735 -0.01747 -0.01646
F20 -0.00798 -0.00670 -0.01083
F21 0.05272 0.09250 0.09290
F22 -0.00051 -0.00379 0.00393
F23 -0.00746 0.03358 -0.02326
F24 -0.00805 -0.00040 0.00025
F25 -0.00344 -0.00114 -0.00093
F26 -0.00061 -0.00667 -0.01289
F27 0.01035 -0.01287 0.02373
F28 0.00409 0.00044 -0.00428
F29 -0.00208 -0.00363 -0.01044
F30 -0.00088 -0.02569 -0.02249
F31 -0.00108 -0.00044 0.00123
F32 0.00333 0.00322 -0.00594
Ge1 0.00242 -0.02178 0.02320
Ge2 0.00571 -0.00230 0.00482
Sb1 -0.00124 0.01489 0.00037
Sb2 -0.00757 0.01298 0.00840
Sb3 -0.04247 -0.07301 -0.05343
Bi1 -0.00072 0.00169 0.00042
Bi2 0.00075 -0.00372 0.00828
Bi3 0.00048 0.00274 -0.00007

F22 moved by 0.01499 0.00058 -0.00017
F1 0.01608 -0.00832 0.00009
F2 0.00292 -0.00211 0.00126
F3 0.00278 0.00678 -0.01450
F4 0.00293 0.00177 -0.00213
F5 0.00093 0.01257 0.01012
F6 -0.01590 -0.00268 0.00112
F7 0.00539 -0.00203 -0.00108
F8 0.00101 -0.01284 0.00160
F9 -0.00475 -0.00266 0.00090
F10 0.01169 0.00679 0.00412
F11 -0.00051 0.01339 -0.01127
F12 0.00150 0.00910 0.00559
F13 0.00084 0.00040 0.00301
F14 0.00681 0.00645 0.00592
F15 -0.00144 0.00549 0.01020
F16 -0.00364 -0.00111 -0.00169
F17 -0.00034 -0.00725 0.00265
F18 -0.00227 0.00275 0.00152
F19 0.00704 -0.00910 0.00643
F20 -0.00697 -0.00496 -0.00970
F21 0.00277 0.00217 -0.00663
F22 -0.24491 0.00273 0.20853
F23 -0.00700 0.03251 -0.02076
F24 -0.00843 -0.00019 0.00010
F25 -0.00329 -0.00269 0.00080
F26 -0.00258 0.00475 -0.00256
F27 0.01023 -0.01249 0.02376
F28 0.00091 -0.00323 -0.00212
F29 -0.00149 -0.00455 -0.00868
F30 -0.00054 -0.02489 -0.02279
F31 0.00150 -0.00042 0.00074
F32 0.00337 0.00361 -0.00465
Ge1 0.00216 -0.01863 0.01011
Ge2 -0.00092 0.00181 0.00443
Sb1 -0.00117 0.01325 0.00177
Sb2 -0.01345 0.00305 0.00572
Sb3 0.23090 -0.00813 -0.20166
Bi1 -0.00170 0.00115 0.00336
Bi2 0.00268 0.00165 -0.00218
Bi3 0.00689 -0.00386 -0.00147

F22 moved by -0.01499 -0.00058 0.00017
F1 0.01355 -0.00823 -0.00029
F2 0.00103 -0.00013 0.00405
F3 -0.02312 0.01873 -0.00390
F4 0.00160 0.00188 -0.00222
F5 0.00091 0.01225 0.01038
F6 -0.01582 -0.00267 0.00137
F7 0.00462 -0.00166 -0.00032
F8 0.00132 -0.01295 0.00013
F9 -0.00488 -0.00415 0.00042
F10 0.01178 0.00730 0.00498
F11 -0.00036 0.01299 -0.01108
F12 0.01113 0.01240 0.00722
F13 -0.00826 -0.00327 0.00725
F14 0.00584 0.00474 0.00462
F15 -0.00200 0.00289 0.00437
F16 -0.00351 0.00541 -0.00028
F17 -0.00053 -0.00492 0.00170
F18 -0.00359 0.00021 0.00185
F19 0.01585 -0.00877 0.00613
F20 -0.00766 -0.00440 -0.00776
F21 -0.01185 -0.02251 -0.00230
F22 0.23679 -0.00543 -0.19717
F23 -0.00688 0.03305 -0.02153
F24 -0.00822 -0.00043 0.00018
F25 -0.00360 -0.00211 0.00235
F26 -0.00637 0.00199 0.00817
F27 0.01030 -0.01296 0.02475
F28 0.00089 -0.00359 -0.00057
F29 -0.00171 -0.00387 -0.00896
F30 -0.00223 -0.02505 -0.02227
F31 -0.00056 0.00120 -0.00049
F32 0.00291 0.00343 -0.00409
Ge1 0.00004 -0.02005 0.01260
Ge2 0.00561 -0.00656 0.00338
Sb1 0.00097 0.01439 -0.00052
Sb2 -0.00223 0.00824 0.00123
Sb3 -0.21597 0.00573 0.17768
Bi1 -0.00133 -0.00149 0.00433
Bi2 0.00353 0.00232 -0.01164
Bi3 0.00199 0.00605 0.00624

F22 moved by 0.00619 0.01366 0.00021
F1 0.01521 -0.00840 -0.00028
F2 0.00196 -0.00172 0.00240
F3 -0.01314 0.00851 -0.00903
F4 0.00310 0.00223 -0.00222
F5 0.00084 0.01320 0.01028
F6 -0.01566 -0.00260 0.00114
F7 0.00462 -0.00144 -0.00070
F8 0.00099 -0.01236 0.00158
F9 -0.00390 -0.00174 0.00003
F10 0.01181 0.00679 0.00464
F11 -0.00055 0.01435 -0.01201
F12 -0.00010 0.01613 0.01870
F13 -0.00118 -0.00066 0.00359
F14 0.00616 0.00730 0.00595
F15 -0.00010 0.00600 0.01155
F16 -0.00651 0.00615 0.00036
F17 -0.00103 -0.00472 0.00170
F18 -0.00231 0.00280 0.00169
F19 0.01266 -0.00957 -0.00376
F20 -0.00732 -0.00541 -0.00933
F21 0.00923 0.00018 -0.00858
F22 -0.08962 -0.03189 0.07199
F23 -0.00692 0.03204 -0.02060
F24 -0.00801 0.00018 0.00019
F25 -0.00363 -0.00197 0.00153
F26 -0.00369 0.00215 0.00150
F27 0.01022 -0.01253 0.02401
F28 0.00190 -0.00225 -0.00144
F29 -0.00196 -0.00376 -0.00835
F30 -0.00106 -0.02457 -0.02231
F31 0.00048 0.00098 -0.00029
F32 0.00322 0.00380 -0.00423
Ge1 0.00177 -0.01876 0.00876
Ge2 0.00444 -0.00355 0.00388
Sb1 -0.00038 0.01129 0.00114
Sb2 -0.01024 0.00404 0.00522
Sb3 0.08589 0.02233 -0.07669
Bi1 -0.00192 -0.00592 0.00306
Bi2 0.00148 0.00190 -0.00397
Bi3 0.00323 -0.00852 -0.00110

F22 moved by -0.00619 -0.01366 -0.00021
F1 0.01442 -0.00815 0.00006
F2 0.00201 -0.00054 0.00290
F3 -0.00781 0.01732 -0.00923
F4 0.00143 0.00141 -0.00213
F5 0.00100 0.01161 0.01022
F6 -0.01605 -0.00275 0.00136
F7 0.00539 -0.00224 -0.00069
F8 0.00133 -0.01341 0.00015
F9 -0.00574 -0.00508 0.00128
F10 0.01165 0.00729 0.00447
F11 -0.00032 0.01204 -0.01035
F12 0.01294 0.00537 -0.00612
F13 -0.00618 -0.00217 0.00663
F14 0.00648 0.00390 0.00459
F15 -0.00328 0.00241 0.00309
F16 -0.00075 -0.00172 -0.00230
F17 0.00016 -0.00745 0.00263
F18 -0.00357 0.00017 0.00168
F19 0.01032 -0.00837 0.01617
F20 -0.00731 -0.00395 -0.00813
F21 -0.01805 -0.02065 -0.00046
F22 0.09210 0.02975 -0.07409
F23 -0.00696 0.03351 -0.02168
F24 -0.00865 -0.00080 0.00009
F25 -0.00326 -0.00283 0.00163
F26 -0.00526 0.00456 0.00414
F27 0.01031 -0.01291 0.02451
F28 -0.00011 -0.00458 -0.00125
F29 -0.00124 -0.00465 -0.00928
F30 -0.00171 -0.02536 -0.02273
F31 0.00046 -0.00021 0.00054
F32 0.00306 0.00325 -0.00452
Ge1 0.00044 -0.01994 0.01391
Ge2 0.00026 -0.00115 0.00394
Sb1 0.00019 0.01632 0.00008
Sb2 -0.00540 0.00721 0.00180
Sb3 -0.08155 -0.02557 0.06643
Bi1 -0.00113 0.00560 0.00464
Bi2 0.00471 0.00210 -0.00984
Bi3 0.00564 0.01065 0.00587

F22 moved by 0.00631 0.00087 0.01358
F1 0.01555 -0.00851 0.00027
F2 0.00166 -0.00078 0.00386
F3 -0.00455 0.01001 -0.01641
F4 0.00270 0.00184 -0.00229
F5 0.00093 0.01187 0.01044
F6 -0.01417 -0.00256 0.00288
F7 0.00427 -0.00182 -0.00048
F8 0.00108 -0.01210 0.00163
F9 -0.00389 -0.00285 -0.00063
F10 0.01008 0.00730 0.00553
F11 -0.00061 0.01330 -0.01196
F12 -0.00048 0.02180 0.01515
F13 -0.00360 -0.00139 0.00484
F14 0.00626 0.00550 0.00539
F15 0.00147 0.00873 0.01315
F16 -0.00477 0.00325 -0.00142
F17 -0.00071 -0.00613 0.00153
F18 -0.00339 0.00143 0.00201
F19 0.00340 -0.01746 0.02246
F20 -0.00733 -0.00406 -0.00775
F21 -0.00225 -0.00750 -0.00994
F22 0.08115 -0.00790 -0.12802
F23 -0.00642 0.03256 -0.01980
F24 -0.00771 -0.00020 0.00035
F25 -0.00354 -0.00288 0.00269
F26 -0.00691 0.00319 0.00362
F27 0.01038 -0.01312 0.02514
F28 0.00131 -0.00308 -0.00112
F29 -0.00140 -0.00387 -0.00781
F30 -0.00114 -0.02482 -0.02252
F31 0.00020 0.00045 -0.00098
F32 0.00307 0.00324 -0.00312
Ge1 -0.00048 -0.02050 0.00405
Ge2 0.00338 -0.00249 0.00453
Sb1 -0.00046 0.01448 -0.00034
Sb2 -0.00771 0.00627 0.00088
Sb3 -0.07383 0.00253 0.10917
Bi1 -0.00196 -0.00415 0.00431
Bi2 0.00712 0.00310 -0.01383
Bi3 0.00333 -0.00267 0.00453

F22 moved by -0.00631 -0.00087 -0.01358
F1 0.01409 -0.00805 -0.00049
F2 0.00229 -0.00146 0.00142
F3 -0.01633 0.01579 -0.00192
F4 0.00183 0.00180 -0.00207
F5 0.00090 0.01295 0.01005
F6 -0.01753 -0.00278 -0.00039
F7 0.00575 -0.00187 -0.00092
F8 0.00124 -0.01364 0.00009
F9 -0.00575 -0.00396 0.00196
F10 0.01339 0.00679 0.00358
F11 -0.00026 0.01308 -0.01038
F12 0.01341 -0.00056 -0.00260
F13 -0.00370 -0.00143 0.00534
F14 0.00638 0.00569 0.00514
F15 -0.00478 -0.00021 0.00153
F16 -0.00241 0.00105 -0.00056
F17 -0.00016 -0.00604 0.00281
F18 -0.00249 0.00154 0.00135
F19 0.01982 -0.00016 -0.01039
F20 -0.00731 -0.00532 -0.00972
F21 -0.00713 -0.01330 0.00107
F22 -0.08135 0.00453 0.12555
F23 -0.00746 0.03299 -0.02247
F24 -0.00895 -0.00043 -0.00007
F25 -0.00335 -0.00191 0.00045
F26 -0.00202 0.00352 0.00204
F27 0.01015 -0.01233 0.02339
F28 0.00049 -0.00374 -0.00155
F29 -0.00180 -0.00454 -0.00982
F30 -0.00163 -0.02510 -0.02251
F31 0.00075 0.00032 0.00123
F32 0.00322 0.00381 -0.00564
Ge1 0.00269 -0.01822 0.01859
Ge2 0.00132 -0.00224 0.00332
Sb1 0.00026 0.01313 0.00154
Sb2 -0.00795 0.00500 0.00618
Sb3 0.08087 -0.00427 -0.11889
Bi1 -0.00106 0.00387 0.00336
Bi2 -0.00097 0.00087 0.00005
Bi3 0.00551 0.00485 0.00035

F23 moved by 0.01499 0.00058 -0.00017
F1 0.01861 -0.01180 -0.00519
F2 0.00284 -0.00105 0.00274
F3 -0.01032 0.01299 -0.00933
F4 0.00258 0.00213 -0.00286
F5 0.00108 0.01342 0.01050
F6 0.00552 0.02077 -0.00925
F7 0.00571 -0.00151 -0.00106
F8 -0.00037 -0.01350 0.00133
F9 -0.00481 -0.00349 0.00050
F10 0.04231 -0.01047 0.01381
F11 -0.00053 0.01351 -0.01126
F12 0.00705 0.01033 0.00687
F13 -0.00310 -0.00131 0.00459
F14 0.00662 0.00470 0.00477
F15 -0.00522 0.00307 0.00848
F16 -0.00358 0.00208 -0.00078
F17 -0.00036 -0.00617 0.00213
F18 -0.00260 0.00133 0.00174
F19 0.01436 -0.00831 0.00744
F20 -0.00606 -0.00431 -0.00856
F21 -0.00427 -0.01009 -0.00411
F22 0.00106 -0.00160 -0.00064
F23 -0.06788 0.05397 -0.03112
F24 -0.00922 -0.00097 0.00035
F25 -0.00286 -0.00256 0.00187
F26 -0.00302 0.00333 0.00204
F27 0.01404 -0.00435 0.02478
F28 0.00160 -0.00354 -0.00136
F29 -0.00653 -0.00896 -0.01030
F30 -0.00116 -0.02295 -0.02443
F31 0.00050 0.00027 -0.00009
F32 0.00347 0.00287 -0.00390
Ge1 0.02764 -0.04762 0.02527
Ge2 0.00117 -0.00228 0.00380
Sb1 0.00224 0.01006 0.00265
Sb2 -0.01226 0.00791 0.00471
Sb3 -0.00106 -0.00082 -0.00680
Bi1 -0.00218 0.00200 0.00443
Bi2 -0.01623 0.00135 -0.00600
Bi3 0.00521 0.00157 0.00223

F23 moved by -0.01499 -0.00058 0.00017
F1 0.01105 -0.00482 0.00486
F2 0.00113 -0.00120 0.00254
F3 -0.01054 0.01283 -0.00897
F4 0.00194 0.00151 -0.00150
F5 0.00075 0.01139 0.01000
F6 -0.03706 -0.02558 0.01146
F7 0.00430 -0.00218 -0.00033
F8 0.00270 -0.01230 0.00041
F9 -0.00483 -0.00333 0.00083
F10 -0.01945 0.02509 -0.00505
F11 -0.00034 0.01287 -0.01108
F12 0.00573 0.01115 0.00588
F13 -0.00420 -0.00151 0.00561
F14 0.00604 0.00648 0.00576
F15 0.00180 0.00520 0.00621
F16 -0.00360 0.00224 -0.00118
F17 -0.00051 -0.00601 0.00221
F18 -0.00327 0.00163 0.00162
F19 0.00873 -0.00954 0.00507
F20 -0.00857 -0.00507 -0.00891
F21 -0.00504 -0.01064 -0.00473
F22 0.00120 -0.00161 -0.00179
F23 0.05342 0.01341 -0.01166
F24 -0.00743 0.00032 -0.00006
F25 -0.00402 -0.00223 0.00126
F26 -0.00589 0.00340 0.00355
F27 0.00640 -0.02132 0.02368
F28 0.00020 -0.00328 -0.00132
F29 0.00342 0.00029 -0.00743
F30 -0.00161 -0.02701 -0.02058
F31 0.00044 0.00050 0.00033
F32 0.00282 0.00418 -0.00486
Ge1 -0.02449 0.00662 -0.00142
Ge2 0.00354 -0.00243 0.00404
Sb1 -0.00241 0.01758 -0.00144
Sb2 -0.00344 0.00337 0.00235
Sb3 0.00594 -0.00103 -0.00340
Bi1 -0.00090 -0.00222 0.00328
Bi2 0.02244 0.00260 -0.00778
Bi3 0.00364 0.00066 0.00252

F23 moved by 0.00619 0.01366 0.00021
F1 0.01161 -0.00777 0.00226
F2 0.00244 -0.00118 0.00223
F3 -0.01006 0.01248 -0.00910
F4 0.00251 0.00254 -0.00310
F5 0.00091 0.01703 0.01142
F6 0.01522 0.02073 -0.01226
F7 0.00776 0.00016 -0.00159
F8 -0.00002 -0.01001 -0.00232
F9 -0.00587 -0.00281 0.00105
F10 0.00864 0.00300 0.00372
F11 -0.00066 0.01524 -0.01275
F12 0.00593 0.01135 0.00605
F13 -0.00406 -0.00161 0.00520
F14 0.00592 0.00722 0.00576
F15 -0.00375 0.00505 0.00113
F16 -0.00363 0.00239 -0.00111
F17 -0.00017 -0.00546 0.00217
F18 -0.00280 0.00254 0.00212
F19 0.01285 -0.01009 0.00799
F20 -0.00739 -0.00608 -0.00920
F21 -0.00458 -0.01112 -0.00497
F22 0.00089 -0.00222 -0.00103
F23 0.00259 -0.29784 0.11083
F24 -0.01111 0.00490 -0.00163
F25 -0.00337 -0.00173 0.00143
F26 -0.00347 0.00203 0.00323
F27 0.01968 0.00141 0.02522
F28 0.00091 -0.00160 -0.00020
F29 -0.01105 0.02578 0.00426
F30 0.00121 -0.02028 -0.02683
F31 0.00037 0.00086 0.00051
F32 0.00271 0.00463 -0.00500
Ge1 -0.02652 0.25286 -0.11244
Ge2 0.00119 -0.00377 0.00430
Sb1 -0.00498 -0.00507 0.00686
Sb2 -0.00543 0.00382 0.00278
Sb3 0.00170 0.00318 -0.00509
Bi1 0.00442 -0.00970 0.00141
Bi2 -0.00612 0.00222 -0.01011
Bi3 0.00559 -0.00309 0.00677

F23 moved by -0.00619 -0.01366 -0.00021
F1 0.01799 -0.00873 -0.00243
F2 0.00154 -0.00108 0.00305
F3 -0.01081 0.01335 -0.00920
F4 0.00202 0.00110 -0.00125
F5 0.00094 0.00774 0.00906
F6 -0.04587 -0.02532 0.01419
F7 0.00222 -0.00386 0.00021
F8 0.00234 -0.01582 0.00406
F9 -0.00379 -0.00402 0.00032
F10 0.01511 0.01089 0.00545
F11 -0.00020 0.01111 -0.00957
F12 0.00684 0.01018 0.00669
F13 -0.00323 -0.00121 0.00500
F14 0.00673 0.00397 0.00478
F15 0.00029 0.00320 0.01345
F16 -0.00355 0.00192 -0.00085
F17 -0.00069 -0.00673 0.00218
F18 -0.00308 0.00043 0.00123
F19 0.01019 -0.00779 0.00447
F20 -0.00725 -0.00329 -0.00827
F21 -0.00474 -0.00963 -0.00388
F22 0.00137 -0.00099 -0.00141
F23 -0.01195 0.34713 -0.14317
F24 -0.00550 -0.00567 0.00196
F25 -0.00350 -0.00308 0.00172
F26 -0.00544 0.00470 0.00237
F27 0.00037 -0.02742 0.02312
F28 0.00087 -0.00525 -0.00250
F29 0.00756 -0.03342 -0.02146
F30 -0.00406 -0.02973 -0.01805
F31 0.00058 -0.00009 -0.00024
F32 0.00358 0.00243 -0.00378
Ge1 0.02380 -0.27592 0.12524
Ge2 0.00350 -0.00092 0.00351
Sb1 0.00484 0.03289 -0.00575
Sb2 -0.01020 0.00739 0.00426
Sb3 0.00325 -0.00506 -0.00504
Bi1 -0.00742 0.00940 0.00623
Bi2 0.01208 0.00182 -0.00367
Bi3 0.00328 0.00534 -0.00203

F23 moved by 0.00631 0.00087 0.01358
F1 0.01101 -0.00597 0.00208
F2 0.00232 -0.00131 0.00292
F3 -0.01025 0.01312 -0.00848
F4 0.00164 0.00165 -0.00181
F5 0.00104 0.01149 0.00957
F6 -0.01720 -0.00225 -0.00488
F7 0.00500 -0.00205 -0.00115
F8 0.00084 -0.01521 0.00001
F9 -0.00650 -0.00426 0.00280
F10 0.03552 -0.00603 0.00612
F11 -0.00016 0.01206 -0.00985
F12 0.00751 0.01075 0.00733
F13 -0.00399 -0.00167 0.00593
F14 0.00661 0.00518 0.00519
F15 -0.00208 -0.00901 0.02458
F16 -0.00283 0.00200 -0.00038
F17 -0.00024 -0.00629 0.00289
F18 -0.00280 0.00093 0.00145
F19 0.01504 -0.00773 0.00707
F20 -0.00708 -0.00449 -0.00905
F21 -0.00423 -0.00925 -0.00238
F22 0.00144 -0.00127 0.00018
F23 -0.04627 0.15924 -0.12219
F24 -0.00862 -0.00243 0.00015
F25 -0.00304 -0.00261 0.00174
F26 -0.00395 0.00390 0.00204
F27 0.01266 -0.00758 0.02241
F28 0.00004 -0.00459 -0.00250
F29 -0.00656 0.00936 -0.00893
F30 -0.00366 -0.02865 -0.02107
F31 0.00063 0.00062 0.00127
F32 0.00332 0.00380 -0.00559
Ge1 0.02840 -0.14212 0.09650
Ge2 0.00171 -0.00204 0.00131
Sb1 0.00380 0.01989 0.00390
Sb2 -0.00714 0.00565 0.00456
Sb3 -0.00204 -0.00258 -0.01087
Bi1 0.00009 -0.00012 0.00227
Bi2 -0.00512 0.00206 -0.00178
Bi3 0.00512 0.00781 -0.00336

F23 moved by -0.00631 -0.00087 -0.01358
F1 0.01868 -0.01061 -0.00231
F2 0.00165 -0.00094 0.00237
F3 -0.01061 0.01270 -0.00982
F4 0.00290 0.00199 -0.00253
F5 0.00079 0.01331 0.01091
F6 -0.01475 -0.00330 0.00746
F7 0.00501 -0.00164 -0.00026
F8 0.00150 -0.01058 0.00176
F9 -0.00312 -0.00256 -0.00149
F10 -0.01246 0.02038 0.00302
F11 -0.00071 0.01431 -0.01251
F12 0.00528 0.01073 0.00542
F13 -0.00331 -0.00115 0.00427
F14 0.00603 0.00602 0.00535
F15 -0.00133 0.01769 -0.01049
F16 -0.00437 0.00231 -0.00157
F17 -0.00063 -0.00589 0.00146
F18 -0.00307 0.00205 0.00192
F19 0.00808 -0.01011 0.00541
F20 -0.00755 -0.00488 -0.00841
F21 -0.00507 -0.01149 -0.00648
F22 0.00082 -0.00194 -0.00261
F23 0.03229 -0.09748 0.07968
F24 -0.00804 0.00177 0.00013
F25 -0.00384 -0.00218 0.00141
F26 -0.00495 0.00284 0.00352
F27 0.00782 -0.01794 0.02612
F28 0.00175 -0.00225 -0.00020
F29 0.00334 -0.01791 -0.00884
F30 0.00084 -0.02133 -0.02395
F31 0.00031 0.00015 -0.00102
F32 0.00297 0.00325 -0.00317
Ge1 -0.02559 0.10713 -0.07328
Ge2 0.00300 -0.00267 0.00650
Sb1 -0.00395 0.00777 -0.00260
Sb2 -0.00853 0.00559 0.00246
Sb3 0.00688 0.00074 0.00072
Bi1 -0.00318 -0.00009 0.00545
Bi2 0.01138 0.00191 -0.01195
Bi3 0.00372 -0.00570 0.00815

F24 moved by 0.01499 0.00058 -0.00017
F1 0.01470 -0.00736 -0.00116
F2 0.00237 -0.00174 0.00416
F3 -0.00860 0.01280 -0.00891
F4 0.00046 0.00183 -0.00029
F5 0.00900 0.03140 0.01681
F6 -0.01498 -0.00159 0.00148
F7 0.02443 0.00434 -0.00466
F8 0.00190 -0.01293 -0.00041
F9 -0.00971 -0.00657 0.00996
F10 0.01034 0.00584 0.00415
F11 0.00227 0.02139 -0.02380
F12 0.01172 0.01770 0.01036
F13 -0.00341 -0.00136 0.00388
F14 0.00661 0.00547 0.00367
F15 -0.00163 0.00382 0.00757
F16 -0.00156 0.00228 -0.00137
F17 0.00168 -0.00606 0.00778
F18 -0.00086 0.00171 0.00134
F19 0.01159 -0.00768 0.00574
F20 -0.00536 -0.00334 -0.00834
F21 -0.00503 -0.01066 -0.00454
F22 0.00102 -0.00119 -0.00050
F23 -0.00776 0.03026 -0.02099
F24 -0.30241 -0.00616 0.03489
F25 -0.00402 -0.00258 0.00292
F26 -0.00277 0.00310 0.00179
F27 0.02561 -0.01759 0.03139
F28 -0.00398 -0.01436 -0.00302
F29 0.00153 -0.01130 -0.01540
F30 0.00935 -0.03253 -0.03236
F31 0.00270 -0.00532 0.01021
F32 0.01685 0.00738 -0.01799
Ge1 0.00005 -0.01513 0.01512
Ge2 -0.00076 -0.00191 -0.00453
Sb1 0.22968 0.01171 -0.02412
Sb2 -0.01312 0.00034 0.01210
Sb3 -0.00198 -0.00537 -0.00638
Bi1 -0.01740 0.01176 -0.00552
Bi2 0.01128 -0.00131 -0.00656
Bi3 0.01019 0.00093 0.00556

F24 moved by -0.01499 -0.00058 0.00017
F1 0.01490 -0.00919 0.00096
F2 0.00160 -0.00052 0.00116
F3 -0.01225 0.01303 -0.00939
F4 0.00405 0.00182 -0.00405
F5 -0.00725 -0.00698 0.00349
F6 -0.01674 -0.00377 0.00101
F7 -0.01427 -0.00797 0.00323
F8 0.00042 -0.01284 0.00212
F9 -0.00011 -0.00017 -0.00872
F10 0.01314 0.00823 0.00495
F11 -0.00308 0.00487 0.00162
F12 0.00115 0.00395 0.00248
F13 -0.00389 -0.00146 0.00631
F14 0.00603 0.00572 0.00686
F15 -0.00181 0.00455 0.00699
F16 -0.00560 0.00204 -0.00057
F17 -0.00251 -0.00610 -0.00330
F18 -0.00499 0.00126 0.00200
F19 0.01146 -0.01019 0.00671
F20 -0.00927 -0.00601 -0.00912
F21 -0.00429 -0.01008 -0.00432
F22 0.00124 -0.00202 -0.00193
F23 -0.00610 0.03517 -0.02125
F24 0.31014 0.00665 -0.03842
F25 -0.00285 -0.00218 0.00028
F26 -0.00613 0.00364 0.00378
F27 -0.00532 -0.00763 0.01678
F28 0.00556 0.00768 0.00030
F29 -0.00469 0.00271 -0.00238
F30 -0.01209 -0.01713 -0.01242
F31 -0.00172 0.00593 -0.00970
F32 -0.01008 -0.00025 0.00873
Ge1 0.00214 -0.02343 0.00761
Ge2 0.00541 -0.00281 0.01213
Sb1 -0.25549 0.01495 0.02940
Sb2 -0.00247 0.01085 -0.00501
Sb3 0.00689 0.00349 -0.00376
Bi1 0.01538 -0.01219 0.01337
Bi2 -0.00515 0.00519 -0.00725
Bi3 -0.00136 0.00120 -0.00070

F24 moved by 0.00619 0.01366 0.00021
F1 0.01545 -0.00797 -0.00099
F2 0.00212 -0.00093 0.00356
F3 -0.00993 0.01320 -0.00885
F4 0.00176 0.00192 -0.00156
F5 0.01503 0.02504 0.01617
F6 -0.01375 -0.00102 0.00132
F7 0.00987 -0.00170 -0.00167
F8 0.00152 -0.01282 0.00029
F9 -0.00742 -0.00536 0.00045
F10 0.00938 0.00745 0.00465
F11 0.00503 0.01555 -0.02016
F12 0.01146 0.01496 0.00968
F13 -0.00345 -0.00142 0.00506
F14 0.00646 0.00465 0.00436
F15 -0.00169 0.00487 0.00672
F16 -0.00301 0.00239 -0.00128
F17 0.00003 -0.00634 0.00332
F18 -0.00210 0.00094 0.00126
F19 0.01170 -0.00745 0.00557
F20 -0.00648 -0.00310 -0.00818
F21 -0.00454 -0.00953 -0.00457
F22 0.00117 -0.00099 -0.00087
F23 -0.00812 0.03737 -0.02316
F24 -0.13573 -0.05980 0.02212
F25 -0.00367 -0.00217 0.00270
F26 -0.00388 0.00461 0.00164
F27 0.00907 -0.01623 0.02413
F28 -0.00650 0.01100 -0.00286
F29 -0.00111 -0.00487 -0.00996
F30 -0.00898 -0.02631 -0.01945
F31 0.00108 -0.00104 0.00287
F32 0.00922 0.00345 -0.00980
Ge1 0.00119 -0.02310 0.01363
Ge2 0.00138 -0.00261 0.00102
Sb1 0.11626 0.04034 -0.01227
Sb2 -0.01103 0.00487 0.00712
Sb3 -0.00007 -0.00658 -0.00579
Bi1 -0.00929 0.01445 -0.00185
Bi2 0.00522 -0.00663 -0.01030
Bi3 0.00633 0.00089 0.00592

F24 moved by -0.00619 -0.01366 -0.00021
F1 0.01419 -0.00858 0.00076
F2 0.00185 -0.00133 0.00172
F3 -0.01092 0.01262 -0.00945
F4 0.00278 0.00173 -0.00280
F5 -0.01378 -0.00067 0.00406
F6 -0.01797 -0.00433 0.00116
F7 0.00019 -0.00197 0.00027
F8 0.00080 -0.01294 0.00143
F9 -0.00225 -0.00141 0.00079
F10 0.01408 0.00664 0.00445
F11 -0.00604 0.01078 -0.00198
F12 0.00148 0.00666 0.00317
F13 -0.00385 -0.00140 0.00512
F14 0.00619 0.00654 0.00617
F15 -0.00175 0.00351 0.00781
F16 -0.00418 0.00192 -0.00068
F17 -0.00091 -0.00584 0.00101
F18 -0.00375 0.00204 0.00210
F19 0.01135 -0.01042 0.00689
F20 -0.00814 -0.00627 -0.00929
F21 -0.00477 -0.01121 -0.00428
F22 0.00108 -0.00221 -0.00156
F23 -0.00581 0.02829 -0.01916
F24 0.12254 0.05832 -0.02219
F25 -0.00321 -0.00262 0.00044
F26 -0.00501 0.00213 0.00395
F27 0.01154 -0.00919 0.02436
F28 0.00852 -0.01830 0.00022
F29 -0.00210 -0.00353 -0.00766
F30 0.00627 -0.02364 -0.02557
F31 -0.00014 0.00181 -0.00262
F32 -0.00286 0.00356 0.00097
Ge1 0.00104 -0.01562 0.00906
Ge2 0.00333 -0.00211 0.00681
Sb1 -0.11971 -0.01136 0.01402
Sb2 -0.00469 0.00637 -0.00005
Sb3 0.00493 0.00470 -0.00438
Bi1 0.00628 -0.01452 0.00946
Bi2 0.00090 0.01063 -0.00345
Bi3 0.00249 0.00125 -0.00110

F24 moved by 0.00631 0.00087 0.01358
F1 0.01381 -0.00828 0.00047
F2 0.00228 -0.00137 0.00402
F3 -0.00979 0.01297 -0.00871
F4 0.00260 0.00159 -0.00025
F5 0.01133 0.02755 0.01177
F6 -0.01513 -0.00211 0.00148
F7 0.01393 0.00119 -0.00403
F8 0.00135 -0.01287 0.00141
F9 -0.00232 -0.01160 0.01805
F10 0.01075 0.00627 0.00432
F11 -0.00530 0.01269 -0.01360
F12 0.01055 0.01530 0.00861
F13 -0.00379 -0.00154 0.00565
F14 0.00615 0.00645 0.00579
F15 -0.00162 0.00333 0.00838
F16 -0.00361 0.00210 -0.00035
F17 0.00086 -0.00618 0.00556
F18 -0.00221 0.00219 0.00270
F19 0.01155 -0.00815 0.00543
F20 -0.00643 -0.00454 -0.00835
F21 -0.00488 -0.01083 -0.00453
F22 0.00105 -0.00134 -0.00069
F23 -0.00707 0.03007 -0.02116
F24 -0.10484 0.00288 -0.03882
F25 -0.00329 -0.00128 0.00403
F26 -0.00382 0.00378 0.00146
F27 0.02733 -0.01785 0.02702
F28 -0.00199 -0.00850 -0.00556
F29 0.00040 -0.00913 -0.01329
F30 -0.00766 -0.02359 -0.02590
F31 0.00177 -0.00257 0.00548
F32 0.00165 0.00452 -0.00646
Ge1 0.00034 -0.01575 0.01333
Ge2 0.00012 -0.00249 -0.00377
Sb1 0.06304 0.01300 0.02244
Sb2 -0.00809 0.00401 0.00187
Sb3 0.00062 -0.00379 -0.00544
Bi1 -0.00571 0.00318 0.01046
Bi2 0.00764 -0.00258 -0.00576
Bi3 0.00844 0.00326 -0.00306

F24 moved by -0.00631 -0.00087 -0.01358
F1 0.01584 -0.00827 -0.00069
F2 0.00169 -0.00090 0.00128
F3 -0.01105 0.01285 -0.00960
F4 0.00192 0.00204 -0.00407
F5 -0.00970 -0.00296 0.00878
F6 -0.01658 -0.00324 0.00101
F7 -0.00375 -0.00482 0.00262
F8 0.00098 -0.01290 0.00031
F9 -0.00724 0.00448 -0.01602
F10 0.01272 0.00781 0.00478
F11 0.00445 0.01375 -0.00887
F12 0.00235 0.00633 0.00419
F13 -0.00351 -0.00128 0.00453
F14 0.00649 0.00476 0.00474
F15 -0.00181 0.00504 0.00617
F16 -0.00357 0.00222 -0.00162
F17 -0.00171 -0.00599 -0.00118
F18 -0.00367 0.00078 0.00067
F19 0.01149 -0.00972 0.00703
F20 -0.00820 -0.00483 -0.00912
F21 -0.00443 -0.00992 -0.00433
F22 0.00121 -0.00186 -0.00174
F23 -0.00681 0.03544 -0.02110
F24 0.08845 -0.00307 0.03769
F25 -0.00360 -0.00353 -0.00088
F26 -0.00507 0.00295 0.00413
F27 -0.00723 -0.00739 0.02140
F28 0.00369 0.00178 0.00282
F29 -0.00358 0.00063 -0.00442
F30 0.00502 -0.02637 -0.01923
F31 -0.00081 0.00328 -0.00514
F32 0.00459 0.00254 -0.00228
Ge1 0.00186 -0.02290 0.00937
Ge2 0.00455 -0.00221 0.01153
Sb1 -0.06386 0.01454 -0.02044
Sb2 -0.00759 0.00723 0.00519
Sb3 0.00425 0.00191 -0.00471
Bi1 0.00314 -0.00364 -0.00264
Bi2 -0.00147 0.00654 -0.00805
Bi3 0.00052 -0.00108 0.00788

F25 moved by 0.01499 0.00058 -0.00017
F1 0.01498 -0.00760 -0.00014
F2 -0.00319 0.01168 0.00580
F3 -0.01047 0.01295 -0.00944
F4 0.03670 0.00904 0.01430
F5 0.00413 0.01021 0.00295
F6 -0.01579 -0.00256 0.00080
F7 0.00539 -0.00196 -0.00077
F8 0.00378 -0.01341 0.00028
F9 -0.00433 -0.00350 0.00152
F10 0.01310 0.00298 0.00732
F11 -0.00031 0.01320 -0.01157
F12 0.00654 0.01086 0.00641
F13 -0.00322 -0.00039 0.00502
F14 0.01217 0.00953 0.00221
F15 -0.00092 0.00420 0.00664
F16 0.00338 -0.00447 -0.01724
F17 -0.00289 -0.00690 0.00627
F18 -0.00161 0.00135 0.00160
F19 0.01193 -0.00885 0.00574
F20 -0.00687 -0.00308 -0.00834
F21 -0.00442 -0.01059 -0.00462
F22 0.00129 -0.00186 -0.00142
F23 -0.00636 0.03261 -0.02097
F24 -0.00894 -0.00030 0.00061
F25 -0.08439 -0.04454 -0.03485
F26 -0.00460 0.00479 0.00054
F27 0.01015 -0.01304 0.02426
F28 0.00028 -0.00455 0.00002
F29 -0.00128 -0.00387 -0.00814
F30 -0.00153 -0.02494 -0.02255
F31 -0.00017 0.00058 0.00220
F32 0.00413 0.00454 -0.00392
Ge1 -0.00413 -0.01836 0.01071
Ge2 0.04149 0.01695 0.04513
Sb1 0.00145 0.01597 0.00175
Sb2 -0.01160 0.00016 0.00322
Sb3 0.00127 -0.00069 -0.00362
Bi1 -0.00255 -0.00085 -0.00029
Bi2 0.01890 0.01338 -0.01137
Bi3 -0.01149 0.00136 0.00392

F25 moved by -0.01499 -0.00058 0.00017
F1 0.01466 -0.00894 -0.00007
F2 0.00737 -0.01377 -0.00050
F3 -0.01040 0.01287 -0.00887
F4 -0.03329 -0.00567 -0.01930
F5 -0.00238 0.01465 0.01774
F6 -0.01587 -0.00280 0.00169
F7 0.00463 -0.00173 -0.00062
F8 -0.00139 -0.01238 0.00145
F9 -0.00529 -0.00330 -0.00021
F10 0.01042 0.01100 0.00183
F11 -0.00057 0.01319 -0.01079
F12 0.00623 0.01064 0.00633
F13 -0.00407 -0.00240 0.00517
F14 0.00060 0.00183 0.00822
F15 -0.00251 0.00417 0.00790
F16 -0.01067 0.00867 0.01506
F17 0.00209 -0.00528 -0.00181
F18 -0.00425 0.00164 0.00177
F19 0.01113 -0.00901 0.00669
F20 -0.00776 -0.00624 -0.00912
F21 -0.00490 -0.01018 -0.00425
F22 0.00097 -0.00135 -0.00102
F23 -0.00752 0.03294 -0.02131
F24 -0.00772 -0.00033 -0.00032
F25 0.07728 0.03989 0.03902
F26 -0.00432 0.00196 0.00502
F27 0.01039 -0.01240 0.02425
F28 0.00151 -0.00228 -0.00267
F29 -0.00192 -0.00454 -0.00948
F30 -0.00124 -0.02498 -0.02249
F31 0.00114 0.00020 -0.00191
F32 0.00218 0.00253 -0.00482
Ge1 0.00628 -0.02030 0.01194
Ge2 -0.03606 -0.02179 -0.03788
Sb1 -0.00164 0.01163 -0.00052
Sb2 -0.00413 0.01097 0.00380
Sb3 0.00365 -0.00115 -0.00649
Bi1 -0.00053 0.00054 0.00789
Bi2 -0.01250 -0.00931 -0.00232
Bi3 0.02042 0.00082 0.00098

F25 moved by 0.00619 0.01366 0.00021
F1 0.01597 -0.00652 -0.00012
F2 0.01156 0.04009 0.01780
F3 -0.01085 0.01398 -0.01026
F4 0.01960 0.00043 0.00640
F5 -0.00002 0.00969 0.01056
F6 -0.01224 -0.00336 0.00170
F7 0.00481 -0.00170 -0.00061
F8 0.00293 -0.01463 0.00104
F9 -0.00511 -0.00382 0.00125
F10 0.00847 0.00612 0.00458
F11 -0.00035 0.01266 -0.01059
F12 0.00675 0.01237 0.00630
F13 -0.00282 0.00148 0.00499
F14 0.01444 0.01033 0.00163
F15 -0.00146 0.00368 0.00768
F16 -0.00522 -0.00293 -0.00077
F17 -0.00446 -0.00634 -0.00909
F18 -0.00217 0.00209 0.00178
F19 0.01327 -0.00726 0.00188
F20 -0.00627 0.00093 -0.00695
F21 -0.00486 -0.01160 -0.00548
F22 0.00089 -0.00114 -0.00165
F23 -0.00687 0.03345 -0.02125
F24 -0.00874 -0.00001 0.00156
F25 -0.07073 -0.14078 -0.07750
F26 -0.00522 0.00758 -0.00362
F27 0.00962 -0.01220 0.02501
F28 -0.00194 -0.00804 -0.00129
F29 -0.00122 -0.00503 -0.00896
F30 -0.00165 -0.02431 -0.02217
F31 0.00084 -0.00162 0.00288
F32 0.00485 0.00539 -0.00395
Ge1 -0.00065 -0.01724 0.01090
Ge2 0.03807 0.06456 0.08177
Sb1 0.00277 0.01266 -0.00313
Sb2 -0.01522 -0.00736 0.00242
Sb3 0.00216 -0.00474 0.00069
Bi1 -0.00110 0.00249 0.00288
Bi2 0.01543 0.03495 -0.01245
Bi3 -0.00328 0.00568 0.00413

F25 moved by -0.00619 -0.01366 -0.00021
F1 0.01368 -0.01002 -0.00009
F2 -0.00792 -0.04422 -0.01337
F3 -0.01002 0.01183 -0.00804
F4 -0.01522 0.00333 -0.01087
F5 0.00189 0.01509 0.00986
F6 -0.01947 -0.00197 0.00077
F7 0.00521 -0.00200 -0.00078
F8 -0.00060 -0.01115 0.00068
F9 -0.00453 -0.00301 0.00010
F10 0.01499 0.00799 0.00451
F11 -0.00053 0.01371 -0.01175
F12 0.00601 0.00911 0.00643
F13 -0.00447 -0.00431 0.00520
F14 -0.00156 0.00097 0.00874
F15 -0.00199 0.00470 0.00686
F16 -0.00214 0.00736 -0.00097
F17 0.00361 -0.00591 0.01357
F18 -0.00367 0.00086 0.00158
F19 0.00974 -0.01063 0.01063
F20 -0.00836 -0.01032 -0.01051
F21 -0.00445 -0.00912 -0.00337
F22 0.00136 -0.00206 -0.00078
F23 -0.00701 0.03211 -0.02103
F24 -0.00793 -0.00062 -0.00125
F25 0.06502 0.13923 0.08353
F26 -0.00367 -0.00090 0.00929
F27 0.01091 -0.01325 0.02351
F28 0.00376 0.00125 -0.00138
F29 -0.00199 -0.00339 -0.00867
F30 -0.00112 -0.02563 -0.02287
F31 0.00013 0.00242 -0.00259
F32 0.00147 0.00167 -0.00477
Ge1 0.00288 -0.02148 0.01180
Ge2 -0.03389 -0.06945 -0.07753
Sb1 -0.00293 0.01502 0.00432
Sb2 -0.00054 0.01859 0.00462
Sb3 0.00277 0.00290 -0.01089
Bi1 -0.00198 -0.00278 0.00469
Bi2 -0.00961 -0.03248 0.00016
Bi3 0.01214 -0.00344 0.00068

F25 moved by 0.00631 0.00087 0.01358
F1 0.01493 -0.00828 -0.00110
F2 0.00532 0.02865 -0.00331
F3 -0.01035 0.01163 -0.00777
F4 0.03905 0.00892 0.00763
F5 -0.00609 0.01650 0.01815
F6 -0.02217 -0.00206 -0.00126
F7 0.00366 -0.00199 0.00083
F8 0.00302 -0.01189 -0.00209
F9 -0.00452 -0.00389 0.00414
F10 0.01830 0.00375 0.00499
F11 -0.00044 0.01170 -0.00690
F12 0.00608 0.00899 0.00744
F13 -0.00338 -0.00039 0.00435
F14 0.00608 0.00319 0.00273
F15 -0.00138 0.00496 0.00381
F16 -0.02068 0.01002 0.01242
F17 0.00604 -0.01377 0.02979
F18 -0.00216 -0.00006 0.00005
F19 0.00919 -0.01099 0.01313
F20 -0.00810 -0.01047 -0.01412
F21 -0.00438 -0.00823 -0.00227
F22 0.00048 -0.00144 0.00012
F23 -0.00642 0.03246 -0.02102
F24 -0.00741 0.00028 0.00227
F25 -0.06989 -0.08488 -0.18908
F26 -0.00369 -0.00147 0.01159
F27 0.00987 -0.01227 0.02436
F28 0.00493 -0.00080 0.00454
F29 -0.00174 -0.00254 -0.00703
F30 -0.00142 -0.02524 -0.02174
F31 0.00354 0.00226 0.00755
F32 0.00412 0.00383 -0.00412
Ge1 -0.00275 -0.02027 0.01366
Ge2 0.04160 0.03546 0.13295
Sb1 0.00300 0.01019 -0.00799
Sb2 -0.00861 0.00631 0.01200
Sb3 0.00418 0.00227 -0.01608
Bi1 -0.00997 -0.00327 -0.01335
Bi2 0.01335 0.02013 -0.00312
Bi3 -0.00121 0.00268 0.00383

F25 moved by -0.00631 -0.00087 -0.01358
F1 0.01470 -0.00828 0.00088
F2 -0.00124 -0.03112 0.00887
F3 -0.01051 0.01420 -0.01053
F4 -0.03549 -0.00547 -0.01211
F5 0.00780 0.00833 0.00235
F6 -0.00958 -0.00329 0.00374
F7 0.00637 -0.00169 -0.00224
F8 -0.00069 -0.01388 0.00381
F9 -0.00514 -0.00293 -0.00280
F10 0.00521 0.01025 0.00412
F11 -0.00043 0.01468 -0.01546
F12 0.00669 0.01253 0.00530
F13 -0.00392 -0.00241 0.00584
F14 0.00650 0.00797 0.00784
F15 -0.00206 0.00342 0.01073
F16 0.01379 -0.00584 -0.01445
F17 -0.00703 0.00194 -0.02620
F18 -0.00371 0.00303 0.00331
F19 0.01386 -0.00688 -0.00067
F20 -0.00653 0.00107 -0.00337
F21 -0.00494 -0.01252 -0.00658
F22 0.00177 -0.00176 -0.00255
F23 -0.00746 0.03308 -0.02126
F24 -0.00928 -0.00088 -0.00197
F25 0.06793 0.08737 0.20780
F26 -0.00521 0.00822 -0.00603
F27 0.01067 -0.01317 0.02414
F28 -0.00315 -0.00611 -0.00708
F29 -0.00146 -0.00589 -0.01061
F30 -0.00136 -0.02469 -0.02330
F31 -0.00257 -0.00152 -0.00724
F32 0.00219 0.00325 -0.00466
Ge1 0.00493 -0.01842 0.00905
Ge2 -0.04121 -0.04685 -0.14092
Sb1 -0.00317 0.01741 0.00924
Sb2 -0.00704 0.00494 -0.00489
Sb3 0.00072 -0.00413 0.00594
Bi1 0.00692 0.00297 0.02104
Bi2 -0.00708 -0.01642 -0.01001
Bi3 0.01019 -0.00054 0.00095

F26 moved by 0.01499 0.00058 -0.00017
F1 0.01444 -0.00833 -0.00031
F2 0.00215 -0.00096 0.00304
F3 -0.01531 0.01181 -0.00708
F4 0.00222 0.00187 -0.00221
F5 0.00084 0.01156 0.01037
F6 -0.01650 -0.00285 0.00202
F7 0.00381 -0.00340 -0.00044
F8 0.00154 -0.01241 0.00020
F9 -0.00463 -0.00289 0.00090
F10 0.01318 0.01006 0.00071
F11 -0.00033 0.01148 -0.01027
F12 0.01474 0.02399 0.00143
F13 -0.00366 -0.00150 0.00518
F14 0.00624 0.00528 0.00512
F15 -0.00130 0.00423 0.00621
F16 -0.00336 0.00195 -0.00130
F17 -0.00038 -0.00562 0.00230
F18 -0.00291 0.00114 0.00137
F19 0.04072 -0.02669 0.00101
F20 -0.00835 -0.00486 -0.00743
F21 -0.00891 -0.01261 -0.00626
F22 0.00312 -0.00162 -0.00486
F23 -0.00551 0.03315 -0.02125
F24 -0.00664 -0.00040 0.00008
F25 -0.00348 -0.00300 0.00218
F26 -0.18065 0.01568 0.11165
F27 0.01105 -0.01412 0.02361
F28 0.00140 0.00136 -0.00169
F29 -0.00055 -0.00327 -0.00809
F30 0.00421 -0.03131 -0.02154
F31 0.00081 0.00089 0.00031
F32 0.00296 0.00344 -0.00414
Ge1 -0.00474 -0.02114 0.01218
Ge2 0.00152 -0.00290 0.00388
Sb1 -0.00314 0.02281 0.00179
Sb2 -0.00665 0.00651 0.00416
Sb3 0.12600 0.00833 -0.11169
Bi1 -0.00272 -0.00692 0.00132
Bi2 0.02450 -0.01130 0.00371
Bi3 0.00426 0.00257 0.00385

F26 moved by -0.01499 -0.00058 0.00017
F1 0.01520 -0.00823 0.00009
F2 0.00181 -0.00129 0.00231
F3 -0.00546 0.01401 -0.01130
F4 0.00232 0.00178 -0.00213
F5 0.00102 0.01321 0.01010
F6 -0.01514 -0.00249 0.00045
F7 0.00619 -0.00028 -0.00096
F8 0.00079 -0.01335 0.00151
F9 -0.00502 -0.00394 0.00044
F10 0.01032 0.00409 0.00828
F11 -0.00054 0.01489 -0.01207
F12 -0.00223 -0.00290 0.01143
F13 -0.00364 -0.00132 0.00503
F14 0.00640 0.00591 0.00542
F15 -0.00213 0.00415 0.00831
F16 -0.00384 0.00237 -0.00065
F17 -0.00049 -0.00655 0.00206
F18 -0.00296 0.00183 0.00200
F19 -0.01898 0.00966 0.01168
F20 -0.00625 -0.00449 -0.00999
F21 -0.00030 -0.00819 -0.00271
F22 -0.00082 -0.00160 0.00241
F23 -0.00836 0.03241 -0.02105
F24 -0.01001 -0.00024 0.00019
F25 -0.00342 -0.00183 0.00104
F26 0.17716 -0.00889 -0.11384
F27 0.00949 -0.01135 0.02489
F28 0.00034 -0.00820 -0.00101
F29 -0.00265 -0.00514 -0.00955
F30 -0.00681 -0.01881 -0.02344
F31 0.00014 -0.00012 -0.00004
F32 0.00333 0.00362 -0.00463
Ge1 0.00688 -0.01760 0.01059
Ge2 0.00317 -0.00181 0.00387
Sb1 0.00295 0.00492 -0.00053
Sb2 -0.00903 0.00471 0.00287
Sb3 -0.12556 -0.01076 0.10933
Bi1 -0.00030 0.00665 0.00637
Bi2 -0.01817 0.01553 -0.01773
Bi3 0.00458 -0.00038 0.00096

F26 moved by 0.00619 0.01366 0.00021
F1 0.01457 -0.00836 -0.00062
F2 0.00229 -0.00145 -0.00246
F3 -0.01125 0.01319 -0.02016
F4 0.00144 0.00225 -0.00275
F5 -0.00089 0.01668 0.01238
F6 -0.02168 -0.00376 0.00148
F7 0.00363 0.00105 -0.00004
F8 0.00121 -0.01210 0.00031
F9 -0.00421 -0.00208 0.00013
F10 0.01484 0.00814 0.00210
F11 -0.00092 0.01395 -0.01137
F12 0.02295 0.02574 -0.00038
F13 -0.00391 -0.00158 0.00495
F14 0.00587 0.00677 0.00533
F15 -0.00168 0.00395 0.00634
F16 -0.00289 0.00230 -0.00175
F17 -0.00046 -0.00433 0.00116
F18 -0.00312 0.00223 0.00188
F19 0.00941 -0.01844 0.00818
F20 -0.00662 -0.00506 -0.00428
F21 -0.01033 -0.00737 0.00652
F22 0.00316 -0.00335 -0.00333
F23 -0.00634 0.03161 -0.02059
F24 -0.00795 0.00099 0.00056
F25 -0.00243 0.00102 -0.00351
F26 -0.06266 -0.04841 0.05718
F27 0.00987 -0.01244 0.02466
F28 0.00472 0.00737 -0.00105
F29 -0.00144 -0.00294 -0.00777
F30 -0.00336 -0.02428 -0.02228
F31 0.00044 0.00142 -0.00070
F32 0.00321 0.00410 -0.00402
Ge1 -0.00088 -0.01888 0.01136
Ge2 0.00268 -0.00515 0.00931
Sb1 0.00370 0.00906 -0.00269
Sb2 -0.00690 0.00433 0.00323
Sb3 0.04707 0.03314 -0.04892
Bi1 -0.00587 -0.01324 0.00132
Bi2 0.00962 0.00602 -0.00269
Bi3 0.00510 -0.00207 0.00299

F26 moved by -0.00619 -0.01366 -0.00021
F1 0.01507 -0.00819 0.00040
F2 0.00169 -0.00081 0.00770
F3 -0.00955 0.01271 0.00193
F4 0.00308 0.00139 -0.00160
F5 0.00272 0.00813 0.00812
F6 -0.01009 -0.00160 0.00102
F7 0.00641 -0.00479 -0.00137
F8 0.00111 -0.01365 0.00139
F9 -0.00545 -0.00475 0.00122
F10 0.00867 0.00599 0.00692
F11 0.00005 0.01243 -0.01097
F12 -0.01079 -0.00465 0.01336
F13 -0.00339 -0.00124 0.00524
F14 0.00678 0.00442 0.00520
F15 -0.00175 0.00442 0.00819
F16 -0.00428 0.00202 -0.00022
F17 -0.00040 -0.00784 0.00320
F18 -0.00275 0.00074 0.00148
F19 0.01391 0.00044 0.00424
F20 -0.00801 -0.00431 -0.01324
F21 0.00096 -0.01341 -0.01528
F22 -0.00086 0.00015 0.00085
F23 -0.00754 0.03394 -0.02169
F24 -0.00872 -0.00160 -0.00028
F25 -0.00445 -0.00581 0.00665
F26 0.05432 0.05448 -0.05252
F27 0.01066 -0.01300 0.02386
F28 -0.00288 -0.01382 -0.00169
F29 -0.00174 -0.00548 -0.00986
F30 0.00058 -0.02562 -0.02275
F31 0.00050 -0.00065 0.00097
F32 0.00308 0.00296 -0.00475
Ge1 0.00304 -0.01982 0.01134
Ge2 0.00201 0.00043 -0.00148
Sb1 -0.00389 0.01853 0.00390
Sb2 -0.00878 0.00691 0.00383
Sb3 -0.04253 -0.03436 0.03971
Bi1 0.00280 0.01297 0.00633
Bi2 -0.00337 -0.00192 -0.01122
Bi3 0.00375 0.00428 0.00185

F26 moved by 0.00631 0.00087 0.01358
F1 0.01644 -0.00799 0.00155
F2 0.00183 -0.00105 0.00979
F3 -0.01510 0.00299 0.01008
F4 0.00458 0.00159 -0.00104
F5 0.00354 0.00563 0.00670
F6 -0.00803 -0.00127 0.00132
F7 0.00529 -0.00238 -0.00193
F8 0.00103 -0.01395 0.00313
F9 -0.00418 -0.00358 -0.00002
F10 0.00679 0.00609 0.00607
F11 -0.00064 0.01304 -0.01245
F12 0.00520 0.00926 0.00004
F13 -0.00286 -0.00132 0.00730
F14 0.00617 0.00600 0.00652
F15 -0.00184 0.00450 0.01064
F16 -0.00545 0.00218 0.00036
F17 -0.00038 -0.00766 0.00349
F18 -0.00294 0.00274 0.00294
F19 0.01866 -0.01193 -0.00621
F20 -0.00288 0.00208 0.00345
F21 -0.01162 0.00839 0.01214
F22 -0.00285 -0.00084 0.00020
F23 -0.00706 0.03362 -0.02160
F24 -0.00851 -0.00101 -0.00074
F25 -0.00509 -0.00824 0.01148
F26 0.02245 0.01776 -0.11673
F27 0.00985 -0.01279 0.02373
F28 -0.00223 -0.00501 -0.00598
F29 -0.00130 -0.00511 -0.00990
F30 0.00196 -0.02879 -0.02407
F31 0.00105 0.00040 0.00106
F32 0.00350 0.00409 -0.00444
Ge1 0.00131 -0.01907 0.01012
Ge2 0.00076 -0.00040 -0.00594
Sb1 0.00025 0.01894 0.00851
Sb2 -0.01294 0.00099 -0.00468
Sb3 -0.02506 -0.01129 0.07668
Bi1 -0.00096 0.00276 0.00709
Bi2 0.00590 0.00535 -0.00402
Bi3 0.00537 -0.00473 -0.00465

F26 moved by -0.00631 -0.00087 -0.01358
F1 0.01318 -0.00856 -0.00176
F2 0.00214 -0.00123 -0.00458
F3 -0.00589 0.02249 -0.02789
F4 -0.00007 0.00205 -0.00333
F5 -0.00176 0.01932 0.01387
F6 -0.02377 -0.00411 0.00119
F7 0.00470 -0.00127 0.00055
F8 0.00130 -0.01182 -0.00141
F9 -0.00544 -0.00322 0.00133
F10 0.01675 0.00801 0.00301
F11 -0.00024 0.01334 -0.00990
F12 0.00771 0.01239 0.01263
F13 -0.00444 -0.00150 0.00286
F14 0.00649 0.00519 0.00402
F15 -0.00160 0.00388 0.00390
F16 -0.00172 0.00213 -0.00234
F17 -0.00050 -0.00450 0.00082
F18 -0.00292 0.00022 0.00042
F19 0.00462 -0.00604 0.01877
F20 -0.01191 -0.01170 -0.02143
F21 0.00213 -0.02881 -0.02074
F22 0.00515 -0.00237 -0.00271
F23 -0.00682 0.03191 -0.02066
F24 -0.00813 0.00040 0.00103
F25 -0.00175 0.00357 -0.00853
F26 -0.02862 -0.01122 0.12122
F27 0.01068 -0.01264 0.02480
F28 0.00407 -0.00185 0.00338
F29 -0.00190 -0.00330 -0.00771
F30 -0.00470 -0.02116 -0.02097
F31 -0.00012 0.00037 -0.00083
F32 0.00278 0.00294 -0.00429
Ge1 0.00087 -0.01961 0.01249
Ge2 0.00397 -0.00430 0.01392
Sb1 -0.00040 0.00856 -0.00738
Sb2 -0.00271 0.01032 0.01173
Sb3 0.02742 0.00915 -0.08509
Bi1 -0.00208 -0.00315 0.00058
Bi2 0.00005 -0.00078 -0.01046
Bi3 0.00349 0.00689 0.00949

F27 moved by 0.01499 0.00058 -0.00017
F1 0.01642 -0.00823 -0.00034
F2 0.00197 -0.00162 0.00277
F3 -0.01051 0.01292 -0.00937
F4 0.00208 0.00187 -0.00213
F5 -0.00330 0.00906 0.01087
F6 -0.01494 -0.00230 0.00082
F7 0.01385 0.00928 -0.01704
F8 0.00117 -0.01237 0.00079
F9 -0.00435 -0.00395 0.00123
F10 0.01094 0.00675 0.00435
F11 -0.00150 0.01229 -0.01007
F12 0.00721 0.01102 0.00638
F13 -0.00320 -0.00164 0.00576
F14 0.00700 0.00587 0.00553
F15 -0.00187 0.00456 0.00666
F16 -0.00346 0.00212 -0.00103
F17 -0.00020 -0.00584 0.00203
F18 0.00055 0.00365 0.00605
F19 0.01195 -0.00918 0.00642
F20 -0.00141 -0.00752 -0.00679
F21 -0.00467 -0.01049 -0.00450
F22 0.00111 -0.00163 -0.00111
F23 -0.00312 0.04235 -0.02056
F24 0.00754 -0.00922 0.01240
F25 -0.00356 -0.00304 0.00125
F26 -0.00370 0.00262 0.00204
F27 -0.04420 0.00976 -0.02899
F28 0.00151 -0.00400 -0.00113
F29 -0.00170 -0.00339 -0.00864
F30 -0.00523 -0.02492 -0.01988
F31 0.00058 0.00017 0.00069
F32 0.00484 0.00413 -0.00493
Ge1 0.00274 -0.02291 0.01351
Ge2 0.00236 -0.00204 0.00431
Sb1 0.03640 -0.01484 0.04890
Sb2 -0.01558 0.00511 0.00038
Sb3 0.00115 -0.00043 -0.00401
Bi1 -0.01122 0.00004 0.00277
Bi2 0.00199 0.00608 -0.00648
Bi3 0.00434 -0.00011 0.00108

F27 moved by -0.01499 -0.00058 0.00017
F1 0.01322 -0.00832 0.00013
F2 0.00200 -0.00063 0.00252
F3 -0.01035 0.01290 -0.00894
F4 0.00245 0.00177 -0.00222
F5 0.00506 0.01592 0.00960
F6 -0.01677 -0.00304 0.00167
F7 -0.00394 -0.01316 0.01597
F8 0.00116 -0.01340 0.00093
F9 -0.00529 -0.00287 0.00010
F10 0.01252 0.00734 0.00476
F11 0.00063 0.01414 -0.01233
F12 0.00555 0.01049 0.00636
F13 -0.00410 -0.00118 0.00441
F14 0.00564 0.00532 0.00500
F15 -0.00157 0.00382 0.00789
F16 -0.00372 0.00219 -0.00094
F17 -0.00067 -0.00634 0.00231
F18 -0.00649 -0.00075 -0.00282
F19 0.01110 -0.00870 0.00604
F20 -0.01343 -0.00172 -0.01073
F21 -0.00464 -0.01026 -0.00436
F22 0.00115 -0.00157 -0.00133
F23 -0.01068 0.02342 -0.02167
F24 -0.02380 0.00836 -0.01178
F25 -0.00333 -0.00176 0.00191
F26 -0.00521 0.00412 0.00356
F27 0.06597 -0.03609 0.07863
F28 0.00028 -0.00284 -0.00156
F29 -0.00150 -0.00503 -0.00900
F30 0.00242 -0.02499 -0.02522
F31 0.00037 0.00060 -0.00043
F32 0.00144 0.00292 -0.00382
Ge1 -0.00053 -0.01579 0.00917
Ge2 0.00234 -0.00267 0.00351
Sb1 -0.03787 0.04328 -0.04924
Sb2 -0.00006 0.00614 0.00673
Sb3 0.00375 -0.00142 -0.00613
Bi1 0.00816 -0.00030 0.00489
Bi2 0.00422 -0.00218 -0.00732
Bi3 0.00452 0.00228 0.00375

F27 moved by 0.00619 0.01366 0.00021
F1 0.01584 -0.00876 -0.00040
F2 0.00194 -0.00073 0.00297
F3 -0.01050 0.01275 -0.00933
F4 0.00230 0.00207 -0.00198
F5 -0.00722 0.03540 0.00493
F6 -0.01340 -0.00062 0.00100
F7 0.01473 0.00294 -0.01489
F8 0.00145 -0.01196 0.00061
F9 -0.00430 -0.00362 -0.00003
F10 0.00910 0.00894 0.00450
F11 -0.00137 0.01360 -0.01385
F12 0.00663 0.00991 0.00611
F13 -0.00345 -0.00168 0.00514
F14 0.00660 0.00513 0.00517
F15 -0.00156 0.00558 0.00606
F16 -0.00370 0.00240 -0.00109
F17 -0.00031 -0.00595 0.00181
F18 -0.00025 0.00161 0.00468
F19 0.01141 -0.00825 0.00594
F20 -0.00818 -0.00454 -0.00857
F21 -0.00462 -0.00973 -0.00436
F22 0.00132 -0.00152 -0.00164
F23 0.00203 0.04785 -0.01979
F24 -0.00621 -0.00538 0.00208
F25 -0.00379 -0.00200 0.00198
F26 -0.00542 0.00390 0.00294
F27 0.01273 -0.13063 0.14522
F28 0.00089 -0.00241 -0.00087
F29 -0.00177 -0.00165 -0.00751
F30 -0.00180 -0.02903 -0.01588
F31 0.00039 0.00070 0.00005
F32 0.00369 0.00281 -0.00352
Ge1 -0.00021 -0.02956 0.01399
Ge2 0.00266 -0.00333 0.00373
Sb1 -0.01563 0.10607 -0.11279
Sb2 -0.00988 0.00934 0.00313
Sb3 0.00278 -0.00087 -0.00450
Bi1 -0.00591 -0.00193 0.00434
Bi2 0.00883 -0.00624 -0.00905
Bi3 0.00414 -0.00063 0.00369

F27 moved by -0.00619 -0.01366 -0.00021
F1 0.01381 -0.00780 0.00019
F2 0.00202 -0.00152 0.00230
F3 -0.01035 0.01307 -0.00898
F4 0.00223 0.00158 -0.00237
F5 0.00931 -0.01130 0.01575
F6 -0.01830 -0.00472 0.00148
F7 -0.00493 -0.00666 0.01383
F8 0.00088 -0.01379 0.00111
F9 -0.00534 -0.00319 0.00134
F10 0.01436 0.00519 0.00460
F11 0.00050 0.01284 -0.00854
F12 0.00614 0.01158 0.00662
F13 -0.00384 -0.00114 0.00505
F14 0.00605 0.00607 0.00537
F15 -0.00188 0.00281 0.00847
F16 -0.00349 0.00192 -0.00087
F17 -0.00056 -0.00622 0.00253
F18 -0.00567 0.00135 -0.00139
F19 0.01164 -0.00964 0.00653
F20 -0.00644 -0.00486 -0.00890
F21 -0.00469 -0.01102 -0.00449
F22 0.00095 -0.00170 -0.00080
F23 -0.01549 0.01821 -0.02234
F24 -0.01054 0.00481 -0.00188
F25 -0.00309 -0.00279 0.00116
F26 -0.00349 0.00282 0.00266
F27 0.00606 0.10486 -0.09965
F28 0.00092 -0.00440 -0.00180
F29 -0.00144 -0.00673 -0.01010
F30 -0.00099 -0.02090 -0.02915
F31 0.00056 0.00008 0.00020
F32 0.00259 0.00424 -0.00523
Ge1 0.00242 -0.00922 0.00873
Ge2 0.00205 -0.00140 0.00411
Sb1 0.01682 -0.07801 0.11643
Sb2 -0.00582 0.00193 0.00391
Sb3 0.00211 -0.00095 -0.00564
Bi1 0.00294 0.00159 0.00335
Bi2 -0.00268 0.01024 -0.00471
Bi3 0.00470 0.00276 0.00114

F27 moved by 0.00631 0.00087 0.01358
F1 0.01447 -0.00809 0.00016
F2 0.00205 -0.00153 0.00272
F3 -0.01115 0.01325 -0.00840
F4 0.00234 0.00219 -0.00145
F5 0.00003 0.00950 0.00523
F6 -0.01573 -0.00286 0.00068
F7 -0.00218 -0.00599 -0.00067
F8 0.00111 -0.01252 0.00100
F9 -0.00517 -0.00406 0.00301
F10 0.01181 0.00585 0.00384
F11 0.00001 0.00806 -0.00638
F12 0.00670 0.01175 0.00688
F13 -0.00316 -0.00208 0.00758
F14 0.00737 0.00659 0.00655
F15 -0.00202 0.00351 0.00726
F16 -0.00353 0.00204 -0.00042
F17 -0.00041 -0.00611 0.00358
F18 0.00435 0.00489 0.00797
F19 0.01169 -0.00900 0.00626
F20 -0.00213 -0.00763 -0.00830
F21 -0.00482 -0.01011 -0.00387
F22 0.00069 -0.00168 -0.00011
F23 -0.00457 0.03816 -0.02300
F24 0.00505 -0.00735 0.00501
F25 -0.00353 -0.00188 0.00154
F26 -0.00480 0.00377 0.00219
F27 -0.07134 0.15074 -0.28605
F28 0.00001 -0.00559 -0.00259
F29 -0.00150 -0.00497 -0.00999
F30 -0.00020 -0.02549 -0.00976
F31 0.00085 0.00003 0.00162
F32 0.00458 0.00508 -0.00702
Ge1 0.00348 -0.01799 0.01498
Ge2 0.00276 -0.00281 0.00079
Sb1 0.06963 -0.14056 0.29156
Sb2 -0.01692 0.00485 -0.00054
Sb3 0.00366 -0.00209 -0.00753
Bi1 -0.00415 0.00340 0.00209
Bi2 0.00130 0.00662 -0.00271
Bi3 0.00335 0.00013 -0.00371

F27 moved by -0.00631 -0.00087 -0.01358
F1 0.01515 -0.00846 -0.00036
F2 0.00192 -0.00073 0.00258
F3 -0.00973 0.01258 -0.00991
F4 0.00220 0.00145 -0.00290
F5 0.00174 0.01541 0.01508
F6 -0.01600 -0.00249 0.00182
F7 0.01207 0.00233 -0.00088
F8 0.00122 -0.01326 0.00074
F9 -0.00446 -0.00276 -0.00169
F10 0.01166 0.00823 0.00528
F11 -0.00089 0.01833 -0.01601
F12 0.00607 0.00975 0.00585
F13 -0.00415 -0.00073 0.00262
F14 0.00526 0.00460 0.00399
F15 -0.00142 0.00486 0.00731
F16 -0.00366 0.00227 -0.00154
F17 -0.00046 -0.00607 0.00076
F18 -0.01044 -0.00207 -0.00483
F19 0.01136 -0.00888 0.00619
F20 -0.01259 -0.00167 -0.00912
F21 -0.00449 -0.01064 -0.00500
F22 0.00157 -0.00153 -0.00233
F23 -0.00930 0.02741 -0.01931
F24 -0.02128 0.00655 -0.00466
F25 -0.00336 -0.00292 0.00162
F26 -0.00409 0.00296 0.00338
F27 0.08887 -0.16296 0.31687
F28 0.00177 -0.00124 -0.00011
F29 -0.00169 -0.00347 -0.00766
F30 -0.00254 -0.02431 -0.03475
F31 0.00010 0.00074 -0.00137
F32 0.00171 0.00197 -0.00173
Ge1 -0.00128 -0.02064 0.00764
Ge2 0.00194 -0.00190 0.00701
Sb1 -0.06681 0.15491 -0.27260
Sb2 0.00134 0.00638 0.00752
Sb3 0.00124 0.00024 -0.00254
Bi1 0.00104 -0.00366 0.00561
Bi2 0.00489 -0.00269 -0.01110
Bi3 0.00550 0.00209 0.00851

F28 moved by 0.01499 0.00058 -0.00017
F1 0.01510 -0.00722 -0.00003
F2 0.00138 -0.00498 0.01939
F3 -0.01003 0.01418 -0.00915
F4 0.00264 0.00061 0.00002
F5 0.01161 0.00374 0.01155
F6 0.00053 -0.00286 0.00064
F7 0.02119 0.00244 -0.00485
F8 0.00216 -0.01373 -0.00022
F9 -0.01306 -0.00547 0.00646
F10 0.00505 0.00269 0.00002
F11 0.00255 0.00978 -0.01325
F12 0.00784 0.02464 0.00928
F13 -0.00349 -0.00076 0.00600
F14 0.00652 0.00584 0.00511
F15 -0.00099 0.00358 0.00850
F16 -0.00352 0.00100 0.00041
F17 0.00301 -0.00898 0.01357
F18 -0.00291 0.00245 0.00201
F19 0.01276 -0.00539 0.00300
F20 -0.00599 0.00701 -0.00376
F21 -0.00440 -0.00908 -0.00831
F22 0.00112 -0.00045 -0.00082
F23 -0.00626 0.03256 -0.02243
F24 -0.01324 -0.00572 -0.00051
F25 -0.00393 -0.00556 0.00653
F26 -0.00392 0.00784 -0.00122
F27 0.01086 -0.01294 0.02295
F28 -0.08966 -0.05356 -0.03489
F29 0.01329 -0.01054 -0.01674
F30 -0.00080 -0.02460 -0.02230
F31 0.00321 -0.00197 0.00775
F32 0.00372 0.00716 -0.01023
Ge1 -0.00557 -0.01384 0.02143
Ge2 -0.00019 0.00895 -0.01288
Sb1 -0.00940 0.02502 0.00572
Sb2 -0.01091 -0.00293 0.00259
Sb3 -0.00159 -0.01367 -0.00207
Bi1 0.04184 0.02987 0.01547
Bi2 0.01707 0.00980 -0.00620
Bi3 0.00638 0.00506 0.00149

F28 moved by -0.01499 -0.00058 0.00017
F1 0.01453 -0.00933 -0.00018
F2 0.00259 0.00275 -0.01424
F3 -0.01083 0.01165 -0.00915
F4 0.00187 0.00303 -0.00437
F5 -0.01012 0.02127 0.00878
F6 -0.03215 -0.00248 0.00185
F7 -0.01114 -0.00611 0.00344
F8 0.00015 -0.01204 0.00194
F9 0.00333 -0.00144 -0.00516
F10 0.01839 0.01145 0.00915
F11 -0.00346 0.01665 -0.00904
F12 0.00494 -0.00300 0.00348
F13 -0.00381 -0.00206 0.00419
F14 0.00613 0.00535 0.00543
F15 -0.00245 0.00480 0.00606
F16 -0.00364 0.00332 -0.00237
F17 -0.00385 -0.00322 -0.00914
F18 -0.00296 0.00051 0.00135
F19 0.01028 -0.01253 0.00946
F20 -0.00865 -0.01645 -0.01373
F21 -0.00486 -0.01164 -0.00055
F22 0.00115 -0.00275 -0.00161
F23 -0.00764 0.03297 -0.01986
F24 -0.00328 0.00493 0.00078
F25 -0.00293 0.00079 -0.00334
F26 -0.00492 -0.00106 0.00679
F27 0.00969 -0.01249 0.02556
F28 0.08943 0.04467 0.03203
F29 -0.01594 0.00197 -0.00103
F30 -0.00195 -0.02532 -0.02275
F31 -0.00224 0.00275 -0.00746
F32 0.00256 -0.00012 0.00147
Ge1 0.00789 -0.02481 0.00135
Ge2 0.00489 -0.01369 0.02067
Sb1 0.00901 0.00250 -0.00453
Sb2 -0.00476 0.01421 0.00445
Sb3 0.00638 0.01173 -0.00809
Bi1 -0.04221 -0.02703 -0.00635
Bi2 -0.01185 -0.00684 -0.00864
Bi3 0.00244 -0.00287 0.00336

F28 moved by 0.00619 0.01366 0.00021
F1 0.01515 -0.00662 -0.00015
F2 0.00094 -0.00602 0.02338
F3 -0.01014 0.01494 -0.00959
F4 0.00315 -0.00024 0.00050
F5 0.00430 0.00315 0.00735
F6 0.00634 -0.00275 0.00110
F7 0.02438 0.00436 -0.00590
F8 0.00203 -0.01568 0.00216
F9 -0.01228 -0.00345 0.01168
F10 0.00131 0.00868 0.00916
F11 -0.00010 0.01054 -0.00994
F12 0.00858 0.02691 0.00961
F13 -0.00348 -0.00029 0.00612
F14 0.00666 0.00583 0.00520
F15 -0.00138 0.00287 0.01035
F16 -0.00405 0.00020 0.00084
F17 0.00381 -0.01027 0.01680
F18 -0.00313 0.00258 0.00201
F19 0.01332 -0.00538 0.00211
F20 -0.00582 0.00910 -0.00296
F21 -0.00309 -0.00966 -0.01040
F22 0.00123 -0.00003 -0.00084
F23 -0.00687 0.03462 -0.02288
F24 -0.02121 0.01695 -0.00160
F25 -0.00440 -0.00792 0.00703
F26 -0.00039 0.01375 -0.00286
F27 0.00993 -0.01153 0.02172
F28 -0.07909 -0.11829 -0.05332
F29 0.00292 -0.01215 -0.01558
F30 -0.00163 -0.02273 -0.02129
F31 0.00219 -0.00509 0.00780
F32 0.00415 0.00794 -0.01149
Ge1 -0.00094 -0.01497 0.01710
Ge2 -0.00028 0.01449 -0.01513
Sb1 0.00137 0.01820 0.00519
Sb2 -0.01144 -0.00600 0.00311
Sb3 -0.00512 -0.01761 0.00122
Bi1 0.04496 0.04950 0.02065
Bi2 0.01096 0.02236 -0.00384
Bi3 0.00715 0.00973 -0.00444

F28 moved by -0.00619 -0.01366 -0.00021
F1 0.01448 -0.00994 -0.00006
F2 0.00306 0.00379 -0.01836
F3 -0.01072 0.01090 -0.00870
F4 0.00134 0.00389 -0.00485
F5 -0.00231 0.02161 0.01317
F6 -0.03823 -0.00259 0.00141
F7 -0.01412 -0.00798 0.00442
F8 0.00028 -0.01009 -0.00041
F9 0.00255 -0.00339 -0.01027
F10 0.02222 0.00549 -0.00004
F11 -0.00070 0.01577 -0.01243
F12 0.00416 -0.00532 0.00314
F13 -0.00381 -0.00253 0.00407
F14 0.00599 0.00535 0.00534
F15 -0.00207 0.00552 0.00419
F16 -0.00310 0.00411 -0.00281
F17 -0.00462 -0.00195 -0.01224
F18 -0.00274 0.00037 0.00135
F19 0.00969 -0.01250 0.01035
F20 -0.00881 -0.01851 -0.01451
F21 -0.00619 -0.01102 0.00161
F22 0.00103 -0.00316 -0.00159
F23 -0.00703 0.03093 -0.01939
F24 0.00423 -0.01708 0.00181
F25 -0.00242 0.00321 -0.00381
F26 -0.00858 -0.00735 0.00849
F27 0.01062 -0.01391 0.02677
F28 0.07782 0.10829 0.05038
F29 -0.00627 0.00371 -0.00202
F30 -0.00112 -0.02720 -0.02374
F31 -0.00131 0.00577 -0.00758
F32 0.00213 -0.00091 0.00274
Ge1 0.00331 -0.02383 0.00547
Ge2 0.00498 -0.01919 0.02293
Sb1 -0.00180 0.00971 -0.00395
Sb2 -0.00423 0.01731 0.00392
Sb3 0.01001 0.01561 -0.01146
Bi1 -0.04272 -0.04513 -0.01046
Bi2 -0.00670 -0.02024 -0.01220
Bi3 0.00170 -0.00752 0.00932

F28 moved by 0.00631 0.00087 0.01358
F1 0.01518 -0.00701 0.00031
F2 0.00124 -0.00537 0.02132
F3 -0.00994 0.01345 -0.00903
F4 0.00407 0.00044 0.00092
F5 0.00951 0.00365 0.00836
F6 0.00660 -0.00289 0.00131
F7 0.02133 0.00286 -0.00521
F8 0.00143 -0.01506 0.00306
F9 -0.00908 0.00085 0.01159
F10 0.00119 0.01129 0.00865
F11 -0.00104 0.01285 -0.01168
F12 0.00766 0.02319 0.00891
F13 -0.00351 -0.00071 0.00660
F14 0.00612 0.00632 0.00579
F15 -0.00143 0.00315 0.01138
F16 -0.00443 0.00105 0.00136
F17 0.00253 -0.00842 0.01211
F18 -0.00325 0.00299 0.00270
F19 0.01219 -0.00620 0.00047
F20 -0.00589 0.00987 -0.00226
F21 -0.00831 -0.01505 -0.00123
F22 0.00043 -0.00085 -0.00051
F23 -0.00675 0.03397 -0.02292
F24 -0.01238 -0.00258 -0.00363
F25 -0.00240 -0.00456 0.00902
F26 -0.00441 0.00624 -0.00362
F27 0.01066 -0.01235 0.02227
F28 -0.06814 -0.06550 -0.07365
F29 0.00455 -0.01044 -0.01741
F30 -0.00084 -0.02385 -0.02252
F31 0.00536 -0.00051 0.00926
F32 0.00352 0.00726 -0.01114
Ge1 -0.00082 -0.01600 0.01816
Ge2 -0.00182 0.00774 -0.01768
Sb1 -0.00562 0.01904 0.01057
Sb2 -0.01105 -0.00425 -0.00031
Sb3 0.00175 -0.00697 -0.00067
Bi1 0.01802 0.01592 0.02261
Bi2 0.01842 0.02136 0.01683
Bi3 0.00935 0.00507 -0.01010

F28 moved by -0.00631 -0.00087 -0.01358
F1 0.01444 -0.00956 -0.00052
F2 0.00275 0.00315 -0.01620
F3 -0.01092 0.01238 -0.00928
F4 0.00043 0.00322 -0.00528
F5 -0.00785 0.02128 0.01215
F6 -0.03860 -0.00243 0.00118
F7 -0.01126 -0.00654 0.00382
F8 0.00087 -0.01069 -0.00133
F9 -0.00054 -0.00746 -0.01012
F10 0.02241 0.00273 0.00045
F11 0.00022 0.01349 -0.01070
F12 0.00511 -0.00167 0.00383
F13 -0.00379 -0.00211 0.00357
F14 0.00652 0.00486 0.00474
F15 -0.00202 0.00523 0.00314
F16 -0.00272 0.00328 -0.00333
F17 -0.00342 -0.00372 -0.00786
F18 -0.00261 -0.00004 0.00065
F19 0.01086 -0.01166 0.01205
F20 -0.00874 -0.01947 -0.01530
F21 -0.00105 -0.00574 -0.00761
F22 0.00184 -0.00235 -0.00193
F23 -0.00715 0.03156 -0.01934
F24 -0.00416 0.00172 0.00394
F25 -0.00452 -0.00023 -0.00598
F26 -0.00443 0.00056 0.00925
F27 0.00989 -0.01310 0.02625
F28 0.07046 0.05936 0.07300
F29 -0.00786 0.00205 -0.00021
F30 -0.00191 -0.02609 -0.02253
F31 -0.00429 0.00135 -0.00892
F32 0.00275 -0.00024 0.00238
Ge1 0.00318 -0.02276 0.00439
Ge2 0.00652 -0.01256 0.02558
Sb1 0.00518 0.00865 -0.00941
Sb2 -0.00459 0.01562 0.00739
Sb3 0.00308 0.00504 -0.00943
Bi1 -0.01898 -0.01405 -0.01410
Bi2 -0.01467 -0.02018 -0.03338
Bi3 -0.00046 -0.00288 0.01498

F29 moved by 0.01499 0.00058 -0.00017
F1 0.01526 -0.00886 -0.00030
F2 0.00255 -0.00086 0.00236
F3 -0.01054 0.01279 -0.00935
F4 0.00296 0.00223 -0.00329
F5 0.00308 0.01365 0.01063
F6 0.00438 -0.00872 -0.01398
F7 0.00348 -0.00074 0.00023
F8 -0.00699 -0.01213 0.00036
F9 0.00015 -0.00210 -0.00432
F10 0.02283 0.01452 0.01569
F11 0.00031 0.01344 -0.01081
F12 0.00581 0.00605 0.00542
F13 -0.00355 -0.00143 0.00498
F14 0.00625 0.00553 0.00520
F15 -0.00307 0.00461 0.00565
F16 -0.00395 0.00238 -0.00077
F17 -0.00140 -0.00566 0.00009
F18 -0.00307 0.00154 0.00157
F19 0.01564 -0.01148 0.00810
F20 -0.00697 -0.00467 -0.00869
F21 -0.00397 -0.00983 -0.00428
F22 0.00124 -0.00204 -0.00102
F23 -0.01188 0.02602 -0.02326
F24 -0.00538 -0.00112 0.00086
F25 -0.00312 -0.00215 0.00130
F26 -0.00336 0.00308 0.00261
F27 0.01020 -0.01277 0.02438
F28 0.01513 -0.00516 -0.00127
F29 -0.05775 0.01174 0.00061
F30 -0.00128 -0.02512 -0.02241
F31 -0.00088 -0.00016 -0.00404
F32 0.00282 0.00307 -0.00306
Ge1 0.02846 -0.01858 0.01720
Ge2 0.00267 -0.00340 0.00587
Sb1 -0.00331 0.01171 -0.00082
Sb2 -0.00836 0.00668 0.00334
Sb3 0.00018 0.00254 -0.00599
Bi1 0.00684 -0.00318 0.00511
Bi2 -0.01448 -0.00052 -0.00966
Bi3 0.00310 -0.00092 0.00578

F29 moved by -0.01499 -0.00058 0.00017
F1 0.01437 -0.00769 0.00009
F2 0.00142 -0.00140 0.00292
F3 -0.01032 0.01303 -0.00896
F4 0.00155 0.00141 -0.00105
F5 -0.00122 0.01120 0.00986
F6 -0.03578 0.00319 0.01605
F7 0.00656 -0.00292 -0.00163
F8 0.00934 -0.01382 0.00188
F9 -0.00982 -0.00473 0.00568
F10 0.00057 -0.00063 -0.00686
F11 -0.00117 0.01295 -0.01152
F12 0.00695 0.01547 0.00732
F13 -0.00375 -0.00139 0.00522
F14 0.00640 0.00566 0.00534
F15 -0.00037 0.00378 0.00895
F16 -0.00322 0.00193 -0.00119
F17 0.00054 -0.00652 0.00428
F18 -0.00280 0.00142 0.00179
F19 0.00751 -0.00647 0.00440
F20 -0.00766 -0.00472 -0.00879
F21 -0.00534 -0.01089 -0.00455
F22 0.00101 -0.00117 -0.00141
F23 -0.00209 0.03973 -0.01892
F24 -0.01129 0.00052 -0.00058
F25 -0.00376 -0.00265 0.00184
F26 -0.00553 0.00364 0.00298
F27 0.01034 -0.01265 0.02413
F28 -0.01394 -0.00156 -0.00136
F29 0.05484 -0.02086 -0.01942
F30 -0.00148 -0.02481 -0.02263
F31 0.00185 0.00093 0.00433
F32 0.00347 0.00399 -0.00572
Ge1 -0.02627 -0.01944 0.00652
Ge2 0.00203 -0.00131 0.00193
Sb1 0.00309 0.01581 0.00205
Sb2 -0.00732 0.00460 0.00370
Sb3 0.00471 -0.00437 -0.00419
Bi1 -0.00985 0.00308 0.00269
Bi2 0.02062 0.00456 -0.00402
Bi3 0.00579 0.00309 -0.00115

F29 moved by 0.00619 0.01366 0.00021
F1 0.01349 -0.00709 0.00050
F2 0.00249 -0.00213 0.00420
F3 -0.01014 0.01337 -0.00897
F4 0.00236 0.00120 -0.00100
F5 0.00271 0.01124 0.00905
F6 -0.02022 -0.00710 0.00179
F7 0.00823 0.00129 -0.00087
F8 -0.00235 -0.01839 -0.01082
F9 -0.01512 -0.00556 0.01187
F10 0.03211 0.01175 0.01757
F11 -0.00025 0.01343 -0.01104
F12 0.00736 0.01744 0.00773
F13 -0.00386 -0.00108 0.00533
F14 0.00625 0.00620 0.00542
F15 -0.00216 0.00108 0.01275
F16 -0.00361 0.00160 -0.00020
F17 0.00079 -0.00694 0.00510
F18 -0.00307 0.00181 0.00179
F19 0.01145 -0.00871 0.00498
F20 -0.00702 -0.00351 -0.00836
F21 -0.00473 -0.01133 -0.00466
F22 0.00086 -0.00120 -0.00067
F23 -0.01405 0.06104 -0.00831
F24 -0.01365 0.00165 -0.00161
F25 -0.00294 -0.00330 0.00305
F26 -0.00321 0.00419 0.00137
F27 0.01088 -0.01049 0.02309
F28 0.00134 -0.00953 -0.00477
F29 -0.00720 -0.09680 -0.07634
F30 -0.00094 -0.02295 -0.02257
F31 0.00007 -0.00137 0.00342
F32 0.00323 0.00511 -0.00734
Ge1 0.00706 0.04068 0.05533
Ge2 0.00089 0.00036 -0.00195
Sb1 -0.00368 0.00603 0.00339
Sb2 -0.00643 0.00117 0.00409
Sb3 0.00120 -0.00455 -0.00469
Bi1 0.00991 0.00821 -0.00054
Bi2 -0.00482 0.00685 -0.00371
Bi3 0.00676 0.00638 -0.00342

F29 moved by -0.00619 -0.01366 -0.00021
F1 0.01615 -0.00945 -0.00072
F2 0.00147 -0.00012 0.00110
F3 -0.01072 0.01246 -0.00933
F4 0.00216 0.00243 -0.00334
F5 -0.00084 0.01356 0.01142
F6 -0.01174 0.00183 0.00084
F7 0.00183 -0.00487 -0.00051
F8 0.00462 -0.00765 0.01295
F9 0.00531 -0.00130 -0.01033
F10 -0.00898 0.00228 -0.00878
F11 -0.00061 0.01293 -0.01128
F12 0.00542 0.00413 0.00502
F13 -0.00343 -0.00173 0.00487
F14 0.00640 0.00498 0.00512
F15 -0.00127 0.00732 0.00184
F16 -0.00357 0.00271 -0.00175
F17 -0.00165 -0.00526 -0.00073
F18 -0.00280 0.00115 0.00158
F19 0.01156 -0.00915 0.00746
F20 -0.00761 -0.00585 -0.00911
F21 -0.00458 -0.00940 -0.00419
F22 0.00140 -0.00200 -0.00176
F23 0.00045 0.00370 -0.03432
F24 -0.00308 -0.00227 0.00187
F25 -0.00394 -0.00150 0.00010
F26 -0.00570 0.00256 0.00421
F27 0.00965 -0.01495 0.02541
F28 0.00049 0.00265 0.00203
F29 0.00361 0.09001 0.06205
F30 -0.00183 -0.02697 -0.02247
F31 0.00087 0.00208 -0.00318
F32 0.00306 0.00195 -0.00146
Ge1 -0.00412 -0.08035 -0.03597
Ge2 0.00383 -0.00504 0.00972
Sb1 0.00344 0.02159 -0.00216
Sb2 -0.00927 0.01008 0.00297
Sb3 0.00371 0.00263 -0.00546
Bi1 -0.01293 -0.00815 0.00831
Bi2 0.01110 -0.00286 -0.01004
Bi3 0.00213 -0.00415 0.00799

F29 moved by 0.00631 0.00087 0.01358
F1 0.01407 -0.00762 0.00030
F2 0.00254 -0.00217 0.00512
F3 -0.01008 0.01328 -0.00873
F4 -0.00027 0.00183 0.00027
F5 0.00194 0.01098 0.00884
F6 -0.02687 -0.00141 0.00340
F7 0.00759 0.00032 -0.00136
F8 0.00044 -0.03488 0.05692
F9 -0.01337 -0.00614 0.01007
F10 0.03394 0.01652 0.01606
F11 0.00061 0.01252 -0.00915
F12 0.00736 0.01566 0.00763
F13 -0.00381 -0.00184 0.00597
F14 0.00674 0.00479 0.00579
F15 -0.00241 0.00457 0.01263
F16 -0.00130 0.00222 0.00061
F17 0.00044 -0.00548 0.00442
F18 -0.00291 -0.00005 0.00205
F19 0.01468 -0.00979 0.00558
F20 -0.00707 -0.00413 -0.00857
F21 -0.00459 -0.00837 -0.00278
F22 0.00129 -0.00137 -0.00019
F23 -0.01106 0.04502 -0.02139
F24 -0.01340 0.00105 -0.00142
F25 -0.00265 -0.00280 0.00307
F26 -0.00334 0.00407 0.00122
F27 0.01037 -0.01138 0.02296
F28 -0.00027 -0.00791 -0.00660
F29 -0.01580 -0.06879 -0.21225
F30 -0.00120 -0.02426 -0.02273
F31 -0.00235 0.00432 0.01821
F32 0.00363 0.00437 -0.00810
Ge1 0.00442 0.05004 0.13824
Ge2 -0.00051 -0.00350 -0.00812
Sb1 -0.00197 0.01038 0.00361
Sb2 -0.00785 0.00641 0.00320
Sb3 -0.00095 -0.00308 -0.00757
Bi1 0.01862 -0.01390 0.00005
Bi2 -0.00341 0.00570 -0.00011
Bi3 0.00872 0.00480 -0.01716

F29 moved by -0.00631 -0.00087 -0.01358
F1 0.01556 -0.00893 -0.00050
F2 0.00142 -0.00010 0.00020
F3 -0.01079 0.01254 -0.00958
F4 0.00479 0.00183 -0.00459
F5 -0.00011 0.01384 0.01165
F6 -0.00485 -0.00392 -0.00082
F7 0.00242 -0.00399 -0.00005
F8 0.00198 0.01005 -0.05695
F9 0.00384 -0.00064 -0.00885
F10 -0.01115 -0.00282 -0.00733
F11 -0.00147 0.01388 -0.01323
F12 0.00540 0.00580 0.00509
F13 -0.00349 -0.00098 0.00422
F14 0.00590 0.00643 0.00475
F15 -0.00102 0.00380 0.00197
F16 -0.00588 0.00210 -0.00256
F17 -0.00132 -0.00666 -0.00012
F18 -0.00296 0.00304 0.00132
F19 0.00841 -0.00813 0.00688
F20 -0.00757 -0.00524 -0.00889
F21 -0.00472 -0.01240 -0.00609
F22 0.00097 -0.00185 -0.00225
F23 -0.00278 0.02054 -0.02072
F24 -0.00328 -0.00167 0.00169
F25 -0.00424 -0.00199 0.00009
F26 -0.00556 0.00266 0.00437
F27 0.01017 -0.01406 0.02556
F28 0.00215 0.00106 0.00393
F29 0.01096 0.06714 0.20605
F30 -0.00157 -0.02566 -0.02232
F31 0.00309 -0.00348 -0.01736
F32 0.00266 0.00268 -0.00065
Ge1 -0.00023 -0.09599 -0.12597
Ge2 0.00520 -0.00129 0.01585
Sb1 0.00175 0.01721 -0.00235
Sb2 -0.00782 0.00482 0.00380
Sb3 0.00586 0.00128 -0.00254
Bi1 -0.02147 0.01354 0.00792
Bi2 0.00967 -0.00178 -0.01374
Bi3 0.00007 -0.00265 0.02211

F30 moved by 0.01499 0.00058 -0.00017
F1 0.01486 -0.00831 -0.00030
F2 0.00201 -0.00112 0.00292
F3 -0.00603 0.01096 -0.01196
F4 0.00247 0.00182 -0.00207
F5 -0.00039 0.01296 0.01053
F6 -0.01502 -0.00225 0.00113
F7 0.01708 0.01228 0.00615
F8 0.00119 -0.01277 0.00091
F9 -0.00311 -0.00527 0.00051
F10 0.01091 0.00707 0.00452
F11 -0.00568 0.01295 -0.01144
F12 0.00816 0.01143 0.00663
F13 -0.00408 -0.00111 0.00686
F14 0.00609 0.00543 0.00508
F15 -0.00176 0.00436 0.00674
F16 -0.00380 0.00222 -0.00102
F17 -0.00002 -0.00558 0.00202
F18 -0.00281 0.00141 0.00198
F19 0.01243 -0.00917 0.00628
F20 -0.00691 -0.00443 -0.00813
F21 -0.00459 -0.01134 -0.00492
F22 0.00198 -0.00162 -0.00133
F23 -0.00678 0.03590 -0.02409
F24 0.00269 -0.01370 -0.01114
F25 -0.00358 -0.00260 0.00160
F26 0.00092 -0.00118 0.00405
F27 0.00642 -0.01170 0.02713
F28 0.00150 -0.00390 -0.00096
F29 -0.00153 -0.00367 -0.00865
F30 -0.04328 -0.04822 -0.03771
F31 0.00062 0.00038 0.00044
F32 0.00419 0.00370 -0.00453
Ge1 0.00182 -0.02172 0.01236
Ge2 0.00200 -0.00304 0.00406
Sb1 0.02831 0.03697 0.02039
Sb2 -0.00823 0.00586 0.00251
Sb3 -0.00405 0.00101 -0.00390
Bi1 -0.01203 0.00005 0.00393
Bi2 0.00277 0.00351 -0.00826
Bi3 0.00527 0.00241 0.00171

F30 moved by -0.01499 -0.00058 0.00017
F1 0.01478 -0.00824 0.00009
F2 0.00196 -0.00113 0.00236
F3 -0.01497 0.01492 -0.00623
F4 0.00206 0.00182 -0.00227
F5 0.00221 0.01192 0.01000
F6 -0.01670 -0.00310 0.00136
F7 -0.00732 -0.01634 -0.00776
F8 0.00113 -0.01299 0.00081
F9 -0.00653 -0.00157 0.00083
F10 0.01256 0.00702 0.00458
F11 0.00480 0.01359 -0.01094
F12 0.00461 0.01007 0.00610
F13 -0.00322 -0.00172 0.00334
F14 0.00656 0.00576 0.00546
F15 -0.00167 0.00402 0.00780
F16 -0.00338 0.00210 -0.00095
F17 -0.00084 -0.00660 0.00232
F18 -0.00305 0.00156 0.00139
F19 0.01061 -0.00870 0.00618
F20 -0.00771 -0.00494 -0.00934
F21 -0.00472 -0.00939 -0.00393
F22 0.00027 -0.00159 -0.00110
F23 -0.00712 0.02967 -0.01823
F24 -0.01916 0.01279 0.01112
F25 -0.00330 -0.00219 0.00155
F26 -0.00998 0.00807 0.00147
F27 0.01415 -0.01371 0.02144
F28 0.00028 -0.00293 -0.00173
F29 -0.00167 -0.00475 -0.00899
F30 0.04022 -0.00364 -0.00875
F31 0.00032 0.00039 -0.00018
F32 0.00209 0.00335 -0.00424
Ge1 0.00040 -0.01698 0.01034
Ge2 0.00270 -0.00167 0.00375
Sb1 -0.02791 -0.00723 -0.01733
Sb2 -0.00747 0.00541 0.00451
Sb3 0.00897 -0.00290 -0.00625
Bi1 0.00902 -0.00032 0.00376
Bi2 0.00342 0.00044 -0.00549
Bi3 0.00362 -0.00025 0.00313

F30 moved by 0.00619 0.01366 0.00021
F1 0.01464 -0.00882 0.00034
F2 0.00210 -0.00041 0.00257
F3 -0.01107 0.01221 -0.00919
F4 0.00145 0.00212 -0.00218
F5 -0.00021 0.01701 0.01349
F6 -0.01460 -0.00150 0.00094
F7 0.01810 0.00700 0.00541
F8 0.00135 -0.01200 -0.00029
F9 -0.00478 -0.00429 -0.00059
F10 0.01046 0.00778 0.00418
F11 -0.00449 0.03406 -0.01567
F12 0.00689 0.00931 0.00585
F13 -0.00358 -0.00176 0.01035
F14 0.00623 0.00424 0.00495
F15 -0.00174 0.00551 0.00581
F16 -0.00283 0.00267 -0.00173
F17 -0.00016 -0.00584 0.00166
F18 -0.00233 0.00041 0.00213
F19 0.01130 -0.00774 0.00600
F20 -0.00695 -0.00457 -0.00789
F21 -0.00483 -0.00839 -0.00397
F22 0.00154 -0.00125 -0.00117
F23 -0.00527 0.03799 -0.02699
F24 -0.01092 -0.00380 0.00007
F25 -0.00351 -0.00182 0.00129
F26 -0.00792 0.00471 0.00197
F27 0.00890 -0.01620 0.02524
F28 0.00140 -0.00152 -0.00033
F29 -0.00178 -0.00192 -0.00809
F30 -0.03139 -0.27955 -0.20248
F31 0.00048 0.00143 -0.00013
F32 0.00331 0.00273 -0.00302
Ge1 0.00129 -0.02622 0.01469
Ge2 0.00158 -0.00428 0.00437
Sb1 0.02503 0.24170 0.17213
Sb2 -0.00818 0.01022 -0.00173
Sb3 0.00422 -0.00257 -0.00589
Bi1 -0.00545 -0.00302 0.00582
Bi2 0.00457 -0.00275 -0.00687
Bi3 0.00715 -0.00090 0.00893

F30 moved by -0.00619 -0.01366 -0.00021
F1 0.01499 -0.00774 -0.00055
F2 0.00187 -0.00184 0.00272
F3 -0.00975 0.01359 -0.00914
F4 0.00309 0.00153 -0.00217
F5 0.00205 0.00787 0.00702
F6 -0.01711 -0.00384 0.00154
F7 -0.00858 -0.01094 -0.00702
F8 0.00097 -0.01376 0.00202
F9 -0.00487 -0.00250 0.00193
F10 0.01300 0.00631 0.00493
F11 0.00377 -0.00848 -0.00648
F12 0.00589 0.01219 0.00688
F13 -0.00372 -0.00108 -0.00010
F14 0.00641 0.00696 0.00557
F15 -0.00169 0.00287 0.00873
F16 -0.00436 0.00164 -0.00022
F17 -0.00071 -0.00633 0.00268
F18 -0.00353 0.00256 0.00124
F19 0.01175 -0.01015 0.00646
F20 -0.00767 -0.00480 -0.00957
F21 -0.00448 -0.01237 -0.00488
F22 0.00073 -0.00197 -0.00126
F23 -0.00857 0.02760 -0.01542
F24 -0.00574 0.00333 0.00028
F25 -0.00337 -0.00297 0.00186
F26 -0.00097 0.00197 0.00362
F27 0.01163 -0.00911 0.02326
F28 0.00039 -0.00530 -0.00236
F29 -0.00142 -0.00649 -0.00954
F30 0.02812 0.24185 0.17039
F31 0.00047 -0.00065 0.00038
F32 0.00297 0.00432 -0.00574
Ge1 0.00092 -0.01250 0.00802
Ge2 0.00312 -0.00045 0.00344
Sb1 -0.02451 -0.22560 -0.18383
Sb2 -0.00750 0.00106 0.00877
Sb3 0.00063 0.00079 -0.00425
Bi1 0.00253 0.00270 0.00186
Bi2 0.00160 0.00673 -0.00690
Bi3 0.00168 0.00301 -0.00417

F30 moved by 0.00631 0.00087 0.01358
F1 0.01397 -0.00827 0.00096
F2 0.00206 -0.00081 0.00332
F3 -0.01337 0.01384 -0.00904
F4 0.00264 0.00192 -0.00177
F5 -0.00019 0.01791 0.01155
F6 -0.01582 -0.00260 0.00148
F7 0.01499 0.00778 -0.00050
F8 0.00122 -0.01302 0.00159
F9 -0.00233 -0.00530 -0.00104
F10 0.01149 0.00671 0.00464
F11 -0.00280 0.00664 -0.01649
F12 0.00693 0.01001 0.00546
F13 -0.00311 0.00031 0.01422
F14 0.00656 0.00487 0.00712
F15 -0.00181 0.00391 0.00816
F16 -0.00387 0.00217 -0.00086
F17 -0.00049 -0.00612 0.00186
F18 -0.00156 0.00107 0.00313
F19 0.01189 -0.00862 0.00553
F20 -0.00628 -0.00417 -0.00705
F21 -0.00475 -0.00994 -0.00464
F22 0.00125 -0.00127 -0.00117
F23 -0.00837 0.03057 -0.02016
F24 -0.01338 0.00152 -0.00376
F25 -0.00353 -0.00210 0.00235
F26 -0.00159 0.00146 0.00134
F27 0.01098 -0.00716 0.03629
F28 0.00132 -0.00237 -0.00129
F29 -0.00148 -0.00398 -0.00896
F30 -0.02812 -0.21970 -0.21813
F31 0.00037 0.00103 -0.00048
F32 0.00331 0.00317 -0.00305
Ge1 0.00137 -0.01840 0.01069
Ge2 0.00251 -0.00299 0.00277
Sb1 0.02497 0.19490 0.18284
Sb2 -0.00918 0.00710 -0.00676
Sb3 0.00302 -0.00261 -0.00130
Bi1 -0.00564 -0.00203 0.00889
Bi2 0.00325 0.00032 -0.00756
Bi3 0.00357 0.00424 -0.00017

F30 moved by -0.00631 -0.00087 -0.01358
F1 0.01566 -0.00828 -0.00116
F2 0.00190 -0.00144 0.00197
F3 -0.00749 0.01197 -0.00930
F4 0.00189 0.00172 -0.00259
F5 0.00203 0.00692 0.00897
F6 -0.01591 -0.00275 0.00102
F7 -0.00525 -0.01167 -0.00085
F8 0.00111 -0.01275 0.00014
F9 -0.00729 -0.00154 0.00236
F10 0.01199 0.00737 0.00447
F11 0.00191 0.01987 -0.00582
F12 0.00584 0.01150 0.00726
F13 -0.00415 -0.00300 -0.00372
F14 0.00608 0.00630 0.00344
F15 -0.00163 0.00447 0.00640
F16 -0.00332 0.00214 -0.00111
F17 -0.00037 -0.00605 0.00248
F18 -0.00431 0.00188 0.00023
F19 0.01116 -0.00926 0.00693
F20 -0.00836 -0.00518 -0.01040
F21 -0.00456 -0.01081 -0.00423
F22 0.00102 -0.00194 -0.00127
F23 -0.00550 0.03498 -0.02210
F24 -0.00323 -0.00206 0.00415
F25 -0.00335 -0.00269 0.00081
F26 -0.00734 0.00529 0.00426
F27 0.00952 -0.01842 0.01168
F28 0.00046 -0.00446 -0.00140
F29 -0.00172 -0.00444 -0.00867
F30 0.02480 0.18131 0.17977
F31 0.00057 -0.00025 0.00073
F32 0.00297 0.00387 -0.00569
Ge1 0.00084 -0.02027 0.01196
Ge2 0.00218 -0.00173 0.00506
Sb1 -0.02438 -0.17891 -0.18830
Sb2 -0.00647 0.00416 0.01374
Sb3 0.00182 0.00077 -0.00879
Bi1 0.00266 0.00175 -0.00119
Bi2 0.00292 0.00366 -0.00625
Bi3 0.00530 -0.00203 0.00502

F31 moved by 0.01499 0.00058 -0.00017
F1 0.01495 -0.00840 0.00016
F2 -0.00020 -0.00409 0.01340
F3 -0.01035 0.01374 -0.00956
F4 0.00562 -0.00457 -0.01663
F5 0.00091 0.01292 0.01044
F6 -0.01593 -0.00250 0.00123
F7 0.00262 -0.00232 -0.00079
F8 0.00136 -0.01263 0.00073
F9 0.00168 -0.00943 -0.00071
F10 0.01202 0.00705 0.00513
F11 0.00050 0.01405 -0.01202
F12 0.00588 0.00822 0.00512
F13 -0.00373 -0.00160 0.00504
F14 0.00723 0.00630 0.00597
F15 -0.00122 0.00430 0.00731
F16 0.02490 0.00855 0.01225
F17 -0.00598 0.01263 0.00641
F18 -0.00277 0.00163 0.00201
F19 0.01216 -0.00950 0.00656
F20 -0.00752 -0.00552 -0.00844
F21 -0.00124 -0.00853 -0.00440
F22 0.00212 -0.00201 -0.00194
F23 -0.00690 0.03265 -0.02098
F24 -0.00640 -0.00060 0.00051
F25 -0.00410 -0.00189 0.00519
F26 -0.00409 0.00321 0.00327
F27 0.01037 -0.01285 0.02460
F28 0.00345 -0.00303 0.00255
F29 -0.00298 -0.00410 -0.01123
F30 -0.00124 -0.02498 -0.02266
F31 -0.07035 -0.03166 -0.05294
F32 0.00283 0.00175 -0.00063
Ge1 0.00052 -0.01950 0.01044
Ge2 0.04599 0.01795 0.04322
Sb1 -0.00155 0.01279 0.00108
Sb2 -0.00784 0.00670 0.00123
Sb3 -0.00034 -0.00180 -0.00386
Bi1 0.00916 0.00773 -0.00008
Bi2 0.00200 0.00067 -0.01332
Bi3 -0.01156 -0.00135 0.00635

F31 moved by -0.01499 -0.00058 0.00017
F1 0.01469 -0.00815 -0.00037
F2 0.00408 0.00183 -0.00822
F3 -0.01052 0.01206 -0.00874
F4 -0.00089 0.00828 0.01242
F5 0.00092 0.01189 0.01005
F6 -0.01579 -0.00284 0.00126
F7 0.00740 -0.00136 -0.00061
F8 0.00097 -0.01314 0.00102
F9 -0.01144 0.00285 0.00203
F10 0.01144 0.00703 0.00397
F11 -0.00138 0.01234 -0.01034
F12 0.00688 0.01325 0.00760
F13 -0.00356 -0.00121 0.00516
F14 0.00541 0.00491 0.00457
F15 -0.00221 0.00407 0.00725
F16 -0.03126 -0.00405 -0.01376
F17 0.00487 -0.02492 -0.00210
F18 -0.00310 0.00136 0.00136
F19 0.01089 -0.00838 0.00588
F20 -0.00712 -0.00385 -0.00903
F21 -0.00818 -0.01229 -0.00446
F22 0.00013 -0.00121 -0.00049
F23 -0.00698 0.03289 -0.02130
F24 -0.01020 -0.00003 -0.00023
F25 -0.00280 -0.00290 -0.00208
F26 -0.00482 0.00352 0.00231
F27 0.01017 -0.01259 0.02392
F28 -0.00171 -0.00376 -0.00535
F29 -0.00024 -0.00432 -0.00638
F30 -0.00153 -0.02496 -0.02238
F31 0.07136 0.03190 0.05121
F32 0.00345 0.00528 -0.00809
Ge1 0.00168 -0.01921 0.01223
Ge2 -0.04159 -0.02215 -0.03388
Sb1 0.00134 0.01481 0.00018
Sb2 -0.00784 0.00454 0.00578
Sb3 0.00527 0.00005 -0.00626
Bi1 -0.01230 -0.00830 0.00788
Bi2 0.00420 0.00333 -0.00035
Bi3 0.02032 0.00345 -0.00165

F31 moved by 0.00619 0.01366 0.00021
F1 0.01497 -0.00745 -0.00047
F2 -0.00179 -0.00163 -0.00827
F3 -0.01026 0.01510 -0.00955
F4 -0.00062 -0.00336 -0.00143
F5 0.00110 0.01130 0.00995
F6 -0.01599 -0.00282 0.00147
F7 0.00633 -0.00161 -0.00117
F8 0.00138 -0.01385 0.00178
F9 -0.00674 -0.00468 0.00092
F10 0.01182 0.00694 0.00485
F11 -0.00014 0.01300 -0.01126
F12 0.00666 0.01377 0.00683
F13 -0.00345 0.00021 0.00365
F14 0.00743 0.00623 0.00540
F15 -0.00143 0.00367 0.00745
F16 0.00762 0.00051 0.00479
F17 0.00919 0.03999 0.01994
F18 -0.00294 0.00201 0.00142
F19 0.01156 -0.00848 0.00644
F20 -0.00712 -0.00375 -0.00899
F21 -0.00133 -0.00918 -0.00454
F22 0.00079 -0.00086 -0.00119
F23 -0.00705 0.03326 -0.02080
F24 -0.01244 0.00045 -0.00027
F25 -0.00340 -0.00431 0.00508
F26 -0.00388 0.00412 0.00277
F27 0.01011 -0.01238 0.02414
F28 0.00014 -0.00764 0.00065
F29 -0.00262 -0.00564 -0.00525
F30 -0.00136 -0.02396 -0.02201
F31 -0.05442 -0.14690 -0.09089
F32 0.00375 0.00590 -0.00842
Ge1 0.00107 -0.01922 0.00852
Ge2 0.04922 0.07103 0.08916
Sb1 0.00032 0.01300 0.00070
Sb2 -0.00918 0.00030 0.00674
Sb3 0.00075 -0.00824 -0.00540
Bi1 0.00032 0.03607 -0.01034
Bi2 0.00290 0.00427 -0.00616
Bi3 -0.00127 0.00482 0.00378

F31 moved by -0.00619 -0.01366 -0.00021
F1 0.01467 -0.00911 0.00027
F2 0.00576 -0.00056 0.01344
F3 -0.01061 0.01073 -0.00877
F4 0.00529 0.00690 -0.00313
F5 0.00073 0.01351 0.01054
F6 -0.01572 -0.00252 0.00101
F7 0.00366 -0.00209 -0.00022
F8 0.00095 -0.01192 -0.00006
F9 -0.00287 -0.00217 0.00042
F10 0.01164 0.00715 0.00425
F11 -0.00073 0.01337 -0.01108
F12 0.00609 0.00770 0.00589
F13 -0.00384 -0.00305 0.00657
F14 0.00523 0.00495 0.00514
F15 -0.00201 0.00472 0.00710
F16 -0.01471 0.00372 -0.00670
F17 -0.00966 -0.05013 -0.01476
F18 -0.00292 0.00095 0.00195
F19 0.01148 -0.00939 0.00601
F20 -0.00751 -0.00561 -0.00847
F21 -0.00807 -0.01157 -0.00431
F22 0.00146 -0.00235 -0.00125
F23 -0.00683 0.03230 -0.02149
F24 -0.00422 -0.00107 0.00055
F25 -0.00349 -0.00051 -0.00194
F26 -0.00503 0.00262 0.00280
F27 0.01043 -0.01307 0.02437
F28 0.00161 0.00080 -0.00338
F29 -0.00057 -0.00274 -0.01231
F30 -0.00141 -0.02599 -0.02304
F31 0.05422 0.14459 0.08695
F32 0.00254 0.00114 -0.00032
Ge1 0.00113 -0.01952 0.01417
Ge2 -0.04337 -0.07519 -0.07682
Sb1 -0.00052 0.01465 0.00053
Sb2 -0.00653 0.01097 0.00025
Sb3 0.00422 0.00641 -0.00469
Bi1 -0.00387 -0.03566 0.01704
Bi2 0.00331 -0.00029 -0.00751
Bi3 0.01007 -0.00269 0.00099

F31 moved by 0.00631 0.00087 0.01358
F1 0.01513 -0.00905 0.00086
F2 0.00748 -0.01160 0.03922
F3 -0.01080 0.01398 -0.01030
F4 -0.01866 0.01074 0.01419
F5 0.00066 0.01466 0.01179
F6 -0.01823 -0.00292 0.00341
F7 -0.00039 -0.00305 -0.00064
F8 0.00079 -0.01389 0.00421
F9 0.00235 -0.00505 -0.00806
F10 0.01427 0.00745 0.00661
F11 -0.00004 0.01509 -0.01418
F12 0.00459 0.00251 0.00260
F13 -0.00390 -0.00234 0.00503
F14 0.00697 0.00762 0.00722
F15 -0.00171 0.00403 0.00862
F16 0.02533 0.00812 0.00688
F17 0.00094 0.02371 -0.00277
F18 -0.00412 0.00268 0.00314
F19 0.01116 -0.01014 0.00711
F20 -0.00794 -0.00726 -0.00753
F21 -0.00267 -0.01017 -0.00568
F22 0.00208 -0.00238 -0.00284
F23 -0.00713 0.03318 -0.01985
F24 0.00134 -0.00180 0.00145
F25 -0.00184 -0.00048 0.00960
F26 -0.00407 0.00240 0.00391
F27 0.01084 -0.01310 0.02566
F28 0.00865 0.00107 0.00594
F29 -0.00587 0.00043 0.00942
F30 -0.00103 -0.02529 -0.02326
F31 -0.08063 -0.08805 -0.21866
F32 0.00177 -0.00215 0.00734
Ge1 0.00213 -0.02227 -0.00047
Ge2 0.06192 0.05072 0.14215
Sb1 -0.00330 0.01146 0.00085
Sb2 -0.00606 0.01012 -0.00439
Sb3 0.00264 0.00135 0.00017
Bi1 -0.00209 0.01422 0.00918
Bi2 -0.00117 -0.00109 -0.02769
Bi3 0.00061 -0.00346 0.00981

F31 moved by -0.00631 -0.00087 -0.01358
F1 0.01450 -0.00750 -0.00108
F2 -0.00336 0.00889 -0.03298
F3 -0.01005 0.01183 -0.00799
F4 0.02282 -0.00696 -0.01838
F5 0.00116 0.01016 0.00871
F6 -0.01348 -0.00243 -0.00094
F7 0.01045 -0.00063 -0.00075
F8 0.00153 -0.01186 -0.00252
F9 -0.01196 -0.00180 0.00947
F10 0.00921 0.00663 0.00249
F11 -0.00083 0.01128 -0.00815
F12 0.00819 0.01908 0.01018
F13 -0.00339 -0.00047 0.00514
F14 0.00567 0.00357 0.00330
F15 -0.00172 0.00435 0.00590
F16 -0.03186 -0.00368 -0.00877
F17 -0.00192 -0.03578 0.00677
F18 -0.00174 0.00029 0.00021
F19 0.01187 -0.00773 0.00538
F20 -0.00670 -0.00214 -0.00994
F21 -0.00663 -0.01057 -0.00316
F22 0.00017 -0.00082 0.00041
F23 -0.00676 0.03235 -0.02243
F24 -0.01805 0.00119 -0.00117
F25 -0.00506 -0.00428 -0.00652
F26 -0.00483 0.00433 0.00170
F27 0.00969 -0.01234 0.02285
F28 -0.00697 -0.00784 -0.00878
F29 0.00288 -0.00893 -0.02759
F30 -0.00174 -0.02463 -0.02176
F31 0.07550 0.08039 0.20442
F32 0.00453 0.00922 -0.01616
Ge1 0.00007 -0.01640 0.02322
Ge2 -0.05106 -0.04785 -0.11884
Sb1 0.00312 0.01616 0.00032
Sb2 -0.00962 0.00113 0.01152
Sb3 0.00225 -0.00323 -0.01039
Bi1 -0.00136 -0.01366 -0.00260
Bi2 0.00738 0.00506 0.01388
Bi3 0.00811 0.00562 -0.00495

F32 moved by 0.01499 0.00058 -0.00017
F1 0.01611 -0.02024 0.01022
F2 0.00204 -0.00009 0.00219
F3 -0.01027 0.01273 -0.00877
F4 0.00321 0.00146 -0.00256
F5 0.00180 0.01310 0.01067
F6 -0.01595 -0.00304 0.00132
F7 0.01041 -0.00229 0.00477
F8 0.00135 -0.02034 -0.00126
F9 -0.00360 -0.00351 -0.00093
F10 0.01196 0.00714 0.00474
F11 0.00036 0.01359 -0.01170
F12 0.00591 0.01011 0.00609
F13 -0.00507 -0.00052 0.00423
F14 0.00224 0.00587 0.00940
F15 -0.00138 0.00309 0.00716
F16 -0.00427 0.00232 -0.00091
F17 -0.00066 -0.00606 0.00140
F18 0.00516 0.00021 -0.01568
F19 0.01139 -0.00900 0.00626
F20 -0.00657 0.01179 -0.01112
F21 -0.00453 -0.01080 -0.00466
F22 0.00137 -0.00161 -0.00144
F23 -0.00662 0.03220 -0.02104
F24 0.00509 0.00031 -0.00763
F25 -0.00249 -0.00093 0.00210
F26 -0.00465 0.00354 0.00330
F27 0.01201 -0.01296 0.02514
F28 0.00164 -0.00238 -0.00108
F29 -0.00196 -0.00387 -0.00806
F30 -0.00032 -0.02530 -0.02283
F31 -0.00001 0.00144 -0.00162
F32 -0.05225 -0.01371 0.03414
Ge1 0.00061 -0.01686 0.01007
Ge2 0.00159 -0.00354 0.00426
Sb1 -0.01084 0.01333 -0.00009
Sb2 0.02441 0.02610 -0.02739
Sb3 0.00263 -0.00027 -0.00557
Bi1 0.00155 -0.00218 0.00924
Bi2 0.00216 -0.00335 -0.00814
Bi3 0.00643 0.00450 0.00582

F32 moved by -0.01499 -0.00058 0.00017
F1 0.01351 0.00389 -0.01055
F2 0.00192 -0.00218 0.00310
F3 -0.01059 0.01309 -0.00953
F4 0.00132 0.00218 -0.00179
F5 0.00004 0.01169 0.00982
F6 -0.01578 -0.00231 0.00117
F7 -0.00025 -0.00140 -0.00599
F8 0.00092 -0.00545 0.00297
F9 -0.00604 -0.00331 0.00226
F10 0.01151 0.00694 0.00436
F11 -0.00123 0.01277 -0.01062
F12 0.00686 0.01139 0.00664
F13 -0.00225 -0.00232 0.00602
F14 0.01040 0.00534 0.00121
F15 -0.00205 0.00529 0.00738
F16 -0.00291 0.00199 -0.00105
F17 -0.00020 -0.00611 0.00296
F18 -0.01080 0.00275 0.01859
F19 0.01166 -0.00888 0.00621
F20 -0.00812 -0.02097 -0.00636
F21 -0.00478 -0.00994 -0.00419
F22 0.00089 -0.00160 -0.00100
F23 -0.00726 0.03334 -0.02125
F24 -0.02222 -0.00095 0.00826
F25 -0.00441 -0.00389 0.00103
F26 -0.00426 0.00319 0.00229
F27 0.00851 -0.01248 0.02337
F28 0.00015 -0.00446 -0.00160
F29 -0.00124 -0.00456 -0.00958
F30 -0.00246 -0.02461 -0.02220
F31 0.00095 -0.00068 0.00189
F32 0.05940 0.02100 -0.04354
Ge1 0.00159 -0.02184 0.01264
Ge2 0.00310 -0.00116 0.00356
Sb1 0.01067 0.01429 0.00131
Sb2 -0.04072 -0.01550 0.03527
Sb3 0.00227 -0.00156 -0.00458
Bi1 -0.00460 0.00199 -0.00183
Bi2 0.00402 0.00738 -0.00562
Bi3 0.00247 -0.00234 -0.00105

F32 moved by 0.00619 0.01366 0.00021
F1 0.00631 -0.00461 -0.00764
F2 0.00204 0.00168 0.00113
F3 -0.01086 0.01289 -0.00981
F4 0.00302 0.00181 -0.00295
F5 0.00090 0.01369 0.01102
F6 -0.01770 -0.00153 0.00144
F7 0.00517 -0.00381 0.00179
F8 -0.00670 0.00142 0.00779
F9 0.00126 -0.00419 -0.00499
F10 0.01334 0.00850 0.00476
F11 0.00020 0.01327 -0.01126
F12 0.00585 0.00892 0.00718
F13 -0.00296 -0.00012 0.00096
F14 0.00493 0.00023 0.00951
F15 -0.00223 0.00669 0.00809
F16 -0.00415 0.00249 -0.00120
F17 -0.00174 -0.00618 -0.00111
F18 0.00170 -0.00545 -0.00709
F19 0.01131 -0.00866 0.00637
F20 0.00440 0.02875 -0.01363
F21 -0.00442 -0.00941 -0.00434
F22 0.00129 -0.00136 -0.00161
F23 -0.00743 0.03388 -0.02065
F24 0.00049 -0.00163 -0.00358
F25 -0.00221 -0.00033 0.00158
F26 -0.00463 0.00403 0.00358
F27 0.01157 -0.01379 0.02589
F28 0.00427 -0.00020 0.00075
F29 -0.00219 -0.00239 -0.00765
F30 -0.00077 -0.02593 -0.02300
F31 -0.00140 0.00389 -0.00536
F32 -0.02958 -0.12017 0.10966
Ge1 0.00315 -0.02757 0.01048
Ge2 0.00282 -0.00520 0.00803
Sb1 -0.00572 0.01625 -0.00163
Sb2 0.01662 0.09612 -0.09506
Sb3 0.00329 -0.00184 -0.00513
Bi1 -0.00438 -0.00191 0.01582
Bi2 0.00028 -0.01151 -0.01080
Bi3 0.00485 0.00331 0.00267

F32 moved by -0.00619 -0.01366 -0.00021
F1 0.02320 -0.01204 0.00744
F2 0.00193 -0.00393 0.00414
F3 -0.01000 0.01293 -0.00848
F4 0.00148 0.00183 -0.00140
F5 0.00091 0.01115 0.00949
F6 -0.01403 -0.00383 0.00105
F7 0.00482 0.00013 -0.00322
F8 0.00929 -0.02749 -0.00628
F9 -0.01099 -0.00261 0.00639
F10 0.01015 0.00558 0.00435
F11 -0.00108 0.01312 -0.01108
F12 0.00692 0.01259 0.00555
F13 -0.00436 -0.00275 0.00929
F14 0.00770 0.01102 0.00114
F15 -0.00120 0.00167 0.00643
F16 -0.00302 0.00183 -0.00076
F17 0.00090 -0.00599 0.00550
F18 -0.00761 0.00833 0.01051
F19 0.01173 -0.00923 0.00611
F20 -0.01854 -0.03691 -0.00408
F21 -0.00489 -0.01133 -0.00450
F22 0.00097 -0.00185 -0.00083
F23 -0.00645 0.03165 -0.02164
F24 -0.01723 0.00108 0.00390
F25 -0.00470 -0.00447 0.00153
F26 -0.00428 0.00269 0.00202
F27 0.00896 -0.01165 0.02262
F28 -0.00248 -0.00663 -0.00340
F29 -0.00101 -0.00604 -0.00999
F30 -0.00201 -0.02400 -0.02204
F31 0.00237 -0.00317 0.00567
F32 0.03513 0.12442 -0.11218
Ge1 -0.00097 -0.01108 0.01223
Ge2 0.00187 0.00048 -0.00022
Sb1 0.00559 0.01135 0.00285
Sb2 -0.03207 -0.08265 0.09619
Sb3 0.00162 0.00004 -0.00503
Bi1 0.00136 0.00157 -0.00836
Bi2 0.00594 0.01543 -0.00300
Bi3 0.00407 -0.00125 0.00209

F32 moved by 0.00631 0.00087 0.01358
F1 0.02293 -0.02465 0.00860
F2 0.00207 -0.00192 0.00321
F3 -0.00894 0.01277 -0.00707
F4 0.00014 0.00202 -0.00084
F5 0.00148 0.01085 0.00905
F6 -0.01626 -0.00343 0.00028
F7 0.01635 -0.00105 0.00441
F8 -0.00105 -0.00840 -0.00180
F9 -0.01560 -0.00267 0.01100
F10 0.01199 0.00665 0.00372
F11 0.00004 0.01207 -0.00853
F12 0.00742 0.01553 0.01038
F13 -0.00578 -0.00469 0.00972
F14 0.00406 0.01388 0.02731
F15 -0.00094 0.00308 0.00666
F16 -0.00172 0.00283 -0.00006
F17 0.00211 -0.00597 0.00814
F18 -0.01333 0.00417 0.00742
F19 0.01172 -0.00853 0.00624
F20 -0.00979 -0.00633 -0.01658
F21 -0.00468 -0.00939 -0.00298
F22 0.00098 -0.00135 0.00005
F23 -0.00638 0.03180 -0.02246
F24 -0.01453 -0.00006 0.00026
F25 -0.00259 -0.00148 0.00188
F26 -0.00433 0.00375 0.00283
F27 0.01045 -0.01170 0.02221
F28 -0.00389 -0.00757 -0.00528
F29 -0.00047 -0.00747 -0.01262
F30 -0.00109 -0.02373 -0.02136
F31 0.00397 -0.00499 0.00970
F32 0.00721 0.08830 -0.17973
Ge1 -0.00041 -0.01585 0.01813
Ge2 -0.00105 -0.00296 -0.00513
Sb1 -0.00444 0.01214 0.00205
Sb2 -0.01001 -0.06746 0.13710
Sb3 -0.00057 -0.00466 -0.01109
Bi1 0.00799 0.00667 -0.00677
Bi2 0.00473 0.00634 -0.00147
Bi3 0.01219 -0.00653 -0.00661

F32 moved by -0.00631 -0.00087 -0.01358
F1 0.00650 0.00848 -0.00882
F2 0.00190 -0.00037 0.00211
F3 -0.01192 0.01306 -0.01122
F4 0.00438 0.00163 -0.00347
F5 0.00037 0.01394 0.01142
F6 -0.01546 -0.00192 0.00220
F7 -0.00594 -0.00262 -0.00561
F8 0.00333 -0.01721 0.00362
F9 0.00574 -0.00410 -0.00949
F10 0.01147 0.00743 0.00537
F11 -0.00089 0.01430 -0.01382
F12 0.00535 0.00607 0.00244
F13 -0.00152 0.00183 0.00055
F14 0.00858 -0.00284 -0.01750
F15 -0.00249 0.00530 0.00792
F16 -0.00545 0.00148 -0.00189
F17 -0.00294 -0.00620 -0.00369
F18 0.00753 -0.00119 -0.00386
F19 0.01133 -0.00934 0.00620
F20 -0.00495 -0.00339 -0.00080
F21 -0.00464 -0.01136 -0.00587
F22 0.00127 -0.00185 -0.00247
F23 -0.00750 0.03373 -0.01983
F24 -0.00210 -0.00055 -0.00007
F25 -0.00428 -0.00332 0.00131
F26 -0.00457 0.00299 0.00273
F27 0.01008 -0.01372 0.02627
F28 0.00557 0.00067 0.00248
F29 -0.00271 -0.00101 -0.00509
F30 -0.00166 -0.02619 -0.02369
F31 -0.00295 0.00562 -0.00925
F32 -0.00336 -0.08756 0.17849
Ge1 0.00263 -0.02288 0.00463
Ge2 0.00572 -0.00173 0.01274
Sb1 0.00413 0.01544 -0.00069
Sb2 -0.00322 0.08524 -0.13810
Sb3 0.00546 0.00277 0.00096
Bi1 -0.01087 -0.00711 0.01477
Bi2 0.00146 -0.00223 -0.01221
Bi3 -0.00335 0.00872 0.01122

Ge1 moved by 0.01499 0.00058 -0.00017
F1 0.01114 -0.00314 0.00177
F2 -0.00530 -0.00138 0.00230
F3 -0.01013 0.01256 -0.00829
F4 -0.00113 -0.00081 0.00352
F5 -0.00366 0.00876 0.00772
F6 0.13200 0.02087 -0.02112
F7 0.00553 -0.00245 -0.00092
F8 0.02928 -0.02315 -0.00007
F9 -0.00462 -0.00292 0.00143
F10 0.09652 0.03081 0.02114
F11 -0.00089 0.01325 -0.01279
F12 0.00549 0.01179 0.00581
F13 -0.00499 -0.00130 0.00584
F14 0.00632 0.00740 0.00583
F15 0.02340 0.00415 0.00721
F16 -0.00423 0.00304 -0.00300
F17 -0.00137 -0.00609 0.00270
F18 -0.00264 0.00233 0.00125
F19 0.00388 -0.00676 0.00218
F20 -0.01279 -0.00563 -0.00952
F21 -0.00581 -0.01147 -0.00505
F22 0.00218 -0.00127 -0.00345
F23 0.01864 0.00742 -0.00883
F24 -0.00928 0.00001 -0.00016
F25 -0.00863 -0.00185 -0.00035
F26 -0.01031 0.00384 0.00576
F27 0.01186 -0.01538 0.02631
F28 -0.00573 -0.00263 -0.00045
F29 0.02588 -0.00873 -0.01798
F30 -0.00077 -0.02538 -0.02245
F31 -0.00010 0.00063 0.00156
F32 0.00266 0.00571 -0.00591
Ge1 -0.45535 -0.01888 0.01725
Ge2 0.01594 -0.00266 0.00445
Sb1 -0.00128 0.02165 0.00181
Sb2 0.00250 -0.00248 0.00257
Sb3 0.01009 -0.00394 -0.00203
Bi1 -0.00384 -0.00904 -0.00286
Bi2 0.15968 0.00019 -0.00792
Bi3 -0.01016 0.00290 0.00471

Ge1 moved by -0.01499 -0.00058 0.00017
F1 0.01849 -0.01333 -0.00195
F2 0.00926 -0.00091 0.00297
F3 -0.01073 0.01326 -0.01002
F4 0.00567 0.00442 -0.00779
F5 0.00544 0.01604 0.01274
F6 -0.14210 -0.02296 0.02164
F7 0.00450 -0.00122 -0.00049
F8 -0.02662 -0.00368 0.00211
F9 -0.00500 -0.00388 -0.00011
F10 -0.09128 -0.01923 -0.01319
F11 0.00000 0.01314 -0.00961
F12 0.00729 0.00975 0.00693
F13 -0.00231 -0.00150 0.00436
F14 0.00631 0.00384 0.00471
F15 -0.02687 0.00472 0.00908
F16 -0.00298 0.00126 0.00107
F17 0.00051 -0.00609 0.00167
F18 -0.00322 0.00069 0.00212
F19 0.01907 -0.01109 0.01022
F20 -0.00184 -0.00372 -0.00793
F21 -0.00351 -0.00933 -0.00387
F22 0.00006 -0.00194 0.00101
F23 -0.03345 0.06109 -0.03489
F24 -0.00740 -0.00065 0.00043
F25 0.00177 -0.00294 0.00349
F26 0.00144 0.00288 -0.00018
F27 0.00865 -0.01005 0.02218
F28 0.00757 -0.00420 -0.00224
F29 -0.02889 -0.00047 -0.00121
F30 -0.00202 -0.02455 -0.02259
F31 0.00104 0.00014 -0.00125
F32 0.00362 0.00138 -0.00286
Ge1 0.45480 -0.02195 0.00932
Ge2 -0.01123 -0.00201 0.00323
Sb1 0.00110 0.00602 -0.00050
Sb2 -0.01815 0.01353 0.00441
Sb3 -0.00514 0.00206 -0.00798
Bi1 0.00098 0.00866 0.01048
Bi2 -0.15376 0.00375 -0.00592
Bi3 0.01892 -0.00092 0.00042

Ge1 moved by 0.00619 0.01366 0.00021
F1 0.02254 -0.01246 -0.00249
F2 -0.00205 0.00185 0.00035
F3 -0.01047 0.01272 -0.00953
F4 -0.00334 0.00175 0.00130
F5 -0.00365 0.00790 0.00878
F6 0.06381 0.03217 -0.01187
F7 0.00020 -0.00684 -0.00022
F8 -0.00444 0.09063 -0.00050
F9 -0.00481 -0.00670 0.00150
F10 0.04893 0.04318 0.01325
F11 0.00066 0.00844 -0.00660
F12 0.00661 0.00646 0.00609
F13 -0.00238 -0.00289 0.00487
F14 0.00777 -0.00051 0.00632
F15 0.00820 0.05257 0.02551
F16 -0.00173 0.00393 -0.00183
F17 -0.00162 -0.00742 0.00178
F18 -0.00234 -0.00555 0.00299
F19 0.00924 -0.00566 0.00531
F20 -0.00889 -0.00633 -0.00951
F21 -0.00434 -0.00230 -0.00346
F22 0.00215 -0.00119 -0.00369
F23 -0.02998 0.28948 -0.13328
F24 -0.00473 -0.00565 0.00206
F25 -0.00483 -0.00041 -0.00057
F26 -0.00847 0.00472 0.00494
F27 0.00816 -0.02248 0.02829
F28 0.00319 -0.00087 0.00007
F29 0.00830 0.05422 0.06064
F30 -0.00298 -0.03099 -0.02036
F31 0.00004 0.00072 -0.00235
F32 0.00555 -0.00494 -0.00201
Ge1 -0.16493 -0.55198 0.07727
Ge2 0.01104 -0.00553 0.00699
Sb1 0.00887 0.04881 -0.00760
Sb2 -0.01907 0.02946 0.00333
Sb3 0.00277 -0.00509 -0.00402
Bi1 -0.01851 0.02008 0.01678
Bi2 0.08178 -0.01256 -0.00771
Bi3 0.00374 -0.01075 -0.05083

Ge1 moved by -0.00619 -0.01366 -0.00021
F1 0.00700 -0.00407 0.00232
F2 0.00602 -0.00410 0.00490
F3 -0.01039 0.01309 -0.00877
F4 0.00785 0.00192 -0.00561
F5 0.00537 0.01697 0.01169
F6 -0.09038 -0.03793 0.01389
F7 0.00986 0.00316 -0.00123
F8 0.00484 -0.10810 -0.00153
F9 -0.00482 -0.00010 -0.00017
F10 -0.02968 -0.02891 -0.00435
F11 -0.00155 0.01797 -0.01580
F12 0.00616 0.01505 0.00665
F13 -0.00492 0.00006 0.00533
F14 0.00485 0.01176 0.00424
F15 -0.01150 -0.04353 -0.01028
F16 -0.00547 0.00039 -0.00014
F17 0.00075 -0.00474 0.00257
F18 -0.00349 0.00855 0.00041
F19 0.01380 -0.01223 0.00720
F20 -0.00572 -0.00310 -0.00798
F21 -0.00497 -0.01846 -0.00543
F22 0.00010 -0.00204 0.00128
F23 0.02080 -0.23945 0.10068
F24 -0.01200 0.00505 -0.00181
F25 -0.00208 -0.00434 0.00369
F26 -0.00040 0.00197 0.00065
F27 0.01238 -0.00282 0.02012
F28 -0.00138 -0.00587 -0.00268
F29 -0.01225 -0.06188 -0.07539
F30 0.00020 -0.01892 -0.02471
F31 0.00090 0.00007 0.00264
F32 0.00075 0.01196 -0.00675
Ge1 0.16422 0.51950 -0.06324
Ge2 -0.00627 0.00076 0.00082
Sb1 -0.00897 -0.02131 0.00907
Sb2 0.00338 -0.01818 0.00364
Sb3 0.00211 0.00334 -0.00614
Bi1 0.01546 -0.02056 -0.00904
Bi2 -0.07558 0.01641 -0.00618
Bi3 0.00501 0.01266 0.05543

Ge1 moved by 0.00631 0.00087 0.01358
F1 0.01657 -0.00863 0.00271
F2 -0.00099 -0.00122 0.00418
F3 -0.01068 0.01139 -0.01236
F4 0.01000 0.00208 -0.00288
F5 -0.00225 0.01182 0.01055
F6 0.02986 0.00433 0.01506
F7 0.00265 -0.00402 -0.00073
F8 0.01720 -0.04126 0.03266
F9 0.01234 0.00181 -0.01842
F10 0.05928 0.01907 0.03547
F11 -0.00324 0.01705 -0.02111
F12 0.00409 0.00601 0.00239
F13 -0.00340 -0.00037 0.00377
F14 0.00348 0.01135 0.00746
F15 0.00791 0.05782 0.15026
F16 -0.01244 0.00368 -0.00485
F17 -0.00237 -0.00541 -0.00301
F18 -0.00312 0.00688 0.00362
F19 0.00221 -0.00648 0.00084
F20 -0.00870 -0.00319 -0.00646
F21 -0.00608 -0.01629 -0.01577
F22 0.00045 -0.00339 -0.00885
F23 0.02012 -0.09540 0.06341
F24 -0.00516 0.00031 0.00048
F25 -0.00611 -0.00234 0.00325
F26 -0.00631 0.00332 0.00262
F27 0.01275 -0.01255 0.02794
F28 0.00744 -0.00132 0.00170
F29 0.01364 0.04198 0.12415
F30 -0.00042 -0.02242 -0.02357
F31 -0.00062 -0.00178 -0.01076
F32 0.00199 0.00351 0.00243
Ge1 -0.19274 0.03555 -0.47768
Ge2 0.01041 -0.00223 0.01713
Sb1 -0.00138 0.00994 0.00348
Sb2 -0.00727 -0.00177 -0.00438
Sb3 0.01407 0.00475 0.02463
Bi1 -0.03245 0.03471 0.02945
Bi2 0.06626 -0.00238 -0.02426
Bi3 -0.00702 -0.05492 0.06546

Ge1 moved by -0.00631 -0.00087 -0.01358
F1 0.01304 -0.00791 -0.00294
F2 0.00499 -0.00103 0.00106
F3 -0.01020 0.01444 -0.00594
F4 -0.00546 0.00157 -0.00150
F5 0.00405 0.01303 0.00998
F6 -0.06048 -0.00955 -0.01342
F7 0.00738 0.00034 -0.00066
F8 -0.01479 0.01630 -0.03091
F9 -0.02205 -0.00865 0.01983
F10 -0.03895 -0.00534 -0.02580
F11 0.00236 0.00931 -0.00122
F12 0.00867 0.01557 0.01037
F13 -0.00389 -0.00243 0.00640
F14 0.00916 -0.00017 0.00304
F15 -0.01021 -0.05304 -0.15151
F16 0.00530 0.00059 0.00290
F17 0.00152 -0.00677 0.00736
F18 -0.00274 -0.00388 -0.00027
F19 0.02063 -0.01135 0.01160
F20 -0.00593 -0.00620 -0.01103
F21 -0.00325 -0.00451 0.00685
F22 0.00177 0.00021 0.00646
F23 -0.03457 0.15767 -0.10629
F24 -0.01152 -0.00093 -0.00019
F25 -0.00076 -0.00245 -0.00015
F26 -0.00264 0.00339 0.00304
F27 0.00777 -0.01290 0.02056
F28 -0.00562 -0.00547 -0.00431
F29 -0.01863 -0.04319 -0.13110
F30 -0.00235 -0.02749 -0.02144
F31 0.00159 0.00251 0.01104
F32 0.00429 0.00357 -0.01118
Ge1 0.19808 -0.07565 0.50673
Ge2 -0.00583 -0.00244 -0.00921
Sb1 0.00122 0.01772 -0.00235
Sb2 -0.00842 0.01299 0.01150
Sb3 -0.00895 -0.00671 -0.03480
Bi1 0.02945 -0.03502 -0.02190
Bi2 -0.06008 0.00630 0.01031
Bi3 0.01606 0.05760 -0.06091

Ge2 moved by 0.01499 0.00058 -0.00017
F1 0.01493 -0.00998 -0.00058
F2 0.02685 0.01309 -0.00067
F3 -0.01128 0.01286 -0.00907
F4 0.08332 -0.00891 -0.04277
F5 0.00293 0.01255 0.01100
F6 -0.01667 -0.00578 0.00595
F7 0.00698 -0.00169 0.00007
F8 -0.00387 -0.01307 0.00040
F9 -0.01299 -0.00187 -0.00283
F10 0.00973 0.00793 0.00135
F11 -0.00501 0.01015 -0.00906
F12 0.00708 0.01430 0.00794
F13 -0.00430 -0.00283 0.00546
F14 -0.00270 0.00083 0.00267
F15 -0.00746 0.00311 0.00657
F16 0.15768 -0.03565 -0.04803
F17 0.02637 -0.00362 0.00445
F18 -0.00967 0.00369 0.00173
F19 0.01044 -0.00786 0.00713
F20 -0.00726 -0.00335 -0.00761
F21 -0.00975 -0.01327 -0.00558
F22 -0.00211 0.00208 0.00119
F23 -0.00809 0.03197 -0.02123
F24 -0.01134 0.00002 -0.00084
F25 0.03472 0.02107 0.02796
F26 -0.00534 0.00395 0.00163
F27 0.01028 -0.01244 0.02470
F28 -0.00101 -0.00444 -0.00428
F29 -0.00131 -0.00573 -0.01193
F30 -0.00173 -0.02575 -0.02214
F31 0.04396 0.03279 0.04007
F32 0.00227 0.00432 -0.00770
Ge1 0.01456 -0.01617 0.01374
Ge2 -0.46257 -0.01716 -0.00629
Sb1 0.00131 0.01688 -0.00546
Sb2 0.00039 0.01250 0.00757
Sb3 0.01143 -0.00455 -0.00901
Bi1 -0.00417 -0.01790 0.03041
Bi2 -0.01538 -0.00744 -0.00301
Bi3 0.13878 0.01534 0.01610

Ge2 moved by -0.01499 -0.00058 0.00017
F1 0.01471 -0.00657 0.00036
F2 -0.02269 -0.01341 0.00503
F3 -0.00959 0.01299 -0.00923
F4 -0.09413 0.01414 0.04377
F5 -0.00113 0.01229 0.00951
F6 -0.01507 0.00046 -0.00353
F7 0.00306 -0.00200 -0.00148
F8 0.00615 -0.01270 0.00133
F9 0.00339 -0.00497 0.00426
F10 0.01378 0.00616 0.00772
F11 0.00411 0.01622 -0.01327
F12 0.00568 0.00723 0.00481
F13 -0.00301 -0.00003 0.00473
F14 0.01525 0.01024 0.00781
F15 0.00402 0.00525 0.00796
F16 -0.14499 0.03632 0.04063
F17 -0.02723 -0.01081 0.00104
F18 0.00382 -0.00072 0.00163
F19 0.01258 -0.01002 0.00539
F20 -0.00738 -0.00609 -0.00987
F21 0.00048 -0.00746 -0.00325
F22 0.00434 -0.00525 -0.00359
F23 -0.00579 0.03359 -0.02107
F24 -0.00535 -0.00063 0.00113
F25 -0.04217 -0.02596 -0.02468
F26 -0.00357 0.00276 0.00401
F27 0.01025 -0.01300 0.02381
F28 0.00280 -0.00238 0.00162
F29 -0.00187 -0.00271 -0.00576
F30 -0.00104 -0.02419 -0.02289
F31 -0.04269 -0.03243 -0.04097
F32 0.00402 0.00274 -0.00111
Ge1 -0.01238 -0.02254 0.00906
Ge2 0.46275 0.01543 0.01516
Sb1 -0.00151 0.01076 0.00661
Sb2 -0.01604 -0.00108 -0.00041
Sb3 -0.00647 0.00262 -0.00124
Bi1 0.00142 0.01753 -0.02265
Bi2 0.02162 0.01155 -0.01112
Bi3 -0.13014 -0.01330 -0.01127

Ge2 moved by 0.00619 0.01366 0.00021
F1 0.01241 -0.01269 -0.00025
F2 0.01543 0.16602 -0.03630
F3 -0.00949 0.00697 -0.00737
F4 0.03566 0.02248 -0.01533
F5 0.00113 0.01648 0.00949
F6 -0.01939 -0.00289 0.00453
F7 0.00453 -0.00226 0.00241
F8 -0.00159 -0.00982 -0.00124
F9 -0.00265 0.00170 0.00053
F10 0.01427 0.00927 0.00521
F11 -0.00294 0.01316 -0.01025
F12 0.00747 0.00864 0.00849
F13 -0.00568 -0.01046 0.00753
F14 -0.00374 -0.00085 0.00192
F15 -0.00376 0.00578 0.00611
F16 0.03865 0.01717 -0.01146
F17 0.01371 0.19440 -0.06867
F18 -0.00483 -0.00008 0.00128
F19 0.01120 -0.01048 0.00770
F20 -0.00842 -0.01012 -0.00543
F21 -0.00765 -0.01151 -0.00456
F22 0.00364 -0.00300 -0.00194
F23 -0.00728 0.03098 -0.02088
F24 -0.00933 -0.00058 -0.00066
F25 0.02881 0.06703 0.04591
F26 -0.00518 0.00110 0.00438
F27 0.01060 -0.01369 0.02384
F28 0.00951 0.00796 0.00189
F29 -0.00250 -0.00183 -0.01116
F30 -0.00208 -0.02689 -0.02264
F31 0.03440 0.07895 0.05434
F32 0.00181 0.00162 -0.00599
Ge1 0.00648 -0.02096 0.01297
Ge2 -0.18250 -0.49340 0.07922
Sb1 0.00313 0.01767 -0.00244
Sb2 0.00487 0.03710 0.00535
Sb3 0.00006 0.01441 -0.00869
Bi1 -0.01687 -0.04294 -0.00873
Bi2 -0.01245 -0.03563 -0.04714
Bi3 0.05059 -0.00880 0.00802

Ge2 moved by -0.00619 -0.01366 -0.00021
F1 0.01722 -0.00387 0.00000
F2 -0.01071 -0.18055 0.04932
F3 -0.01132 0.01881 -0.01088
F4 -0.03156 -0.01839 0.01112
F5 0.00068 0.00837 0.01102
F6 -0.01235 -0.00248 -0.00207
F7 0.00552 -0.00140 -0.00381
F8 0.00390 -0.01594 0.00297
F9 -0.00703 -0.00848 0.00080
F10 0.00925 0.00479 0.00390
F11 0.00205 0.01326 -0.01211
F12 0.00531 0.01291 0.00426
F13 -0.00162 0.00774 0.00260
F14 0.01615 0.01199 0.00855
F15 0.00036 0.00257 0.00843
F16 -0.04621 -0.01337 0.00956
F17 -0.01631 -0.19384 0.06438
F18 -0.00110 0.00312 0.00208
F19 0.01184 -0.00743 0.00481
F20 -0.00624 0.00065 -0.01209
F21 -0.00161 -0.00926 -0.00428
F22 -0.00140 -0.00023 -0.00047
F23 -0.00659 0.03455 -0.02140
F24 -0.00738 -0.00002 0.00093
F25 -0.03529 -0.07167 -0.03999
F26 -0.00371 0.00559 0.00127
F27 0.00993 -0.01174 0.02465
F28 -0.00775 -0.01482 -0.00458
F29 -0.00068 -0.00662 -0.00651
F30 -0.00069 -0.02301 -0.02238
F31 -0.03457 -0.07881 -0.05797
F32 0.00448 0.00549 -0.00288
Ge1 -0.00433 -0.01767 0.00976
Ge2 0.18966 0.48876 -0.06975
Sb1 -0.00329 0.00984 0.00363
Sb2 -0.02038 -0.02584 0.00203
Sb3 0.00476 -0.01617 -0.00162
Bi1 0.01393 0.04252 0.01660
Bi2 0.01872 0.03987 0.03336
Bi3 -0.04161 0.01080 -0.00321

Ge2 moved by 0.00631 0.00087 0.01358
F1 0.01429 -0.00833 0.00024
F2 0.01249 -0.06362 0.05228
F3 -0.01031 0.01503 -0.00966
F4 0.02210 0.00205 0.01938
F5 0.00571 0.00507 0.00149
F6 -0.00722 -0.00314 0.00077
F7 0.01186 0.00004 -0.00443
F8 -0.00226 -0.01286 0.00148
F9 -0.01712 -0.00168 0.00366
F10 0.00045 0.00878 -0.00026
F11 -0.00068 0.01231 -0.01239
F12 0.00775 0.01850 0.00700
F13 -0.00373 -0.00083 0.00889
F14 0.00150 0.00294 0.00677
F15 -0.00326 0.00320 0.01068
F16 0.03366 -0.00262 0.01701
F17 0.01145 -0.08546 0.06908
F18 -0.00457 0.00281 0.00268
F19 0.01459 -0.00573 -0.00172
F20 -0.00608 0.00300 -0.00656
F21 -0.00882 -0.01209 -0.00485
F22 0.00045 -0.00046 0.00009
F23 -0.00758 0.03287 -0.02372
F24 -0.01720 0.00044 -0.00447
F25 0.05252 0.07485 0.13867
F26 -0.00516 0.00920 -0.00782
F27 0.01063 -0.01295 0.02116
F28 -0.01442 -0.01530 -0.01638
F29 0.00037 -0.01119 -0.02265
F30 -0.00144 -0.02493 -0.02361
F31 0.05024 0.07926 0.12240
F32 0.00277 0.00797 -0.01501
Ge1 0.00743 -0.01554 0.02508
Ge2 -0.21055 0.05911 -0.52057
Sb1 -0.00389 0.02018 0.01747
Sb2 -0.00460 0.00266 0.00222
Sb3 0.00291 -0.00768 0.00212
Bi1 0.03192 -0.04004 0.08258
Bi2 -0.00587 -0.04049 0.07682
Bi3 0.03967 0.00468 -0.01594

Ge2 moved by -0.00631 -0.00087 -0.01358
F1 0.01534 -0.00823 -0.00044
F2 -0.00900 0.05982 -0.04706
F3 -0.01055 0.01081 -0.00866
F4 -0.01655 0.00146 -0.02398
F5 -0.00387 0.01974 0.01897
F6 -0.02449 -0.00221 0.00177
F7 -0.00188 -0.00374 0.00302
F8 0.00453 -0.01291 0.00030
F9 0.00758 -0.00515 -0.00239
F10 0.02298 0.00534 0.00933
F11 -0.00018 0.01411 -0.01003
F12 0.00501 0.00297 0.00571
F13 -0.00358 -0.00199 0.00128
F14 0.01108 0.00825 0.00382
F15 -0.00020 0.00516 0.00391
F16 -0.04192 0.00709 -0.01912
F17 -0.01181 0.07566 -0.06482
F18 -0.00133 0.00020 0.00071
F19 0.00846 -0.01213 0.01414
F20 -0.00855 -0.01237 -0.01087
F21 -0.00045 -0.00867 -0.00403
F22 0.00182 -0.00276 -0.00255
F23 -0.00631 0.03268 -0.01855
F24 0.00059 -0.00107 0.00474
F25 -0.05491 -0.07284 -0.11958
F26 -0.00373 -0.00245 0.01336
F27 0.00991 -0.01250 0.02736
F28 0.01622 0.00848 0.01370
F29 -0.00357 0.00278 0.00506
F30 -0.00132 -0.02499 -0.02144
F31 -0.05551 -0.08612 -0.13769
F32 0.00350 -0.00096 0.00632
Ge1 -0.00510 -0.02317 -0.00251
Ge2 0.21732 -0.06372 0.52852
Sb1 0.00366 0.00743 -0.01617
Sb2 -0.01102 0.00867 0.00474
Sb3 0.00197 0.00580 -0.01213
Bi1 -0.03513 0.04014 -0.07557
Bi2 0.01180 0.04402 -0.09001
Bi3 -0.03082 -0.00262 0.02083

Sb1 moved by 0.01499 0.00058 -0.00017
F1 0.01140 -0.00857 0.00175
F2 0.00195 0.00002 0.00232
F3 -0.01210 0.01554 -0.00767
F4 0.00176 0.00176 -0.00297
F5 0.03005 0.01625 0.01367
F6 -0.01697 -0.00419 0.00161
F7 0.22348 0.00979 -0.02446
F8 0.00027 -0.01429 -0.00106
F9 -0.01367 0.00448 -0.00307
F10 0.01404 0.00739 0.00505
F11 0.02620 0.00972 -0.00565
F12 -0.00281 0.00951 0.00602
F13 -0.00415 -0.00109 0.00402
F14 0.00591 0.00550 0.00551
F15 -0.00151 0.00332 0.00831
F16 -0.00250 0.00213 -0.00026
F17 -0.00387 -0.00963 0.00449
F18 -0.00512 0.00124 -0.00113
F19 0.01038 -0.00853 0.00589
F20 -0.01055 -0.00405 -0.01160
F21 -0.00428 -0.00768 -0.00357
F22 0.00003 -0.00154 -0.00107
F23 -0.00443 0.02528 -0.01731
F24 0.24606 0.02228 -0.04573
F25 -0.00188 -0.00001 0.00406
F26 -0.00735 0.00861 0.00429
F27 0.04807 -0.04329 0.07515
F28 -0.00824 0.00262 -0.00338
F29 -0.00476 -0.00703 -0.00940
F30 0.02645 -0.00416 -0.00497
F31 -0.00110 0.00156 -0.00286
F32 -0.00755 0.00230 -0.00411
Ge1 -0.00028 -0.00733 0.00956
Ge2 0.00378 0.00078 -0.00104
Sb1 -0.66926 -0.01261 -0.01028
Sb2 0.00737 0.00510 0.00811
Sb3 0.01467 -0.00951 -0.01091
Bi1 0.11320 0.00106 0.00888
Bi2 -0.00270 -0.01064 -0.00861
Bi3 0.00004 -0.00212 0.01240

Sb1 moved by -0.01499 -0.00058 0.00017
F1 0.01822 -0.00800 -0.00193
F2 0.00202 -0.00228 0.00296
F3 -0.00877 0.01025 -0.01067
F4 0.00281 0.00189 -0.00141
F5 -0.02806 0.01001 0.00777
F6 -0.01478 -0.00119 0.00087
F7 -0.23883 -0.01661 0.02701
F8 0.00205 -0.01146 0.00284
F9 0.00394 -0.01116 0.00433
F10 0.00948 0.00671 0.00406
F11 -0.02736 0.01774 -0.01795
F12 0.01555 0.01193 0.00666
F13 -0.00315 -0.00173 0.00620
F14 0.00673 0.00572 0.00508
F15 -0.00193 0.00505 0.00625
F16 -0.00471 0.00218 -0.00169
F17 0.00301 -0.00250 -0.00017
F18 -0.00076 0.00174 0.00453
F19 0.01268 -0.00940 0.00658
F20 -0.00408 -0.00538 -0.00583
F21 -0.00503 -0.01311 -0.00530
F22 0.00224 -0.00168 -0.00138
F23 -0.00940 0.04019 -0.02493
F24 -0.23688 -0.02198 0.04200
F25 -0.00498 -0.00477 -0.00091
F26 -0.00154 -0.00198 0.00130
F27 -0.02631 0.01689 -0.02505
F28 0.00993 -0.00941 0.00067
F29 0.00157 -0.00138 -0.00823
F30 -0.02978 -0.04797 -0.04190
F31 0.00203 -0.00080 0.00313
F32 0.01388 0.00475 -0.00460
Ge1 0.00249 -0.03139 0.01307
Ge2 0.00094 -0.00554 0.00889
Sb1 0.66820 0.04278 0.01236
Sb2 -0.02303 0.00618 -0.00133
Sb3 -0.00977 0.00791 0.00088
Bi1 -0.11591 -0.00135 -0.00125
Bi2 0.00866 0.01483 -0.00515
Bi3 0.00863 0.00431 -0.00780

Sb1 moved by 0.00619 0.01366 0.00021
F1 0.01195 -0.00737 0.00084
F2 0.00154 -0.00337 0.00043
F3 -0.00702 0.01173 -0.00973
F4 0.00453 0.00128 -0.00437
F5 0.02459 0.15858 0.09265
F6 -0.02434 -0.01118 0.00123
F7 0.12743 0.03386 -0.01488
F8 -0.00118 -0.01553 0.00282
F9 -0.00345 0.00409 -0.00143
F10 0.02269 0.00244 0.00509
F11 0.00801 0.11206 -0.08539
F12 0.00226 0.01205 0.00651
F13 -0.00388 -0.00053 0.00023
F14 0.00616 0.01145 0.00710
F15 -0.00227 -0.00189 0.01162
F16 -0.00495 0.00074 0.00129
F17 -0.00272 -0.00562 0.00213
F18 -0.00359 0.00661 0.00203
F19 0.01367 -0.01689 0.00950
F20 -0.00714 -0.01059 -0.01178
F21 -0.00400 -0.01651 -0.00492
F22 0.00028 -0.00387 -0.00018
F23 -0.00849 0.01195 -0.01106
F24 0.09017 0.03468 -0.01882
F25 -0.00080 -0.00349 -0.00194
F26 0.00276 -0.00300 0.00534
F27 -0.00575 0.07863 -0.08884
F28 0.00731 -0.00136 -0.00157
F29 -0.00447 -0.01224 -0.01120
F30 0.02322 0.21450 0.15977
F31 -0.00107 0.00048 -0.00297
F32 -0.00183 0.00566 -0.00581
Ge1 0.00617 0.01764 0.00198
Ge2 0.00551 0.00152 0.00715
Sb1 -0.27486 -0.65527 -0.03950
Sb2 -0.00279 -0.00535 0.00924
Sb3 -0.00469 0.01408 -0.00637
Bi1 0.04568 -0.01357 0.00805
Bi2 -0.02803 0.05063 0.00414
Bi3 -0.00660 0.00296 -0.01838

Sb1 moved by -0.00619 -0.01366 -0.00021
F1 0.01765 -0.00915 -0.00103
F2 0.00243 0.00110 0.00487
F3 -0.01386 0.01412 -0.00858
F4 0.00004 0.00235 0.00003
F5 -0.02181 -0.14535 -0.08053
F6 -0.00751 0.00578 0.00131
F7 -0.12270 -0.03675 0.01438
F8 0.00351 -0.01028 -0.00097
F9 -0.00618 -0.01090 0.00281
F10 0.00089 0.01160 0.00405
F11 -0.00772 -0.08853 0.06820
F12 0.01045 0.00950 0.00622
F13 -0.00342 -0.00227 0.00994
F14 0.00649 -0.00024 0.00346
F15 -0.00116 0.01020 0.00303
F16 -0.00225 0.00355 -0.00326
F17 0.00186 -0.00658 0.00224
F18 -0.00229 -0.00366 0.00132
F19 0.00930 -0.00092 0.00293
F20 -0.00752 0.00124 -0.00570
F21 -0.00532 -0.00427 -0.00396
F22 0.00197 0.00067 -0.00227
F23 -0.00544 0.05310 -0.03094
F24 -0.10302 -0.03658 0.01860
F25 -0.00607 -0.00132 0.00508
F26 -0.01161 0.00972 0.00023
F27 0.02480 -0.10451 0.13468
F28 -0.00559 -0.00559 -0.00114
F29 0.00139 0.00372 -0.00647
F30 -0.02665 -0.25273 -0.19164
F31 0.00203 0.00024 0.00325
F32 0.00814 0.00140 -0.00299
Ge1 -0.00408 -0.05595 0.02036
Ge2 -0.00084 -0.00615 0.00069
Sb1 0.27646 0.68658 0.03316
Sb2 -0.01280 0.01651 -0.00217
Sb3 0.00973 -0.01606 -0.00365
Bi1 -0.04900 0.01363 -0.00045
Bi2 0.03429 -0.04662 -0.01801
Bi3 0.01541 -0.00061 0.02294

Sb1 moved by 0.00631 0.00087 0.01358
F1 0.01649 -0.00912 -0.00258
F2 0.00191 0.00010 -0.00244
F3 -0.00692 0.01142 -0.00951
F4 -0.00463 0.00117 -0.00714
F5 0.02348 0.08883 0.09116
F6 -0.01933 -0.00571 -0.00011
F7 0.07509 0.00265 0.01962
F8 0.00076 -0.01202 -0.00895
F9 -0.01988 0.00289 -0.00004
F10 0.01758 0.00960 0.00446
F11 0.01385 -0.07319 0.11324
F12 0.00303 0.01036 0.00786
F13 -0.00412 -0.00101 -0.00257
F14 0.00469 0.00149 -0.00324
F15 -0.00138 0.00809 0.00084
F16 0.00231 0.00366 -0.00646
F17 -0.00007 -0.00592 -0.00028
F18 -0.01024 -0.00096 -0.00642
F19 0.01119 -0.00977 0.01052
F20 -0.01304 -0.00642 -0.01377
F21 -0.00438 -0.00675 -0.00408
F22 0.00166 -0.00160 -0.00252
F23 -0.00435 0.03432 -0.01702
F24 0.06958 0.00738 0.01393
F25 -0.00162 -0.00554 -0.00650
F26 -0.00400 0.00121 0.01116
F27 0.07616 -0.15666 0.29789
F28 0.00219 0.00139 0.00555
F29 -0.00441 -0.00236 -0.00575
F30 0.02320 0.16991 0.16620
F31 0.00018 0.00076 -0.00111
F32 -0.00190 0.00113 -0.00263
Ge1 0.00222 -0.02186 0.01310
Ge2 -0.00214 -0.00189 0.02142
Sb1 -0.29769 -0.05112 -0.72628
Sb2 0.00850 0.01109 0.03054
Sb3 -0.00036 -0.00095 -0.01253
Bi1 0.04197 -0.00266 -0.01360
Bi2 -0.01628 0.02276 -0.01020
Bi3 0.02066 -0.01474 0.05825

Sb1 moved by -0.00631 -0.00087 -0.01358
F1 0.01316 -0.00744 0.00235
F2 0.00204 -0.00235 0.00769
F3 -0.01392 0.01438 -0.00876
F4 0.00914 0.00251 0.00281
F5 -0.02097 -0.06949 -0.07274
F6 -0.01244 0.00035 0.00257
F7 -0.06569 -0.00646 -0.02003
F8 0.00157 -0.01369 0.01066
F9 0.00995 -0.00952 0.00140
F10 0.00594 0.00450 0.00462
F11 -0.01472 0.09183 -0.12803
F12 0.00969 0.01115 0.00491
F13 -0.00315 -0.00185 0.01271
F14 0.00797 0.00973 0.01372
F15 -0.00206 0.00030 0.01366
F16 -0.00949 0.00066 0.00452
F17 -0.00081 -0.00625 0.00469
F18 0.00453 0.00392 0.00985
F19 0.01186 -0.00813 0.00197
F20 -0.00156 -0.00306 -0.00374
F21 -0.00492 -0.01398 -0.00474
F22 0.00058 -0.00162 0.00011
F23 -0.00955 0.03122 -0.02528
F24 -0.08569 -0.00805 -0.01468
F25 -0.00528 0.00080 0.00962
F26 -0.00492 0.00552 -0.00554
F27 -0.05872 0.14461 -0.26736
F28 -0.00041 -0.00830 -0.00823
F29 0.00120 -0.00605 -0.01191
F30 -0.02673 -0.20804 -0.20441
F31 0.00076 0.00000 0.00143
F32 0.00826 0.00595 -0.00621
Ge1 -0.00001 -0.01692 0.00970
Ge2 0.00690 -0.00288 -0.01366
Sb1 0.30092 0.06674 0.73334
Sb2 -0.02444 0.00028 -0.02334
Sb3 0.00531 -0.00088 0.00223
Bi1 -0.04474 0.00249 0.02093
Bi2 0.02235 -0.01857 -0.00334
Bi3 -0.01193 0.01657 -0.05346

Sb2 moved by 0.01499 0.00058 -0.00017
F1 0.33844 -0.12933 -0.04480
F2 0.00243 -0.00713 0.00410
F3 -0.01751 0.01769 -0.01754
F4 0.00115 0.00483 0.00006
F5 -0.00038 0.01202 0.00864
F6 -0.01273 0.00158 0.00270
F7 0.00695 -0.00057 -0.00361
F8 0.00428 -0.00700 -0.00078
F9 -0.00763 -0.00004 0.00535
F10 0.00724 0.00631 0.00405
F11 -0.00019 0.01246 -0.01212
F12 0.00514 0.01071 0.00590
F13 0.04181 0.04160 -0.06726
F14 0.07799 0.04865 0.03913
F15 -0.00553 0.01074 0.00692
F16 -0.00185 -0.00063 -0.00169
F17 -0.00271 -0.00836 0.00157
F18 0.20136 -0.08254 -0.01920
F19 0.01206 -0.00877 0.00636
F20 0.06667 0.05581 0.05072
F21 -0.00639 -0.00683 -0.00444
F22 -0.00459 -0.00183 0.00168
F23 -0.01142 0.03727 -0.01859
F24 -0.01391 -0.00137 0.00243
F25 -0.00709 -0.00929 0.00278
F26 -0.00333 0.00393 -0.00348
F27 0.00234 -0.01108 0.01763
F28 -0.00240 -0.00631 -0.00355
F29 -0.00213 -0.00263 -0.00865
F30 -0.00177 -0.02489 -0.02369
F31 0.00064 -0.00144 0.00243
F32 0.03621 0.02099 -0.02972
Ge1 0.01171 -0.03530 0.00785
Ge2 0.01033 0.00914 0.00286
Sb1 0.01523 0.01155 0.01190
Sb2 -0.72930 0.04585 0.08779
Sb3 0.01478 -0.00880 0.00510
Bi1 0.00039 0.00522 -0.00674
Bi2 0.00140 0.02449 -0.00041
Bi3 -0.02770 -0.02671 -0.01169

Sb2 moved by -0.01499 -0.00058 0.00017
F1 -0.33351 0.12556 0.04901
F2 0.00157 0.00491 0.00119
F3 -0.00324 0.00803 -0.00056
F4 0.00347 -0.00117 -0.00439
F5 0.00218 0.01290 0.01184
F6 -0.01901 -0.00694 -0.00021
F7 0.00314 -0.00308 0.00217
F8 -0.00192 -0.01882 0.00254
F9 -0.00201 -0.00673 -0.00402
F10 0.01625 0.00774 0.00504
F11 -0.00068 0.01395 -0.01030
F12 0.00763 0.01082 0.00689
F13 -0.05047 -0.04488 0.07803
F14 -0.06507 -0.03925 -0.02988
F15 0.00210 -0.00246 0.00766
F16 -0.00539 0.00492 -0.00028
F17 0.00185 -0.00376 0.00281
F18 -0.19407 0.07554 0.01944
F19 0.01097 -0.00912 0.00613
F20 -0.08111 -0.06234 -0.06564
F21 -0.00293 -0.01406 -0.00447
F22 0.00681 -0.00143 -0.00403
F23 -0.00246 0.02819 -0.02369
F24 -0.00280 0.00079 -0.00222
F25 0.00023 0.00461 0.00037
F26 -0.00557 0.00278 0.00913
F27 0.01809 -0.01429 0.03063
F28 0.00421 -0.00049 0.00088
F29 -0.00106 -0.00582 -0.00899
F30 -0.00101 -0.02505 -0.02142
F31 0.00031 0.00221 -0.00215
F32 -0.02934 -0.01344 0.02029
Ge1 -0.00950 -0.00320 0.01482
Ge2 -0.00562 -0.01400 0.00490
Sb1 -0.01543 0.01587 -0.01028
Sb2 0.72560 -0.03852 -0.08312
Sb3 -0.00989 0.00713 -0.01550
Bi1 -0.00337 -0.00548 0.01419
Bi2 0.00473 -0.02079 -0.01343
Bi3 0.03633 0.02918 0.01658

Sb2 moved by 0.00619 0.01366 0.00021
F1 0.03964 0.01292 -0.00324
F2 0.00041 -0.02194 0.00815
F3 -0.01142 0.01603 -0.01061
F4 0.01237 -0.00136 -0.00068
F5 0.00297 0.00673 0.00754
F6 -0.00644 -0.00649 0.00089
F7 0.00922 0.00125 -0.00146
F8 0.00617 -0.02736 0.00479
F9 -0.00404 -0.00071 -0.00082
F10 0.00291 0.00186 0.00456
F11 -0.00079 0.01440 -0.01743
F12 0.00711 0.01597 0.00697
F13 0.04642 0.13011 -0.16847
F14 0.09450 0.13174 0.08386
F15 -0.00164 -0.00407 0.01136
F16 -0.01141 -0.00520 -0.00073
F17 -0.00316 -0.00881 0.00107
F18 -0.01595 0.04871 0.00815
F19 0.01191 -0.00972 0.00449
F20 0.08515 0.12797 0.10053
F21 -0.00564 -0.02217 -0.01084
F22 -0.00350 -0.00221 0.00164
F23 -0.00666 0.03194 -0.02086
F24 -0.01522 0.00065 0.00152
F25 -0.00929 -0.01606 0.00564
F26 -0.00317 0.00205 -0.00487
F27 0.00632 -0.00809 0.02078
F28 -0.00793 -0.01263 -0.00820
F29 -0.00070 -0.00844 -0.00820
F30 -0.00152 -0.02057 -0.02204
F31 0.00176 -0.00618 0.00522
F32 0.03053 0.09036 -0.09597
Ge1 -0.00278 0.00115 0.00461
Ge2 0.01055 0.03135 -0.00381
Sb1 0.00630 0.00218 0.01175
Sb2 -0.24596 -0.61217 0.05929
Sb3 0.00660 -0.00091 0.00199
Bi1 0.00220 0.01325 -0.01658
Bi2 0.01120 0.06137 0.01420
Bi3 -0.03703 0.05308 0.02582

Sb2 moved by -0.00619 -0.01366 -0.00021
F1 -0.00723 -0.03048 0.00267
F2 0.00353 0.01932 -0.00281
F3 -0.00946 0.00979 -0.00770
F4 -0.00774 0.00495 -0.00365
F5 -0.00113 0.01807 0.01294
F6 -0.02526 0.00115 0.00156
F7 0.00081 -0.00494 0.00008
F8 -0.00395 0.00176 -0.00305
F9 -0.00563 -0.00614 0.00218
F10 0.02053 0.01223 0.00450
F11 -0.00007 0.01195 -0.00490
F12 0.00565 0.00555 0.00578
F13 -0.05305 -0.13058 0.17021
F14 -0.08711 -0.13174 -0.08281
F15 -0.00182 0.01249 0.00321
F16 0.00414 0.00947 -0.00118
F17 0.00233 -0.00337 0.00334
F18 0.00896 -0.04467 -0.00463
F19 0.01114 -0.00813 0.00795
F20 -0.09352 -0.12768 -0.10722
F21 -0.00367 0.00145 0.00199
F22 0.00570 -0.00099 -0.00403
F23 -0.00725 0.03365 -0.02142
F24 -0.00143 -0.00129 -0.00126
F25 0.00251 0.01136 -0.00252
F26 -0.00573 0.00471 0.01046
F27 0.01420 -0.01732 0.02770
F28 0.00970 0.00577 0.00548
F29 -0.00250 0.00001 -0.00948
F30 -0.00125 -0.02937 -0.02301
F31 -0.00077 0.00689 -0.00487
F32 -0.02447 -0.08553 0.09324
Ge1 0.00506 -0.04007 0.01817
Ge2 -0.00596 -0.03584 0.01131
Sb1 -0.00655 0.02550 -0.01049
Sb2 0.22700 0.62491 -0.05075
Sb3 -0.00162 -0.00104 -0.01215
Bi1 -0.00519 -0.01336 0.02411
Bi2 -0.00505 -0.05749 -0.02758
Bi3 0.04617 -0.05092 -0.02136

Sb2 moved by 0.00631 0.00087 0.01358
F1 0.10718 -0.04172 0.01357
F2 0.00289 -0.00382 0.01195
F3 -0.02060 0.01796 -0.01883
F4 0.00752 0.00290 -0.00013
F5 0.00123 0.01127 0.00826
F6 -0.01151 -0.00248 0.00296
F7 -0.00166 -0.00120 -0.00736
F8 0.00099 -0.01027 0.00930
F9 0.00349 -0.00321 -0.00858
F10 0.00682 0.00550 0.00556
F11 -0.00087 0.01382 -0.01932
F12 0.00397 0.00513 -0.00306
F13 -0.03688 -0.12128 0.22173
F14 0.08136 0.08214 0.09367
F15 -0.00352 0.00426 0.01544
F16 -0.00690 -0.00152 -0.00130
F17 -0.00442 -0.00810 -0.00272
F18 0.05094 -0.01525 0.02758
F19 0.01162 -0.00859 0.00124
F20 0.08423 0.10583 0.12527
F21 -0.00620 -0.01192 -0.00913
F22 0.00062 -0.00086 -0.00359
F23 -0.00761 0.03330 -0.01947
F24 -0.00320 -0.00052 -0.00412
F25 -0.00531 -0.00699 0.01086
F26 -0.00342 0.00309 -0.00852
F27 0.00389 -0.01084 0.01872
F28 -0.00171 -0.00494 -0.00598
F29 -0.00197 -0.00310 -0.00895
F30 -0.00239 -0.02941 -0.03250
F31 -0.00173 0.00374 -0.00591
F32 -0.00708 -0.07595 0.13974
Ge1 0.00427 -0.02445 0.00201
Ge2 0.00953 0.00389 0.00025
Sb1 0.01094 0.01558 0.03034
Sb2 -0.24483 0.02619 -0.65288
Sb3 0.01464 -0.00280 0.02869
Bi1 -0.00726 -0.01496 0.04685
Bi2 0.00445 0.04049 -0.00135
Bi3 -0.03153 0.02911 -0.00027

Sb2 moved by -0.00631 -0.00087 -0.01358
F1 -0.07655 0.02509 -0.01250
F2 0.00108 0.00155 -0.00666
F3 0.00004 0.00768 0.00071
F4 -0.00294 0.00074 -0.00423
F5 0.00055 0.01365 0.01227
F6 -0.02021 -0.00286 -0.00044
F7 0.01163 -0.00240 0.00590
F8 0.00133 -0.01552 -0.00753
F9 -0.01313 -0.00357 0.00986
F10 0.01665 0.00857 0.00356
F11 -0.00004 0.01263 -0.00308
F12 0.00884 0.01637 0.01576
F13 0.03409 0.12653 -0.22079
F14 -0.07183 -0.07931 -0.08766
F15 0.00007 0.00410 -0.00088
F16 -0.00033 0.00580 -0.00068
F17 0.00358 -0.00400 0.00705
F18 -0.05791 0.01854 -0.02471
F19 0.01143 -0.00933 0.01124
F20 -0.09323 -0.10436 -0.13502
F21 -0.00311 -0.00899 0.00020
F22 0.00170 -0.00238 0.00112
F23 -0.00629 0.03224 -0.02277
F24 -0.01352 -0.00007 0.00441
F25 -0.00157 0.00222 -0.00772
F26 -0.00546 0.00355 0.01416
F27 0.01651 -0.01455 0.02975
F28 0.00354 -0.00185 0.00335
F29 -0.00123 -0.00531 -0.00865
F30 -0.00040 -0.02046 -0.01242
F31 0.00267 -0.00298 0.00616
F32 0.01089 0.07654 -0.14065
Ge1 -0.00202 -0.01423 0.02057
Ge2 -0.00484 -0.00869 0.00765
Sb1 -0.01087 0.01179 -0.02917
Sb2 0.22468 -0.01929 0.65718
Sb3 -0.00998 0.00130 -0.03887
Bi1 0.00413 0.01451 -0.03925
Bi2 0.00169 -0.03656 -0.01261
Bi3 0.04038 -0.02673 0.00538

Sb3 moved by 0.01499 0.00058 -0.00017
F1 0.01233 -0.00781 -0.00392
F2 -0.00039 -0.00022 0.00439
F3 0.18738 -0.12329 0.12548
F4 0.00058 0.00143 -0.00234
F5 0.00182 0.01262 0.00918
F6 -0.01359 -0.00096 -0.00279
F7 0.00746 0.00210 0.00054
F8 0.00092 -0.01109 -0.00335
F9 -0.00767 -0.00835 0.00265
F10 0.01211 0.00609 0.00629
F11 -0.00035 0.01549 -0.01076
F12 0.07488 0.07949 0.04636
F13 -0.00949 -0.00183 0.00539
F14 0.00573 0.00442 0.00297
F15 0.00086 0.00555 0.00328
F16 -0.00501 0.00752 0.00184
F17 0.00047 -0.00412 0.00253
F18 -0.00522 -0.00052 0.00125
F19 0.11532 -0.07033 0.05982
F20 -0.00628 -0.00363 -0.00645
F21 0.06061 0.04812 0.01336
F22 0.21934 -0.00581 -0.18456
F23 -0.01048 0.03373 -0.02443
F24 -0.01291 -0.00120 0.00021
F25 -0.00460 -0.00246 0.00427
F26 0.12453 -0.00110 -0.09020
F27 0.00896 -0.01178 0.02614
F28 -0.00331 -0.01061 0.00004
F29 -0.00372 -0.00477 -0.01160
F30 -0.00801 -0.02002 -0.01915
F31 -0.00233 -0.00063 0.00174
F32 0.00328 0.00440 -0.00792
Ge1 0.00880 -0.02276 0.02048
Ge2 0.01139 -0.00822 0.00029
Sb1 0.01225 0.00090 -0.00746
Sb2 0.00419 0.00442 0.01119
Sb3 -0.74658 0.03507 0.02001
Bi1 0.00144 0.02496 0.00758
Bi2 -0.03091 0.01800 -0.01830
Bi3 -0.00381 0.01720 0.01595

Sb3 moved by -0.01499 -0.00058 0.00017
F1 0.01732 -0.00872 0.00369
F2 0.00436 -0.00206 0.00079
F3 -0.20168 0.14075 -0.13565
F4 0.00396 0.00220 -0.00203
F5 0.00000 0.01226 0.01133
F6 -0.01820 -0.00441 0.00526
F7 0.00263 -0.00574 -0.00193
F8 0.00140 -0.01468 0.00512
F9 -0.00198 0.00157 -0.00133
F10 0.01145 0.00798 0.00282
F11 -0.00054 0.01097 -0.01163
F12 -0.06212 -0.06100 -0.03522
F13 0.00221 -0.00091 0.00466
F14 0.00690 0.00685 0.00758
F15 -0.00429 0.00282 0.01131
F16 -0.00219 -0.00326 -0.00385
F17 -0.00133 -0.00810 0.00182
F18 -0.00066 0.00355 0.00212
F19 -0.09372 0.05602 -0.05105
F20 -0.00836 -0.00579 -0.01108
F21 -0.06968 -0.06596 -0.02110
F22 -0.22732 0.00315 0.19613
F23 -0.00338 0.03175 -0.01776
F24 -0.00380 0.00062 0.00010
F25 -0.00227 -0.00229 -0.00120
F26 -0.12863 0.00856 0.08782
F27 0.01158 -0.01364 0.02241
F28 0.00512 0.00377 -0.00270
F29 0.00055 -0.00371 -0.00602
F30 0.00518 -0.02971 -0.02576
F31 0.00327 0.00130 -0.00149
F32 0.00301 0.00265 -0.00086
Ge1 -0.00660 -0.01584 0.00204
Ge2 -0.00670 0.00363 0.00766
Sb1 -0.01246 0.02637 0.00848
Sb2 -0.01989 0.00670 -0.00393
Sb3 0.75163 -0.03323 -0.04025
Bi1 -0.00445 -0.02496 0.00012
Bi2 0.03694 -0.01417 0.00484
Bi3 0.01272 -0.01528 -0.01128

Sb3 moved by 0.00619 0.01366 0.00021
F1 0.01543 -0.00733 0.00001
F2 0.00143 -0.00010 0.00546
F3 -0.04889 0.07661 -0.04812
F4 -0.00421 -0.00108 -0.00135
F5 0.00249 0.00603 0.00900
F6 -0.01389 -0.00214 0.00122
F7 0.01344 -0.00587 -0.00347
F8 0.00203 -0.01305 -0.00557
F9 -0.01389 -0.01429 0.00805
F10 0.00931 0.00780 0.00444
F11 0.00202 0.00436 -0.00486
F12 0.09994 0.18605 0.09215
F13 -0.00452 -0.00123 0.00682
F14 0.01132 -0.00355 0.00171
F15 0.00015 0.00460 -0.00279
F16 0.00350 0.00036 -0.00217
F17 0.00123 -0.01797 0.00747
F18 -0.00342 -0.00488 -0.00093
F19 -0.01870 0.06116 -0.03729
F20 -0.00561 -0.00037 -0.00772
F21 0.08800 0.15074 0.03948
F22 0.08290 0.02400 -0.07073
F23 -0.00853 0.03730 -0.02448
F24 -0.01405 -0.00449 -0.00062
F25 -0.00351 -0.00628 0.00566
F26 0.05311 0.03112 -0.04715
F27 0.01018 -0.01248 0.02363
F28 -0.01176 -0.01768 -0.00077
F29 0.00074 -0.00935 -0.01336
F30 -0.00225 -0.02544 -0.02345
F31 -0.00120 -0.00704 0.00385
F32 0.00377 0.00275 -0.00981
Ge1 0.00188 -0.02393 0.02277
Ge2 0.00212 0.01198 -0.00328
Sb1 -0.00362 0.02725 -0.00009
Sb2 -0.00996 0.00857 0.00836
Sb3 -0.25115 -0.60415 0.06004
Bi1 0.01270 0.06943 0.01310
Bi2 0.00308 0.01118 -0.04122
Bi3 -0.00162 0.06142 0.03603

Sb3 moved by -0.00619 -0.01366 -0.00021
F1 0.01423 -0.00924 -0.00019
F2 0.00253 -0.00214 -0.00020
F3 0.02768 -0.04904 0.02915
F4 0.00876 0.00475 -0.00303
F5 -0.00066 0.01881 0.01152
F6 -0.01784 -0.00320 0.00123
F7 -0.00349 0.00219 0.00211
F8 0.00029 -0.01271 0.00729
F9 0.00426 0.00756 -0.00670
F10 0.01418 0.00630 0.00467
F11 -0.00287 0.02195 -0.01747
F12 -0.09539 -0.18195 -0.08998
F13 -0.00275 -0.00159 0.00336
F14 0.00132 0.01474 0.00883
F15 -0.00357 0.00378 0.01727
F16 -0.01070 0.00398 0.00019
F17 -0.00214 0.00594 -0.00319
F18 -0.00242 0.00786 0.00428
F19 0.04092 -0.07943 0.04913
F20 -0.00903 -0.00901 -0.00976
F21 -0.08947 -0.15445 -0.04136
F22 -0.08015 -0.02583 0.06841
F23 -0.00536 0.02823 -0.01779
F24 -0.00258 0.00386 0.00091
F25 -0.00337 0.00153 -0.00257
F26 -0.06177 -0.02509 0.05183
F27 0.01036 -0.01299 0.02490
F28 0.01349 0.01079 -0.00177
F29 -0.00396 0.00095 -0.00427
F30 -0.00048 -0.02452 -0.02159
F31 0.00211 0.00780 -0.00358
F32 0.00252 0.00428 0.00109
Ge1 0.00036 -0.01480 -0.00007
Ge2 0.00264 -0.01683 0.01123
Sb1 0.00338 0.00050 0.00125
Sb2 -0.00580 0.00276 -0.00135
Sb3 0.25700 0.60054 -0.06457
Bi1 -0.01564 -0.06965 -0.00561
Bi2 0.00295 -0.00753 0.02743
Bi3 0.01046 -0.05909 -0.03102

Sb3 moved by 0.00631 0.00087 0.01358
F1 0.00875 -0.00717 -0.00706
F2 0.00160 -0.00089 -0.00772
F3 0.19272 -0.13925 0.16547
F4 -0.00226 0.00166 -0.00342
F5 0.00023 0.01733 0.01076
F6 -0.02476 -0.00221 -0.00609
F7 0.00962 -0.00288 0.00021
F8 0.00148 -0.01214 -0.00790
F9 -0.01129 -0.00792 0.00943
F10 0.02224 0.00750 -0.00041
F11 0.00116 0.01182 -0.00437
F12 0.07659 0.11774 0.09688
F13 -0.00672 -0.00030 0.00041
F14 0.00615 0.00477 0.00166
F15 -0.00166 -0.00185 -0.01078
F16 0.00120 0.00108 -0.00154
F17 0.00132 -0.00282 0.00472
F18 -0.00279 -0.00105 -0.00246
F19 0.12357 -0.10249 0.12645
F20 -0.00964 -0.01178 -0.01963
F21 0.04804 0.05529 0.04075
F22 -0.07683 0.00048 0.11249
F23 -0.01004 0.03416 -0.02774
F24 -0.01161 -0.00103 0.00031
F25 -0.00296 0.00292 -0.00897
F26 -0.04865 0.00158 0.09137
F27 0.01066 -0.01213 0.02201
F28 0.00116 -0.00186 0.00207
F29 -0.00321 -0.00389 -0.01235
F30 -0.00291 -0.02442 -0.01792
F31 0.00045 -0.00132 0.00578
F32 0.00270 0.00415 -0.01189
Ge1 0.00723 -0.02162 0.04416
Ge2 0.00264 -0.00621 0.01089
Sb1 -0.00079 0.01049 -0.00750
Sb2 0.00661 0.00744 0.03603
Sb3 -0.29594 0.05304 -0.68784
Bi1 0.00123 0.02660 -0.00543
Bi2 -0.01788 -0.02853 0.05230
Bi3 0.00258 0.03572 0.01687

Sb3 moved by -0.00631 -0.00087 -0.01358
F1 0.02076 -0.00930 0.00682
F2 0.00236 -0.00141 0.01303
F3 -0.20155 0.15383 -0.17684
F4 0.00680 0.00197 -0.00091
F5 0.00160 0.00748 0.00971
F6 -0.00701 -0.00320 0.00856
F7 0.00042 -0.00081 -0.00165
F8 0.00085 -0.01370 0.00967
F9 0.00162 0.00110 -0.00807
F10 0.00127 0.00658 0.00947
F11 -0.00203 0.01458 -0.01799
F12 -0.06666 -0.10410 -0.08646
F13 -0.00064 -0.00250 0.00980
F14 0.00646 0.00650 0.00892
F15 -0.00175 0.01000 0.02512
F16 -0.00840 0.00325 -0.00039
F17 -0.00218 -0.00935 -0.00034
F18 -0.00309 0.00406 0.00586
F19 -0.10741 0.09369 -0.12104
F20 -0.00503 0.00242 0.00223
F21 -0.05579 -0.07143 -0.04898
F22 0.07676 -0.00378 -0.11522
F23 -0.00377 0.03134 -0.01453
F24 -0.00505 0.00042 -0.00005
F25 -0.00392 -0.00771 0.01216
F26 0.04224 0.00556 -0.08722
F27 0.00988 -0.01330 0.02646
F28 0.00058 -0.00499 -0.00484
F29 0.00005 -0.00461 -0.00534
F30 0.00016 -0.02550 -0.02712
F31 0.00049 0.00207 -0.00549
F32 0.00358 0.00296 0.00310
Ge1 -0.00514 -0.01687 -0.02126
Ge2 0.00210 0.00152 -0.00318
Sb1 0.00053 0.01710 0.00886
Sb2 -0.02211 0.00359 -0.02912
Sb3 0.29660 -0.04998 0.68152
Bi1 -0.00426 -0.02674 0.01325
Bi2 0.02432 0.03279 -0.06607
Bi3 0.00632 -0.03355 -0.01245

Bi1 moved by 0.01499 0.00058 -0.00017
F1 0.01601 -0.00918 0.00010
F2 0.00225 0.00004 -0.00534
F3 -0.00971 0.00920 -0.00902
F4 0.01143 0.00055 -0.00208
F5 -0.01163 0.01402 0.01058
F6 -0.02656 -0.00179 0.00360
F7 -0.01067 0.00027 0.00105
F8 0.00200 -0.01478 0.01448
F9 0.04293 -0.02127 -0.03913
F10 0.02005 0.00647 0.00415
F11 -0.01642 0.01493 -0.01328
F12 0.01112 0.00321 0.00424
F13 -0.00419 -0.00110 0.00547
F14 0.00411 0.00771 0.00689
F15 -0.00140 0.00204 0.01112
F16 -0.01343 0.00349 -0.00444
F17 0.00490 0.00332 -0.01281
F18 -0.00491 0.00295 0.00520
F19 0.00876 -0.01012 0.00677
F20 -0.00770 -0.00940 -0.00960
F21 -0.00734 -0.01628 -0.00381
F22 0.00102 -0.00220 -0.00178
F23 -0.00774 0.03918 -0.01935
F24 -0.02466 -0.00081 0.00249
F25 -0.00458 -0.00112 -0.00718
F26 -0.00567 -0.00138 0.00437
F27 0.00062 -0.01335 0.02611
F28 0.04114 0.02580 -0.00271
F29 0.00662 0.00459 0.00832
F30 -0.01192 -0.02476 -0.02238
F31 0.01161 -0.00059 -0.00465
F32 0.00642 -0.00140 0.00522
Ge1 -0.00130 -0.03569 -0.01949
Ge2 -0.00047 -0.02036 0.04044
Sb1 0.11454 0.01350 -0.00479
Sb2 -0.00592 0.00970 -0.00501
Sb3 0.00558 0.01586 -0.00340
Bi1 -0.19517 -0.03583 0.04283
Bi2 0.02761 0.02683 0.02272
Bi3 0.03266 0.01775 -0.03589

Bi1 moved by -0.01499 -0.00058 0.00017
F1 0.01359 -0.00735 -0.00032
F2 0.00175 -0.00231 0.01069
F3 -0.01110 0.01660 -0.00928
F4 -0.00698 0.00313 -0.00221
F5 0.01338 0.01094 0.01003
F6 -0.00516 -0.00354 -0.00110
F7 0.02167 -0.00330 -0.00269
F8 0.00036 -0.01096 -0.01278
F9 -0.05568 0.01520 0.04459
F10 0.00341 0.00760 0.00496
F11 0.01549 0.01148 -0.00923
F12 0.00180 0.01853 0.00857
F13 -0.00310 -0.00173 0.00471
F14 0.00854 0.00346 0.00359
F15 -0.00204 0.00632 0.00344
F16 0.00633 0.00084 0.00243
F17 -0.00550 -0.01538 0.01737
F18 -0.00091 0.00001 -0.00185
F19 0.01427 -0.00768 0.00568
F20 -0.00689 0.00005 -0.00785
F21 -0.00197 -0.00443 -0.00508
F22 0.00124 -0.00098 -0.00062
F23 -0.00615 0.02628 -0.02291
F24 0.00686 0.00070 -0.00265
F25 -0.00230 -0.00364 0.01039
F26 -0.00318 0.00810 0.00120
F27 0.01988 -0.01215 0.02247
F28 -0.04246 -0.03611 -0.00156
F29 -0.00950 -0.01342 -0.02620
F30 0.00913 -0.02525 -0.02268
F31 -0.01051 0.00130 0.00528
F32 -0.00004 0.00857 -0.01410
Ge1 0.00348 -0.00295 0.04217
Ge2 0.00488 0.01545 -0.03296
Sb1 -0.11448 0.01448 0.00573
Sb2 -0.00983 0.00146 0.01222
Sb3 -0.00088 -0.01793 -0.00680
Bi1 0.19768 0.03726 -0.03704
Bi2 -0.02136 -0.02306 -0.03659
Bi3 -0.02371 -0.01560 0.04098

Bi1 moved by 0.00619 0.01366 0.00021
F1 0.01618 -0.01124 0.00121
F2 0.00348 -0.00234 0.00274
F3 -0.01398 0.00694 -0.01232
F4 0.00118 0.00609 0.00056
F5 -0.00757 0.02484 0.01403
F6 -0.01910 -0.00396 -0.00059
F7 -0.00609 0.00539 0.00139
F8 0.00167 -0.00697 -0.00647
F9 0.01078 0.00851 -0.01168
F10 0.01276 0.00239 -0.00037
F11 -0.00898 0.02099 -0.01705
F12 -0.00294 -0.00920 -0.00419
F13 -0.00407 -0.00308 0.00571
F14 0.00462 0.00973 0.00844
F15 -0.00141 0.00355 0.00458
F16 -0.00068 0.00637 -0.00074
F17 0.00109 0.01982 -0.01229
F18 -0.00512 0.00428 0.00528
F19 0.01096 -0.01970 0.01160
F20 -0.00901 -0.01542 -0.00985
F21 -0.01003 -0.01936 -0.00356
F22 0.00246 -0.00812 -0.00568
F23 -0.00497 0.02494 -0.02084
F24 -0.00485 0.00890 -0.00064
F25 -0.00476 0.00112 -0.00525
F26 -0.01061 -0.00910 0.00976
F27 0.00649 -0.01485 0.02846
F28 0.03970 0.04263 -0.00122
F29 -0.00133 0.00873 -0.01465
F30 -0.00552 -0.02769 -0.02414
F31 0.01117 0.03163 0.00764
F32 0.00285 0.00070 0.00697
Ge1 -0.00837 -0.00253 0.03607
Ge2 -0.01315 -0.04498 -0.01016
Sb1 0.04938 -0.00036 -0.00440
Sb2 -0.00305 0.01836 -0.01632
Sb3 0.02416 0.06558 0.00881
Bi1 -0.10771 -0.14886 0.01106
Bi2 0.03764 0.03391 0.02137
Bi3 0.01673 -0.00764 -0.00325

Bi1 moved by -0.00619 -0.01366 -0.00021
F1 0.01345 -0.00529 -0.00143
F2 0.00051 0.00003 0.00261
F3 -0.00694 0.01884 -0.00606
F4 0.00335 -0.00248 -0.00485
F5 0.00937 -0.00006 0.00647
F6 -0.01257 -0.00140 0.00308
F7 0.01682 -0.00862 -0.00294
F8 0.00065 -0.01882 0.00823
F9 -0.02058 -0.01532 0.01326
F10 0.01066 0.01170 0.00952
F11 0.00801 0.00538 -0.00536
F12 0.01557 0.03135 0.01687
F13 -0.00323 0.00028 0.00447
F14 0.00802 0.00149 0.00209
F15 -0.00203 0.00476 0.01000
F16 -0.00650 -0.00209 -0.00122
F17 -0.00176 -0.03181 0.01688
F18 -0.00075 -0.00128 -0.00189
F19 0.01210 0.00173 0.00090
F20 -0.00560 0.00607 -0.00755
F21 0.00077 -0.00147 -0.00541
F22 -0.00018 0.00485 0.00318
F23 -0.00891 0.04054 -0.02142
F24 -0.01215 -0.00955 0.00091
F25 -0.00211 -0.00593 0.00848
F26 0.00171 0.01575 -0.00412
F27 0.01395 -0.01058 0.02004
F28 -0.04353 -0.05447 -0.00399
F29 -0.00140 -0.01798 -0.00346
F30 0.00266 -0.02218 -0.02086
F31 -0.00988 -0.03183 -0.00643
F32 0.00348 0.00648 -0.01584
Ge1 0.01069 -0.03605 -0.01340
Ge2 0.01771 0.04041 0.01769
Sb1 -0.04858 0.02803 0.00553
Sb2 -0.01263 -0.00725 0.02328
Sb3 -0.01907 -0.06662 -0.01853
Bi1 0.10825 0.15317 -0.00113
Bi2 -0.03171 -0.02998 -0.03549
Bi3 -0.00763 0.01018 0.00789

Bi1 moved by 0.00631 0.00087 0.01358
F1 0.01249 -0.00523 -0.00497
F2 0.00068 0.00455 -0.01380
F3 -0.01122 0.00898 -0.00835
F4 0.01226 0.00439 -0.01305
F5 -0.00496 0.01168 0.00998
F6 -0.01765 -0.00270 -0.00126
F7 0.00182 -0.00012 0.00482
F8 0.00431 -0.01405 -0.01189
F9 -0.02353 0.00874 0.03629
F10 0.01235 0.00435 0.00064
F11 -0.00313 0.01031 -0.00178
F12 0.00626 0.00422 0.01061
F13 -0.00290 -0.00017 0.00169
F14 0.00518 -0.00062 -0.00323
F15 -0.00154 0.00574 -0.00023
F16 -0.01579 0.00556 -0.00610
F17 -0.00334 0.00775 -0.00977
F18 0.00220 -0.00218 -0.00598
F19 0.01094 -0.01205 0.01048
F20 -0.00534 -0.00122 -0.01109
F21 -0.00406 -0.01046 -0.00175
F22 0.00073 -0.00276 -0.00092
F23 -0.00656 0.03232 -0.02214
F24 -0.02323 -0.00202 0.01156
F25 -0.00788 -0.00054 -0.01782
F26 -0.00742 -0.00068 0.00813
F27 0.00522 -0.01208 0.02379
F28 0.02810 0.02097 0.01140
F29 0.00289 -0.00498 -0.00648
F30 -0.00573 -0.02311 -0.01762
F31 0.00260 -0.01154 0.00727
F32 0.00890 0.01180 -0.01392
Ge1 -0.00660 -0.00981 0.02805
Ge2 0.02656 -0.03749 0.08744
Sb1 0.05224 0.01557 -0.02118
Sb2 -0.01508 -0.00925 0.04718
Sb3 0.00764 0.01707 -0.01514
Bi1 -0.04924 -0.02758 -0.14288
Bi2 0.02643 0.02152 0.02429
Bi3 -0.01461 -0.00487 0.02773

Bi1 moved by -0.00631 -0.00087 -0.01358
F1 0.01714 -0.01136 0.00478
F2 0.00330 -0.00676 0.01903
F3 -0.00961 0.01678 -0.00989
F4 -0.00758 -0.00068 0.00865
F5 0.00686 0.01311 0.01047
F6 -0.01405 -0.00265 0.00369
F7 0.00851 -0.00344 -0.00628
F8 -0.00206 -0.01160 0.01364
F9 0.01269 -0.01543 -0.03436
F10 0.01108 0.00976 0.00842
F11 0.00225 0.01603 -0.02052
F12 0.00660 0.01746 0.00228
F13 -0.00441 -0.00266 0.00853
F14 0.00741 0.01180 0.01377
F15 -0.00190 0.00264 0.01478
F16 0.00846 -0.00117 0.00411
F17 0.00301 -0.01939 0.01522
F18 -0.00808 0.00515 0.00936
F19 0.01211 -0.00579 0.00197
F20 -0.00932 -0.00823 -0.00641
F21 -0.00525 -0.01028 -0.00708
F22 0.00152 -0.00044 -0.00146
F23 -0.00732 0.03316 -0.02018
F24 0.00591 0.00173 -0.01166
F25 0.00103 -0.00412 0.02090
F26 -0.00147 0.00743 -0.00256
F27 0.01534 -0.01335 0.02465
F28 -0.02867 -0.03027 -0.01475
F29 -0.00609 -0.00363 -0.01142
F30 0.00300 -0.02680 -0.02741
F31 -0.00118 0.01111 -0.00564
F32 -0.00264 -0.00440 0.00437
Ge1 0.00890 -0.02888 -0.00496
Ge2 -0.02165 0.03176 -0.07878
Sb1 -0.05298 0.01208 0.02251
Sb2 -0.00047 0.02081 -0.04045
Sb3 -0.00287 -0.01899 0.00477
Bi1 0.04922 0.03007 0.14893
Bi2 -0.02034 -0.01769 -0.03780
Bi3 0.02359 0.00710 -0.02323

Bi2 moved by 0.01499 0.00058 -0.00017
F1 0.01561 -0.01200 -0.00136
F2 0.01324 0.00378 -0.00424
F3 -0.00999 0.01360 -0.01127
F4 0.00576 0.00437 -0.00870
F5 0.01066 0.02671 0.02021
F6 -0.01320 -0.00376 0.01276
F7 -0.00258 -0.00086 0.00232
F8 -0.01426 -0.01509 0.00298
F9 -0.00294 -0.00465 -0.00336
F10 0.03785 -0.00808 -0.01131
F11 0.00166 0.01363 -0.00530
F12 0.00852 0.00478 0.00643
F13 -0.00331 -0.00187 0.00427
F14 0.00547 0.00406 0.00515
F15 -0.01841 0.00205 0.00787
F16 -0.00432 0.00274 0.00192
F17 -0.00001 -0.00618 0.00136
F18 -0.00385 0.00089 0.00126
F19 0.02877 -0.02149 0.01989
F20 -0.00117 -0.00943 -0.01072
F21 0.00018 -0.00832 -0.00379
F22 0.00075 -0.00332 0.00367
F23 -0.02623 0.03163 -0.02125
F24 -0.00017 -0.00197 0.00127
F25 0.01249 0.00567 0.00550
F26 0.01624 0.00122 -0.00322
F27 0.00904 -0.00611 0.02256
F28 0.01622 0.00091 0.01112
F29 -0.01915 -0.00490 -0.00782
F30 -0.00169 -0.02340 -0.02236
F31 -0.00069 0.00084 -0.00402
F32 0.00216 0.00026 -0.00179
Ge1 0.15700 -0.00432 0.00750
Ge2 -0.01614 -0.01222 0.00088
Sb1 -0.00529 -0.01588 -0.01546
Sb2 -0.00901 0.01746 0.00653
Sb3 -0.03129 0.01547 -0.01577
Bi1 0.02259 0.02779 0.01716
Bi2 -0.19297 -0.01533 -0.01370
Bi3 0.01246 0.00129 0.00284

Bi2 moved by -0.01499 -0.00058 0.00017
F1 0.01395 -0.00450 0.00118
F2 -0.00938 -0.00587 0.00932
F3 -0.01088 0.01221 -0.00699
F4 -0.00144 -0.00075 0.00445
F5 -0.00920 -0.00144 0.00038
F6 -0.02268 -0.00189 -0.01121
F7 0.01262 -0.00283 -0.00372
F8 0.01658 -0.01077 -0.00108
F9 -0.00673 -0.00217 0.00473
F10 -0.00811 0.02106 0.01895
F11 -0.00253 0.01274 -0.01701
F12 0.00419 0.01671 0.00630
F13 -0.00401 -0.00098 0.00590
F14 0.00720 0.00711 0.00539
F15 0.01502 0.00629 0.00680
F16 -0.00270 0.00156 -0.00394
F17 -0.00088 -0.00598 0.00292
F18 -0.00199 0.00200 0.00208
F19 -0.00625 0.00358 -0.00717
F20 -0.01362 -0.00019 -0.00692
F21 -0.00951 -0.01237 -0.00500
F22 0.00150 0.00012 -0.00609
F23 0.01241 0.03399 -0.02104
F24 -0.01649 0.00137 -0.00098
F25 -0.01937 -0.01025 -0.00270
F26 -0.02517 0.00532 0.00915
F27 0.01150 -0.01926 0.02592
F28 -0.01330 -0.00641 -0.01231
F29 0.01602 -0.00368 -0.00996
F30 -0.00107 -0.02652 -0.02269
F31 0.00160 -0.00005 0.00416
F32 0.00410 0.00671 -0.00695
Ge1 -0.15508 -0.03447 0.01504
Ge2 0.02101 0.00725 0.00754
Sb1 0.00509 0.04343 0.01672
Sb2 -0.00645 -0.00596 0.00063
Sb3 0.03656 -0.01738 0.00543
Bi1 -0.02579 -0.02798 -0.00930
Bi2 0.19691 0.01918 0.00047
Bi3 -0.00362 0.00105 0.00162

Bi2 moved by 0.00619 0.01366 0.00021
F1 0.00974 -0.01423 -0.00255
F2 0.00818 0.02488 -0.00259
F3 -0.00979 0.01045 -0.00607
F4 0.00980 0.00688 -0.00135
F5 0.00099 0.01480 0.00528
F6 -0.01656 0.00166 0.00804
F7 0.00574 -0.00726 -0.00086
F8 -0.00609 -0.00935 0.00023
F9 -0.00283 -0.00516 -0.00445
F10 0.01784 0.01094 0.00226
F11 0.00062 0.01227 -0.01793
F12 0.00394 -0.00193 0.00714
F13 -0.00432 -0.00396 -0.00055
F14 0.00384 -0.00110 0.00343
F15 -0.00824 0.00639 0.00460
F16 -0.00646 0.00706 0.00335
F17 0.00050 -0.00817 0.00663
F18 -0.00049 -0.00671 -0.00168
F19 0.01668 -0.00749 0.01461
F20 -0.01522 -0.01693 -0.02447
F21 -0.00105 -0.00010 -0.00020
F22 0.00077 -0.00229 0.00185
F23 -0.01543 0.03260 -0.02074
F24 -0.00758 -0.00833 -0.00221
F25 0.01249 0.03045 0.01470
F26 -0.00795 0.01164 0.00861
F27 0.01388 -0.02005 0.02695
F28 0.01499 0.01659 0.02148
F29 -0.01137 0.00147 -0.00372
F30 0.00003 -0.02964 -0.02449
F31 -0.00147 0.00355 -0.00459
F32 -0.00157 -0.00926 0.00377
Ge1 0.06421 -0.02686 0.00650
Ge2 -0.01289 -0.04066 -0.03185
Sb1 -0.01561 0.05522 0.01711
Sb2 0.01030 0.06009 0.03072
Sb3 0.00218 0.00880 -0.04506
Bi1 0.03073 0.03318 0.01777
Bi2 -0.08903 -0.12599 -0.01908
Bi3 0.00648 -0.00345 0.00941

Bi2 moved by -0.00619 -0.01366 -0.00021
F1 0.01995 -0.00228 0.00241
F2 -0.00422 -0.02700 0.00756
F3 -0.01106 0.01534 -0.01219
F4 -0.00532 -0.00317 -0.00301
F5 0.00039 0.01095 0.01547
F6 -0.01606 -0.00689 -0.00570
F7 0.00425 0.00360 -0.00054
F8 0.00838 -0.01629 0.00146
F9 -0.00681 -0.00164 0.00575
F10 0.00608 0.00313 0.00687
F11 -0.00146 0.01412 -0.00443
F12 0.00880 0.02337 0.00553
F13 -0.00297 0.00113 0.01082
F14 0.00879 0.01236 0.00716
F15 0.00486 0.00200 0.00984
F16 -0.00067 -0.00270 -0.00532
F17 -0.00137 -0.00396 -0.00229
F18 -0.00538 0.00975 0.00509
F19 0.00616 -0.01054 -0.00190
F20 0.00072 0.00650 0.00684
F21 -0.00825 -0.02060 -0.00864
F22 0.00148 -0.00094 -0.00428
F23 0.00164 0.03283 -0.02149
F24 -0.00902 0.00766 0.00243
F25 -0.01888 -0.03351 -0.01279
F26 -0.00087 -0.00535 -0.00253
F27 0.00663 -0.00535 0.02152
F28 -0.01118 -0.02163 -0.02154
F29 0.00815 -0.00981 -0.01385
F30 -0.00278 -0.02030 -0.02056
F31 0.00239 -0.00273 0.00475
F32 0.00784 0.01636 -0.01253
Ge1 -0.06242 -0.01194 0.01612
Ge2 0.01746 0.03535 0.03969
Sb1 0.01518 -0.02757 -0.01579
Sb2 -0.02616 -0.04941 -0.02429
Sb3 0.00284 -0.01045 0.03496
Bi1 -0.03354 -0.03347 -0.00982
Bi2 0.09402 0.12763 0.00381
Bi3 0.00241 0.00545 -0.00460

Bi2 moved by 0.00631 0.00087 0.01358
F1 0.01298 -0.01188 -0.00096
F2 0.00549 0.02423 0.01570
F3 -0.01217 0.01684 -0.01712
F4 -0.01361 0.00844 -0.01164
F5 0.00546 0.01498 0.01912
F6 -0.01312 -0.00196 0.01513
F7 -0.00039 -0.00221 0.00173
F8 -0.00458 -0.01209 0.00050
F9 -0.00167 -0.00294 -0.01007
F10 0.01235 0.00568 0.01127
F11 0.00105 0.01229 -0.01529
F12 0.01023 0.01572 0.00479
F13 -0.00434 -0.00542 0.00175
F14 0.00757 0.00484 0.00389
F15 -0.00880 0.00358 0.00447
F16 0.00904 0.00534 -0.00993
F17 -0.00295 -0.00029 -0.01101
F18 -0.00267 -0.00081 0.00090
F19 0.01541 -0.00557 0.00715
F20 -0.00757 -0.01345 -0.00748
F21 -0.00421 -0.01828 -0.01788
F22 0.00512 -0.00114 -0.00807
F23 -0.01407 0.02853 -0.01626
F24 -0.00450 -0.00501 0.00167
F25 -0.00016 -0.00211 0.00899
F26 0.01374 0.00239 -0.00029
F27 0.01046 -0.01286 0.02784
F28 0.01006 0.00361 0.03034
F29 -0.01179 0.00007 -0.00030
F30 -0.00273 -0.02394 -0.02263
F31 -0.00634 0.00446 -0.01991
F32 0.00158 -0.00195 0.00311
Ge1 0.06545 -0.01371 -0.00727
Ge2 0.00071 -0.05190 0.08426
Sb1 -0.00502 0.01570 -0.00854
Sb2 -0.00222 0.03130 0.00816
Sb3 -0.02003 -0.02542 0.05435
Bi1 0.03640 0.02885 0.02759
Bi2 -0.08836 -0.01693 -0.17619
Bi3 0.00818 0.00303 0.02815

Bi2 moved by -0.00631 -0.00087 -0.01358
F1 0.01664 -0.00463 0.00072
F2 -0.00159 -0.02735 -0.01362
F3 -0.00868 0.00900 -0.00119
F4 0.01825 -0.00493 0.00741
F5 -0.00362 0.01009 0.00155
F6 -0.02019 -0.00352 -0.01272
F7 0.01034 -0.00146 -0.00308
F8 0.00694 -0.01360 0.00114
F9 -0.00798 -0.00390 0.01145
F10 0.01134 0.00849 -0.00212
F11 -0.00187 0.01403 -0.00695
F12 0.00256 0.00579 0.00796
F13 -0.00295 0.00267 0.00839
F14 0.00509 0.00635 0.00662
F15 0.00542 0.00481 0.00991
F16 -0.01628 -0.00110 0.00797
F17 0.00205 -0.01190 0.01532
F18 -0.00318 0.00374 0.00241
F19 0.00751 -0.01252 0.00584
F20 -0.00716 0.00379 -0.01026
F21 -0.00502 -0.00242 0.00893
F22 -0.00287 -0.00206 0.00568
F23 0.00025 0.03697 -0.02597
F24 -0.01207 0.00436 -0.00135
F25 -0.00668 -0.00226 -0.00669
F26 -0.02208 0.00354 0.00674
F27 0.01007 -0.01253 0.02068
F28 -0.00558 -0.00759 -0.02992
F29 0.00854 -0.00843 -0.01723
F30 -0.00005 -0.02597 -0.02238
F31 0.00726 -0.00377 0.02023
F32 0.00468 0.00896 -0.01183
Ge1 -0.06373 -0.02513 0.02991
Ge2 0.00437 0.04813 -0.07705
Sb1 0.00473 0.01163 0.00936
Sb2 -0.01334 -0.02009 -0.00085
Sb3 0.02445 0.02325 -0.06426
Bi1 -0.03915 -0.02881 -0.01994
Bi2 0.09310 0.01912 0.16240
Bi3 0.00047 -0.00078 -0.02322

Bi3 moved by 0.01499 0.00058 -0.00017
F1 0.01358 -0.00363 0.00238
F2 -0.01283 0.00170 0.00444
F3 -0.01168 0.01473 -0.01038
F4 0.00523 0.00472 0.01633
F5 0.00080 0.01018 0.00525
F6 -0.01134 -0.00053 -0.00198
F7 -0.00133 -0.00260 -0.00176
F8 0.01264 -0.01830 0.00059
F9 0.00993 0.01585 -0.00325
F10 0.00929 0.00585 0.00748
F11 0.00868 0.02030 -0.01668
F12 0.00488 0.00703 0.00586
F13 0.00006 0.00213 0.00505
F14 0.03160 0.01509 0.01579
F15 0.00959 0.00160 0.00937
F16 -0.02551 0.01056 0.00623
F17 -0.01736 -0.00535 0.00357
F18 0.01816 -0.00446 -0.00068
F19 0.01374 -0.01039 0.00626
F20 -0.00613 -0.00472 -0.00866
F21 0.00648 -0.00733 -0.00564
F22 0.00347 -0.00434 -0.00353
F23 -0.00615 0.03342 -0.02038
F24 -0.00253 -0.00091 0.00202
F25 -0.01931 -0.00347 0.00270
F26 -0.00459 0.00401 0.00364
F27 0.01015 -0.01305 0.02318
F28 0.00300 -0.00098 0.00327
F29 -0.00314 -0.00076 -0.00306
F30 -0.00061 -0.02245 -0.02382
F31 -0.01563 0.00154 0.00321
F32 0.00530 0.00294 0.00303
Ge1 -0.01376 -0.01288 0.00158
Ge2 0.13734 -0.01314 -0.01884
Sb1 -0.00402 0.00354 0.01976
Sb2 -0.03978 -0.02326 -0.01814
Sb3 -0.00513 -0.00175 -0.00211
Bi1 0.02732 0.00044 -0.03151
Bi2 0.01121 0.00018 -0.00635
Bi3 -0.14165 -0.00154 0.02582

Bi3 moved by -0.01499 -0.00058 0.00017
F1 0.01608 -0.01294 -0.00259
F2 0.01680 -0.00387 0.00068
F3 -0.00917 0.01100 -0.00791
F4 0.00340 -0.00102 -0.01947
F5 0.00105 0.01459 0.01517
F6 -0.02016 -0.00478 0.00446
F7 0.01129 -0.00109 0.00038
F8 -0.01032 -0.00759 0.00123
F9 -0.01836 -0.02152 0.00307
F10 0.01396 0.00822 0.00164
F11 -0.00969 0.00625 -0.00608
F12 0.00788 0.01443 0.00688
F13 -0.00737 -0.00491 0.00511
F14 -0.01996 -0.00300 -0.00502
F15 -0.01308 0.00659 0.00552
F16 0.01640 -0.00696 -0.00849
F17 0.01654 -0.00691 0.00090
F18 -0.02401 0.00766 0.00413
F19 0.00926 -0.00748 0.00615
F20 -0.00851 -0.00460 -0.00880
F21 -0.01591 -0.01374 -0.00338
F22 -0.00129 0.00113 0.00112
F23 -0.00773 0.03210 -0.02183
F24 -0.01408 0.00027 -0.00175
F25 0.01250 -0.00127 0.00025
F26 -0.00432 0.00272 0.00185
F27 0.01039 -0.01240 0.02534
F28 -0.00119 -0.00583 -0.00596
F29 -0.00007 -0.00764 -0.01440
F30 -0.00216 -0.02747 -0.02121
F31 0.01655 -0.00079 -0.00275
F32 0.00094 0.00410 -0.01174
Ge1 0.01591 -0.02554 0.02042
Ge2 -0.13271 0.00833 0.02679
Sb1 0.00382 0.02406 -0.01844
Sb2 0.02434 0.03446 0.02527
Sb3 0.01031 0.00031 -0.00788
Bi1 -0.03038 -0.00060 0.03870
Bi2 -0.00501 0.00363 -0.00706
Bi3 0.14805 0.00209 -0.02029

Bi3 moved by 0.00619 0.01366 0.00021
F1 0.02090 -0.01416 -0.00134
F2 -0.00593 -0.00042 0.00475
F3 -0.00756 0.00531 -0.00872
F4 0.00415 0.01115 0.00482
F5 -0.00015 0.01667 0.01101
F6 -0.00619 0.00064 0.00473
F7 0.00236 -0.00290 -0.00103
F8 0.00412 0.00330 0.00588
F9 0.00484 0.02795 -0.00443
F10 0.00294 0.00759 0.01087
F11 0.00356 0.01993 -0.01105
F12 0.00375 0.00216 0.00386
F13 0.00012 -0.01044 0.00749
F14 0.00538 0.01604 0.00486
F15 0.00176 0.02327 0.02806
F16 -0.01836 0.01636 0.00465
F17 -0.00999 0.00024 0.00033
F18 0.01586 -0.01242 -0.00911
F19 0.00968 -0.01092 0.00010
F20 -0.00705 -0.01481 -0.01469
F21 -0.01263 -0.00631 -0.00106
F22 -0.00214 -0.01025 -0.00335
F23 -0.00596 0.02859 -0.01431
F24 -0.00596 -0.00066 0.00297
F25 -0.00987 0.00158 0.00338
F26 -0.00310 -0.00003 -0.00314
F27 0.00915 -0.01400 0.02325
F28 0.00504 0.00439 0.00227
F29 -0.00415 0.00305 -0.00261
F30 0.00024 -0.02631 -0.02045
F31 -0.00846 0.00567 -0.00223
F32 0.00705 0.00435 -0.01051
Ge1 -0.00338 -0.02886 -0.04663
Ge2 0.07153 -0.02242 -0.00755
Sb1 -0.00467 0.01228 -0.00450
Sb2 -0.04884 0.05710 0.03084
Sb3 0.01235 0.05210 0.02098
Bi1 0.02515 -0.01533 -0.02199
Bi2 0.00673 -0.00306 -0.00420
Bi3 -0.05227 -0.12640 0.01780

Bi3 moved by -0.00619 -0.01366 -0.00021
F1 0.00871 -0.00231 0.00114
F2 0.00995 -0.00191 0.00055
F3 -0.01333 0.02053 -0.00956
F4 0.00118 -0.00758 -0.00909
F5 0.00200 0.00812 0.00942
F6 -0.02549 -0.00607 -0.00226
F7 0.00761 -0.00075 -0.00039
F8 -0.00173 -0.02953 -0.00414
F9 -0.01281 -0.03358 0.00386
F10 0.02051 0.00643 -0.00183
F11 -0.00439 0.00659 -0.01148
F12 0.00901 0.01940 0.00892
F13 -0.00733 0.00762 0.00266
F14 0.00693 -0.00406 0.00604
F15 -0.00519 -0.01670 -0.01290
F16 0.01023 -0.01241 -0.00677
F17 0.00913 -0.01238 0.00399
F18 -0.02112 0.01605 0.01276
F19 0.01335 -0.00697 0.01244
F20 -0.00755 0.00541 -0.00281
F21 0.00369 -0.01575 -0.00869
F22 0.00435 0.00712 0.00102
F23 -0.00792 0.03693 -0.02799
F24 -0.01067 0.00006 -0.00270
F25 0.00304 -0.00640 -0.00021
F26 -0.00582 0.00674 0.00874
F27 0.01136 -0.01142 0.02521
F28 -0.00327 -0.01124 -0.00495
F29 0.00095 -0.01152 -0.01489
F30 -0.00300 -0.02355 -0.02457
F31 0.00943 -0.00491 0.00246
F32 -0.00071 0.00277 0.00173
Ge1 0.00563 -0.00912 0.06969
Ge2 -0.06732 0.01780 0.01554
Sb1 0.00446 0.01501 0.00599
Sb2 0.03231 -0.04587 -0.02364
Sb3 -0.00729 -0.05426 -0.03154
Bi1 -0.02805 0.01494 0.02949
Bi2 -0.00061 0.00718 -0.00959
Bi3 0.05974 0.12960 -0.01165

Bi3 moved by 0.00631 0.00087 0.01358
F1 0.01427 -0.00641 0.00122
F2 -0.00656 0.00028 0.00415
F3 -0.00943 0.00918 -0.00727
F4 0.00494 0.00340 0.02234
F5 0.00007 0.00405 -0.00346
F6 -0.02982 0.00203 -0.00681
F7 -0.00261 0.00006 -0.00644
F8 -0.00295 0.00742 0.05188
F9 0.00514 -0.00911 0.00431
F10 0.02511 0.01215 -0.00023
F11 0.00375 0.03056 -0.02390
F12 0.00638 0.00992 0.00511
F13 -0.00163 -0.00421 0.01054
F14 0.01484 0.01026 0.01927
F15 0.00221 0.00827 0.01606
F16 -0.01216 0.00753 0.01216
F17 -0.00676 -0.00823 0.00916
F18 0.01280 -0.01310 0.00351
F19 0.01003 -0.01043 -0.00155
F20 -0.00729 -0.00922 -0.01188
F21 -0.01087 -0.01618 0.00288
F22 -0.00146 -0.00511 0.00154
F23 -0.00695 0.03750 -0.02641
F24 -0.00328 0.00182 -0.00586
F25 -0.00883 -0.00154 0.00297
F26 -0.00321 0.00360 -0.00483
F27 0.00882 -0.01096 0.01816
F28 0.00114 -0.00844 -0.01116
F29 0.00088 -0.00933 -0.02703
F30 -0.00195 -0.01706 -0.02556
F31 -0.00269 0.00072 0.00691
F32 0.00726 0.00238 -0.01197
Ge1 -0.00032 -0.07388 0.06974
Ge2 0.07208 -0.00714 -0.02999
Sb1 0.00889 -0.01636 0.06044
Sb2 -0.03677 0.02617 -0.00239
Sb3 0.01125 0.02928 0.00503
Bi1 -0.02367 0.00902 0.02992
Bi2 0.00720 0.00734 0.01845
Bi3 -0.03787 0.00378 -0.16901

Bi3 moved by -0.00631 -0.00087 -0.01358
F1 0.01536 -0.01010 -0.00139
F2 0.01052 -0.00259 0.00121
F3 -0.01142 0.01661 -0.01105
F4 0.00158 0.00027 -0.02628
F5 0.00171 0.02077 0.02401
F6 -0.00191 -0.00725 0.00924
F7 0.01276 -0.00377 0.00507
F8 0.00443 -0.03318 -0.04549
F9 -0.01426 0.00256 -0.00360
F10 -0.00168 0.00197 0.00936
F11 -0.00537 -0.00405 0.00023
F12 0.00640 0.01160 0.00760
F13 -0.00564 0.00144 -0.00036
F14 -0.00213 0.00115 -0.00857
F15 -0.00566 -0.00020 -0.00096
F16 0.00421 -0.00341 -0.01421
F17 0.00592 -0.00391 -0.00485
F18 -0.01840 0.01636 0.00024
F19 0.01296 -0.00735 0.01397
F20 -0.00732 -0.00011 -0.00554
F21 0.00167 -0.00537 -0.01221
F22 0.00370 0.00190 -0.00399
F23 -0.00692 0.02805 -0.01582
F24 -0.01350 -0.00247 0.00614
F25 0.00196 -0.00326 0.00028
F26 -0.00568 0.00313 0.01035
F27 0.01172 -0.01452 0.03038
F28 0.00055 0.00159 0.00848
F29 -0.00402 0.00086 0.00937
F30 -0.00082 -0.03297 -0.01947
F31 0.00364 0.00004 -0.00668
F32 -0.00095 0.00463 0.00327
Ge1 0.00233 0.03441 -0.04686
Ge2 -0.06728 0.00243 0.03774
Sb1 -0.00913 0.04467 -0.05994
Sb2 0.02077 -0.01511 0.00901
Sb3 -0.00622 -0.03120 -0.01498
Bi1 0.02042 -0.00922 -0.02184
Bi2 -0.00085 -0.00347 -0.03233
Bi3 0.04655 -0.00094 0.17048
```

### The stretched cell

Its vectors, as rows in Å, are:

```
 8.0980   0.2213  -0.0616
 3.7950   8.5736   0.0995
 3.9777   0.4513   8.4997
```

It returned this stress in GPa, positive in tension:

```
 0.3202  -0.0016   0.0092
-0.0016   0.3385  -0.0029
 0.0092  -0.0029   0.3336
```

So its pressure is -0.3253 GPa from the relaxed cell's -0.0054, at a volume +1.20% from it. The largest force left on an atom is 38.9 meV/Å. Its displaced cells returned these forces in eV/Å, with the shifts in Å:

```
at rest
F1 0.01386 -0.00811 -0.00086
F2 0.00222 -0.00057 0.00231
F3 -0.01028 0.01109 -0.00931
F4 0.00230 0.00192 -0.00213
F5 0.00050 0.01291 0.00861
F6 -0.01573 -0.00188 0.00058
F7 0.00498 -0.00132 -0.00047
F8 -0.00033 -0.01326 0.00078
F9 -0.00487 -0.00292 0.00059
F10 0.01084 0.00417 0.00538
F11 -0.00041 0.01148 -0.01199
F12 0.00514 0.01115 0.00534
F13 -0.00343 -0.00109 0.00492
F14 0.00638 0.00637 0.00482
F15 -0.00162 0.00284 0.00710
F16 -0.00377 0.00215 -0.00089
F17 -0.00030 -0.00520 0.00194
F18 -0.00216 0.00113 0.00198
F19 0.01133 -0.00765 0.00627
F20 -0.00845 -0.00530 -0.00802
F21 -0.00377 -0.01021 -0.00395
F22 0.00145 -0.00154 -0.00143
F23 -0.00325 0.03404 -0.01851
F24 -0.00828 0.00003 -0.00012
F25 -0.00282 -0.00221 0.00191
F26 -0.00449 0.00287 0.00299
F27 0.00883 -0.00938 0.02471
F28 0.00106 -0.00320 -0.00114
F29 -0.00134 -0.00382 -0.00892
F30 -0.00028 -0.02677 -0.02044
F31 0.00037 0.00003 -0.00001
F32 0.00288 0.00317 -0.00415
Ge1 0.00064 -0.02070 0.01066
Ge2 0.00263 -0.00250 0.00369
Sb1 -0.00007 0.01434 0.00003
Sb2 -0.00744 0.00594 0.00351
Sb3 0.00213 -0.00114 -0.00443
Bi1 -0.00189 -0.00044 0.00369
Bi2 0.00292 0.00260 -0.00670
Bi3 0.00452 0.00095 0.00167

F1 moved by 0.01499 0.00041 -0.00011
F1 -0.34849 0.14956 0.05400
F2 0.00209 0.00105 0.00231
F3 -0.00872 0.01025 -0.00439
F4 0.00233 0.00186 -0.00194
F5 0.00031 0.01373 0.00865
F6 -0.01768 -0.00362 0.00000
F7 0.00587 -0.00124 -0.00040
F8 0.00012 -0.01538 0.00076
F9 -0.00542 -0.00299 0.00092
F10 0.01313 0.00397 0.00544
F11 -0.00024 0.01145 -0.01225
F12 0.00554 0.01186 0.00606
F13 0.00434 -0.00260 -0.00413
F14 0.00410 0.00284 0.00352
F15 0.00092 -0.00289 0.00830
F16 -0.00375 0.00202 -0.00096
F17 -0.00027 -0.00460 0.00243
F18 0.00217 -0.00402 0.00056
F19 0.01104 -0.00772 0.00637
F20 0.00711 0.00096 -0.00072
F21 -0.00364 -0.01136 -0.00387
F22 0.00271 -0.00165 -0.00132
F23 0.00110 0.02913 -0.02308
F24 -0.00833 0.00076 -0.00112
F25 -0.00272 -0.00107 0.00187
F26 -0.00485 0.00275 0.00487
F27 0.01026 -0.00901 0.02368
F28 0.00136 -0.00294 -0.00087
F29 -0.00085 -0.00540 -0.00985
F30 -0.00022 -0.02696 -0.02133
F31 0.00046 0.00011 0.00023
F32 0.00375 -0.00634 0.00364
Ge1 -0.00359 -0.01108 0.01303
Ge2 0.00302 -0.00508 0.00331
Sb1 -0.00324 0.01282 0.00332
Sb2 0.32362 -0.13420 -0.05143
Sb3 -0.00037 0.00051 -0.00924
Bi1 -0.00094 0.00058 0.00100
Bi2 0.00474 -0.00357 -0.00888
Bi3 0.00325 0.00754 0.00151

F1 moved by -0.01499 -0.00041 0.00011
F1 0.35337 -0.15286 -0.05119
F2 0.00234 -0.00219 0.00232
F3 -0.01180 0.01193 -0.01422
F4 0.00226 0.00196 -0.00233
F5 0.00070 0.01208 0.00857
F6 -0.01376 -0.00018 0.00114
F7 0.00407 -0.00141 -0.00054
F8 -0.00077 -0.01113 0.00079
F9 -0.00432 -0.00286 0.00026
F10 0.00854 0.00439 0.00531
F11 -0.00058 0.01150 -0.01173
F12 0.00474 0.01043 0.00462
F13 -0.01103 0.00050 0.01356
F14 0.00850 0.00989 0.00609
F15 -0.00418 0.00869 0.00588
F16 -0.00379 0.00228 -0.00083
F17 -0.00034 -0.00580 0.00146
F18 -0.00654 0.00630 0.00341
F19 0.01161 -0.00757 0.00617
F20 -0.02340 -0.01129 -0.01498
F21 -0.00389 -0.00905 -0.00403
F22 0.00021 -0.00142 -0.00155
F23 -0.00767 0.03904 -0.01380
F24 -0.00822 -0.00070 0.00089
F25 -0.00291 -0.00335 0.00195
F26 -0.00414 0.00299 0.00113
F27 0.00738 -0.00977 0.02575
F28 0.00076 -0.00346 -0.00141
F29 -0.00182 -0.00224 -0.00799
F30 -0.00034 -0.02658 -0.01956
F31 0.00028 -0.00005 -0.00024
F32 0.00189 0.01252 -0.01173
Ge1 0.00481 -0.03038 0.00827
Ge2 0.00226 0.00011 0.00406
Sb1 0.00309 0.01590 -0.00330
Sb2 -0.31608 0.13291 0.05370
Sb3 0.00461 -0.00278 0.00040
Bi1 -0.00284 -0.00146 0.00637
Bi2 0.00120 0.00874 -0.00451
Bi3 0.00580 -0.00566 0.00183

F1 moved by 0.00607 0.01372 0.00016
F1 0.01260 -0.04371 -0.00177
F2 0.00299 0.00212 0.00162
F3 -0.00980 0.00992 -0.00778
F4 0.00143 0.00256 -0.00246
F5 0.00036 0.01425 0.00905
F6 -0.01718 0.00164 0.00229
F7 0.00461 -0.00143 -0.00057
F8 -0.00090 -0.01170 0.00030
F9 -0.00466 -0.00305 0.00038
F10 0.01150 0.00466 0.00541
F11 -0.00043 0.01157 -0.01169
F12 0.00515 0.01057 0.00539
F13 0.00235 -0.00689 -0.00089
F14 -0.00399 0.01740 0.01261
F15 -0.00349 0.00549 0.00608
F16 -0.00306 0.00312 -0.00097
F17 0.00001 -0.00453 0.00211
F18 -0.00282 -0.00040 0.00212
F19 0.01145 -0.00776 0.00679
F20 0.00557 -0.00672 -0.00340
F21 -0.00376 -0.00934 -0.00348
F22 0.00186 -0.00168 -0.00152
F23 -0.00456 0.03376 -0.01758
F24 -0.00756 0.00026 -0.00082
F25 -0.00225 -0.00024 0.00151
F26 -0.00465 0.00273 0.00405
F27 0.00942 -0.00966 0.02442
F28 0.00217 -0.00182 -0.00020
F29 -0.00175 -0.00303 -0.00843
F30 -0.00026 -0.02735 -0.02073
F31 0.00025 0.00097 -0.00071
F32 -0.00752 0.00831 -0.01214
Ge1 0.00392 -0.02307 0.00998
Ge2 0.00131 -0.00754 0.00467
Sb1 -0.00150 0.01449 0.00049
Sb2 -0.00457 0.03752 0.00404
Sb3 0.00151 0.00021 -0.00581
Bi1 -0.00218 -0.00286 0.00585
Bi2 -0.00022 -0.00463 -0.00981
Bi3 0.00863 -0.00412 0.00159

F1 moved by -0.00607 -0.01372 -0.00016
F1 0.01727 0.02627 -0.00043
F2 0.00147 -0.00323 0.00300
F3 -0.01075 0.01227 -0.01081
F4 0.00316 0.00128 -0.00181
F5 0.00064 0.01158 0.00817
F6 -0.01431 -0.00527 -0.00107
F7 0.00534 -0.00122 -0.00038
F8 0.00025 -0.01480 0.00125
F9 -0.00508 -0.00279 0.00079
F10 0.01017 0.00368 0.00534
F11 -0.00039 0.01138 -0.01229
F12 0.00513 0.01172 0.00529
F13 -0.00923 0.00464 0.01070
F14 0.01694 -0.00482 -0.00314
F15 0.00022 0.00024 0.00811
F16 -0.00446 0.00118 -0.00082
F17 -0.00062 -0.00587 0.00177
F18 -0.00156 0.00272 0.00186
F19 0.01121 -0.00753 0.00576
F20 -0.02222 -0.00398 -0.01256
F21 -0.00377 -0.01107 -0.00443
F22 0.00104 -0.00139 -0.00133
F23 -0.00194 0.03431 -0.01944
F24 -0.00900 -0.00020 0.00059
F25 -0.00339 -0.00418 0.00231
F26 -0.00434 0.00301 0.00194
F27 0.00822 -0.00911 0.02500
F28 -0.00004 -0.00458 -0.00208
F29 -0.00094 -0.00460 -0.00941
F30 -0.00030 -0.02618 -0.02016
F31 0.00048 -0.00090 0.00068
F32 0.01340 -0.00191 0.00388
Ge1 -0.00261 -0.01836 0.01133
Ge2 0.00396 0.00254 0.00273
Sb1 0.00138 0.01419 -0.00045
Sb2 -0.01288 -0.02430 0.00346
Sb3 0.00275 -0.00246 -0.00304
Bi1 -0.00161 0.00196 0.00156
Bi2 0.00602 0.00983 -0.00363
Bi3 0.00039 0.00598 0.00176

F1 moved by 0.00635 0.00072 0.01357
F1 -0.08067 0.03063 -0.02620
F2 0.00206 -0.00015 0.00142
F3 -0.00586 0.00976 -0.00041
F4 0.00182 0.00189 -0.00230
F5 0.00033 0.01328 0.00880
F6 -0.01672 -0.00061 0.00056
F7 0.00577 -0.00120 0.00005
F8 -0.00015 -0.01397 -0.00034
F9 -0.00596 -0.00300 0.00192
F10 0.01157 0.00441 0.00508
F11 -0.00041 0.01129 -0.01118
F12 0.00613 0.01246 0.00713
F13 -0.01356 -0.00079 0.00596
F14 -0.00008 0.01465 0.00572
F15 -0.00030 0.00061 0.00588
F16 -0.00346 0.00239 -0.00091
F17 0.00005 -0.00468 0.00257
F18 -0.00167 0.00016 -0.00005
F19 0.01154 -0.00781 0.00725
F20 0.00720 -0.00146 -0.00721
F21 -0.00352 -0.01104 -0.00353
F22 0.00208 -0.00183 -0.00100
F23 -0.00544 0.03538 -0.01783
F24 -0.00920 -0.00010 0.00038
F25 -0.00279 -0.00162 0.00087
F26 -0.00473 0.00243 0.00540
F27 0.00923 -0.00942 0.02461
F28 0.00133 -0.00308 -0.00061
F29 -0.00134 -0.00385 -0.00885
F30 -0.00042 -0.02635 -0.01975
F31 0.00067 -0.00038 0.00095
F32 0.01241 -0.01251 0.00275
Ge1 0.00076 -0.01973 0.01353
Ge2 0.00228 -0.00363 0.00405
Sb1 0.00013 0.01388 -0.00176
Sb2 0.07575 -0.02683 0.01664
Sb3 -0.00211 0.00094 -0.01178
Bi1 -0.00142 0.00126 -0.00197
Bi2 0.00219 -0.00246 -0.00772
Bi3 0.00647 0.00108 0.00188

F1 moved by -0.00635 -0.00072 -0.01357
F1 0.10928 -0.04689 0.02566
F2 0.00238 -0.00098 0.00320
F3 -0.01484 0.01244 -0.01857
F4 0.00277 0.00194 -0.00197
F5 0.00068 0.01254 0.00842
F6 -0.01475 -0.00313 0.00059
F7 0.00419 -0.00145 -0.00100
F8 -0.00050 -0.01254 0.00189
F9 -0.00379 -0.00285 -0.00073
F10 0.01010 0.00394 0.00567
F11 -0.00042 0.01166 -0.01280
F12 0.00412 0.00982 0.00354
F13 0.00673 -0.00135 0.00391
F14 0.01285 -0.00191 0.00395
F15 -0.00295 0.00511 0.00832
F16 -0.00407 0.00192 -0.00087
F17 -0.00066 -0.00572 0.00132
F18 -0.00271 0.00215 0.00402
F19 0.01111 -0.00748 0.00529
F20 -0.02370 -0.00906 -0.00884
F21 -0.00401 -0.00935 -0.00437
F22 0.00081 -0.00124 -0.00185
F23 -0.00110 0.03271 -0.01917
F24 -0.00737 0.00016 -0.00061
F25 -0.00284 -0.00280 0.00295
F26 -0.00425 0.00332 0.00056
F27 0.00842 -0.00935 0.02481
F28 0.00078 -0.00331 -0.00167
F29 -0.00133 -0.00380 -0.00900
F30 -0.00014 -0.02719 -0.02113
F31 0.00007 0.00044 -0.00096
F32 -0.00644 0.01847 -0.01096
Ge1 0.00052 -0.02170 0.00777
Ge2 0.00298 -0.00135 0.00332
Sb1 -0.00027 0.01481 0.00181
Sb2 -0.09197 0.03901 -0.01056
Sb3 0.00642 -0.00327 0.00294
Bi1 -0.00236 -0.00213 0.00934
Bi2 0.00366 0.00764 -0.00566
Bi3 0.00259 0.00076 0.00145

F2 moved by 0.01499 0.00041 -0.00011
F1 0.01375 -0.00716 -0.00101
F2 -0.05943 -0.01804 0.00599
F3 -0.00985 0.01109 -0.00915
F4 0.02698 -0.02343 0.00274
F5 -0.00008 0.01364 0.00892
F6 -0.01246 -0.00219 -0.00349
F7 0.00468 -0.00132 -0.00049
F8 0.00056 -0.01319 0.00079
F9 -0.00420 -0.00306 0.00107
F10 0.01454 0.00470 0.00929
F11 0.00007 0.01183 -0.01212
F12 0.00516 0.01066 0.00513
F13 -0.00479 0.00101 0.00546
F14 0.00713 0.00696 0.00500
F15 -0.00040 0.00293 0.00696
F16 0.01842 0.01995 -0.01608
F17 -0.00224 -0.00493 0.00149
F18 -0.00165 0.00099 0.00188
F19 0.01117 -0.00813 0.00685
F20 -0.01019 -0.00660 -0.00787
F21 -0.00306 -0.00973 -0.00364
F22 0.00224 -0.00190 -0.00197
F23 -0.00240 0.03413 -0.01854
F24 -0.00794 0.00004 0.00001
F25 -0.00834 0.01153 0.00826
F26 -0.00432 0.00300 0.00292
F27 0.00879 -0.00934 0.02473
F28 0.00067 -0.00389 -0.00151
F29 -0.00074 -0.00365 -0.00869
F30 -0.00027 -0.02663 -0.02039
F31 -0.00181 -0.00307 0.00606
F32 0.00291 0.00325 -0.00416
Ge1 -0.00660 -0.02142 0.01094
Ge2 0.02810 0.00975 -0.00031
Sb1 -0.00003 0.01365 0.00008
Sb2 -0.00660 0.00361 0.00441
Sb3 -0.00021 -0.00072 -0.00422
Bi1 -0.00174 0.00090 0.00231
Bi2 0.01415 0.00526 -0.00668
Bi3 -0.01000 -0.00048 -0.00096

F2 moved by -0.01499 -0.00041 0.00011
F1 0.01396 -0.00909 -0.00069
F2 0.06428 0.01740 -0.00125
F3 -0.01072 0.01110 -0.00947
F4 -0.02275 0.02797 -0.00712
F5 0.00110 0.01217 0.00829
F6 -0.01915 -0.00155 0.00478
F7 0.00526 -0.00133 -0.00046
F8 -0.00121 -0.01332 0.00076
F9 -0.00552 -0.00279 0.00009
F10 0.00727 0.00366 0.00159
F11 -0.00090 0.01112 -0.01187
F12 0.00512 0.01163 0.00555
F13 -0.00204 -0.00316 0.00439
F14 0.00563 0.00578 0.00463
F15 -0.00283 0.00277 0.00724
F16 -0.02554 -0.01516 0.01383
F17 0.00163 -0.00549 0.00241
F18 -0.00268 0.00127 0.00209
F19 0.01150 -0.00715 0.00566
F20 -0.00671 -0.00399 -0.00817
F21 -0.00447 -0.01068 -0.00428
F22 0.00068 -0.00117 -0.00090
F23 -0.00410 0.03394 -0.01847
F24 -0.00862 0.00001 -0.00026
F25 0.00250 -0.01608 -0.00455
F26 -0.00467 0.00277 0.00304
F27 0.00887 -0.00943 0.02468
F28 0.00140 -0.00254 -0.00080
F29 -0.00194 -0.00398 -0.00913
F30 -0.00029 -0.02691 -0.02050
F31 0.00262 0.00306 -0.00596
F32 0.00285 0.00308 -0.00413
Ge1 0.00789 -0.02000 0.01035
Ge2 -0.02312 -0.01616 0.00831
Sb1 -0.00011 0.01505 0.00000
Sb2 -0.00827 0.00838 0.00260
Sb3 0.00446 -0.00156 -0.00459
Bi1 -0.00204 -0.00172 0.00504
Bi2 -0.00835 -0.00026 -0.00707
Bi3 0.01903 0.00236 0.00432

F2 moved by 0.00607 0.01372 0.00016
F1 0.01521 -0.00572 -0.00128
F2 -0.03126 -0.27764 0.06167
F3 -0.00995 0.01133 -0.00902
F4 -0.01578 0.00727 -0.00442
F5 0.00058 0.01125 0.00893
F6 -0.01215 -0.00313 -0.00180
F7 0.00498 -0.00088 -0.00084
F8 -0.00002 -0.01434 0.00200
F9 -0.00441 -0.00224 -0.00111
F10 0.01028 0.00299 0.00630
F11 -0.00027 0.01266 -0.01358
F12 0.00528 0.01197 0.00537
F13 -0.00234 0.01451 0.00892
F14 0.00757 0.01052 0.00579
F15 -0.00097 0.00151 0.00807
F16 0.02124 0.01458 -0.01590
F17 -0.00157 -0.00241 -0.00148
F18 -0.00333 0.00446 0.00273
F19 0.01150 -0.00772 0.00604
F20 -0.00964 0.00713 -0.01686
F21 -0.00357 -0.01175 -0.00443
F22 0.00105 -0.00190 -0.00104
F23 -0.00280 0.03396 -0.01871
F24 -0.00862 0.00046 -0.00005
F25 0.00587 0.04065 0.02869
F26 -0.00429 0.00269 0.00285
F27 0.00837 -0.00882 0.02467
F28 -0.00260 -0.00698 -0.00385
F29 -0.00081 -0.00482 -0.00990
F30 -0.00030 -0.02597 -0.02013
F31 -0.00317 -0.00029 -0.00636
F32 0.00364 0.00553 -0.00545
Ge1 -0.00284 -0.01793 0.01062
Ge2 0.02061 0.17553 -0.07188
Sb1 0.00099 0.01152 0.00069
Sb2 -0.01110 -0.01336 0.00493
Sb3 0.00175 -0.00032 -0.00444
Bi1 -0.00061 -0.00157 0.00827
Bi2 0.01197 0.02747 0.01500
Bi3 0.00150 -0.00019 0.00098

F2 moved by -0.00607 -0.01372 -0.00016
F1 0.01249 -0.01054 -0.00042
F2 0.03554 0.26309 -0.04993
F3 -0.01063 0.01087 -0.00960
F4 0.02026 -0.00358 0.00017
F5 0.00043 0.01451 0.00829
F6 -0.01930 -0.00059 0.00298
F7 0.00496 -0.00178 -0.00010
F8 -0.00064 -0.01220 -0.00043
F9 -0.00532 -0.00361 0.00228
F10 0.01133 0.00534 0.00445
F11 -0.00056 0.01029 -0.01041
F12 0.00499 0.01033 0.00531
F13 -0.00451 -0.01730 0.00063
F14 0.00520 0.00220 0.00383
F15 -0.00227 0.00418 0.00615
F16 -0.02804 -0.01003 0.01362
F17 0.00095 -0.00802 0.00536
F18 -0.00097 -0.00223 0.00123
F19 0.01119 -0.00753 0.00643
F20 -0.00712 -0.01810 0.00116
F21 -0.00396 -0.00867 -0.00350
F22 0.00185 -0.00116 -0.00183
F23 -0.00371 0.03413 -0.01831
F24 -0.00793 -0.00041 -0.00018
F25 -0.01114 -0.04318 -0.02376
F26 -0.00471 0.00311 0.00307
F27 0.00928 -0.00996 0.02475
F28 0.00462 0.00046 0.00150
F29 -0.00187 -0.00283 -0.00794
F30 -0.00026 -0.02757 -0.02077
F31 0.00389 0.00025 0.00639
F32 0.00212 0.00079 -0.00282
Ge1 0.00418 -0.02348 0.01066
Ge2 -0.01601 -0.16794 0.07133
Sb1 -0.00112 0.01719 -0.00063
Sb2 -0.00379 0.02545 0.00205
Sb3 0.00252 -0.00200 -0.00433
Bi1 -0.00315 0.00077 -0.00091
Bi2 -0.00621 -0.02239 -0.02814
Bi3 0.00742 0.00212 0.00236

F2 moved by 0.00635 0.00072 0.01357
F1 0.01388 -0.00830 -0.00181
F2 -0.02352 0.03609 -0.10400
F3 -0.00992 0.01073 -0.00804
F4 0.02273 -0.01575 -0.00562
F5 -0.00260 0.02016 0.01069
F6 -0.02108 -0.00167 -0.00081
F7 0.00450 -0.00135 0.00012
F8 0.00028 -0.01188 -0.00108
F9 -0.00475 -0.00379 0.00316
F10 0.01918 0.00493 0.00669
F11 -0.00029 0.01072 -0.00926
F12 0.00460 0.00936 0.00583
F13 -0.00329 0.00602 0.00382
F14 0.00691 0.00569 0.00383
F15 -0.00103 0.00360 0.00437
F16 -0.01771 -0.00435 -0.00182
F17 -0.00074 -0.00892 0.00261
F18 -0.00179 0.00000 0.00069
F19 0.00822 -0.01179 0.01442
F20 -0.00952 -0.01627 -0.00597
F21 -0.00278 -0.00790 -0.00168
F22 0.00069 -0.00147 0.00001
F23 -0.00283 0.03362 -0.01832
F24 -0.00688 0.00037 0.00065
F25 -0.00218 0.02091 -0.00214
F26 -0.00370 -0.00223 0.01024
F27 0.00884 -0.00898 0.02466
F28 0.01528 0.01013 0.00945
F29 -0.00136 -0.00219 -0.00635
F30 -0.00004 -0.02689 -0.01989
F31 0.00916 -0.01729 0.03324
F32 0.00259 0.00202 -0.00351
Ge1 -0.00243 -0.02306 0.01256
Ge2 0.01255 -0.02846 0.04990
Sb1 -0.00007 0.01161 -0.00472
Sb2 -0.00595 0.00924 0.01193
Sb3 0.00223 0.00118 -0.01536
Bi1 -0.00932 0.00381 -0.00978
Bi2 0.00255 0.00076 0.01013
Bi3 -0.00038 0.00161 0.00114

F2 moved by -0.00635 -0.00072 -0.01357
F1 0.01384 -0.00792 0.00008
F2 0.02769 -0.03991 0.10636
F3 -0.01064 0.01145 -0.01054
F4 -0.01798 0.01958 0.00157
F5 0.00355 0.00580 0.00654
F6 -0.01042 -0.00208 0.00190
F7 0.00547 -0.00129 -0.00107
F8 -0.00093 -0.01462 0.00260
F9 -0.00503 -0.00206 -0.00191
F10 0.00269 0.00344 0.00413
F11 -0.00053 0.01221 -0.01467
F12 0.00567 0.01293 0.00487
F13 -0.00355 -0.00822 0.00604
F14 0.00585 0.00704 0.00579
F15 -0.00220 0.00210 0.00979
F16 0.00989 0.00844 0.00028
F17 0.00016 -0.00153 0.00136
F18 -0.00254 0.00225 0.00326
F19 0.01435 -0.00360 -0.00171
F20 -0.00739 0.00540 -0.00999
F21 -0.00475 -0.01247 -0.00618
F22 0.00219 -0.00160 -0.00283
F23 -0.00366 0.03445 -0.01870
F24 -0.00970 -0.00030 -0.00089
F25 -0.00356 -0.02519 0.00560
F26 -0.00526 0.00786 -0.00415
F27 0.00882 -0.00977 0.02474
F28 -0.01289 -0.01627 -0.01158
F29 -0.00130 -0.00545 -0.01152
F30 -0.00051 -0.02665 -0.02099
F31 -0.00858 0.01777 -0.03407
F32 0.00317 0.00433 -0.00483
Ge1 0.00364 -0.01837 0.00886
Ge2 -0.00687 0.02580 -0.04295
Sb1 -0.00007 0.01704 0.00474
Sb2 -0.00891 0.00263 -0.00477
Sb3 0.00204 -0.00340 0.00629
Bi1 0.00549 -0.00482 0.01710
Bi2 0.00328 0.00470 -0.02070
Bi3 0.00944 0.00031 0.00213

F3 moved by 0.01499 0.00041 -0.00011
F1 0.01536 -0.00835 0.00332
F2 0.00265 -0.00038 0.00248
F3 -0.22628 0.13762 -0.15287
F4 0.00227 0.00198 -0.00214
F5 0.00065 0.01241 0.00850
F6 -0.01563 -0.00182 0.00089
F7 0.00378 -0.00208 -0.00088
F8 -0.00029 -0.01357 0.00075
F9 -0.00453 -0.00247 0.00040
F10 0.01056 0.00413 0.00533
F11 -0.00004 0.01035 -0.01170
F12 0.01171 0.01678 0.01651
F13 0.00263 -0.00132 0.00786
F14 0.00843 0.00386 0.00583
F15 -0.00215 0.00259 0.00678
F16 -0.00332 0.00127 -0.00117
F17 -0.00080 -0.00444 0.00161
F18 -0.00107 0.00028 0.00196
F19 0.01187 -0.01097 0.01069
F20 -0.00773 -0.00445 -0.00691
F21 -0.00815 -0.01290 -0.00477
F22 0.01492 -0.00996 -0.00001
F23 -0.00322 0.03443 -0.01849
F24 -0.00649 -0.00027 -0.00022
F25 -0.00280 -0.00256 0.00204
F26 -0.00945 0.00413 -0.00014
F27 0.00875 -0.00951 0.02402
F28 0.00148 -0.00301 -0.00076
F29 -0.00148 -0.00341 -0.00853
F30 0.00345 -0.02953 -0.02496
F31 0.00043 0.00036 -0.00050
F32 0.00308 0.00262 -0.00266
Ge1 0.00100 -0.02097 0.01043
Ge2 0.00168 -0.00165 0.00405
Sb1 -0.00169 0.01885 0.00382
Sb2 -0.01428 0.00857 -0.00392
Sb3 0.19915 -0.11922 0.12622
Bi1 -0.00115 -0.00473 0.00279
Bi2 0.00330 0.00304 -0.00888
Bi3 0.00341 0.00432 0.00321

F3 moved by -0.01499 -0.00041 0.00011
F1 0.01234 -0.00786 -0.00498
F2 0.00179 -0.00075 0.00216
F3 0.21313 -0.12355 0.14326
F4 0.00232 0.00186 -0.00213
F5 0.00036 0.01340 0.00872
F6 -0.01583 -0.00193 0.00026
F7 0.00617 -0.00056 -0.00007
F8 -0.00036 -0.01296 0.00080
F9 -0.00521 -0.00338 0.00078
F10 0.01111 0.00422 0.00542
F11 -0.00079 0.01259 -0.01228
F12 -0.00159 0.00533 -0.00615
F13 -0.00927 -0.00086 0.00208
F14 0.00437 0.00883 0.00383
F15 -0.00108 0.00309 0.00741
F16 -0.00422 0.00305 -0.00061
F17 0.00020 -0.00592 0.00227
F18 -0.00324 0.00196 0.00200
F19 0.01082 -0.00434 0.00187
F20 -0.00916 -0.00613 -0.00911
F21 0.00073 -0.00758 -0.00311
F22 -0.01258 0.00719 -0.00278
F23 -0.00329 0.03366 -0.01853
F24 -0.01006 0.00032 -0.00003
F25 -0.00284 -0.00186 0.00178
F26 0.00057 0.00151 0.00623
F27 0.00890 -0.00926 0.02539
F28 0.00063 -0.00340 -0.00152
F29 -0.00119 -0.00424 -0.00932
F30 -0.00392 -0.02406 -0.01605
F31 0.00030 -0.00029 0.00049
F32 0.00269 0.00372 -0.00565
Ge1 0.00028 -0.02042 0.01090
Ge2 0.00360 -0.00339 0.00333
Sb1 0.00159 0.00987 -0.00373
Sb2 -0.00065 0.00335 0.01083
Sb3 -0.20211 0.12510 -0.14395
Bi1 -0.00264 0.00388 0.00458
Bi2 0.00252 0.00219 -0.00458
Bi3 0.00559 -0.00236 0.00016

F3 moved by 0.00607 0.01372 0.00016
F1 0.01380 -0.00904 -0.00002
F2 0.00238 -0.00025 0.00203
F3 0.02040 -0.05377 0.02728
F4 0.00365 0.00259 -0.00245
F5 0.00023 0.01376 0.00886
F6 -0.01581 -0.00185 0.00073
F7 0.00408 -0.00079 0.00031
F8 -0.00039 -0.01306 0.00157
F9 -0.00375 -0.00193 -0.00010
F10 0.01079 0.00426 0.00537
F11 -0.00089 0.01224 -0.01255
F12 0.01490 0.01063 0.01622
F13 -0.00190 -0.00189 0.00589
F14 0.00493 0.00757 0.00457
F15 -0.00191 0.00338 0.00836
F16 -0.00495 0.00276 -0.00098
F17 0.00078 0.00232 0.00047
F18 -0.00207 0.00161 0.00232
F19 0.01007 -0.00837 0.00570
F20 -0.00866 -0.00574 -0.00819
F21 -0.01156 0.00897 -0.00532
F22 0.00192 -0.00740 -0.00129
F23 -0.00314 0.03371 -0.01828
F24 -0.00771 0.00031 -0.00008
F25 -0.00283 -0.00134 0.00082
F26 -0.00769 0.00351 -0.00669
F27 0.00880 -0.00949 0.02473
F28 0.00229 -0.00168 -0.00107
F29 -0.00151 -0.00317 -0.00836
F30 -0.00054 -0.02754 -0.02050
F31 0.00101 0.00178 0.00026
F32 0.00279 0.00304 -0.00359
Ge1 0.00052 -0.02078 0.00904
Ge2 0.00216 -0.00752 0.00575
Sb1 0.00153 0.01353 -0.00062
Sb2 -0.00611 0.00763 0.00323
Sb3 -0.03068 0.05435 -0.03904
Bi1 -0.00457 -0.00688 0.00164
Bi2 0.00387 0.00033 -0.00426
Bi3 0.00577 -0.00583 -0.00178

F3 moved by -0.00607 -0.01372 -0.00016
F1 0.01393 -0.00719 -0.00170
F2 0.00206 -0.00089 0.00261
F3 -0.04146 0.07762 -0.04659
F4 0.00093 0.00124 -0.00181
F5 0.00078 0.01205 0.00835
F6 -0.01565 -0.00190 0.00043
F7 0.00587 -0.00186 -0.00127
F8 -0.00026 -0.01347 -0.00001
F9 -0.00599 -0.00391 0.00127
F10 0.01088 0.00408 0.00538
F11 0.00006 0.01072 -0.01144
F12 -0.00477 0.01173 -0.00572
F13 -0.00491 -0.00029 0.00395
F14 0.00785 0.00517 0.00508
F15 -0.00133 0.00230 0.00585
F16 -0.00257 0.00153 -0.00080
F17 -0.00144 -0.01300 0.00345
F18 -0.00226 0.00066 0.00165
F19 0.01261 -0.00697 0.00689
F20 -0.00823 -0.00485 -0.00784
F21 0.00380 -0.02887 -0.00268
F22 0.00106 0.00430 -0.00154
F23 -0.00336 0.03436 -0.01874
F24 -0.00886 -0.00025 -0.00016
F25 -0.00281 -0.00309 0.00302
F26 -0.00131 0.00214 0.01265
F27 0.00885 -0.00927 0.02468
F28 -0.00017 -0.00473 -0.00122
F29 -0.00116 -0.00448 -0.00948
F30 -0.00004 -0.02599 -0.02038
F31 -0.00028 -0.00173 -0.00029
F32 0.00298 0.00331 -0.00471
Ge1 0.00077 -0.02060 0.01227
Ge2 0.00309 0.00257 0.00159
Sb1 -0.00167 0.01514 0.00070
Sb2 -0.00882 0.00422 0.00376
Sb3 0.03578 -0.05840 0.03112
Bi1 0.00080 0.00599 0.00578
Bi2 0.00197 0.00491 -0.00918
Bi3 0.00327 0.00770 0.00508

F3 moved by 0.00635 0.00072 0.01357
F1 0.01907 -0.00883 0.00808
F2 0.00256 -0.00027 0.00353
F3 -0.23011 0.15560 -0.21003
F4 0.00241 0.00192 -0.00212
F5 0.00072 0.01226 0.00854
F6 -0.01442 -0.00157 0.00135
F7 0.00386 -0.00103 -0.00028
F8 -0.00035 -0.01322 0.00114
F9 -0.00420 -0.00242 -0.00049
F10 0.00951 0.00397 0.00614
F11 -0.00035 0.01132 -0.01275
F12 0.01791 0.01749 0.01519
F13 0.00191 -0.00129 0.00710
F14 0.00883 0.00324 0.00570
F15 -0.00223 0.00414 0.00849
F16 -0.00358 0.00159 -0.00107
F17 -0.00089 -0.00618 0.00098
F18 -0.00129 0.00029 0.00223
F19 0.01348 -0.01113 0.00892
F20 -0.00696 -0.00348 -0.00560
F21 -0.00577 -0.01210 -0.00889
F22 0.00235 -0.00317 -0.00600
F23 -0.00345 0.03432 -0.01776
F24 -0.00728 0.00010 0.00016
F25 -0.00295 -0.00332 0.00343
F26 -0.00372 -0.00796 0.01919
F27 0.00866 -0.00956 0.02527
F28 0.00132 -0.00354 -0.00078
F29 -0.00162 -0.00334 -0.00821
F30 -0.00105 -0.02672 -0.02108
F31 0.00005 0.00009 -0.00122
F32 0.00333 0.00214 -0.00165
Ge1 0.00161 -0.02161 0.00685
Ge2 0.00215 -0.00078 0.00343
Sb1 0.00037 0.01508 0.00070
Sb2 -0.01756 0.00939 -0.00568
Sb3 0.20509 -0.13529 0.17305
Bi1 -0.00140 -0.00557 0.00410
Bi2 0.00083 0.00662 -0.01470
Bi3 0.00316 0.00283 0.00472

F3 moved by -0.00635 -0.00072 -0.01357
F1 0.00879 -0.00739 -0.00941
F2 0.00189 -0.00086 0.00109
F3 0.22288 -0.14465 0.19985
F4 0.00218 0.00192 -0.00216
F5 0.00029 0.01357 0.00869
F6 -0.01706 -0.00218 -0.00019
F7 0.00610 -0.00162 -0.00065
F8 -0.00030 -0.01330 0.00040
F9 -0.00554 -0.00343 0.00167
F10 0.01217 0.00438 0.00460
F11 -0.00047 0.01163 -0.01123
F12 -0.00815 0.00451 -0.00488
F13 -0.00861 -0.00087 0.00276
F14 0.00399 0.00942 0.00395
F15 -0.00100 0.00156 0.00570
F16 -0.00395 0.00271 -0.00072
F17 0.00029 -0.00416 0.00289
F18 -0.00302 0.00196 0.00173
F19 0.00920 -0.00419 0.00369
F20 -0.00992 -0.00710 -0.01044
F21 -0.00166 -0.00840 0.00105
F22 0.00058 0.00006 0.00332
F23 -0.00306 0.03376 -0.01926
F24 -0.00931 -0.00004 -0.00040
F25 -0.00269 -0.00109 0.00037
F26 -0.00515 0.01401 -0.01372
F27 0.00899 -0.00921 0.02416
F28 0.00080 -0.00285 -0.00150
F29 -0.00105 -0.00430 -0.00964
F30 0.00046 -0.02680 -0.01977
F31 0.00069 -0.00003 0.00122
F32 0.00245 0.00418 -0.00664
Ge1 -0.00032 -0.01980 0.01448
Ge2 0.00312 -0.00424 0.00399
Sb1 -0.00046 0.01357 -0.00070
Sb2 0.00256 0.00255 0.01267
Sb3 -0.21416 0.14432 -0.19021
Bi1 -0.00241 0.00475 0.00324
Bi2 0.00504 -0.00148 0.00133
Bi3 0.00585 -0.00086 -0.00132

F4 moved by 0.01499 0.00041 -0.00011
F1 0.01391 -0.00904 -0.00135
F2 0.02738 -0.03173 0.01431
F3 -0.01035 0.01263 -0.00923
F4 -0.22028 0.02981 0.02585
F5 -0.00095 0.01523 0.01135
F6 -0.02080 0.00018 -0.00289
F7 0.00693 -0.00148 -0.00076
F8 0.00369 -0.00999 -0.00652
F9 -0.01062 -0.00769 0.01457
F10 0.01593 0.00424 0.00504
F11 0.00311 0.00558 0.00130
F12 0.00487 0.01208 0.00538
F13 -0.00359 -0.00416 0.00551
F14 0.01324 -0.00517 -0.00123
F15 0.00084 0.00732 0.00178
F16 0.02708 0.00435 -0.00377
F17 0.01501 0.00986 -0.01963
F18 0.00244 -0.00652 -0.00088
F19 0.01099 -0.00796 0.00843
F20 -0.00886 -0.00936 -0.00873
F21 -0.00442 -0.00283 0.00018
F22 0.00204 -0.00087 -0.00120
F23 -0.00295 0.03421 -0.01945
F24 -0.01003 0.00025 0.00108
F25 0.03214 -0.00034 0.02787
F26 -0.00448 0.00203 0.00555
F27 0.00857 -0.00919 0.02490
F28 0.00147 -0.00248 0.00059
F29 -0.00063 -0.00398 -0.01221
F30 -0.00004 -0.02779 -0.02010
F31 0.00360 -0.00402 -0.02433
F32 0.00369 0.00348 -0.00681
Ge1 -0.00244 -0.02615 0.02196
Ge2 0.09222 -0.00471 -0.01609
Sb1 -0.00068 0.01673 -0.00759
Sb2 -0.00886 0.01799 0.00897
Sb3 0.00091 -0.00768 -0.00847
Bi1 0.00759 -0.00605 0.01091
Bi2 0.00512 0.01011 -0.02586
Bi3 0.00720 0.00310 0.00158

F4 moved by -0.01499 -0.00041 0.00011
F1 0.01381 -0.00716 -0.00035
F2 -0.02274 0.02978 -0.00949
F3 -0.01022 0.00955 -0.00938
F4 0.21246 -0.02439 -0.02459
F5 0.00195 0.01055 0.00580
F6 -0.01055 -0.00386 0.00393
F7 0.00299 -0.00117 -0.00020
F8 -0.00448 -0.01659 0.00825
F9 0.00108 0.00182 -0.01333
F10 0.00570 0.00409 0.00573
F11 -0.00398 0.01750 -0.02557
F12 0.00540 0.01020 0.00530
F13 -0.00325 0.00201 0.00432
F14 -0.00055 0.01814 0.01099
F15 -0.00410 -0.00175 0.01251
F16 -0.03507 -0.00013 0.00199
F17 -0.01555 -0.01987 0.02315
F18 -0.00676 0.00891 0.00489
F19 0.01166 -0.00734 0.00409
F20 -0.00804 -0.00123 -0.00730
F21 -0.00307 -0.01768 -0.00813
F22 0.00087 -0.00222 -0.00166
F23 -0.00354 0.03388 -0.01756
F24 -0.00651 -0.00019 -0.00133
F25 -0.03677 -0.00384 -0.02317
F26 -0.00450 0.00371 0.00042
F27 0.00909 -0.00959 0.02450
F28 0.00065 -0.00392 -0.00286
F29 -0.00204 -0.00366 -0.00560
F30 -0.00052 -0.02573 -0.02079
F31 -0.00312 0.00400 0.02428
F32 0.00208 0.00287 -0.00147
Ge1 0.00356 -0.01519 -0.00076
Ge2 -0.07126 -0.00190 0.01829
Sb1 0.00055 0.01192 0.00784
Sb2 -0.00608 -0.00624 -0.00201
Sb3 0.00335 0.00546 -0.00036
Bi1 -0.01135 0.00526 -0.00372
Bi2 0.00094 -0.00492 0.01255
Bi3 -0.00207 -0.00112 0.00077

F4 moved by 0.00607 0.01372 0.00016
F1 0.01383 -0.00783 -0.00110
F2 -0.01127 0.00294 -0.00037
F3 -0.01027 0.01236 -0.00933
F4 -0.05938 -0.04188 0.01450
F5 0.00024 0.01297 0.00994
F6 -0.01613 0.00101 -0.00583
F7 0.00586 -0.00134 -0.00073
F8 0.00112 -0.01324 -0.00161
F9 -0.01057 -0.00344 -0.00430
F10 0.01265 0.00386 0.00494
F11 0.00085 0.00904 -0.00660
F12 0.00512 0.01212 0.00524
F13 -0.00378 -0.00092 0.00470
F14 0.00935 0.00087 0.00178
F15 0.00190 0.00446 0.00444
F16 0.00659 0.00144 -0.00166
F17 0.01669 0.00409 -0.01727
F18 -0.00583 0.00253 0.00214
F19 0.01124 -0.00743 0.00683
F20 -0.00861 -0.00538 -0.00828
F21 -0.00295 -0.00756 -0.00229
F22 0.00166 -0.00084 -0.00133
F23 -0.00290 0.03465 -0.01920
F24 -0.00895 0.00020 0.00013
F25 0.01757 -0.00626 0.01635
F26 -0.00447 0.00293 0.00377
F27 0.00878 -0.00913 0.02522
F28 0.00021 -0.00443 -0.00125
F29 -0.00070 -0.00464 -0.01031
F30 -0.00018 -0.02686 -0.02020
F31 -0.00388 -0.00438 0.00174
F32 0.00289 0.00344 -0.00486
Ge1 -0.00276 -0.02163 0.01673
Ge2 0.02599 0.02173 0.00024
Sb1 -0.00039 0.01496 -0.00362
Sb2 -0.00515 0.00623 0.00551
Sb3 0.00130 -0.00647 -0.00603
Bi1 0.00047 0.00212 0.00922
Bi2 0.00591 0.00932 -0.00906
Bi3 0.00795 0.01041 0.00178

F4 moved by -0.00607 -0.01372 -0.00016
F1 0.01391 -0.00839 -0.00061
F2 0.01572 -0.00391 0.00494
F3 -0.01029 0.00983 -0.00928
F4 0.06292 0.04582 -0.01880
F5 0.00077 0.01284 0.00727
F6 -0.01532 -0.00480 0.00714
F7 0.00409 -0.00131 -0.00022
F8 -0.00180 -0.01327 0.00320
F9 0.00085 -0.00248 0.00552
F10 0.00899 0.00448 0.00582
F11 -0.00168 0.01393 -0.01743
F12 0.00515 0.01017 0.00544
F13 -0.00307 -0.00124 0.00513
F14 0.00339 0.01193 0.00788
F15 -0.00528 0.00115 0.00983
F16 -0.01419 0.00284 -0.00012
F17 -0.01685 -0.01424 0.02065
F18 0.00148 -0.00023 0.00185
F19 0.01142 -0.00786 0.00570
F20 -0.00829 -0.00520 -0.00776
F21 -0.00462 -0.01288 -0.00565
F22 0.00124 -0.00223 -0.00153
F23 -0.00361 0.03343 -0.01781
F24 -0.00760 -0.00014 -0.00037
F25 -0.02290 0.00173 -0.01229
F26 -0.00451 0.00281 0.00220
F27 0.00887 -0.00964 0.02419
F28 0.00190 -0.00198 -0.00104
F29 -0.00198 -0.00299 -0.00751
F30 -0.00038 -0.02668 -0.02069
F31 0.00453 0.00449 -0.00152
F32 0.00288 0.00291 -0.00343
Ge1 0.00405 -0.01977 0.00449
Ge2 -0.02003 -0.02713 0.00691
Sb1 0.00025 0.01373 0.00370
Sb2 -0.00977 0.00560 0.00150
Sb3 0.00298 0.00422 -0.00279
Bi1 -0.00423 -0.00292 -0.00190
Bi2 -0.00003 -0.00411 -0.00422
Bi3 0.00105 -0.00848 0.00162

F4 moved by 0.00635 0.00072 0.01357
F1 0.01407 -0.00888 -0.00130
F2 0.01640 -0.01722 0.00141
F3 -0.01030 0.01145 -0.00924
F4 -0.06557 0.01875 -0.07655
F5 0.00023 0.01522 0.01180
F6 -0.02089 -0.00695 0.00674
F7 0.00455 -0.00161 0.00020
F8 -0.00233 -0.01222 -0.00258
F9 -0.00015 -0.01291 0.02073
F10 0.01356 0.00398 0.00548
F11 0.00137 0.00911 -0.00571
F12 0.00483 0.01052 0.00541
F13 -0.00370 -0.00216 0.00450
F14 0.00951 -0.00028 0.00105
F15 -0.00190 0.00445 0.00364
F16 0.00889 0.00359 -0.00343
F17 -0.00293 -0.00568 -0.00343
F18 -0.00288 -0.00003 0.00065
F19 0.01128 -0.00821 0.00831
F20 -0.00875 -0.00725 -0.00846
F21 -0.00320 -0.00685 -0.00221
F22 0.00177 -0.00129 -0.00147
F23 -0.00366 0.03359 -0.01834
F24 -0.00738 -0.00007 0.00148
F25 0.02796 -0.00019 0.01647
F26 -0.00446 0.00203 0.00516
F27 0.00878 -0.00912 0.02560
F28 0.00306 -0.00128 0.00159
F29 -0.00203 -0.00238 -0.00747
F30 -0.00011 -0.02724 -0.01994
F31 -0.01125 0.00399 0.01130
F32 0.00292 0.00274 -0.00394
Ge1 0.00411 -0.02144 0.01217
Ge2 0.00057 0.00137 0.03446
Sb1 -0.00100 0.01372 -0.00767
Sb2 -0.00603 0.01135 0.00678
Sb3 0.00129 -0.00328 -0.00727
Bi1 0.00222 0.00018 -0.00390
Bi2 -0.00166 0.00957 -0.02103
Bi3 0.02282 0.00093 0.01901

F4 moved by -0.00635 -0.00072 -0.01357
F1 0.01366 -0.00734 -0.00041
F2 -0.01201 0.01600 0.00296
F3 -0.01026 0.01073 -0.00937
F4 0.07145 -0.01533 0.07262
F5 0.00079 0.01061 0.00544
F6 -0.01067 0.00306 -0.00545
F7 0.00539 -0.00103 -0.00114
F8 0.00169 -0.01432 0.00419
F9 -0.00980 0.00759 -0.02034
F10 0.00811 0.00436 0.00527
F11 -0.00222 0.01386 -0.01832
F12 0.00545 0.01177 0.00527
F13 -0.00315 0.00000 0.00534
F14 0.00322 0.01313 0.00862
F15 -0.00131 0.00122 0.01058
F16 -0.01663 0.00069 0.00163
F17 0.00215 -0.00484 0.00752
F18 -0.00141 0.00229 0.00332
F19 0.01138 -0.00709 0.00423
F20 -0.00815 -0.00334 -0.00759
F21 -0.00435 -0.01361 -0.00573
F22 0.00114 -0.00178 -0.00139
F23 -0.00285 0.03449 -0.01867
F24 -0.00918 0.00014 -0.00173
F25 -0.03266 -0.00405 -0.01237
F26 -0.00453 0.00371 0.00083
F27 0.00887 -0.00965 0.02381
F28 -0.00093 -0.00511 -0.00387
F29 -0.00065 -0.00526 -0.01036
F30 -0.00046 -0.02630 -0.02095
F31 0.01223 -0.00404 -0.01133
F32 0.00286 0.00360 -0.00435
Ge1 -0.00282 -0.01995 0.00913
Ge2 0.00469 -0.00639 -0.02687
Sb1 0.00090 0.01493 0.00775
Sb2 -0.00889 0.00047 0.00022
Sb3 0.00297 0.00105 -0.00158
Bi1 -0.00615 -0.00099 0.01118
Bi2 0.00748 -0.00428 0.00765
Bi3 -0.01534 0.00101 -0.01576

F5 moved by 0.01499 0.00041 -0.00011
F1 0.01369 -0.00815 -0.00096
F2 0.00161 -0.00023 -0.00063
F3 -0.01014 0.01075 -0.00913
F4 0.00087 0.00224 -0.00176
F5 -0.05795 0.01537 0.00648
F6 -0.01574 0.00539 0.00377
F7 0.01853 -0.01259 -0.01091
F8 0.00080 -0.01230 0.00149
F9 -0.00471 -0.00309 0.00065
F10 0.01616 0.00454 0.00492
F11 -0.00645 0.01256 -0.01422
F12 0.00569 0.01094 0.00533
F13 -0.00339 -0.00139 0.00467
F14 0.00673 0.00638 0.00471
F15 -0.00118 0.00318 0.00710
F16 -0.00265 0.00210 -0.00186
F17 -0.00027 -0.00467 0.00120
F18 -0.00137 0.00050 0.00214
F19 0.01040 -0.00721 0.00672
F20 -0.00889 -0.01002 -0.01015
F21 -0.00399 -0.00999 -0.00355
F22 0.00147 -0.00160 -0.00143
F23 -0.00299 0.03393 -0.01841
F24 -0.00140 0.01218 0.00641
F25 -0.00008 -0.00433 -0.00723
F26 -0.00452 0.00117 0.00566
F27 0.00473 -0.01603 0.02642
F28 0.01478 -0.00517 0.00417
F29 0.00095 -0.00300 -0.00885
F30 -0.00153 -0.02746 -0.02097
F31 0.00040 0.00022 -0.00028
F32 0.00368 0.00273 -0.00387
Ge1 -0.00422 -0.02348 0.00922
Ge2 0.00459 -0.00326 0.00795
Sb1 0.02763 0.02832 0.00930
Sb2 -0.00818 0.00871 0.00444
Sb3 0.00300 0.00003 -0.00559
Bi1 -0.01453 -0.00427 0.00298
Bi2 0.01387 -0.00295 -0.00699
Bi3 0.00463 0.00000 0.00103

F5 moved by -0.01499 -0.00041 0.00011
F1 0.01403 -0.00807 -0.00075
F2 0.00283 -0.00090 0.00524
F3 -0.01042 0.01144 -0.00947
F4 0.00370 0.00160 -0.00251
F5 0.05875 0.01216 0.01152
F6 -0.01574 -0.00923 -0.00266
F7 -0.00884 0.01029 0.01023
F8 -0.00146 -0.01423 0.00002
F9 -0.00505 -0.00275 0.00054
F10 0.00552 0.00381 0.00582
F11 0.00560 0.01033 -0.01003
F12 0.00458 0.01137 0.00536
F13 -0.00346 -0.00079 0.00517
F14 0.00604 0.00636 0.00491
F15 -0.00205 0.00251 0.00709
F16 -0.00485 0.00220 0.00006
F17 -0.00034 -0.00573 0.00268
F18 -0.00295 0.00176 0.00182
F19 0.01225 -0.00808 0.00583
F20 -0.00801 -0.00062 -0.00591
F21 -0.00354 -0.01041 -0.00435
F22 0.00144 -0.00147 -0.00142
F23 -0.00352 0.03413 -0.01860
F24 -0.01501 -0.01177 -0.00651
F25 -0.00549 -0.00012 0.01082
F26 -0.00446 0.00456 0.00034
F27 0.01300 -0.00286 0.02298
F28 -0.01219 -0.00136 -0.00625
F29 -0.00365 -0.00467 -0.00900
F30 0.00098 -0.02613 -0.01997
F31 0.00034 -0.00015 0.00027
F32 0.00208 0.00362 -0.00444
Ge1 0.00551 -0.01786 0.01212
Ge2 0.00069 -0.00173 -0.00056
Sb1 -0.02809 -0.00104 -0.00994
Sb2 -0.00670 0.00319 0.00261
Sb3 0.00127 -0.00231 -0.00328
Bi1 0.01077 0.00331 0.00436
Bi2 -0.00796 0.00776 -0.00653
Bi3 0.00444 0.00187 0.00241

F5 moved by 0.00607 0.01372 0.00016
F1 0.01451 -0.00713 -0.00092
F2 0.00275 -0.00244 0.00805
F3 -0.01070 0.01202 -0.00972
F4 0.00391 0.00115 -0.00060
F5 -0.01592 -0.20772 -0.09196
F6 -0.00436 0.01352 0.00771
F7 -0.00518 -0.00321 0.00330
F8 0.00030 -0.01528 0.00365
F9 -0.00463 -0.00415 0.00276
F10 -0.00170 0.00359 0.00654
F11 -0.00040 0.00546 0.00190
F12 0.00583 0.01391 0.00602
F13 -0.00337 -0.00052 0.00565
F14 0.00642 0.00610 0.00504
F15 -0.00125 0.00234 0.00986
F16 -0.00495 0.00137 0.00018
F17 -0.00031 -0.00624 0.00329
F18 -0.00290 0.00114 0.00178
F19 0.01031 -0.00332 0.00239
F20 -0.00785 0.00370 -0.00416
F21 -0.00409 -0.01118 -0.00481
F22 0.00155 -0.00079 -0.00210
F23 -0.00234 0.03835 -0.01992
F24 0.01172 0.01038 0.00897
F25 -0.00343 -0.00526 0.00366
F26 -0.00554 0.00651 -0.00227
F27 0.00273 0.01311 0.02077
F28 -0.00251 -0.00989 -0.00430
F29 0.00069 -0.00527 -0.01082
F30 -0.00066 -0.02219 -0.01573
F31 0.00093 -0.00135 0.00199
F32 0.00375 0.00416 -0.00600
Ge1 -0.00450 -0.02442 0.01100
Ge2 0.00310 0.00178 -0.00230
Sb1 0.00658 0.18390 0.07340
Sb2 -0.00839 0.00078 0.00287
Sb3 0.00331 -0.00753 0.00060
Bi1 -0.00542 0.01046 0.00185
Bi2 0.01995 -0.00242 -0.01085
Bi3 0.00205 0.00661 -0.00675

F5 moved by -0.00607 -0.01372 -0.00016
F1 0.01322 -0.00911 -0.00080
F2 0.00169 0.00136 -0.00347
F3 -0.00986 0.01016 -0.00888
F4 0.00068 0.00270 -0.00366
F5 0.01813 0.22200 0.10201
F6 -0.02751 -0.01796 -0.00694
F7 0.01511 0.00037 -0.00431
F8 -0.00095 -0.01119 -0.00212
F9 -0.00512 -0.00171 -0.00158
F10 0.02355 0.00479 0.00418
F11 -0.00049 0.01726 -0.02603
F12 0.00445 0.00836 0.00467
F13 -0.00348 -0.00166 0.00418
F14 0.00635 0.00663 0.00459
F15 -0.00198 0.00337 0.00429
F16 -0.00258 0.00295 -0.00196
F17 -0.00029 -0.00416 0.00061
F18 -0.00141 0.00110 0.00218
F19 0.01236 -0.01207 0.01022
F20 -0.00907 -0.01437 -0.01191
F21 -0.00344 -0.00920 -0.00309
F22 0.00135 -0.00228 -0.00075
F23 -0.00417 0.02971 -0.01708
F24 -0.02763 -0.00996 -0.00896
F25 -0.00227 0.00092 0.00028
F26 -0.00344 -0.00079 0.00830
F27 0.01467 -0.03123 0.02837
F28 0.00449 0.00356 0.00199
F29 -0.00339 -0.00235 -0.00700
F30 0.00008 -0.03141 -0.02517
F31 -0.00020 0.00141 -0.00200
F32 0.00202 0.00216 -0.00230
Ge1 0.00582 -0.01707 0.01031
Ge2 0.00215 -0.00686 0.00963
Sb1 -0.00780 -0.14288 -0.06550
Sb2 -0.00650 0.01119 0.00419
Sb3 0.00093 0.00527 -0.00950
Bi1 0.00158 -0.01127 0.00552
Bi2 -0.01405 0.00702 -0.00266
Bi3 0.00700 -0.00476 0.01015

F5 moved by 0.00635 0.00072 0.01357
F1 0.01385 -0.00767 -0.00075
F2 0.00230 -0.00035 0.00331
F3 -0.01035 0.01129 -0.00929
F4 0.00432 0.00219 0.00005
F5 -0.02409 -0.09192 -0.10044
F6 -0.00977 0.00855 0.00368
F7 0.00147 -0.00087 -0.00322
F8 0.00050 -0.01365 0.00345
F9 -0.00376 -0.00346 0.00197
F10 0.00714 0.00383 0.00558
F11 0.00077 0.01945 0.02322
F12 0.00558 0.01219 0.00569
F13 -0.00333 -0.00101 0.00558
F14 0.00645 0.00679 0.00576
F15 -0.00130 0.00212 0.00918
F16 -0.00534 0.00199 0.00080
F17 -0.00033 -0.00575 0.00364
F18 -0.00150 0.00125 0.00251
F19 0.01159 -0.00820 0.00520
F20 -0.00796 -0.00285 -0.00683
F21 -0.00382 -0.01101 -0.00391
F22 0.00135 -0.00145 -0.00124
F23 -0.00290 0.03517 -0.01927
F24 0.00084 0.00866 0.00110
F25 -0.00818 -0.00024 0.01002
F26 -0.00456 0.00428 0.00022
F27 0.00789 -0.01827 0.02063
F28 0.00834 -0.00777 -0.00168
F29 0.00005 -0.00493 -0.01054
F30 -0.00081 -0.02376 -0.01980
F31 0.00063 -0.00040 0.00139
F32 0.00354 0.00370 -0.00539
Ge1 -0.00374 -0.02214 0.01132
Ge2 0.00365 -0.00322 -0.00388
Sb1 0.00995 0.10563 0.07310
Sb2 -0.00910 0.00426 0.00232
Sb3 0.00158 -0.00169 -0.00349
Bi1 -0.00693 0.00207 0.00296
Bi2 0.01620 -0.00713 -0.00253
Bi3 -0.00021 0.00435 -0.01042

F5 moved by -0.00635 -0.00072 -0.01357
F1 0.01388 -0.00856 -0.00096
F2 0.00215 -0.00080 0.00137
F3 -0.01021 0.01090 -0.00932
F4 0.00029 0.00163 -0.00437
F5 0.02576 0.11361 0.11602
F6 -0.02182 -0.01260 -0.00257
F7 0.00851 -0.00184 0.00220
F8 -0.00118 -0.01288 -0.00189
F9 -0.00596 -0.00238 -0.00082
F10 0.01450 0.00451 0.00517
F11 -0.00165 0.00382 -0.04588
F12 0.00470 0.01011 0.00499
F13 -0.00352 -0.00116 0.00426
F14 0.00632 0.00598 0.00388
F15 -0.00194 0.00355 0.00503
F16 -0.00221 0.00230 -0.00259
F17 -0.00028 -0.00464 0.00024
F18 -0.00283 0.00103 0.00146
F19 0.01106 -0.00709 0.00734
F20 -0.00892 -0.00770 -0.00918
F21 -0.00372 -0.00942 -0.00401
F22 0.00155 -0.00162 -0.00162
F23 -0.00362 0.03289 -0.01774
F24 -0.01723 -0.00842 -0.00139
F25 0.00270 -0.00418 -0.00628
F26 -0.00443 0.00145 0.00576
F27 0.00979 -0.00053 0.02877
F28 -0.00604 0.00132 -0.00059
F29 -0.00272 -0.00272 -0.00729
F30 0.00024 -0.02981 -0.02114
F31 0.00010 0.00045 -0.00142
F32 0.00223 0.00265 -0.00291
Ge1 0.00509 -0.01922 0.00997
Ge2 0.00159 -0.00173 0.01128
Sb1 -0.01082 -0.07306 -0.07222
Sb2 -0.00580 0.00758 0.00466
Sb3 0.00269 -0.00058 -0.00533
Bi1 0.00311 -0.00297 0.00445
Bi2 -0.01059 0.01252 -0.01103
Bi3 0.00921 -0.00241 0.01371

F6 moved by 0.01499 0.00041 -0.00011
F1 0.01185 -0.00866 -0.00092
F2 0.00550 0.00198 -0.00531
F3 -0.01017 0.01094 -0.00787
F4 -0.00290 0.00389 -0.00562
F5 0.00031 0.02599 0.01494
F6 -0.29284 -0.03571 -0.00916
F7 0.00521 -0.00114 -0.00060
F8 0.02082 -0.03341 0.01546
F9 -0.00639 -0.00311 0.00208
F10 0.05550 0.00271 -0.00023
F11 0.00015 0.01112 -0.00880
F12 0.00426 0.00961 0.00553
F13 -0.00369 -0.00203 0.00456
F14 0.00733 0.00503 0.00481
F15 0.02291 0.00458 0.03875
F16 -0.00021 0.00233 -0.00193
F17 -0.00043 -0.00502 0.00107
F18 -0.00193 -0.00143 0.00160
F19 0.01187 -0.01057 0.01470
F20 -0.00950 -0.01163 -0.01130
F21 -0.00366 -0.00755 -0.00001
F22 0.00138 -0.00135 0.00047
F23 0.02027 0.05803 -0.02918
F24 -0.00751 0.00184 0.00021
F25 -0.00320 0.00181 -0.00488
F26 -0.00440 -0.00313 0.01211
F27 0.00938 -0.00672 0.02409
F28 0.01645 0.01292 0.01441
F29 0.01920 -0.01802 -0.02914
F30 0.00038 -0.02565 -0.02093
F31 0.00019 -0.00003 -0.00261
F32 0.00294 0.00125 -0.00434
Ge1 0.13149 -0.00156 -0.00028
Ge2 0.00259 -0.00657 0.01384
Sb1 0.00002 0.00466 -0.00250
Sb2 -0.00529 0.01465 0.00616
Sb3 0.00375 0.00014 -0.01527
Bi1 -0.01265 0.00143 0.00661
Bi2 0.00332 -0.00161 -0.00505
Bi3 0.00770 0.00999 -0.01549

F6 moved by -0.01499 -0.00041 0.00011
F1 0.01581 -0.00747 -0.00075
F2 -0.00098 -0.00310 0.00974
F3 -0.01039 0.01124 -0.01071
F4 0.00736 -0.00013 0.00149
F5 0.00058 -0.00010 0.00231
F6 0.28084 0.03399 0.00873
F7 0.00478 -0.00150 -0.00036
F8 -0.02175 0.00750 -0.01415
F9 -0.00337 -0.00273 -0.00086
F10 -0.03302 0.00558 0.01081
F11 -0.00098 0.01183 -0.01518
F12 0.00600 0.01270 0.00516
F13 -0.00318 -0.00015 0.00528
F14 0.00544 0.00774 0.00483
F15 -0.02635 0.00090 -0.02538
F16 -0.00729 0.00197 0.00012
F17 -0.00019 -0.00539 0.00283
F18 -0.00238 0.00368 0.00235
F19 0.01064 -0.00470 -0.00218
F20 -0.00744 0.00093 -0.00480
F21 -0.00389 -0.01286 -0.00789
F22 0.00153 -0.00172 -0.00334
F23 -0.02685 0.00939 -0.00753
F24 -0.00908 -0.00176 -0.00046
F25 -0.00248 -0.00616 0.00856
F26 -0.00463 0.00874 -0.00592
F27 0.00828 -0.01205 0.02531
F28 -0.01406 -0.01893 -0.01633
F29 -0.02201 0.01058 0.01172
F30 -0.00094 -0.02789 -0.01996
F31 0.00054 0.00009 0.00262
F32 0.00282 0.00511 -0.00399
Ge1 -0.15313 -0.04217 0.02277
Ge2 0.00284 0.00154 -0.00640
Sb1 -0.00014 0.02407 0.00261
Sb2 -0.00945 -0.00280 0.00087
Sb3 0.00065 -0.00244 0.00636
Bi1 0.00873 -0.00243 0.00072
Bi2 0.00596 0.00693 -0.00774
Bi3 0.00120 -0.00804 0.01871

F6 moved by 0.00607 0.01372 0.00016
F1 0.01140 -0.00424 0.00090
F2 0.00322 -0.00070 -0.00036
F3 -0.01019 0.01104 -0.00844
F4 0.00189 0.00485 -0.00946
F5 0.00696 0.03133 0.01834
F6 -0.15970 -0.06815 -0.00188
F7 0.00473 -0.00062 -0.00027
F8 -0.00637 -0.01469 -0.00029
F9 -0.00552 -0.00268 0.00098
F10 0.03269 0.00223 0.00293
F11 -0.00015 0.01163 -0.00980
F12 0.00465 0.01115 0.00538
F13 -0.00400 -0.00123 0.00510
F14 0.00643 0.00712 0.00507
F15 0.01535 -0.00164 0.02778
F16 -0.00248 0.00195 -0.00125
F17 -0.00006 -0.00478 0.00134
F18 -0.00253 0.00097 0.00173
F19 0.00980 -0.00944 0.00665
F20 -0.00995 -0.00834 -0.00962
F21 -0.00401 -0.01013 -0.00251
F22 0.00142 -0.00138 -0.00063
F23 0.02576 0.05521 -0.03034
F24 -0.00701 0.00188 0.00006
F25 -0.00270 -0.00146 -0.00018
F26 -0.00455 -0.00031 0.00787
F27 0.00921 -0.00646 0.02397
F28 0.00677 0.00282 0.00459
F29 0.00129 -0.01131 -0.01318
F30 0.00025 -0.02531 -0.02076
F31 0.00045 -0.00019 -0.00124
F32 0.00247 0.00375 -0.00491
Ge1 0.06898 0.01291 0.00416
Ge2 0.00000 -0.00301 0.00842
Sb1 -0.00079 0.00261 -0.00279
Sb2 -0.00228 0.00409 0.00352
Sb3 0.00420 -0.00090 -0.00878
Bi1 -0.00521 -0.00120 0.00441
Bi2 0.00211 0.00576 -0.00512
Bi3 0.00747 0.00684 -0.00143

F6 moved by -0.00607 -0.01372 -0.00016
F1 0.01634 -0.01207 -0.00266
F2 0.00122 -0.00045 0.00495
F3 -0.01038 0.01115 -0.01017
F4 0.00268 -0.00097 0.00503
F5 -0.00565 -0.00477 -0.00069
F6 0.13264 0.06397 0.00249
F7 0.00519 -0.00204 -0.00067
F8 0.00584 -0.01198 0.00196
F9 -0.00422 -0.00317 0.00020
F10 -0.01082 0.00614 0.00777
F11 -0.00067 0.01130 -0.01412
F12 0.00562 0.01115 0.00530
F13 -0.00285 -0.00095 0.00473
F14 0.00634 0.00561 0.00456
F15 -0.01870 0.00747 -0.01388
F16 -0.00504 0.00235 -0.00053
F17 -0.00055 -0.00562 0.00254
F18 -0.00180 0.00127 0.00223
F19 0.01279 -0.00583 0.00581
F20 -0.00697 -0.00229 -0.00644
F21 -0.00353 -0.01027 -0.00539
F22 0.00149 -0.00169 -0.00223
F23 -0.03321 0.01208 -0.00616
F24 -0.00950 -0.00181 -0.00029
F25 -0.00293 -0.00297 0.00400
F26 -0.00446 0.00601 -0.00180
F27 0.00843 -0.01230 0.02543
F28 -0.00461 -0.00918 -0.00685
F29 -0.00375 0.00360 -0.00480
F30 -0.00081 -0.02824 -0.02012
F31 0.00029 0.00024 0.00120
F32 0.00330 0.00258 -0.00340
Ge1 -0.07211 -0.05359 0.01740
Ge2 0.00527 -0.00197 -0.00100
Sb1 0.00069 0.02603 0.00278
Sb2 -0.01260 0.00781 0.00350
Sb3 0.00012 -0.00141 -0.00010
Bi1 0.00137 0.00039 0.00300
Bi2 0.00400 -0.00069 -0.00824
Bi3 0.00156 -0.00490 0.00462

F6 moved by 0.00635 0.00072 0.01357
F1 0.01238 -0.00627 -0.00067
F2 -0.00017 -0.00026 -0.00044
F3 -0.00994 0.01104 -0.00805
F4 -0.00267 -0.00234 0.00382
F5 0.00350 0.02512 0.01311
F6 -0.14608 -0.01640 -0.06210
F7 0.00493 -0.00108 -0.00039
F8 0.01416 -0.02577 0.00507
F9 -0.00697 -0.00365 0.00360
F10 0.03366 0.00362 0.00103
F11 0.00019 0.01089 -0.00899
F12 0.00494 0.01001 0.00576
F13 -0.00376 -0.00142 0.00504
F14 0.00702 0.00551 0.00472
F15 0.03029 0.00661 0.03618
F16 -0.00187 0.00202 -0.00089
F17 -0.00061 -0.00565 0.00255
F18 -0.00197 -0.00052 0.00149
F19 0.01865 -0.01317 0.02182
F20 -0.00946 -0.00863 -0.01022
F21 -0.00287 -0.00753 -0.00018
F22 0.00131 -0.00152 0.00108
F23 -0.00033 0.03779 -0.02608
F24 -0.00763 0.00093 0.00016
F25 -0.00350 0.00006 -0.00308
F26 -0.00367 0.00021 0.00666
F27 0.00875 -0.00815 0.02402
F28 0.00702 0.00365 0.00562
F29 -0.00631 -0.00334 -0.00999
F30 -0.00005 -0.02647 -0.02041
F31 0.00032 0.00013 0.00097
F32 0.00292 0.00256 -0.00521
Ge1 0.04707 -0.01412 0.02839
Ge2 0.00639 -0.00255 0.00540
Sb1 0.00016 0.00920 -0.00264
Sb2 -0.00493 0.00880 0.00571
Sb3 -0.00086 0.00089 -0.01467
Bi1 -0.00422 -0.00237 0.00168
Bi2 0.01105 0.00220 0.00223
Bi3 0.00315 0.01000 -0.01212

F6 moved by -0.00635 -0.00072 -0.01357
F1 0.01533 -0.00994 -0.00103
F2 0.00457 -0.00087 0.00505
F3 -0.01062 0.01114 -0.01055
F4 0.00733 0.00628 -0.00819
F5 -0.00244 0.00099 0.00416
F6 0.11634 0.01261 0.06292
F7 0.00502 -0.00157 -0.00056
F8 -0.01493 -0.00056 -0.00340
F9 -0.00275 -0.00219 -0.00244
F10 -0.01162 0.00470 0.00970
F11 -0.00102 0.01207 -0.01499
F12 0.00532 0.01224 0.00491
F13 -0.00310 -0.00075 0.00480
F14 0.00575 0.00725 0.00492
F15 -0.03473 -0.00127 -0.02304
F16 -0.00567 0.00229 -0.00090
F17 0.00000 -0.00475 0.00133
F18 -0.00235 0.00279 0.00248
F19 0.00427 -0.00235 -0.00858
F20 -0.00745 -0.00200 -0.00584
F21 -0.00463 -0.01284 -0.00771
F22 0.00158 -0.00157 -0.00391
F23 -0.00589 0.03047 -0.01095
F24 -0.00892 -0.00086 -0.00040
F25 -0.00216 -0.00445 0.00684
F26 -0.00530 0.00551 -0.00066
F27 0.00890 -0.01059 0.02539
F28 -0.00484 -0.00997 -0.00783
F29 0.00378 -0.00442 -0.00802
F30 -0.00051 -0.02706 -0.02048
F31 0.00041 -0.00008 -0.00101
F32 0.00285 0.00378 -0.00309
Ge1 -0.04815 -0.02741 -0.00619
Ge2 -0.00108 -0.00241 0.00200
Sb1 -0.00029 0.01942 0.00271
Sb2 -0.00992 0.00308 0.00129
Sb3 0.00507 -0.00309 0.00581
Bi1 0.00035 0.00155 0.00575
Bi2 -0.00438 0.00304 -0.01570
Bi3 0.00585 -0.00820 0.01543

F7 moved by 0.01499 0.00041 -0.00011
F1 0.01478 -0.00892 -0.00037
F2 0.00193 -0.00041 0.00190
F3 -0.01147 0.01065 -0.00995
F4 0.00426 0.00204 -0.00353
F5 0.01437 -0.00442 -0.00091
F6 -0.01552 -0.00221 0.00044
F7 -0.31964 -0.03449 0.03213
F8 -0.00089 -0.01312 0.00277
F9 0.00970 -0.00461 -0.01446
F10 0.01160 0.00525 0.00575
F11 0.02093 -0.00220 0.00921
F12 0.00979 0.00302 0.00149
F13 -0.00354 -0.00115 0.00615
F14 0.00628 0.00648 0.00629
F15 -0.00177 0.00330 0.00682
F16 -0.00528 0.00217 -0.00074
F17 -0.00051 -0.00341 -0.00237
F18 -0.00326 0.00103 0.00230
F19 0.01159 -0.00901 0.00679
F20 -0.00937 -0.00623 -0.00761
F21 -0.00339 -0.01050 -0.00410
F22 0.00185 -0.00209 -0.00233
F23 -0.00281 0.03706 -0.01900
F24 0.01139 -0.00354 0.00096
F25 -0.00245 -0.00262 0.00016
F26 -0.00554 0.00222 0.00383
F27 0.01799 -0.00278 0.01178
F28 0.01716 0.01080 0.00929
F29 -0.00286 0.00074 -0.00529
F30 0.01168 -0.01667 -0.01540
F31 -0.00219 0.00268 -0.00512
F32 0.00787 0.00016 0.00539
Ge1 0.00168 -0.02647 0.00773
Ge2 0.00467 -0.00400 0.01071
Sb1 0.23804 0.05245 -0.03067
Sb2 -0.00578 0.00988 -0.00440
Sb3 0.00423 0.00632 -0.00137
Bi1 -0.01785 -0.00568 0.00818
Bi2 -0.00542 0.00700 -0.00888
Bi3 -0.00226 0.00131 -0.00360

F7 moved by -0.01499 -0.00041 0.00011
F1 0.01294 -0.00730 -0.00134
F2 0.00252 -0.00073 0.00273
F3 -0.00906 0.01151 -0.00867
F4 0.00034 0.00180 -0.00072
F5 -0.01333 0.02998 0.01794
F6 -0.01598 -0.00154 0.00072
F7 0.30626 0.02917 -0.02991
F8 0.00025 -0.01338 -0.00119
F9 -0.01971 -0.00116 0.01601
F10 0.01009 0.00309 0.00499
F11 -0.02147 0.02481 -0.03271
F12 0.00036 0.01951 0.00930
F13 -0.00331 -0.00103 0.00369
F14 0.00648 0.00627 0.00332
F15 -0.00146 0.00238 0.00740
F16 -0.00225 0.00214 -0.00106
F17 -0.00005 -0.00696 0.00627
F18 -0.00106 0.00124 0.00168
F19 0.01106 -0.00628 0.00575
F20 -0.00751 -0.00438 -0.00841
F21 -0.00416 -0.00994 -0.00382
F22 0.00105 -0.00098 -0.00052
F23 -0.00370 0.03100 -0.01802
F24 -0.02814 0.00365 -0.00123
F25 -0.00319 -0.00179 0.00366
F26 -0.00342 0.00346 0.00215
F27 -0.00047 -0.01583 0.03734
F28 -0.01542 -0.01758 -0.01187
F29 0.00026 -0.00841 -0.01259
F30 -0.01219 -0.03655 -0.02530
F31 0.00301 -0.00267 0.00522
F32 -0.00221 0.00625 -0.01394
Ge1 -0.00042 -0.01493 0.01357
Ge2 0.00054 -0.00105 -0.00337
Sb1 -0.21321 -0.02052 0.02720
Sb2 -0.00918 0.00199 0.01141
Sb3 -0.00010 -0.00854 -0.00745
Bi1 0.01311 0.00437 -0.00063
Bi2 0.01136 -0.00170 -0.00444
Bi3 0.01137 0.00063 0.00681

F7 moved by 0.00607 0.01372 0.00016
F1 0.01432 -0.00858 -0.00056
F2 0.00209 -0.00006 0.00211
F3 -0.01148 0.01177 -0.00898
F4 0.00293 0.00201 -0.00291
F5 -0.00449 0.00890 0.01004
F6 -0.01549 -0.00137 0.00067
F7 -0.15125 -0.05303 0.01949
F8 -0.00040 -0.01310 0.00205
F9 0.00486 -0.00427 -0.01071
F10 0.01101 0.00529 0.00575
F11 -0.00095 0.00374 -0.00844
F12 0.00326 0.00854 0.00505
F13 -0.00347 -0.00126 0.00601
F14 0.00641 0.00556 0.00534
F15 -0.00168 0.00386 0.00682
F16 -0.00437 0.00224 -0.00109
F17 -0.00029 -0.00493 -0.00078
F18 -0.00270 0.00020 0.00175
F19 0.01085 -0.00710 0.00593
F20 -0.00937 -0.00483 -0.00811
F21 -0.00355 -0.00878 -0.00357
F22 0.00145 -0.00128 -0.00171
F23 -0.00286 0.03721 -0.01915
F24 0.00517 -0.00382 0.00079
F25 -0.00277 -0.00226 0.00120
F26 -0.00617 0.00521 0.00312
F27 0.02174 -0.00737 0.01131
F28 0.01094 0.00643 0.00556
F29 -0.00083 0.00081 -0.00578
F30 0.01849 -0.01860 -0.01481
F31 -0.00106 0.00147 -0.00306
F32 0.00434 0.00030 0.00036
Ge1 0.00070 -0.02772 0.00755
Ge2 0.00359 -0.00339 0.00823
Sb1 0.10611 0.05947 -0.01414
Sb2 -0.00586 0.00969 0.00031
Sb3 0.00628 -0.00370 -0.00512
Bi1 -0.00731 0.00343 0.00641
Bi2 0.00071 -0.00119 -0.00836
Bi3 0.00112 0.00049 0.00140

F7 moved by -0.00607 -0.01372 -0.00016
F1 0.01340 -0.00764 -0.00116
F2 0.00235 -0.00107 0.00253
F3 -0.00908 0.01041 -0.00963
F4 0.00164 0.00182 -0.00134
F5 0.00533 0.01706 0.00725
F6 -0.01597 -0.00238 0.00049
F7 0.15629 0.05088 -0.01967
F8 -0.00025 -0.01340 -0.00053
F9 -0.01482 -0.00155 0.01215
F10 0.01064 0.00304 0.00499
F11 -0.00018 0.01930 -0.01573
F12 0.00707 0.01375 0.00562
F13 -0.00338 -0.00092 0.00384
F14 0.00636 0.00719 0.00429
F15 -0.00155 0.00183 0.00737
F16 -0.00316 0.00207 -0.00070
F17 -0.00030 -0.00545 0.00471
F18 -0.00162 0.00207 0.00222
F19 0.01180 -0.00820 0.00661
F20 -0.00751 -0.00577 -0.00792
F21 -0.00398 -0.01164 -0.00434
F22 0.00146 -0.00179 -0.00115
F23 -0.00365 0.03084 -0.01788
F24 -0.02191 0.00391 -0.00106
F25 -0.00287 -0.00216 0.00263
F26 -0.00283 0.00054 0.00286
F27 -0.00397 -0.01143 0.03778
F28 -0.00901 -0.01302 -0.00798
F29 -0.00189 -0.00859 -0.01214
F30 -0.01853 -0.03465 -0.02583
F31 0.00182 -0.00142 0.00309
F32 0.00146 0.00609 -0.00871
Ge1 0.00056 -0.01365 0.01386
Ge2 0.00166 -0.00162 -0.00093
Sb1 -0.10062 -0.03143 0.01344
Sb2 -0.00905 0.00220 0.00669
Sb3 -0.00204 0.00148 -0.00372
Bi1 0.00305 -0.00448 0.00101
Bi2 0.00525 0.00635 -0.00502
Bi3 0.00799 0.00141 0.00198

F7 moved by 0.00635 0.00072 0.01357
F1 0.01432 -0.00859 -0.00014
F2 0.00210 -0.00086 0.00276
F3 -0.01121 0.01190 -0.00924
F4 0.00288 0.00181 -0.00193
F5 -0.00391 0.01388 0.00630
F6 -0.01574 -0.00174 0.00066
F7 -0.10158 -0.00869 -0.02950
F8 -0.00038 -0.01279 0.00290
F9 0.00100 -0.00355 -0.00453
F10 0.01087 0.00434 0.00552
F11 0.02323 -0.00004 0.00086
F12 0.00501 0.00965 0.00385
F13 -0.00335 -0.00127 0.00620
F14 0.00676 0.00718 0.00657
F15 -0.00170 0.00271 0.00789
F16 -0.00420 0.00182 -0.00017
F17 -0.00218 -0.00666 0.00374
F18 -0.00194 0.00157 0.00329
F19 0.01138 -0.00785 0.00591
F20 -0.00826 -0.00612 -0.00737
F21 -0.00367 -0.01023 -0.00387
F22 0.00132 -0.00163 -0.00148
F23 -0.00328 0.03459 -0.01891
F24 -0.00326 -0.00089 -0.00135
F25 -0.00272 -0.00228 0.00270
F26 -0.00481 0.00311 0.00218
F27 -0.00183 -0.01380 0.02661
F28 0.00428 -0.00052 0.00074
F29 -0.00106 -0.00227 -0.00838
F30 0.01116 -0.01886 -0.02139
F31 -0.00084 0.00079 -0.00213
F32 0.00946 0.00172 0.00256
Ge1 0.00069 -0.02296 0.00930
Ge2 0.00416 -0.00040 0.00261
Sb1 0.07644 0.02650 0.01757
Sb2 -0.00911 0.00826 -0.00492
Sb3 0.00415 -0.00107 -0.00264
Bi1 -0.00689 -0.00099 0.01006
Bi2 0.00223 0.00282 -0.00678
Bi3 0.00045 0.00142 -0.00604

F7 moved by -0.00635 -0.00072 -0.01357
F1 0.01339 -0.00762 -0.00157
F2 0.00235 -0.00028 0.00188
F3 -0.00935 0.01029 -0.00937
F4 0.00173 0.00202 -0.00233
F5 0.00481 0.01202 0.01098
F6 -0.01572 -0.00201 0.00050
F7 0.11028 0.00594 0.02946
F8 -0.00027 -0.01375 -0.00135
F9 -0.01077 -0.00228 0.00574
F10 0.01078 0.00399 0.00523
F11 -0.02336 0.02261 -0.02454
F12 0.00529 0.01265 0.00684
F13 -0.00350 -0.00090 0.00364
F14 0.00601 0.00557 0.00306
F15 -0.00153 0.00296 0.00632
F16 -0.00334 0.00248 -0.00161
F17 0.00155 -0.00375 0.00020
F18 -0.00238 0.00070 0.00067
F19 0.01127 -0.00744 0.00663
F20 -0.00863 -0.00445 -0.00867
F21 -0.00387 -0.01020 -0.00405
F22 0.00158 -0.00144 -0.00138
F23 -0.00323 0.03348 -0.01811
F24 -0.01338 0.00096 0.00111
F25 -0.00292 -0.00214 0.00114
F26 -0.00417 0.00263 0.00380
F27 0.01952 -0.00491 0.02282
F28 -0.00217 -0.00587 -0.00304
F29 -0.00162 -0.00540 -0.00947
F30 -0.01152 -0.03445 -0.01952
F31 0.00158 -0.00074 0.00213
F32 -0.00398 0.00467 -0.01111
Ge1 0.00059 -0.01840 0.01200
Ge2 0.00111 -0.00460 0.00474
Sb1 -0.07602 0.00224 -0.01853
Sb2 -0.00579 0.00356 0.01201
Sb3 0.00010 -0.00119 -0.00619
Bi1 0.00337 0.00022 -0.00274
Bi2 0.00365 0.00233 -0.00664
Bi3 0.00857 0.00051 0.00934

F8 moved by 0.01499 0.00041 -0.00011
F1 0.01426 -0.00887 -0.00083
F2 0.00311 -0.00067 0.00262
F3 -0.01025 0.01101 -0.00934
F4 0.00659 0.00171 -0.00633
F5 0.00166 0.01300 0.00897
F6 0.00561 -0.01826 0.00731
F7 0.00440 -0.00116 -0.00027
F8 -0.04772 -0.00074 0.00903
F9 -0.00573 -0.00377 0.00159
F10 0.02899 0.02342 -0.00116
F11 -0.00086 0.01254 -0.01369
F12 0.00512 0.01091 0.00525
F13 -0.00375 -0.00111 0.00488
F14 0.00611 0.00371 0.00742
F15 -0.01077 -0.00155 0.00460
F16 -0.00486 0.00195 0.00016
F17 0.00013 -0.00490 0.00164
F18 -0.00384 0.00689 -0.00012
F19 0.01185 -0.00780 0.00647
F20 -0.00834 -0.00543 -0.00780
F21 -0.00338 -0.01049 -0.00416
F22 0.00135 -0.00162 -0.00143
F23 -0.00488 0.03377 -0.01832
F24 -0.00753 0.00008 -0.00019
F25 -0.00105 -0.00172 0.00264
F26 -0.00413 0.00279 0.00274
F27 0.00889 -0.00909 0.02474
F28 0.00197 -0.00285 -0.00136
F29 -0.00930 -0.00329 -0.00939
F30 -0.00024 -0.02656 -0.02039
F31 0.00053 0.00010 -0.00086
F32 0.00336 -0.00423 -0.00551
Ge1 0.02711 -0.02827 0.01226
Ge2 -0.00248 -0.00276 0.00310
Sb1 -0.00111 0.01226 -0.00040
Sb2 -0.00444 0.00898 0.00167
Sb3 0.00181 -0.00042 -0.00411
Bi1 -0.00095 0.00004 0.00654
Bi2 -0.01247 0.00230 -0.00590
Bi3 0.01521 0.00009 -0.00208

F8 moved by -0.01499 -0.00041 0.00011
F1 0.01345 -0.00735 -0.00089
F2 0.00133 -0.00047 0.00200
F3 -0.01032 0.01119 -0.00927
F4 -0.00182 0.00210 0.00191
F5 -0.00064 0.01283 0.00828
F6 -0.03661 0.01399 -0.00596
F7 0.00556 -0.00149 -0.00067
F8 0.04725 -0.02631 -0.00795
F9 -0.00410 -0.00212 -0.00035
F10 -0.00759 -0.01565 0.01207
F11 0.00006 0.01038 -0.01022
F12 0.00515 0.01138 0.00544
F13 -0.00310 -0.00106 0.00495
F14 0.00664 0.00911 0.00215
F15 0.00744 0.00755 0.00985
F16 -0.00267 0.00234 -0.00198
F17 -0.00073 -0.00549 0.00223
F18 -0.00051 -0.00458 0.00406
F19 0.01081 -0.00750 0.00610
F20 -0.00856 -0.00516 -0.00824
F21 -0.00415 -0.00985 -0.00370
F22 0.00156 -0.00145 -0.00143
F23 -0.00162 0.03433 -0.01871
F24 -0.00903 -0.00001 -0.00004
F25 -0.00462 -0.00271 0.00118
F26 -0.00486 0.00295 0.00326
F27 0.00876 -0.00967 0.02468
F28 0.00016 -0.00354 -0.00089
F29 0.00665 -0.00428 -0.00879
F30 -0.00032 -0.02698 -0.02050
F31 0.00020 -0.00005 0.00081
F32 0.00244 0.01066 -0.00277
Ge1 -0.02610 -0.01225 0.00881
Ge2 0.00773 -0.00221 0.00435
Sb1 0.00097 0.01642 0.00041
Sb2 -0.01044 0.00283 0.00537
Sb3 0.00243 -0.00190 -0.00478
Bi1 -0.00284 -0.00089 0.00079
Bi2 0.01832 0.00292 -0.00756
Bi3 -0.00628 0.00197 0.00602

F8 moved by 0.00607 0.01372 0.00016
F1 0.01204 -0.00601 -0.00077
F2 0.00268 -0.00169 0.00378
F3 -0.01055 0.01140 -0.00916
F4 0.00691 0.00052 -0.00412
F5 0.00192 0.01057 0.00811
F6 -0.02572 -0.00145 -0.00099
F7 0.00489 -0.00116 0.00006
F8 -0.00261 -0.21680 0.01977
F9 -0.00297 -0.00169 -0.00119
F10 0.03978 0.02444 -0.00260
F11 -0.00139 0.01326 -0.01541
F12 0.00520 0.01178 0.00552
F13 -0.00416 0.00079 0.00413
F14 0.00433 0.00881 0.00181
F15 -0.01074 0.03789 0.03982
F16 -0.00628 0.00102 -0.00018
F17 -0.00021 -0.00538 0.00152
F18 -0.00013 0.02015 -0.00661
F19 0.01099 -0.00712 0.00488
F20 -0.00774 -0.00169 -0.00648
F21 -0.00366 -0.01655 -0.00557
F22 0.00148 -0.00105 -0.00075
F23 -0.00426 0.03715 -0.02048
F24 -0.00795 0.00005 -0.00010
F25 -0.00224 -0.00353 0.00351
F26 -0.00405 0.00344 0.00171
F27 0.00938 -0.00872 0.02504
F28 0.00072 -0.00548 -0.00292
F29 -0.00282 -0.00810 -0.03114
F30 -0.00019 -0.02583 -0.02056
F31 0.00068 -0.00100 -0.00140
F32 -0.00369 0.01554 0.00062
Ge1 0.00249 0.08261 -0.01568
Ge2 0.00011 0.00049 0.00328
Sb1 -0.00197 0.01196 0.00085
Sb2 -0.00005 -0.00967 0.00390
Sb3 0.00343 -0.00188 -0.00441
Bi1 -0.00315 0.00659 0.00396
Bi2 -0.00502 0.00646 -0.00469
Bi3 0.00451 0.01991 0.02294

F8 moved by -0.00607 -0.01372 -0.00016
F1 0.01568 -0.01021 -0.00094
F2 0.00176 0.00058 0.00083
F3 -0.01001 0.01079 -0.00945
F4 -0.00232 0.00329 -0.00019
F5 -0.00090 0.01527 0.00914
F6 -0.00581 -0.00216 0.00210
F7 0.00507 -0.00149 -0.00098
F8 0.00050 0.20015 -0.02189
F9 -0.00696 -0.00426 0.00253
F10 -0.01927 -0.01694 0.01366
F11 0.00062 0.00963 -0.00843
F12 0.00507 0.01050 0.00517
F13 -0.00271 -0.00294 0.00569
F14 0.00837 0.00391 0.00776
F15 0.00796 -0.03339 -0.02673
F16 -0.00121 0.00329 -0.00161
F17 -0.00040 -0.00503 0.00236
F18 -0.00400 -0.01708 0.01017
F19 0.01166 -0.00818 0.00767
F20 -0.00916 -0.00889 -0.00955
F21 -0.00387 -0.00376 -0.00231
F22 0.00143 -0.00202 -0.00212
F23 -0.00223 0.03097 -0.01654
F24 -0.00862 0.00001 -0.00013
F25 -0.00339 -0.00088 0.00030
F26 -0.00494 0.00230 0.00429
F27 0.00828 -0.01005 0.02439
F28 0.00141 -0.00090 0.00066
F29 0.00022 0.00069 0.01340
F30 -0.00037 -0.02773 -0.02032
F31 0.00005 0.00106 0.00138
F32 0.00921 -0.00893 -0.00875
Ge1 0.00064 -0.13344 0.04123
Ge2 0.00515 -0.00550 0.00412
Sb1 0.00179 0.01677 -0.00090
Sb2 -0.01468 0.02147 0.00315
Sb3 0.00082 -0.00043 -0.00443
Bi1 -0.00056 -0.00745 0.00334
Bi2 0.01104 -0.00134 -0.00875
Bi3 0.00471 -0.01772 -0.01934

F8 moved by 0.00635 0.00072 0.01357
F1 0.01394 -0.00878 -0.00192
F2 0.00257 0.00058 0.00062
F3 -0.01032 0.01187 -0.00897
F4 -0.00251 0.00237 -0.00413
F5 0.00165 0.01539 0.01097
F6 0.00614 -0.01563 0.00141
F7 0.00653 -0.00077 0.00089
F8 -0.01414 0.00417 -0.13850
F9 -0.02160 -0.01073 0.01598
F10 0.00729 0.00471 -0.00009
F11 0.00383 0.00562 0.00051
F12 0.00524 0.01194 0.00628
F13 -0.00341 -0.00185 0.00465
F14 0.00770 0.00100 0.00460
F15 -0.00791 0.02556 0.00561
F16 0.00155 0.00275 -0.00139
F17 -0.00006 -0.00514 0.00282
F18 -0.00319 -0.00359 0.00065
F19 0.01279 -0.00833 0.00887
F20 -0.00847 -0.00637 -0.00906
F21 -0.00357 0.00224 0.00233
F22 0.00203 -0.00110 -0.00093
F23 -0.00366 0.03084 -0.01971
F24 -0.00906 0.00003 0.00090
F25 -0.00270 -0.00157 -0.00035
F26 -0.00487 0.00260 0.00529
F27 0.00887 -0.00931 0.02484
F28 0.00043 -0.00156 0.00104
F29 -0.00715 -0.01849 0.04654
F30 -0.00013 -0.02783 -0.01970
F31 0.00033 0.00091 0.00308
F32 0.00091 0.00736 -0.00687
Ge1 0.01135 -0.02010 0.04320
Ge2 0.00065 -0.00442 0.00406
Sb1 -0.00288 0.01553 -0.00931
Sb2 -0.00776 0.01092 0.01124
Sb3 -0.00120 -0.00576 -0.01089
Bi1 0.01111 -0.01253 -0.01275
Bi2 -0.00243 0.00151 -0.00728
Bi3 0.01212 0.00598 0.04548

F8 moved by -0.00635 -0.00072 -0.01357
F1 0.01378 -0.00742 0.00022
F2 0.00188 -0.00173 0.00404
F3 -0.01024 0.01031 -0.00964
F4 0.00713 0.00145 -0.00006
F5 -0.00062 0.01038 0.00621
F6 -0.03749 0.01173 -0.00037
F7 0.00342 -0.00186 -0.00185
F8 0.01247 -0.02865 0.14245
F9 0.01217 0.00507 -0.01507
F10 0.01478 0.00389 0.01076
F11 -0.00473 0.01743 -0.02469
F12 0.00504 0.01038 0.00440
F13 -0.00344 -0.00032 0.00521
F14 0.00502 0.01188 0.00498
F15 0.00483 -0.01998 0.00902
F16 -0.00912 0.00155 -0.00038
F17 -0.00055 -0.00526 0.00108
F18 -0.00111 0.00587 0.00338
F19 0.00986 -0.00696 0.00363
F20 -0.00842 -0.00421 -0.00696
F21 -0.00397 -0.02288 -0.01031
F22 0.00087 -0.00197 -0.00191
F23 -0.00286 0.03728 -0.01736
F24 -0.00751 0.00004 -0.00117
F25 -0.00292 -0.00286 0.00421
F26 -0.00410 0.00315 0.00065
F27 0.00878 -0.00944 0.02456
F28 0.00166 -0.00489 -0.00339
F29 0.00426 0.01003 -0.06283
F30 -0.00043 -0.02569 -0.02120
F31 0.00041 -0.00085 -0.00307
F32 0.00488 -0.00110 -0.00149
Ge1 -0.01001 -0.02290 -0.02144
Ge2 0.00463 -0.00054 0.00321
Sb1 0.00275 0.01309 0.00953
Sb2 -0.00713 0.00092 -0.00433
Sb3 0.00550 0.00353 0.00206
Bi1 -0.01495 0.01166 0.02029
Bi2 0.00815 0.00375 -0.00602
Bi3 -0.00266 -0.00386 -0.04639

F9 moved by 0.01499 0.00041 -0.00011
F1 0.01329 -0.00762 -0.00183
F2 0.00286 -0.00031 0.00211
F3 -0.00995 0.01220 -0.00876
F4 -0.00369 -0.00173 0.00563
F5 0.00068 0.01304 0.00970
F6 -0.01725 -0.00188 -0.00108
F7 0.01959 0.00301 -0.00103
F8 -0.00139 -0.01033 -0.01782
F9 -0.12312 -0.00565 0.05685
F10 0.01230 0.00421 0.00349
F11 0.02550 0.01207 0.00170
F12 0.00683 0.01714 0.00610
F13 -0.00320 -0.00199 0.00463
F14 0.00863 0.00080 0.00206
F15 -0.00325 0.01219 -0.00270
F16 0.01044 0.00246 0.00019
F17 0.01480 -0.00830 0.01028
F18 -0.00044 -0.00233 -0.00186
F19 0.01163 -0.00684 0.00689
F20 -0.00809 -0.00525 -0.00888
F21 -0.00400 -0.00458 -0.00036
F22 0.00147 -0.00049 -0.00047
F23 -0.00320 0.03300 -0.02047
F24 -0.01292 -0.00085 0.00459
F25 -0.00241 -0.00276 0.00197
F26 -0.00440 0.00347 0.00357
F27 0.00927 -0.00904 0.02396
F28 -0.00742 -0.00796 -0.00188
F29 0.00427 -0.01738 -0.02033
F30 0.00108 -0.02730 -0.01884
F31 0.00754 -0.00571 0.00547
F32 0.00377 0.00926 -0.01577
Ge1 0.00051 -0.02161 0.03003
Ge2 -0.00529 0.00396 -0.00674
Sb1 -0.00893 0.02013 -0.01229
Sb2 -0.01008 0.00854 0.01367
Sb3 -0.00008 -0.01017 -0.00991
Bi1 0.04842 -0.00371 -0.04335
Bi2 0.00484 0.00400 -0.00383
Bi3 0.02138 0.00432 0.00530

F9 moved by -0.01499 -0.00041 0.00011
F1 0.01443 -0.00860 0.00011
F2 0.00157 -0.00081 0.00252
F3 -0.01062 0.00999 -0.00986
F4 0.00817 0.00563 -0.01001
F5 0.00034 0.01278 0.00750
F6 -0.01418 -0.00187 0.00224
F7 -0.00971 -0.00565 0.00009
F8 0.00075 -0.01618 0.01953
F9 0.11223 0.00172 -0.05301
F10 0.00933 0.00413 0.00727
F11 -0.02747 0.01071 -0.02620
F12 0.00344 0.00518 0.00457
F13 -0.00364 -0.00019 0.00520
F14 0.00416 0.01193 0.00756
F15 0.00004 -0.00664 0.01700
F16 -0.01798 0.00183 -0.00198
F17 -0.01484 -0.00210 -0.00613
F18 -0.00384 0.00460 0.00582
F19 0.01103 -0.00846 0.00565
F20 -0.00880 -0.00534 -0.00716
F21 -0.00351 -0.01584 -0.00757
F22 0.00143 -0.00259 -0.00239
F23 -0.00331 0.03506 -0.01654
F24 -0.00353 0.00088 -0.00470
F25 -0.00325 -0.00166 0.00186
F26 -0.00459 0.00227 0.00242
F27 0.00839 -0.00973 0.02546
F28 0.00947 0.00159 -0.00027
F29 -0.00691 0.00965 0.00249
F30 -0.00162 -0.02622 -0.02205
F31 -0.00672 0.00562 -0.00548
F32 0.00200 -0.00286 0.00739
Ge1 0.00076 -0.01973 -0.00878
Ge2 0.01076 -0.00891 0.01406
Sb1 0.00861 0.00846 0.01245
Sb2 -0.00485 0.00332 -0.00660
Sb3 0.00436 0.00792 0.00105
Bi1 -0.04935 0.00222 0.04669
Bi2 0.00099 0.00118 -0.00960
Bi3 -0.01356 -0.00329 -0.00063

F9 moved by 0.00607 0.01372 0.00016
F1 0.01358 -0.00802 -0.00127
F2 0.00234 0.00026 0.00143
F3 -0.00976 0.01233 -0.00881
F4 -0.00429 0.00187 -0.00701
F5 0.00044 0.01186 0.00866
F6 -0.01652 -0.00155 -0.00072
F7 0.00908 -0.00035 -0.00055
F8 -0.00158 -0.01040 -0.01402
F9 -0.05303 -0.04466 0.03099
F10 0.01177 0.00469 0.00428
F11 0.01221 0.00797 -0.00474
F12 0.00933 0.01763 0.00409
F13 -0.00396 -0.00133 0.00560
F14 0.00850 -0.00012 0.00268
F15 -0.00274 0.00882 0.00159
F16 0.00606 0.00237 -0.00007
F17 0.00864 -0.01019 0.00709
F18 -0.00347 -0.00083 0.00258
F19 0.01174 -0.00631 0.00625
F20 -0.00836 -0.00466 -0.00809
F21 -0.00222 -0.00448 -0.00201
F22 0.00211 0.00023 -0.00095
F23 -0.00329 0.03418 -0.02000
F24 -0.01323 -0.00072 -0.00474
F25 -0.00278 -0.00278 0.00155
F26 -0.00407 0.00418 0.00286
F27 0.00850 -0.00928 0.02406
F28 -0.00411 -0.00448 0.00333
F29 0.00219 -0.01178 -0.01646
F30 -0.00099 -0.02717 -0.02054
F31 -0.00280 -0.00073 0.00288
F32 0.00314 0.00483 -0.00799
Ge1 0.00095 -0.02435 0.02296
Ge2 0.00106 0.00455 0.00058
Sb1 0.00306 0.02040 -0.00258
Sb2 -0.00551 0.00820 0.00624
Sb3 -0.00261 -0.01360 -0.00843
Bi1 0.00111 0.01714 0.00458
Bi2 0.00263 0.00194 -0.00468
Bi3 0.02686 0.02435 -0.01062

F9 moved by -0.00607 -0.01372 -0.00016
F1 0.01415 -0.00821 -0.00043
F2 0.00210 -0.00139 0.00320
F3 -0.01080 0.00985 -0.00979
F4 0.00892 0.00205 0.00270
F5 0.00056 0.01398 0.00857
F6 -0.01494 -0.00220 0.00188
F7 0.00071 -0.00236 -0.00038
F8 0.00096 -0.01616 0.01581
F9 0.04506 0.03929 -0.03169
F10 0.00990 0.00365 0.00648
F11 -0.01328 0.01510 -0.01937
F12 0.00107 0.00484 0.00649
F13 -0.00289 -0.00084 0.00424
F14 0.00423 0.01296 0.00698
F15 -0.00048 -0.00317 0.01263
F16 -0.01366 0.00192 -0.00173
F17 -0.00916 -0.00028 -0.00317
F18 -0.00084 0.00313 0.00140
F19 0.01091 -0.00897 0.00627
F20 -0.00854 -0.00594 -0.00795
F21 -0.00537 -0.01605 -0.00589
F22 0.00079 -0.00330 -0.00190
F23 -0.00321 0.03390 -0.01701
F24 -0.00332 0.00072 0.00457
F25 -0.00286 -0.00164 0.00228
F26 -0.00490 0.00157 0.00311
F27 0.00915 -0.00950 0.02537
F28 0.00623 -0.00193 -0.00569
F29 -0.00487 0.00420 -0.00132
F30 0.00043 -0.02639 -0.02036
F31 0.00353 0.00081 -0.00292
F32 0.00262 0.00146 -0.00021
Ge1 0.00033 -0.01700 -0.00175
Ge2 0.00431 -0.00955 0.00685
Sb1 -0.00322 0.00829 0.00263
Sb2 -0.00939 0.00368 0.00070
Sb3 0.00684 0.01130 -0.00040
Bi1 -0.00511 -0.01787 0.00310
Bi2 0.00321 0.00322 -0.00873
Bi3 -0.01915 -0.02318 0.01544

F9 moved by 0.00635 0.00072 0.01357
F1 0.01394 -0.00827 -0.00007
F2 0.00301 -0.00238 0.00460
F3 -0.01029 0.01100 -0.01004
F4 0.01288 -0.01070 0.01628
F5 0.00057 0.01505 0.01035
F6 -0.01504 -0.00211 0.00226
F7 -0.00257 -0.00482 0.00082
F8 0.00025 -0.01444 0.00772
F9 -0.00647 0.00501 -0.08853
F10 0.01013 0.00427 0.00693
F11 0.01526 0.01486 -0.01242
F12 0.00456 0.00878 0.00372
F13 -0.00372 -0.00054 0.00473
F14 0.00519 0.00967 0.00624
F15 -0.00086 -0.00138 0.01236
F16 -0.01044 0.00118 -0.00169
F17 0.00948 -0.00515 0.00109
F18 -0.00537 0.00411 0.00625
F19 0.01111 -0.00765 0.00576
F20 -0.00851 -0.00467 -0.00691
F21 -0.00321 -0.01244 -0.00667
F22 0.00175 -0.00176 -0.00237
F23 -0.00339 0.03405 -0.01712
F24 -0.00149 -0.00487 0.01404
F25 -0.00174 -0.00238 0.00511
F26 -0.00417 0.00261 0.00251
F27 0.00953 -0.01010 0.02667
F28 0.00270 0.00329 0.00686
F29 -0.00399 0.00341 -0.00284
F30 0.00004 -0.02820 -0.02125
F31 0.00167 -0.00123 -0.00629
F32 0.00211 0.00067 0.00143
Ge1 0.00156 -0.02015 -0.00064
Ge2 -0.00438 0.00191 0.00408
Sb1 -0.00617 0.01619 -0.00397
Sb2 -0.00435 0.00331 -0.00305
Sb3 0.00231 0.00116 0.00048
Bi1 -0.01957 0.00230 0.03981
Bi2 0.00009 -0.00022 -0.01449
Bi3 0.00758 0.00063 0.00819

F9 moved by -0.00635 -0.00072 -0.01357
F1 0.01379 -0.00796 -0.00164
F2 0.00145 0.00122 0.00003
F3 -0.01028 0.01119 -0.00858
F4 -0.00791 0.01397 -0.01979
F5 0.00043 0.01075 0.00688
F6 -0.01645 -0.00165 -0.00110
F7 0.01251 0.00218 -0.00177
F8 -0.00091 -0.01205 -0.00627
F9 -0.00403 -0.01032 0.08995
F10 0.01157 0.00408 0.00382
F11 -0.01654 0.00802 -0.01154
F12 0.00570 0.01349 0.00697
F13 -0.00313 -0.00164 0.00510
F14 0.00759 0.00305 0.00339
F15 -0.00237 0.00710 0.00183
F16 0.00289 0.00312 -0.00011
F17 -0.00985 -0.00522 0.00279
F18 0.00097 -0.00179 -0.00219
F19 0.01155 -0.00765 0.00679
F20 -0.00839 -0.00593 -0.00913
F21 -0.00431 -0.00797 -0.00124
F22 0.00116 -0.00131 -0.00050
F23 -0.00312 0.03404 -0.01990
F24 -0.01530 0.00520 -0.01492
F25 -0.00387 -0.00204 -0.00128
F26 -0.00481 0.00313 0.00348
F27 0.00810 -0.00867 0.02274
F28 -0.00053 -0.00983 -0.00933
F29 0.00130 -0.01102 -0.01500
F30 -0.00061 -0.02533 -0.01963
F31 -0.00099 0.00128 0.00623
F32 0.00365 0.00562 -0.00966
Ge1 -0.00027 -0.02130 0.02195
Ge2 0.00957 -0.00688 0.00340
Sb1 0.00615 0.01250 0.00396
Sb2 -0.01049 0.00860 0.01005
Sb3 0.00195 -0.00343 -0.00934
Bi1 0.01669 -0.00329 -0.03271
Bi2 0.00576 0.00545 0.00107
Bi3 0.00139 0.00127 -0.00480

F10 moved by 0.01499 0.00041 -0.00011
F1 0.01615 -0.00839 -0.00109
F2 0.00592 -0.00291 0.00973
F3 -0.01057 0.01119 -0.01066
F4 0.00742 0.00164 -0.00152
F5 0.00619 -0.00323 0.00276
F6 0.02818 0.00224 0.00467
F7 0.00575 -0.00143 -0.00078
F8 0.01780 0.01217 -0.01319
F9 -0.00339 -0.00251 -0.00093
F10 -0.25020 0.00195 0.01508
F11 -0.00116 0.01184 -0.01551
F12 0.00590 0.01321 0.00528
F13 -0.00298 -0.00011 0.00526
F14 0.00535 0.00747 0.00499
F15 0.02745 0.00639 -0.02525
F16 -0.00731 0.00181 0.00056
F17 0.00013 -0.00542 0.00317
F18 -0.00247 0.00435 0.00229
F19 0.01534 -0.00172 -0.00577
F20 -0.00525 0.00250 -0.00417
F21 -0.00443 -0.01312 -0.00836
F22 0.00135 -0.00143 -0.00337
F23 0.02566 0.01384 -0.00551
F24 -0.00938 -0.00172 -0.00048
F25 -0.00006 -0.00716 0.00918
F26 -0.00417 0.00547 -0.00245
F27 0.00839 -0.01192 0.02538
F28 -0.00520 -0.01167 -0.00989
F29 0.00946 0.01217 0.01121
F30 -0.00094 -0.02780 -0.02021
F31 0.00073 -0.00005 0.00258
F32 0.00297 0.00497 -0.00412
Ge1 0.09121 -0.02396 0.02307
Ge2 -0.00051 0.00140 -0.00825
Sb1 0.00086 0.02526 0.00431
Sb2 -0.01106 -0.00238 0.00040
Sb3 0.00380 -0.00394 0.00741
Bi1 0.00681 -0.00339 0.00066
Bi2 0.02301 0.00300 -0.01564
Bi3 0.00325 -0.00862 0.01915

F10 moved by -0.01499 -0.00041 0.00011
F1 0.01157 -0.00785 -0.00062
F2 -0.00157 0.00181 -0.00526
F3 -0.00999 0.01100 -0.00795
F4 -0.00284 0.00221 -0.00276
F5 -0.00527 0.02937 0.01456
F6 -0.06018 -0.00604 -0.00361
F7 0.00418 -0.00121 -0.00016
F8 -0.01836 -0.03806 0.01456
F9 -0.00635 -0.00333 0.00211
F10 0.25923 0.00438 -0.00717
F11 0.00034 0.01111 -0.00843
F12 0.00437 0.00907 0.00541
F13 -0.00387 -0.00207 0.00457
F14 0.00742 0.00527 0.00465
F15 -0.03017 -0.00081 0.03844
F16 -0.00018 0.00247 -0.00231
F17 -0.00073 -0.00499 0.00072
F18 -0.00185 -0.00208 0.00167
F19 0.00726 -0.01371 0.01856
F20 -0.01168 -0.01319 -0.01191
F21 -0.00309 -0.00728 0.00046
F22 0.00153 -0.00165 0.00055
F23 -0.03181 0.05353 -0.03109
F24 -0.00716 0.00179 0.00024
F25 -0.00556 0.00284 -0.00545
F26 -0.00474 0.00024 0.00845
F27 0.00925 -0.00680 0.02400
F28 0.00750 0.00525 0.00755
F29 -0.01214 -0.01962 -0.02870
F30 0.00038 -0.02573 -0.02068
F31 0.00001 0.00011 -0.00261
F32 0.00279 0.00136 -0.00418
Ge1 -0.07199 -0.01617 0.00003
Ge2 0.00566 -0.00641 0.01567
Sb1 -0.00098 0.00326 -0.00429
Sb2 -0.00384 0.01430 0.00664
Sb3 0.00038 0.00175 -0.01638
Bi1 -0.01056 0.00260 0.00679
Bi2 -0.02284 0.00277 0.00382
Bi3 0.00589 0.01053 -0.01589

F10 moved by 0.00607 0.01372 0.00016
F1 0.01457 -0.00764 -0.00065
F2 0.00428 -0.00291 0.00591
F3 -0.01044 0.01125 -0.01002
F4 0.00444 0.00146 -0.00209
F5 0.00315 0.00563 0.00578
F6 0.00082 -0.00160 0.00235
F7 0.00625 -0.00067 -0.00090
F8 0.02463 0.01020 -0.01344
F9 -0.00427 -0.00226 0.00007
F10 -0.09374 -0.04298 0.00362
F11 -0.00099 0.01230 -0.01420
F12 0.00565 0.01291 0.00541
F13 -0.00321 -0.00035 0.00525
F14 0.00605 0.00774 0.00485
F15 0.00633 -0.00175 -0.00180
F16 -0.00549 0.00179 -0.00089
F17 -0.00012 -0.00499 0.00222
F18 -0.00229 0.00384 0.00206
F19 0.01307 -0.00586 0.00203
F20 -0.00421 -0.00031 -0.00579
F21 -0.00416 -0.01280 -0.00605
F22 0.00119 -0.00161 -0.00184
F23 -0.00893 0.03141 -0.02000
F24 -0.00968 0.00016 -0.00051
F25 -0.00596 -0.00338 0.00314
F26 -0.00231 0.00377 -0.00087
F27 0.00854 -0.00930 0.02430
F28 -0.00563 -0.00353 0.00200
F29 0.00945 0.00289 0.00516
F30 -0.00052 -0.02642 -0.02063
F31 0.00052 -0.00016 0.00141
F32 0.00300 0.00541 -0.00471
Ge1 0.04732 0.00209 0.01591
Ge2 0.00222 0.00103 0.00027
Sb1 0.00059 0.01476 0.00374
Sb2 -0.00949 -0.00261 0.00120
Sb3 0.00213 -0.00141 0.00096
Bi1 0.00095 -0.00576 0.00006
Bi2 0.00335 0.01136 -0.00740
Bi3 0.00293 -0.00169 0.01409

F10 moved by -0.00607 -0.01372 -0.00016
F1 0.01313 -0.00857 -0.00106
F2 0.00012 0.00181 -0.00131
F3 -0.01012 0.01094 -0.00858
F4 0.00015 0.00237 -0.00218
F5 -0.00217 0.02026 0.01147
F6 -0.03229 -0.00220 -0.00119
F7 0.00370 -0.00197 -0.00004
F8 -0.02432 -0.03580 0.01456
F9 -0.00546 -0.00358 0.00111
F10 0.11173 0.05107 0.00698
F11 0.00016 0.01065 -0.00978
F12 0.00462 0.00939 0.00528
F13 -0.00365 -0.00183 0.00458
F14 0.00672 0.00500 0.00477
F15 -0.00971 0.00729 0.01609
F16 -0.00204 0.00250 -0.00089
F17 -0.00049 -0.00541 0.00167
F18 -0.00204 -0.00157 0.00189
F19 0.00958 -0.00943 0.01049
F20 -0.01286 -0.01042 -0.01029
F21 -0.00337 -0.00762 -0.00185
F22 0.00172 -0.00146 -0.00102
F23 0.00224 0.03680 -0.01708
F24 -0.00688 -0.00009 0.00027
F25 0.00034 -0.00105 0.00068
F26 -0.00672 0.00195 0.00693
F27 0.00913 -0.00945 0.02512
F28 0.00775 -0.00292 -0.00427
F29 -0.01193 -0.01051 -0.02272
F30 -0.00004 -0.02711 -0.02026
F31 0.00021 0.00022 -0.00143
F32 0.00275 0.00092 -0.00359
Ge1 -0.04303 -0.04402 0.00565
Ge2 0.00302 -0.00603 0.00709
Sb1 -0.00076 0.01387 -0.00369
Sb2 -0.00533 0.01451 0.00587
Sb3 0.00216 -0.00088 -0.00982
Bi1 -0.00470 0.00490 0.00731
Bi2 0.00258 -0.00620 -0.00609
Bi3 0.00611 0.00368 -0.01068

F10 moved by 0.00635 0.00072 0.01357
F1 0.01488 -0.00819 -0.00127
F2 0.00723 -0.00224 0.00514
F3 -0.01044 0.01114 -0.00910
F4 0.00415 0.00148 -0.00161
F5 0.00250 0.00734 0.00643
F6 -0.00205 -0.00033 0.00034
F7 0.00569 -0.00111 -0.00064
F8 0.00208 -0.00760 -0.00784
F9 -0.00595 -0.00310 0.00233
F10 -0.08926 -0.00370 -0.04496
F11 -0.00060 0.01115 -0.01211
F12 0.00535 0.01242 0.00587
F13 -0.00312 -0.00060 0.00518
F14 0.00609 0.00622 0.00463
F15 -0.01089 0.00362 0.00691
F16 -0.00408 0.00100 0.00153
F17 0.00034 -0.00571 0.00352
F18 -0.00224 0.00204 0.00187
F19 0.01295 -0.00522 0.00202
F20 -0.00623 -0.00200 -0.00709
F21 -0.00416 -0.01073 -0.00417
F22 0.00099 -0.00124 -0.00110
F23 0.01699 0.02022 -0.01554
F24 -0.00917 -0.00037 -0.00033
F25 0.00097 -0.00542 0.00415
F26 -0.00691 0.00326 0.00314
F27 0.00844 -0.01038 0.02443
F28 -0.00650 0.00019 0.00231
F29 0.01423 0.01116 0.00764
F30 -0.00058 -0.02751 -0.02021
F31 0.00110 0.00001 0.00300
F32 0.00309 0.00417 -0.00504
Ge1 0.05746 -0.02092 0.04021
Ge2 -0.00204 0.00115 -0.00481
Sb1 0.00077 0.01897 0.00145
Sb2 -0.00956 0.00246 0.00337
Sb3 0.00431 -0.00296 -0.00478
Bi1 0.00148 -0.00695 -0.00155
Bi2 -0.00398 0.00576 0.00361
Bi3 0.00667 0.00251 0.00304

F10 moved by -0.00635 -0.00072 -0.01357
F1 0.01284 -0.00803 -0.00044
F2 -0.00301 0.00114 -0.00061
F3 -0.01012 0.01105 -0.00951
F4 0.00041 0.00236 -0.00265
F5 -0.00150 0.01847 0.01078
F6 -0.02931 -0.00341 0.00080
F7 0.00427 -0.00153 -0.00031
F8 -0.00288 -0.01903 0.00940
F9 -0.00382 -0.00275 -0.00113
F10 0.10659 0.01184 0.05597
F11 -0.00022 0.01180 -0.01186
F12 0.00493 0.00988 0.00481
F13 -0.00373 -0.00159 0.00466
F14 0.00669 0.00652 0.00500
F15 0.00759 0.00204 0.00748
F16 -0.00345 0.00333 -0.00337
F17 -0.00095 -0.00468 0.00036
F18 -0.00208 0.00020 0.00209
F19 0.00970 -0.01009 0.01054
F20 -0.01070 -0.00863 -0.00894
F21 -0.00337 -0.00968 -0.00372
F22 0.00193 -0.00183 -0.00176
F23 -0.02315 0.04748 -0.02149
F24 -0.00740 0.00043 0.00009
F25 -0.00668 0.00109 -0.00033
F26 -0.00208 0.00247 0.00286
F27 0.00921 -0.00838 0.02497
F28 0.00854 -0.00651 -0.00455
F29 -0.01632 -0.01835 -0.02494
F30 0.00002 -0.02603 -0.02068
F31 -0.00038 0.00005 -0.00302
F32 0.00268 0.00216 -0.00327
Ge1 -0.05260 -0.02027 -0.01946
Ge2 0.00736 -0.00622 0.01222
Sb1 -0.00090 0.00971 -0.00137
Sb2 -0.00531 0.00946 0.00365
Sb3 -0.00008 0.00068 -0.00408
Bi1 -0.00519 0.00603 0.00892
Bi2 0.01015 -0.00063 -0.01731
Bi3 0.00234 -0.00055 0.00019

F11 moved by 0.01499 0.00041 -0.00011
F1 0.01404 -0.00821 -0.00094
F2 0.00272 -0.00058 0.00217
F3 -0.00992 0.01044 -0.00937
F4 0.00559 0.00171 -0.00180
F5 -0.00550 0.01531 0.01268
F6 -0.01520 -0.00185 0.00096
F7 0.02577 -0.01133 0.01522
F8 -0.00068 -0.01418 0.00545
F9 0.02208 -0.00079 0.00598
F10 0.01013 0.00390 0.00550
F11 -0.06662 0.01668 -0.03736
F12 0.00594 0.01126 0.00513
F13 -0.00355 -0.00101 0.00479
F14 0.00546 0.00653 0.00379
F15 -0.00170 0.00081 0.00895
F16 -0.00244 0.00482 -0.00561
F17 0.00173 -0.00466 0.00144
F18 -0.00260 0.00229 0.00269
F19 0.01096 -0.00740 0.00611
F20 -0.00827 -0.00517 -0.00772
F21 -0.00391 -0.01261 -0.00426
F22 0.00138 -0.00160 -0.00156
F23 -0.00333 0.03383 -0.01816
F24 -0.00529 0.00510 -0.00777
F25 -0.00266 -0.00218 0.00178
F26 -0.00440 0.00241 0.00277
F27 0.00772 -0.00982 0.02557
F28 0.00312 -0.00389 -0.00252
F29 -0.00066 -0.00402 -0.00818
F30 -0.00540 -0.02889 -0.02038
F31 0.00137 -0.00014 0.00008
F32 0.00365 0.00344 -0.00405
Ge1 0.00027 -0.01939 0.00785
Ge2 -0.00200 -0.00320 0.00551
Sb1 0.02649 0.01421 0.00003
Sb2 -0.00704 0.00555 0.00309
Sb3 0.00209 0.00115 -0.00309
Bi1 -0.01752 -0.00196 0.00824
Bi2 0.00475 0.00258 -0.00628
Bi3 0.01343 0.00082 0.00322

F11 moved by -0.01499 -0.00041 0.00011
F1 0.01369 -0.00801 -0.00077
F2 0.00172 -0.00056 0.00247
F3 -0.01064 0.01174 -0.00924
F4 -0.00099 0.00211 -0.00245
F5 0.00653 0.01056 0.00475
F6 -0.01626 -0.00190 0.00020
F7 -0.01638 0.00907 -0.01672
F8 0.00003 -0.01235 -0.00387
F9 -0.03068 -0.00486 -0.00447
F10 0.01154 0.00444 0.00525
F11 0.06508 0.00689 0.01190
F12 0.00433 0.01105 0.00556
F13 -0.00330 -0.00117 0.00504
F14 0.00731 0.00623 0.00584
F15 -0.00153 0.00486 0.00527
F16 -0.00512 -0.00058 0.00390
F17 -0.00235 -0.00575 0.00247
F18 -0.00173 -0.00002 0.00127
F19 0.01170 -0.00789 0.00643
F20 -0.00863 -0.00541 -0.00831
F21 -0.00362 -0.00783 -0.00365
F22 0.00153 -0.00147 -0.00130
F23 -0.00318 0.03424 -0.01885
F24 -0.01123 -0.00491 0.00734
F25 -0.00297 -0.00224 0.00206
F26 -0.00458 0.00333 0.00321
F27 0.00996 -0.00897 0.02389
F28 -0.00098 -0.00255 0.00018
F29 -0.00201 -0.00364 -0.00968
F30 0.00487 -0.02478 -0.02043
F31 -0.00063 0.00019 -0.00009
F32 0.00211 0.00292 -0.00428
Ge1 0.00100 -0.02197 0.01346
Ge2 0.00726 -0.00177 0.00181
Sb1 -0.02659 0.01341 0.00130
Sb2 -0.00784 0.00631 0.00395
Sb3 0.00215 -0.00342 -0.00575
Bi1 0.01377 0.00110 -0.00077
Bi2 0.00115 0.00257 -0.00714
Bi3 -0.00447 0.00102 0.00021

F11 moved by 0.00607 0.01372 0.00016
F1 0.01390 -0.00804 -0.00105
F2 0.00270 0.00046 0.00137
F3 -0.01118 0.01203 -0.00907
F4 -0.00157 0.00180 -0.00184
F5 -0.00071 0.00765 0.01836
F6 -0.01580 -0.00153 0.00030
F7 0.00167 -0.00780 0.00063
F8 0.00039 -0.01220 -0.00353
F9 0.00683 -0.00600 0.00591
F10 0.01081 0.00474 0.00494
F11 -0.01866 -0.10041 0.07814
F12 0.00548 0.01223 0.00582
F13 -0.00342 -0.00125 0.00601
F14 0.00655 0.00451 0.00507
F15 -0.00150 0.00446 0.00551
F16 0.00187 0.00492 -0.00784
F17 0.00085 -0.00623 0.00278
F18 -0.00189 -0.00111 0.00104
F19 0.01061 -0.00533 0.00659
F20 -0.00841 -0.00475 -0.00795
F21 -0.00494 -0.00638 -0.00444
F22 0.00154 -0.00055 -0.00145
F23 -0.00308 0.03588 -0.01969
F24 0.00018 0.00074 -0.00730
F25 -0.00282 -0.00260 0.00054
F26 -0.00590 0.00404 0.00329
F27 0.00758 -0.00928 0.02050
F28 -0.00051 -0.00468 -0.00094
F29 -0.00084 -0.00371 -0.00942
F30 -0.00410 -0.00640 -0.02951
F31 0.00152 -0.00058 0.00156
F32 0.00352 0.00324 -0.00529
Ge1 0.00056 -0.02494 0.01347
Ge2 -0.00163 -0.00173 0.00460
Sb1 0.00267 0.11000 -0.08456
Sb2 -0.00813 0.00731 0.00389
Sb3 0.00436 -0.00919 -0.00581
Bi1 -0.00680 0.00556 0.00175
Bi2 0.00422 0.00124 -0.00699
Bi3 0.01407 0.00387 0.01459

F11 moved by -0.00607 -0.01372 -0.00016
F1 0.01383 -0.00819 -0.00066
F2 0.00173 -0.00160 0.00327
F3 -0.00939 0.01015 -0.00954
F4 0.00616 0.00203 -0.00243
F5 0.00174 0.01823 -0.00103
F6 -0.01566 -0.00221 0.00085
F7 0.00839 0.00506 -0.00146
F8 -0.00104 -0.01432 0.00506
F9 -0.01639 0.00007 -0.00468
F10 0.01086 0.00361 0.00581
F11 0.01881 0.12117 -0.09759
F12 0.00480 0.01005 0.00486
F13 -0.00343 -0.00093 0.00383
F14 0.00620 0.00822 0.00455
F15 -0.00173 0.00126 0.00866
F16 -0.00955 -0.00069 0.00627
F17 -0.00147 -0.00416 0.00110
F18 -0.00243 0.00338 0.00292
F19 0.01206 -0.01000 0.00594
F20 -0.00848 -0.00584 -0.00809
F21 -0.00255 -0.01409 -0.00344
F22 0.00136 -0.00253 -0.00140
F23 -0.00342 0.03221 -0.01734
F24 -0.01656 -0.00066 0.00688
F25 -0.00282 -0.00181 0.00331
F26 -0.00309 0.00170 0.00269
F27 0.01007 -0.00952 0.02893
F28 0.00262 -0.00170 -0.00134
F29 -0.00184 -0.00392 -0.00844
F30 0.00338 -0.04636 -0.01161
F31 -0.00080 0.00065 -0.00158
F32 0.00225 0.00310 -0.00301
Ge1 0.00072 -0.01648 0.00788
Ge2 0.00696 -0.00330 0.00274
Sb1 -0.00385 -0.07948 0.08019
Sb2 -0.00675 0.00460 0.00313
Sb3 -0.00011 0.00698 -0.00304
Bi1 0.00302 -0.00647 0.00563
Bi2 0.00165 0.00390 -0.00640
Bi3 -0.00524 -0.00213 -0.01145

F11 moved by 0.00635 0.00072 0.01357
F1 0.01369 -0.00775 0.00001
F2 0.00240 -0.00213 0.00505
F3 -0.00989 0.01020 -0.01018
F4 0.01585 0.00180 -0.00138
F5 -0.00396 0.02783 0.04487
F6 -0.01261 -0.00101 0.00235
F7 0.03230 -0.01049 0.01001
F8 -0.00186 -0.01662 0.01614
F9 0.01917 -0.00039 -0.00356
F10 0.00734 0.00327 0.00683
F11 -0.05481 0.10653 -0.20698
F12 0.00551 0.01016 0.00401
F13 -0.00342 -0.00016 0.00457
F14 0.00575 0.01086 0.00995
F15 -0.00203 -0.00448 0.01465
F16 -0.01092 -0.00031 0.00288
F17 0.00004 -0.00394 0.00033
F18 -0.00223 0.00560 0.00479
F19 0.01089 -0.00741 0.00488
F20 -0.00784 -0.00386 -0.00633
F21 -0.00383 -0.01627 -0.00676
F22 0.00139 -0.00231 -0.00224
F23 -0.00330 0.03236 -0.01685
F24 -0.01841 -0.00170 0.00023
F25 -0.00300 -0.00166 0.00635
F26 -0.00369 0.00217 0.00137
F27 0.00953 -0.01246 0.02984
F28 0.00028 -0.00153 -0.00148
F29 -0.00076 -0.00400 -0.00665
F30 -0.00240 -0.03276 -0.02486
F31 0.00004 0.00026 -0.00275
F32 0.00281 0.00327 -0.00109
Ge1 -0.00104 -0.01471 -0.00028
Ge2 0.00206 -0.00249 0.00258
Sb1 0.02089 -0.06215 0.12596
Sb2 -0.00793 -0.00037 -0.00439
Sb3 0.00231 0.00555 0.00237
Bi1 -0.01047 -0.00628 0.01591
Bi2 0.00960 -0.00656 -0.01327
Bi3 0.00257 0.00397 -0.00689

F11 moved by -0.00635 -0.00072 -0.01357
F1 0.01403 -0.00847 -0.00171
F2 0.00206 0.00097 -0.00040
F3 -0.01066 0.01197 -0.00844
F4 -0.01091 0.00203 -0.00290
F5 0.00510 -0.00240 -0.02882
F6 -0.01881 -0.00275 -0.00116
F7 -0.02298 0.00818 -0.01112
F8 0.00115 -0.00996 -0.01420
F9 -0.02837 -0.00535 0.00459
F10 0.01429 0.00506 0.00395
F11 0.05348 -0.09103 0.19186
F12 0.00476 0.01214 0.00667
F13 -0.00343 -0.00200 0.00524
F14 0.00698 0.00199 -0.00020
F15 -0.00122 0.00995 -0.00029
F16 0.00327 0.00458 -0.00468
F17 -0.00062 -0.00642 0.00351
F18 -0.00211 -0.00324 -0.00080
F19 0.01175 -0.00786 0.00766
F20 -0.00906 -0.00672 -0.00970
F21 -0.00371 -0.00424 -0.00123
F22 0.00152 -0.00076 -0.00064
F23 -0.00320 0.03567 -0.02012
F24 0.00178 0.00173 -0.00032
F25 -0.00261 -0.00276 -0.00250
F26 -0.00528 0.00355 0.00463
F27 0.00816 -0.00633 0.01969
F28 0.00180 -0.00483 -0.00076
F29 -0.00191 -0.00365 -0.01113
F30 0.00189 -0.02103 -0.01580
F31 0.00070 -0.00020 0.00269
F32 0.00294 0.00308 -0.00718
Ge1 0.00233 -0.02654 0.02134
Ge2 0.00309 -0.00252 0.00491
Sb1 -0.02113 0.09909 -0.13541
Sb2 -0.00694 0.01215 0.01138
Sb3 0.00196 -0.00777 -0.01114
Bi1 0.00677 0.00537 -0.00847
Bi2 -0.00379 0.01177 -0.00029
Bi3 0.00698 -0.00244 0.01129

F12 moved by 0.01499 0.00041 -0.00011
F1 0.01429 -0.00832 0.00009
F2 0.00222 -0.00038 0.00165
F3 -0.00360 0.01876 0.00188
F4 0.00206 0.00204 -0.00239
F5 0.00103 0.01350 0.00884
F6 -0.01664 -0.00201 0.00076
F7 0.00966 -0.00557 -0.00263
F8 -0.00034 -0.01316 0.00091
F9 -0.00315 0.00101 -0.00110
F10 0.01165 0.00443 0.00524
F11 0.00040 0.01151 -0.01197
F12 -0.07277 -0.07180 -0.03559
F13 -0.00268 -0.00123 0.00494
F14 0.00682 0.00616 0.00517
F15 -0.00174 0.00315 0.00743
F16 -0.00355 0.00205 -0.00101
F17 -0.00076 -0.00642 0.00205
F18 -0.00190 0.00104 0.00193
F19 0.00696 -0.01159 0.00650
F20 -0.00879 -0.00577 -0.00849
F21 -0.00376 -0.00576 -0.00241
F22 -0.00308 -0.00695 -0.00650
F23 -0.00278 0.03363 -0.01791
F24 -0.00317 0.00282 0.00161
F25 -0.00270 -0.00181 0.00145
F26 0.00269 0.01834 -0.00323
F27 0.00962 -0.00953 0.02472
F28 0.00283 -0.00107 -0.00028
F29 -0.00207 -0.00217 -0.00741
F30 0.00144 -0.02721 -0.02073
F31 -0.00022 0.00079 -0.00198
F32 0.00240 0.00272 -0.00275
Ge1 -0.00009 -0.02063 0.00874
Ge2 0.00328 -0.00187 0.00499
Sb1 -0.00891 0.01429 0.00066
Sb2 -0.00865 0.00759 0.00150
Sb3 0.06293 0.07425 0.03449
Bi1 0.00264 -0.01217 0.00182
Bi2 0.00528 -0.00125 -0.00351
Bi3 0.00316 -0.00141 0.00250

F12 moved by -0.01499 -0.00041 0.00011
F1 0.01344 -0.00790 -0.00180
F2 0.00222 -0.00076 0.00298
F3 -0.01679 0.00357 -0.02015
F4 0.00254 0.00179 -0.00188
F5 -0.00003 0.01230 0.00837
F6 -0.01482 -0.00174 0.00040
F7 0.00042 0.00280 0.00162
F8 -0.00031 -0.01336 0.00065
F9 -0.00662 -0.00693 0.00232
F10 0.01002 0.00392 0.00550
F11 -0.00123 0.01143 -0.01200
F12 0.08331 0.09190 0.04528
F13 -0.00417 -0.00094 0.00490
F14 0.00595 0.00658 0.00446
F15 -0.00149 0.00253 0.00677
F16 -0.00398 0.00225 -0.00078
F17 0.00015 -0.00397 0.00184
F18 -0.00243 0.00123 0.00203
F19 0.01568 -0.00379 0.00605
F20 -0.00810 -0.00482 -0.00755
F21 -0.00380 -0.01472 -0.00551
F22 0.00599 0.00383 0.00365
F23 -0.00373 0.03446 -0.01911
F24 -0.01351 -0.00285 -0.00192
F25 -0.00293 -0.00261 0.00237
F26 -0.01146 -0.01221 0.00906
F27 0.00802 -0.00924 0.02469
F28 -0.00069 -0.00531 -0.00200
F29 -0.00060 -0.00548 -0.01043
F30 -0.00201 -0.02634 -0.02016
F31 0.00096 -0.00073 0.00197
F32 0.00337 0.00363 -0.00555
Ge1 0.00137 -0.02078 0.01258
Ge2 0.00197 -0.00313 0.00239
Sb1 0.00883 0.01442 -0.00058
Sb2 -0.00625 0.00429 0.00551
Sb3 -0.05921 -0.07464 -0.04242
Bi1 -0.00657 0.01151 0.00557
Bi2 0.00060 0.00646 -0.00991
Bi3 0.00588 0.00334 0.00082

F12 moved by 0.00607 0.01372 0.00016
F1 0.01472 -0.00907 0.00059
F2 0.00174 0.00054 0.00044
F3 -0.00216 0.01122 -0.00057
F4 0.00302 0.00258 -0.00327
F5 0.00044 0.01601 0.00972
F6 -0.01751 -0.00131 0.00017
F7 -0.00067 -0.00225 0.00063
F8 -0.00056 -0.01249 0.00167
F9 0.00102 0.00263 -0.00508
F10 0.01301 0.00519 0.00567
F11 -0.00004 0.01258 -0.01308
F12 -0.09968 -0.23984 -0.09998
F13 -0.00306 -0.00196 0.00576
F14 0.00661 0.00592 0.00564
F15 -0.00156 0.00461 0.00808
F16 -0.00519 0.00353 -0.00098
F17 -0.00203 -0.00257 -0.00177
F18 -0.00207 0.00075 0.00251
F19 0.00994 0.01261 -0.00064
F20 -0.00906 -0.00659 -0.00849
F21 -0.00025 0.00205 0.00065
F22 -0.00258 0.00263 0.00788
F23 -0.00326 0.03461 -0.01798
F24 -0.00032 0.00223 0.00193
F25 -0.00280 -0.00032 -0.00023
F26 0.00981 0.01968 -0.00755
F27 0.00935 -0.01027 0.02566
F28 0.01382 0.00794 0.00547
F29 -0.00591 0.00511 -0.00188
F30 0.00099 -0.02879 -0.02152
F31 -0.00228 0.00457 -0.00812
F32 0.00225 0.00136 0.00157
Ge1 0.00136 -0.02527 0.00470
Ge2 0.00604 -0.00618 0.01064
Sb1 -0.00415 0.01591 0.00023
Sb2 -0.00820 0.01223 -0.00327
Sb3 0.08552 0.20178 0.08909
Bi1 -0.00662 -0.02452 0.00025
Bi2 -0.00075 -0.00954 0.00251
Bi3 0.00106 -0.00729 0.00294

F12 moved by -0.00607 -0.01372 -0.00016
F1 0.01300 -0.00714 -0.00231
F2 0.00271 -0.00169 0.00419
F3 -0.01838 0.01075 -0.01796
F4 0.00157 0.00126 -0.00098
F5 0.00055 0.00981 0.00749
F6 -0.01395 -0.00246 0.00098
F7 0.01060 -0.00030 -0.00156
F8 -0.00009 -0.01402 -0.00015
F9 -0.01092 -0.00863 0.00642
F10 0.00866 0.00314 0.00506
F11 -0.00081 0.01039 -0.01091
F12 0.10259 0.24468 0.10099
F13 -0.00379 -0.00021 0.00406
F14 0.00615 0.00685 0.00399
F15 -0.00167 0.00105 0.00611
F16 -0.00232 0.00077 -0.00080
F17 0.00145 -0.00780 0.00571
F18 -0.00226 0.00154 0.00145
F19 0.01253 -0.02751 0.01306
F20 -0.00784 -0.00402 -0.00753
F21 -0.00731 -0.02256 -0.00858
F22 0.00533 -0.00590 -0.01069
F23 -0.00323 0.03341 -0.01903
F24 -0.01647 -0.00221 -0.00225
F25 -0.00284 -0.00410 0.00405
F26 -0.01835 -0.01365 0.01331
F27 0.00828 -0.00849 0.02375
F28 -0.01199 -0.01453 -0.00790
F29 0.00337 -0.01298 -0.01615
F30 -0.00157 -0.02472 -0.01935
F31 0.00309 -0.00459 0.00832
F32 0.00353 0.00504 -0.00994
Ge1 -0.00011 -0.01600 0.01675
Ge2 -0.00082 0.00114 -0.00335
Sb1 0.00417 0.01267 -0.00021
Sb2 -0.00668 -0.00044 0.01029
Sb3 -0.07375 -0.18589 -0.08791
Bi1 0.00289 0.02326 0.00705
Bi2 0.00668 0.01488 -0.01584
Bi3 0.00803 0.00923 0.00035

F12 moved by 0.00635 0.00072 0.01357
F1 0.01475 -0.00850 0.00108
F2 0.00201 -0.00034 0.00254
F3 0.00315 0.02067 0.00070
F4 0.00227 0.00187 -0.00223
F5 0.00069 0.01395 0.00908
F6 -0.01600 -0.00195 0.00098
F7 0.00303 -0.00175 -0.00118
F8 -0.00043 -0.01299 0.00183
F9 -0.00320 -0.00255 -0.00222
F10 0.01119 0.00440 0.00589
F11 -0.00029 0.01212 -0.01329
F12 -0.06673 -0.11855 -0.09262
F13 -0.00304 -0.00162 0.00624
F14 0.00678 0.00634 0.00593
F15 -0.00146 0.00372 0.00875
F16 -0.00404 0.00253 -0.00079
F17 -0.00034 -0.00829 0.00224
F18 -0.00252 0.00126 0.00296
F19 0.00954 -0.01204 0.00126
F20 -0.00880 -0.00554 -0.00647
F21 -0.00210 -0.00281 -0.00271
F22 -0.00230 0.00924 0.00475
F23 -0.00280 0.03361 -0.01763
F24 -0.00266 0.00264 0.00102
F25 -0.00271 -0.00210 0.00270
F26 -0.00535 0.00456 -0.00378
F27 0.00918 -0.00972 0.02528
F28 0.00474 0.00002 0.00071
F29 -0.00269 -0.00108 -0.00645
F30 0.00068 -0.02765 -0.02150
F31 -0.00111 0.00154 -0.00437
F32 0.00244 0.00377 0.00098
Ge1 0.00001 -0.02119 0.00609
Ge2 0.00423 -0.00090 0.00444
Sb1 -0.00393 0.01464 0.00180
Sb2 -0.00837 0.00813 -0.00660
Sb3 0.06091 0.11135 0.08225
Bi1 -0.00195 -0.01546 0.00805
Bi2 0.00371 0.00137 -0.00691
Bi3 0.00354 -0.00271 0.00118

F12 moved by -0.00635 -0.00072 -0.01357
F1 0.01298 -0.00772 -0.00280
F2 0.00243 -0.00079 0.00210
F3 -0.02319 0.00179 -0.01893
F4 0.00233 0.00196 -0.00204
F5 0.00031 0.01186 0.00814
F6 -0.01546 -0.00180 0.00018
F7 0.00688 -0.00087 0.00025
F8 -0.00022 -0.01353 -0.00028
F9 -0.00653 -0.00326 0.00340
F10 0.01047 0.00394 0.00486
F11 -0.00054 0.01082 -0.01069
F12 0.07503 0.13412 0.10167
F13 -0.00380 -0.00056 0.00360
F14 0.00599 0.00639 0.00369
F15 -0.00177 0.00197 0.00545
F16 -0.00349 0.00178 -0.00100
F17 -0.00025 -0.00213 0.00167
F18 -0.00180 0.00100 0.00099
F19 0.01308 -0.00335 0.01129
F20 -0.00808 -0.00504 -0.00958
F21 -0.00545 -0.01763 -0.00522
F22 0.00503 -0.01212 -0.00748
F23 -0.00371 0.03448 -0.01939
F24 -0.01405 -0.00267 -0.00130
F25 -0.00293 -0.00233 0.00113
F26 -0.00371 0.00106 0.00974
F27 0.00847 -0.00905 0.02414
F28 -0.00262 -0.00642 -0.00300
F29 0.00002 -0.00657 -0.01141
F30 -0.00125 -0.02589 -0.01938
F31 0.00185 -0.00150 0.00439
F32 0.00335 0.00252 -0.00940
Ge1 0.00128 -0.02023 0.01521
Ge2 0.00103 -0.00411 0.00293
Sb1 0.00389 0.01406 -0.00176
Sb2 -0.00656 0.00375 0.01368
Sb3 -0.05474 -0.10717 -0.08968
Bi1 -0.00190 0.01478 -0.00079
Bi2 0.00214 0.00385 -0.00658
Bi3 0.00548 0.00462 0.00219

F13 moved by 0.01499 0.00041 -0.00011
F1 0.02126 -0.00508 -0.01554
F2 0.00084 0.00163 0.00320
F3 -0.00440 0.01003 -0.00630
F4 0.00204 0.00165 -0.00233
F5 0.00053 0.01297 0.00869
F6 -0.01600 -0.00239 0.00035
F7 0.00485 -0.00134 -0.00035
F8 -0.00063 -0.01385 0.00094
F9 -0.00466 -0.00361 0.00022
F10 0.01130 0.00422 0.00550
F11 -0.00054 0.01152 -0.01189
F12 0.00588 0.01118 0.00537
F13 -0.05780 -0.04175 0.07261
F14 0.00411 0.01797 0.00253
F15 -0.00110 0.00220 0.00721
F16 -0.00372 0.00284 -0.00070
F17 0.00005 -0.00488 0.00202
F18 -0.00076 -0.01542 0.01058
F19 0.01144 -0.00742 0.00569
F20 -0.01252 -0.00441 -0.00170
F21 -0.00307 -0.01028 -0.00389
F22 0.00604 -0.00076 -0.00360
F23 -0.00264 0.03335 -0.01898
F24 -0.00806 0.00013 -0.00039
F25 -0.00243 -0.00152 0.00190
F26 -0.00449 0.00260 0.00384
F27 0.00925 -0.00939 0.02502
F28 0.00121 -0.00308 -0.00108
F29 -0.00123 -0.00408 -0.00912
F30 -0.00063 -0.02660 -0.01976
F31 0.00030 0.00032 -0.00022
F32 0.00141 0.00464 -0.00603
Ge1 -0.00076 -0.01886 0.01121
Ge2 0.00201 -0.00446 0.00379
Sb1 -0.00044 0.01438 -0.00020
Sb2 0.03750 0.04323 -0.06309
Sb3 -0.00359 0.00044 -0.00481
Bi1 -0.00245 -0.00069 0.00478
Bi2 0.00348 0.00152 -0.00739
Bi3 0.00840 0.00304 0.00191

F13 moved by -0.01499 -0.00041 0.00011
F1 0.00624 -0.01119 0.01424
F2 0.00358 -0.00282 0.00142
F3 -0.01634 0.01215 -0.01240
F4 0.00255 0.00218 -0.00193
F5 0.00048 0.01285 0.00853
F6 -0.01546 -0.00136 0.00080
F7 0.00510 -0.00131 -0.00060
F8 -0.00002 -0.01266 0.00061
F9 -0.00508 -0.00224 0.00096
F10 0.01037 0.00413 0.00525
F11 -0.00029 0.01143 -0.01208
F12 0.00439 0.01110 0.00529
F13 0.04990 0.03928 -0.06213
F14 0.00870 -0.00533 0.00712
F15 -0.00213 0.00350 0.00700
F16 -0.00381 0.00147 -0.00108
F17 -0.00066 -0.00552 0.00187
F18 -0.00359 0.01750 -0.00651
F19 0.01122 -0.00786 0.00684
F20 -0.00441 -0.00620 -0.01438
F21 -0.00445 -0.01010 -0.00402
F22 -0.00302 -0.00227 0.00069
F23 -0.00387 0.03473 -0.01804
F24 -0.00851 -0.00007 0.00015
F25 -0.00321 -0.00290 0.00192
F26 -0.00449 0.00314 0.00212
F27 0.00839 -0.00938 0.02439
F28 0.00090 -0.00333 -0.00121
F29 -0.00144 -0.00356 -0.00873
F30 0.00008 -0.02694 -0.02112
F31 0.00043 -0.00025 0.00021
F32 0.00437 0.00173 -0.00233
Ge1 0.00204 -0.02256 0.01011
Ge2 0.00326 -0.00054 0.00356
Sb1 0.00032 0.01432 0.00028
Sb2 -0.05101 -0.03069 0.06916
Sb3 0.00781 -0.00274 -0.00398
Bi1 -0.00134 -0.00019 0.00262
Bi2 0.00237 0.00371 -0.00598
Bi3 0.00064 -0.00120 0.00140

F13 moved by 0.00607 0.01372 0.00016
F1 0.01553 -0.01200 -0.00568
F2 0.00319 0.01565 0.00842
F3 -0.00802 0.00995 -0.00814
F4 -0.00063 0.00322 -0.00205
F5 0.00022 0.01364 0.00883
F6 -0.01671 -0.00184 0.00055
F7 0.00489 -0.00146 -0.00057
F8 -0.00053 -0.01162 0.00001
F9 -0.00560 -0.00308 0.00136
F10 0.01191 0.00454 0.00550
F11 -0.00038 0.01131 -0.01107
F12 0.00533 0.01037 0.00494
F13 -0.05593 -0.14931 0.17413
F14 0.01070 0.02667 -0.00098
F15 -0.00147 0.00376 0.00664
F16 -0.00156 0.00399 -0.00093
F17 0.00014 -0.00438 0.00221
F18 -0.01006 0.00812 -0.00470
F19 0.01139 -0.00743 0.00587
F20 -0.00947 -0.00844 0.00028
F21 -0.00353 -0.00804 -0.00297
F22 0.00493 -0.00118 -0.00309
F23 -0.00291 0.03359 -0.01893
F24 -0.00817 0.00003 -0.00033
F25 -0.00187 0.00047 0.00235
F26 -0.00456 0.00269 0.00348
F27 0.00878 -0.00952 0.02426
F28 0.00170 -0.00231 -0.00069
F29 -0.00132 -0.00357 -0.00941
F30 -0.00016 -0.02735 -0.01907
F31 0.00007 0.00167 -0.00095
F32 0.00292 0.00449 -0.00834
Ge1 0.00015 -0.02166 0.01190
Ge2 0.00162 -0.01161 0.00529
Sb1 -0.00003 0.01506 -0.00012
Sb2 0.03980 0.12728 -0.15720
Sb3 -0.00064 -0.00047 -0.00331
Bi1 -0.00172 -0.00223 0.00502
Bi2 0.00272 -0.00033 -0.01061
Bi3 0.00929 -0.00867 -0.00188

F13 moved by -0.00607 -0.01372 -0.00016
F1 0.01219 -0.00409 0.00395
F2 0.00125 -0.01622 -0.00348
F3 -0.01255 0.01223 -0.01047
F4 0.00521 0.00062 -0.00222
F5 0.00079 0.01218 0.00839
F6 -0.01476 -0.00191 0.00061
F7 0.00507 -0.00118 -0.00038
F8 -0.00012 -0.01490 0.00154
F9 -0.00414 -0.00276 -0.00019
F10 0.00977 0.00380 0.00526
F11 -0.00045 0.01165 -0.01292
F12 0.00495 0.01193 0.00574
F13 0.04959 0.14894 -0.17241
F14 0.00179 -0.01472 0.01086
F15 -0.00176 0.00191 0.00757
F16 -0.00596 0.00031 -0.00086
F17 -0.00076 -0.00601 0.00167
F18 0.00594 -0.00585 0.00875
F19 0.01126 -0.00787 0.00667
F20 -0.00742 -0.00219 -0.01635
F21 -0.00400 -0.01238 -0.00495
F22 -0.00196 -0.00190 0.00020
F23 -0.00359 0.03448 -0.01809
F24 -0.00840 0.00004 0.00009
F25 -0.00376 -0.00486 0.00150
F26 -0.00442 0.00304 0.00250
F27 0.00887 -0.00924 0.02515
F28 0.00042 -0.00408 -0.00160
F29 -0.00135 -0.00408 -0.00845
F30 -0.00040 -0.02618 -0.02183
F31 0.00066 -0.00160 0.00092
F32 0.00285 0.00190 -0.00002
Ge1 0.00112 -0.01972 0.00942
Ge2 0.00367 0.00658 0.00211
Sb1 -0.00010 0.01358 0.00020
Sb2 -0.05509 -0.11720 0.17184
Sb3 0.00486 -0.00177 -0.00553
Bi1 -0.00205 0.00133 0.00239
Bi2 0.00313 0.00560 -0.00284
Bi3 -0.00034 0.01058 0.00523

F13 moved by 0.00635 0.00072 0.01357
F1 0.00902 -0.00929 -0.00231
F2 0.00206 0.00496 0.00140
F3 -0.00519 0.01040 -0.00706
F4 0.00262 0.00141 -0.00286
F5 0.00026 0.01379 0.00938
F6 -0.01622 -0.00176 0.00074
F7 0.00602 -0.00077 0.00031
F8 -0.00047 -0.01420 0.00058
F9 -0.00510 -0.00240 0.00038
F10 0.01138 0.00440 0.00554
F11 -0.00060 0.01263 -0.01223
F12 0.00545 0.01196 0.00662
F13 0.02969 0.13160 -0.25396
F14 0.00622 0.01053 -0.00131
F15 -0.00157 0.00270 0.00647
F16 -0.00406 0.00193 -0.00137
F17 -0.00022 -0.00509 0.00153
F18 0.00191 -0.01573 0.00378
F19 0.01113 -0.00806 0.00737
F20 -0.00784 -0.00011 0.00977
F21 -0.00350 -0.01199 -0.00435
F22 0.00152 -0.00193 -0.00164
F23 -0.00345 0.03407 -0.01779
F24 -0.00921 0.00053 0.00075
F25 -0.00272 -0.00190 0.00118
F26 -0.00446 0.00250 0.00554
F27 0.00956 -0.00958 0.02691
F28 0.00195 -0.00245 -0.00002
F29 -0.00140 -0.00364 -0.00810
F30 0.00091 -0.02299 -0.01327
F31 0.00036 -0.00104 -0.00011
F32 0.00176 -0.00010 -0.00006
Ge1 0.00062 -0.02049 0.00951
Ge2 0.00246 -0.00148 0.00711
Sb1 -0.00100 0.00990 -0.00699
Sb2 -0.04554 -0.11984 0.24006
Sb3 0.00015 0.00144 -0.00959
Bi1 -0.00184 -0.00025 0.00079
Bi2 0.00300 -0.00347 -0.00984
Bi3 0.00633 0.00381 0.00713

F13 moved by -0.00635 -0.00072 -0.01357
F1 0.01862 -0.00687 0.00048
F2 0.00236 -0.00607 0.00319
F3 -0.01550 0.01178 -0.01156
F4 0.00197 0.00242 -0.00140
F5 0.00075 0.01203 0.00784
F6 -0.01526 -0.00200 0.00041
F7 0.00391 -0.00190 -0.00126
F8 -0.00018 -0.01232 0.00097
F9 -0.00465 -0.00344 0.00081
F10 0.01030 0.00395 0.00520
F11 -0.00022 0.01031 -0.01173
F12 0.00482 0.01033 0.00406
F13 -0.03199 -0.12543 0.25352
F14 0.00655 0.00233 0.01086
F15 -0.00166 0.00299 0.00772
F16 -0.00347 0.00237 -0.00041
F17 -0.00038 -0.00531 0.00236
F18 -0.00609 0.01764 0.00012
F19 0.01152 -0.00723 0.00518
F20 -0.00899 -0.01029 -0.02510
F21 -0.00403 -0.00841 -0.00354
F22 0.00136 -0.00115 -0.00120
F23 -0.00305 0.03400 -0.01924
F24 -0.00733 -0.00048 -0.00100
F25 -0.00292 -0.00251 0.00262
F26 -0.00453 0.00326 0.00046
F27 0.00810 -0.00919 0.02248
F28 0.00017 -0.00395 -0.00227
F29 -0.00128 -0.00400 -0.00976
F30 -0.00151 -0.03066 -0.02787
F31 0.00038 0.00111 0.00011
F32 0.00401 0.00647 -0.00832
Ge1 0.00065 -0.02091 0.01184
Ge2 0.00280 -0.00349 0.00023
Sb1 0.00086 0.01884 0.00707
Sb2 0.02610 0.12350 -0.22282
Sb3 0.00415 -0.00373 0.00070
Bi1 -0.00194 -0.00062 0.00658
Bi2 0.00286 0.00859 -0.00352
Bi3 0.00275 -0.00195 -0.00382

F14 moved by 0.01499 0.00041 -0.00011
F1 0.01182 -0.01828 -0.00625
F2 0.00296 0.00050 0.00248
F3 -0.00826 0.00863 -0.00756
F4 0.00891 0.00210 -0.00194
F5 0.00085 0.01279 0.00853
F6 -0.01481 -0.00222 0.00084
F7 0.00487 -0.00128 0.00000
F8 -0.00062 -0.01526 0.00234
F9 -0.00283 -0.00164 -0.00167
F10 0.00983 0.00429 0.00551
F11 -0.00134 0.01203 -0.01216
F12 0.00556 0.01118 0.00556
F13 -0.00560 0.00539 0.00555
F14 -0.12999 -0.07072 -0.05726
F15 -0.00183 -0.00066 0.01108
F16 -0.00413 0.00777 0.00107
F17 0.00590 -0.00205 0.00547
F18 0.03230 0.01179 0.01577
F19 0.01116 -0.00764 0.00560
F20 -0.00871 -0.00294 -0.00598
F21 -0.00411 -0.01744 -0.00800
F22 0.00192 -0.00183 -0.00171
F23 -0.00302 0.03356 -0.01825
F24 -0.00803 0.00001 -0.00043
F25 0.00247 0.00388 -0.00105
F26 -0.00452 0.00253 0.00281
F27 0.00956 -0.00947 0.02552
F28 0.00121 -0.00294 -0.00147
F29 -0.00142 -0.00389 -0.00846
F30 -0.00048 -0.02682 -0.02010
F31 0.00129 0.00080 0.00042
F32 -0.00142 0.00344 -0.00374
Ge1 0.00078 -0.01924 0.00768
Ge2 -0.00627 -0.00948 0.00275
Sb1 -0.00053 0.01464 -0.00142
Sb2 0.06903 0.08399 0.05444
Sb3 0.00114 0.00383 -0.00449
Bi1 -0.00394 -0.00096 0.00322
Bi2 0.00233 -0.00016 -0.00473
Bi3 0.02799 -0.00823 0.00002

F14 moved by -0.01499 -0.00041 0.00011
F1 0.01592 0.00212 0.00456
F2 0.00148 -0.00166 0.00215
F3 -0.01232 0.01358 -0.01107
F4 -0.00434 0.00172 -0.00233
F5 0.00015 0.01304 0.00870
F6 -0.01666 -0.00154 0.00031
F7 0.00508 -0.00136 -0.00095
F8 -0.00004 -0.01126 -0.00078
F9 -0.00693 -0.00420 0.00285
F10 0.01185 0.00405 0.00524
F11 0.00052 0.01094 -0.01180
F12 0.00471 0.01111 0.00511
F13 -0.00134 -0.00754 0.00425
F14 0.14106 0.08194 0.06507
F15 -0.00140 0.00632 0.00316
F16 -0.00339 -0.00353 -0.00288
F17 -0.00673 -0.00844 -0.00174
F18 -0.03500 -0.00904 -0.01115
F19 0.01149 -0.00765 0.00694
F20 -0.00822 -0.00770 -0.01010
F21 -0.00342 -0.00303 0.00006
F22 0.00097 -0.00125 -0.00115
F23 -0.00348 0.03451 -0.01876
F24 -0.00852 0.00005 0.00019
F25 -0.00823 -0.00847 0.00499
F26 -0.00446 0.00320 0.00316
F27 0.00810 -0.00930 0.02391
F28 0.00091 -0.00346 -0.00082
F29 -0.00126 -0.00376 -0.00939
F30 -0.00007 -0.02672 -0.02078
F31 -0.00057 -0.00075 -0.00046
F32 0.00713 0.00287 -0.00470
Ge1 0.00050 -0.02217 0.01362
Ge2 0.01158 0.00460 0.00464
Sb1 0.00039 0.01403 0.00144
Sb2 -0.08409 -0.06976 -0.04572
Sb3 0.00313 -0.00608 -0.00434
Bi1 0.00017 0.00006 0.00424
Bi2 0.00352 0.00541 -0.00869
Bi3 -0.01820 0.00911 0.00299

F14 moved by 0.00607 0.01372 0.00016
F1 0.00945 0.00034 0.00627
F2 0.00294 0.00382 0.00130
F3 -0.01176 0.01231 -0.01070
F4 -0.00562 0.00121 -0.00379
F5 0.00066 0.01259 0.00900
F6 -0.01663 -0.00070 0.00033
F7 0.00508 -0.00218 0.00053
F8 -0.00296 -0.01052 -0.00301
F9 -0.00893 -0.00679 0.00551
F10 0.01141 0.00516 0.00478
F11 -0.00058 0.00974 -0.00755
F12 0.00514 0.01079 0.00552
F13 0.00594 0.01782 0.00354
F14 -0.11753 -0.19503 -0.10555
F15 -0.00151 0.00763 0.00279
F16 0.00209 0.01393 0.00302
F17 0.00453 -0.00491 0.00564
F18 0.02132 -0.00466 0.00770
F19 0.01173 -0.00691 0.00645
F20 -0.00445 0.00223 -0.00117
F21 -0.00296 -0.00165 0.00050
F22 0.00240 -0.00037 -0.00207
F23 -0.00401 0.03584 -0.01866
F24 -0.00830 -0.00090 0.00067
F25 0.00241 0.00344 -0.00315
F26 -0.00484 0.00395 0.00339
F27 0.00939 -0.01006 0.02590
F28 0.00141 -0.00289 -0.00067
F29 -0.00146 -0.00313 -0.00938
F30 -0.00047 -0.02807 -0.02075
F31 0.00138 0.00063 0.00190
F32 0.00200 -0.00257 0.00477
Ge1 0.00244 -0.02681 0.01465
Ge2 -0.00506 -0.00999 0.00275
Sb1 -0.00056 0.02028 -0.00488
Sb2 0.06891 0.16516 0.08715
Sb3 0.00109 -0.00738 -0.00443
Bi1 -0.00091 0.00268 -0.00353
Bi2 0.00147 -0.00501 -0.00572
Bi3 0.02537 0.00100 0.00095

F14 moved by -0.00607 -0.01372 -0.00016
F1 0.01806 -0.01644 -0.00784
F2 0.00150 -0.00496 0.00335
F3 -0.00879 0.00986 -0.00790
F4 0.01024 0.00263 -0.00046
F5 0.00034 0.01324 0.00823
F6 -0.01485 -0.00305 0.00082
F7 0.00488 -0.00047 -0.00148
F8 0.00234 -0.01600 0.00460
F9 -0.00079 0.00097 -0.00437
F10 0.01028 0.00319 0.00597
F11 -0.00024 0.01324 -0.01643
F12 0.00514 0.01151 0.00516
F13 -0.01244 -0.01927 0.00611
F14 0.12421 0.19662 0.10608
F15 -0.00173 -0.00190 0.01136
F16 -0.00983 -0.01019 -0.00503
F17 -0.00524 -0.00547 -0.00182
F18 -0.02527 0.00663 -0.00366
F19 0.01093 -0.00839 0.00610
F20 -0.01244 -0.01283 -0.01485
F21 -0.00458 -0.01873 -0.00838
F22 0.00052 -0.00271 -0.00080
F23 -0.00250 0.03224 -0.01836
F24 -0.00826 0.00097 -0.00092
F25 -0.00824 -0.00797 0.00712
F26 -0.00414 0.00178 0.00261
F27 0.00826 -0.00871 0.02351
F28 0.00072 -0.00350 -0.00160
F29 -0.00122 -0.00451 -0.00847
F30 -0.00009 -0.02547 -0.02012
F31 -0.00067 -0.00055 -0.00194
F32 0.00370 0.00876 -0.01314
Ge1 -0.00116 -0.01459 0.00669
Ge2 0.01045 0.00495 0.00463
Sb1 0.00044 0.00839 0.00491
Sb2 -0.07782 -0.14157 -0.07083
Sb3 0.00311 0.00512 -0.00444
Bi1 -0.00287 -0.00360 0.01096
Bi2 0.00438 0.01022 -0.00774
Bi3 -0.01634 0.00054 0.00234

F14 moved by 0.00635 0.00072 0.01357
F1 0.01142 -0.00350 -0.00171
F2 0.00268 0.00097 0.00125
F3 -0.00860 0.00949 -0.00818
F4 -0.00090 0.00140 -0.00330
F5 0.00057 0.01309 0.00955
F6 -0.01541 -0.00171 0.00057
F7 0.00630 -0.00144 0.00089
F8 0.00196 -0.01805 0.00014
F9 -0.00668 -0.00366 0.00253
F10 0.01061 0.00424 0.00514
F11 -0.00168 0.01219 -0.00648
F12 0.00562 0.01183 0.00639
F13 -0.00593 -0.00270 0.00018
F14 -0.10948 -0.11644 -0.11886
F15 -0.00149 0.00475 0.00387
F16 -0.00086 0.00925 0.00019
F17 0.00563 -0.00302 0.00511
F18 0.02390 0.00538 0.00219
F19 0.01149 -0.00743 0.00674
F20 -0.00600 0.00008 -0.00482
F21 -0.00347 -0.00874 -0.00279
F22 0.00214 -0.00119 -0.00165
F23 -0.00361 0.03460 -0.01843
F24 -0.00959 -0.00031 0.00095
F25 -0.00281 -0.00145 -0.00086
F26 -0.00464 0.00292 0.00411
F27 0.00936 -0.00967 0.02612
F28 0.00101 -0.00311 -0.00071
F29 -0.00143 -0.00368 -0.00829
F30 -0.00049 -0.02700 -0.01883
F31 0.00144 0.00015 0.00195
F32 0.00607 0.00610 0.01805
Ge1 0.00124 -0.01958 0.01171
Ge2 -0.00340 -0.00799 0.00570
Sb1 -0.00019 0.01663 -0.00889
Sb2 0.05957 0.11535 0.09971
Sb3 -0.00013 -0.00200 -0.00703
Bi1 -0.00145 0.00230 -0.00568
Bi2 0.00263 -0.00070 -0.00687
Bi3 0.02459 -0.00736 0.01034

F14 moved by -0.00635 -0.00072 -0.01357
F1 0.01621 -0.01270 -0.00006
F2 0.00175 -0.00211 0.00338
F3 -0.01200 0.01275 -0.01045
F4 0.00543 0.00242 -0.00098
F5 0.00044 0.01271 0.00765
F6 -0.01606 -0.00205 0.00058
F7 0.00366 -0.00121 -0.00184
F8 -0.00257 -0.00856 0.00146
F9 -0.00312 -0.00223 -0.00130
F10 0.01108 0.00411 0.00560
F11 0.00090 0.01070 -0.01765
F12 0.00466 0.01048 0.00431
F13 -0.00097 0.00042 0.00958
F14 0.11876 0.12144 0.12488
F15 -0.00173 0.00096 0.01029
F16 -0.00670 -0.00510 -0.00197
F17 -0.00644 -0.00745 -0.00128
F18 -0.02751 -0.00300 0.00165
F19 0.01117 -0.00786 0.00581
F20 -0.01091 -0.01069 -0.01125
F21 -0.00405 -0.01157 -0.00505
F22 0.00076 -0.00187 -0.00121
F23 -0.00289 0.03348 -0.01859
F24 -0.00698 0.00038 -0.00119
F25 -0.00280 -0.00294 0.00467
F26 -0.00435 0.00283 0.00188
F27 0.00829 -0.00910 0.02328
F28 0.00109 -0.00330 -0.00159
F29 -0.00124 -0.00397 -0.00957
F30 -0.00007 -0.02653 -0.02208
F31 -0.00071 -0.00012 -0.00195
F32 -0.00020 0.00038 -0.02553
Ge1 0.00005 -0.02180 0.00966
Ge2 0.00874 0.00306 0.00160
Sb1 0.00004 0.01203 0.00904
Sb2 -0.07138 -0.09572 -0.08920
Sb3 0.00437 -0.00036 -0.00185
Bi1 -0.00228 -0.00311 0.01300
Bi2 0.00322 0.00591 -0.00651
Bi3 -0.01566 0.00930 -0.00725

F15 moved by 0.01499 0.00041 -0.00011
F1 0.01635 -0.01119 -0.00043
F2 0.00344 -0.00045 0.00243
F3 -0.01082 0.01102 -0.00970
F4 0.00489 0.00485 -0.00374
F5 0.00094 0.01308 0.00871
F6 0.00889 0.00543 0.02489
F7 0.00484 -0.00130 -0.00051
F8 -0.00935 -0.01884 -0.00108
F9 -0.00618 -0.00338 0.00189
F10 0.03960 0.00034 -0.01784
F11 -0.00057 0.01174 -0.01264
F12 0.00501 0.01130 0.00557
F13 -0.00292 -0.00112 0.00474
F14 0.00604 0.00681 0.00517
F15 -0.06453 0.00608 0.01238
F16 -0.00179 0.00041 0.00012
F17 0.00026 -0.00523 0.00167
F18 -0.00191 0.00064 0.00189
F19 0.01171 -0.00798 0.00667
F20 -0.00765 -0.00495 -0.00773
F21 -0.00556 -0.01070 -0.00703
F22 0.00156 -0.00006 0.00158
F23 -0.00699 0.03389 -0.01879
F24 -0.00817 0.00005 -0.00008
F25 -0.00193 -0.00231 0.00215
F26 -0.00412 0.00275 0.00265
F27 0.00872 -0.00917 0.02451
F28 0.00173 -0.00327 -0.00136
F29 -0.00264 -0.00388 -0.00912
F30 -0.00028 -0.02672 -0.02053
F31 0.00082 0.00014 -0.00039
F32 0.00317 0.00267 -0.00357
Ge1 0.02576 -0.02061 0.00570
Ge2 -0.00340 -0.00220 0.00471
Sb1 0.00002 0.01352 0.00036
Sb2 -0.01083 0.00722 0.00311
Sb3 0.00473 -0.00013 -0.00522
Bi1 -0.00143 -0.00027 0.00394
Bi2 -0.01358 0.00290 -0.00649
Bi3 0.01616 -0.00108 0.00142

F15 moved by -0.01499 -0.00041 0.00011
F1 0.01141 -0.00511 -0.00126
F2 0.00101 -0.00069 0.00220
F3 -0.00974 0.01116 -0.00891
F4 -0.00020 -0.00092 -0.00055
F5 0.00006 0.01276 0.00852
F6 -0.03995 -0.00899 -0.02305
F7 0.00512 -0.00134 -0.00044
F8 0.00880 -0.00806 0.00252
F9 -0.00360 -0.00247 -0.00068
F10 -0.01855 0.00811 0.02934
F11 -0.00024 0.01120 -0.01131
F12 0.00526 0.01098 0.00511
F13 -0.00392 -0.00106 0.00510
F14 0.00674 0.00591 0.00446
F15 0.06120 0.00029 0.00189
F16 -0.00581 0.00394 -0.00195
F17 -0.00087 -0.00515 0.00220
F18 -0.00241 0.00160 0.00207
F19 0.01094 -0.00732 0.00588
F20 -0.00925 -0.00566 -0.00831
F21 -0.00199 -0.00971 -0.00089
F22 0.00133 -0.00305 -0.00449
F23 0.00048 0.03422 -0.01835
F24 -0.00840 0.00001 -0.00016
F25 -0.00370 -0.00210 0.00168
F26 -0.00487 0.00299 0.00334
F27 0.00893 -0.00959 0.02491
F28 0.00040 -0.00311 -0.00091
F29 -0.00003 -0.00379 -0.00876
F30 -0.00027 -0.02682 -0.02037
F31 -0.00010 -0.00007 0.00036
F32 0.00260 0.00365 -0.00473
Ge1 -0.02435 -0.02102 0.01438
Ge2 0.00866 -0.00280 0.00268
Sb1 -0.00016 0.01515 -0.00030
Sb2 -0.00408 0.00473 0.00390
Sb3 -0.00046 -0.00211 -0.00357
Bi1 -0.00235 -0.00062 0.00347
Bi2 0.01945 0.00229 -0.00693
Bi3 -0.00706 0.00260 0.00192

F15 moved by 0.00607 0.01372 0.00016
F1 0.00953 -0.00440 -0.00070
F2 0.00283 -0.00189 0.00310
F3 -0.01073 0.01170 -0.00809
F4 0.00741 0.00293 -0.00311
F5 0.00100 0.01235 0.00784
F6 -0.00358 -0.00427 0.01393
F7 0.00530 -0.00048 -0.00083
F8 -0.00922 0.02274 0.02357
F9 0.00291 -0.00081 -0.00707
F10 0.02573 -0.00328 -0.00454
F11 -0.00241 0.01409 -0.01864
F12 0.00533 0.01287 0.00613
F13 -0.00384 0.00009 0.00492
F14 0.00298 0.01263 0.00802
F15 -0.02152 -0.10660 -0.05191
F16 -0.00514 0.00044 -0.00035
F17 0.00021 -0.00489 0.00169
F18 -0.00236 0.00570 0.00390
F19 0.01131 -0.00830 0.00696
F20 -0.00847 -0.00443 -0.00779
F21 -0.00505 -0.01448 -0.00416
F22 0.00259 0.00034 0.00358
F23 -0.00520 0.03620 -0.03245
F24 -0.00854 0.00082 -0.00081
F25 -0.00229 -0.00287 0.00287
F26 -0.00429 0.00259 0.00320
F27 0.00908 -0.00813 0.02388
F28 0.00072 -0.00441 -0.00204
F29 -0.00138 -0.00735 -0.00883
F30 -0.00018 -0.02534 -0.02086
F31 0.00071 -0.00056 -0.00033
F32 0.00199 0.00563 -0.00439
Ge1 0.00854 0.02629 0.06200
Ge2 -0.00122 -0.00006 0.00347
Sb1 -0.00058 0.00840 0.00475
Sb2 -0.00312 -0.00468 0.00120
Sb3 0.00412 -0.00105 -0.01163
Bi1 -0.00367 0.00020 0.00614
Bi2 -0.00503 0.00577 -0.00635
Bi3 0.00555 0.02649 0.00373

F15 moved by -0.00607 -0.01372 -0.00016
F1 0.01823 -0.01183 -0.00099
F2 0.00161 0.00075 0.00155
F3 -0.00983 0.01048 -0.01054
F4 -0.00271 0.00096 -0.00118
F5 0.00002 0.01342 0.00936
F6 -0.02790 0.00037 -0.01267
F7 0.00464 -0.00217 -0.00012
F8 0.00814 -0.04819 -0.02109
F9 -0.01255 -0.00501 0.00816
F10 -0.00378 0.01170 0.01515
F11 0.00155 0.00890 -0.00545
F12 0.00494 0.00942 0.00454
F13 -0.00301 -0.00225 0.00492
F14 0.00974 0.00018 0.00165
F15 0.01893 0.11002 0.06632
F16 -0.00240 0.00384 -0.00142
F17 -0.00081 -0.00552 0.00219
F18 -0.00196 -0.00341 0.00009
F19 0.01134 -0.00698 0.00555
F20 -0.00842 -0.00613 -0.00823
F21 -0.00248 -0.00592 -0.00370
F22 0.00026 -0.00344 -0.00655
F23 -0.00126 0.03193 -0.00453
F24 -0.00802 -0.00076 0.00057
F25 -0.00333 -0.00157 0.00097
F26 -0.00469 0.00316 0.00276
F27 0.00858 -0.01063 0.02554
F28 0.00138 -0.00202 -0.00028
F29 -0.00128 -0.00036 -0.00906
F30 -0.00037 -0.02818 -0.02004
F31 0.00003 0.00061 0.00031
F32 0.00378 0.00072 -0.00390
Ge1 -0.00763 -0.06831 -0.04066
Ge2 0.00647 -0.00488 0.00387
Sb1 0.00044 0.02025 -0.00462
Sb2 -0.01176 0.01649 0.00577
Sb3 0.00012 -0.00126 0.00290
Bi1 -0.00013 -0.00102 0.00129
Bi2 0.01086 -0.00053 -0.00701
Bi3 0.00328 -0.02283 -0.00142

F15 moved by 0.00635 0.00072 0.01357
F1 0.01581 -0.01068 -0.00236
F2 0.00256 0.00049 -0.00030
F3 -0.01083 0.01245 -0.00794
F4 -0.00134 0.00261 -0.00399
F5 0.00065 0.01573 0.01058
F6 0.02446 0.00882 0.02704
F7 0.00468 -0.00146 0.00041
F8 -0.00780 0.02061 -0.00117
F9 -0.01391 -0.00471 0.01030
F10 -0.00558 0.00604 0.00830
F11 0.00124 0.00924 -0.00572
F12 0.00538 0.01211 0.00694
F13 -0.00314 -0.00155 0.00420
F14 0.00982 0.00096 0.00044
F15 -0.02311 -0.06034 -0.22403
F16 0.00148 0.00084 -0.00093
F17 0.00010 -0.00543 0.00230
F18 -0.00172 -0.00278 -0.00237
F19 0.01291 -0.00885 0.01102
F20 -0.00844 -0.00701 -0.00939
F21 -0.00511 -0.00905 0.01567
F22 0.00382 0.00199 0.00411
F23 -0.00445 0.02586 -0.00088
F24 -0.00794 -0.00050 0.00086
F25 -0.00315 -0.00147 -0.00118
F26 -0.00517 0.00227 0.00660
F27 0.00833 -0.01016 0.02483
F28 0.00235 -0.00078 0.00220
F29 -0.00365 0.00214 -0.00302
F30 -0.00067 -0.02808 -0.01933
F31 0.00053 0.00018 0.00121
F32 0.00283 0.00390 -0.00468
Ge1 0.00897 -0.00473 0.16350
Ge2 0.00013 -0.00338 0.00764
Sb1 0.00036 0.01757 -0.00687
Sb2 -0.00940 0.01068 0.01119
Sb3 0.00022 -0.00893 -0.02038
Bi1 0.00201 -0.00467 -0.00505
Bi2 -0.00388 0.00038 -0.00948
Bi3 0.01063 0.01968 0.00972

F15 moved by -0.00635 -0.00072 -0.01357
F1 0.01190 -0.00553 0.00063
F2 0.00187 -0.00162 0.00493
F3 -0.00972 0.00972 -0.01066
F4 0.00590 0.00119 -0.00026
F5 0.00036 0.01010 0.00664
F6 -0.05446 -0.01217 -0.02497
F7 0.00527 -0.00120 -0.00136
F8 0.00698 -0.04689 0.00245
F9 0.00416 -0.00115 -0.00912
F10 0.02736 0.00228 0.00222
F11 -0.00205 0.01368 -0.01821
F12 0.00489 0.01017 0.00374
F13 -0.00372 -0.00062 0.00564
F14 0.00294 0.01178 0.00919
F15 0.02036 0.06241 0.22356
F16 -0.00909 0.00352 -0.00087
F17 -0.00072 -0.00497 0.00159
F18 -0.00261 0.00507 0.00637
F19 0.00974 -0.00645 0.00150
F20 -0.00846 -0.00359 -0.00665
F21 -0.00224 -0.01133 -0.02437
F22 -0.00103 -0.00520 -0.00710
F23 -0.00211 0.04191 -0.03571
F24 -0.00862 0.00056 -0.00110
F25 -0.00249 -0.00295 0.00500
F26 -0.00380 0.00346 -0.00064
F27 0.00932 -0.00861 0.02457
F28 -0.00021 -0.00560 -0.00449
F29 0.00097 -0.00977 -0.01487
F30 0.00010 -0.02548 -0.02155
F31 0.00020 -0.00012 -0.00122
F32 0.00294 0.00243 -0.00364
Ge1 -0.00920 -0.03366 -0.12704
Ge2 0.00521 -0.00161 -0.00030
Sb1 -0.00048 0.01114 0.00693
Sb2 -0.00543 0.00120 -0.00418
Sb3 0.00403 0.00681 0.01160
Bi1 -0.00581 0.00380 0.01244
Bi2 0.00950 0.00481 -0.00386
Bi3 -0.00173 -0.01751 -0.00685

F16 moved by 0.01499 0.00041 -0.00011
F1 0.01386 -0.00732 -0.00055
F2 0.02399 0.01721 -0.02406
F3 -0.00982 0.00960 -0.00925
F4 0.03383 -0.00058 -0.00242
F5 0.00165 0.01109 0.00642
F6 -0.01215 -0.00206 0.00103
F7 0.00346 -0.00131 -0.00025
F8 -0.00134 -0.01574 0.00736
F9 0.00922 0.00190 -0.01375
F10 0.00724 0.00384 0.00664
F11 0.00078 0.01746 -0.02088
F12 0.00540 0.00952 0.00502
F13 -0.00343 0.00139 0.00446
F14 0.00592 0.01334 0.00806
F15 0.00046 0.00028 0.01212
F16 -0.24430 0.02420 0.05043
F17 0.01882 -0.02668 0.01051
F18 -0.00327 0.00849 0.00611
F19 0.01181 -0.00759 0.00384
F20 -0.00848 -0.00218 -0.00763
F21 -0.00228 -0.01512 -0.00693
F22 0.00172 -0.00426 -0.00254
F23 -0.00322 0.03397 -0.01768
F24 -0.00635 -0.00020 -0.00107
F25 0.00413 -0.00648 -0.01974
F26 -0.00429 0.00354 0.00086
F27 0.00901 -0.00959 0.02468
F28 0.00101 -0.00377 -0.00209
F29 -0.00168 -0.00378 -0.00631
F30 -0.00052 -0.02581 -0.02071
F31 0.02731 -0.00155 0.01886
F32 0.00229 0.00288 -0.00189
Ge1 -0.00037 -0.01806 0.00149
Ge2 0.15243 -0.02354 -0.02114
Sb1 0.00103 0.01251 0.00642
Sb2 -0.00523 -0.00377 -0.00038
Sb3 0.00013 0.00675 0.00091
Bi1 -0.01156 0.00759 -0.00514
Bi2 0.00341 -0.00078 0.00781
Bi3 -0.02062 -0.00539 0.00140

F16 moved by -0.01499 -0.00041 0.00011
F1 0.01387 -0.00891 -0.00116
F2 -0.01977 -0.01889 0.02920
F3 -0.01076 0.01258 -0.00935
F4 -0.02862 0.00436 -0.00179
F5 -0.00063 0.01471 0.01079
F6 -0.01928 -0.00170 0.00015
F7 0.00650 -0.00134 -0.00069
F8 0.00064 -0.01084 -0.00568
F9 -0.01872 -0.00762 0.01461
F10 0.01438 0.00450 0.00408
F11 -0.00166 0.00557 -0.00322
F12 0.00488 0.01280 0.00568
F13 -0.00342 -0.00355 0.00536
F14 0.00673 -0.00063 0.00155
F15 -0.00366 0.00533 0.00219
F16 0.25679 -0.02415 -0.05765
F17 -0.01945 0.01672 -0.00675
F18 -0.00112 -0.00604 -0.00204
F19 0.01082 -0.00770 0.00869
F20 -0.00842 -0.00839 -0.00840
F21 -0.00522 -0.00541 -0.00104
F22 0.00112 0.00122 -0.00029
F23 -0.00330 0.03411 -0.01932
F24 -0.01022 0.00027 0.00082
F25 -0.00954 0.00215 0.02364
F26 -0.00470 0.00220 0.00511
F27 0.00864 -0.00918 0.02473
F28 0.00110 -0.00264 -0.00023
F29 -0.00098 -0.00389 -0.01153
F30 -0.00004 -0.02772 -0.02017
F31 -0.02718 0.00149 -0.01943
F32 0.00346 0.00347 -0.00642
Ge1 0.00172 -0.02328 0.01972
Ge2 -0.16822 0.02257 0.03400
Sb1 -0.00112 0.01620 -0.00637
Sb2 -0.00954 0.01561 0.00742
Sb3 0.00425 -0.00896 -0.00976
Bi1 0.00762 -0.00848 0.01258
Bi2 0.00237 0.00591 -0.02110
Bi3 0.03068 0.00755 0.00205

F16 moved by 0.00607 0.01372 0.00016
F1 0.01371 -0.00676 -0.00048
F2 0.02618 0.01187 -0.02206
F3 -0.01093 0.01146 -0.00951
F4 0.01712 -0.00069 -0.00171
F5 0.00093 0.01142 0.00764
F6 -0.01413 -0.00222 0.00056
F7 0.00436 -0.00124 -0.00071
F8 -0.00086 -0.01532 0.00414
F9 0.00112 -0.00085 -0.00632
F10 0.00910 0.00383 0.00490
F11 0.00243 0.01562 -0.01923
F12 0.00511 0.01190 0.00557
F13 -0.00285 0.00149 0.00415
F14 0.01120 0.01923 0.01062
F15 -0.00235 0.00083 0.00857
F16 -0.08097 -0.05277 0.01305
F17 -0.01057 -0.00296 -0.00074
F18 -0.00183 0.00452 0.00388
F19 0.01100 -0.00743 0.00609
F20 -0.00821 -0.00311 -0.00797
F21 -0.00434 -0.01346 -0.00562
F22 -0.00115 0.00126 -0.00002
F23 -0.00333 0.03429 -0.01831
F24 -0.00737 0.00010 -0.00061
F25 -0.00588 -0.00683 0.00385
F26 -0.00459 0.00336 0.00221
F27 0.00886 -0.00926 0.02465
F28 0.00006 -0.00487 -0.00209
F29 -0.00127 -0.00445 -0.00791
F30 -0.00034 -0.02589 -0.02057
F31 0.01688 -0.00501 0.01108
F32 0.00281 0.00328 -0.00257
Ge1 0.00109 -0.01836 0.00799
Ge2 0.03273 0.01964 0.00128
Sb1 0.00039 0.01239 0.00409
Sb2 -0.00909 -0.00418 -0.00005
Sb3 0.00583 -0.00168 -0.00502
Bi1 -0.00469 0.00651 0.00267
Bi2 0.00340 0.00586 0.00195
Bi3 0.00042 0.00849 0.00254

F16 moved by -0.00607 -0.01372 -0.00016
F1 0.01400 -0.00945 -0.00122
F2 -0.02236 -0.01330 0.02729
F3 -0.00964 0.01071 -0.00910
F4 -0.01223 0.00452 -0.00255
F5 0.00009 0.01438 0.00955
F6 -0.01733 -0.00153 0.00060
F7 0.00558 -0.00141 -0.00023
F8 0.00020 -0.01122 -0.00255
F9 -0.01077 -0.00495 0.00740
F10 0.01255 0.00453 0.00584
F11 -0.00317 0.00743 -0.00497
F12 0.00517 0.01039 0.00511
F13 -0.00400 -0.00364 0.00568
F14 0.00172 -0.00594 -0.00075
F15 -0.00090 0.00483 0.00565
F16 0.07322 0.05647 -0.01521
F17 0.01002 -0.00759 0.00469
F18 -0.00248 -0.00222 0.00012
F19 0.01165 -0.00786 0.00645
F20 -0.00869 -0.00747 -0.00806
F21 -0.00320 -0.00700 -0.00232
F22 0.00409 -0.00440 -0.00285
F23 -0.00318 0.03379 -0.01870
F24 -0.00918 -0.00004 0.00036
F25 0.00039 0.00236 -0.00030
F26 -0.00440 0.00238 0.00376
F27 0.00879 -0.00951 0.02476
F28 0.00207 -0.00151 -0.00020
F29 -0.00141 -0.00319 -0.00993
F30 -0.00022 -0.02765 -0.02032
F31 -0.01626 0.00516 -0.01121
F32 0.00295 0.00305 -0.00570
Ge1 0.00022 -0.02303 0.01330
Ge2 -0.02770 -0.02414 0.00621
Sb1 -0.00050 0.01629 -0.00398
Sb2 -0.00581 0.01601 0.00700
Sb3 -0.00156 -0.00057 -0.00382
Bi1 0.00082 -0.00737 0.00465
Bi2 0.00240 -0.00076 -0.01531
Bi3 0.00905 -0.00653 0.00085

F16 moved by 0.00635 0.00072 0.01357
F1 0.01380 -0.00778 -0.00071
F2 -0.00107 -0.00146 -0.00401
F3 -0.01037 0.01052 -0.00935
F4 0.01305 0.00122 -0.00356
F5 0.00010 0.01355 0.00972
F6 -0.01513 -0.00192 0.00119
F7 0.00449 -0.00158 0.00027
F8 0.00022 -0.01404 0.00260
F9 0.00206 -0.00046 -0.00677
F10 0.01064 0.00340 0.00776
F11 -0.00392 0.00883 -0.00988
F12 0.00514 0.01047 0.00538
F13 -0.00324 -0.00007 0.00414
F14 0.00812 0.01302 0.00648
F15 0.00016 0.00185 0.00872
F16 -0.06017 0.00278 -0.03837
F17 0.01180 -0.01846 0.00104
F18 -0.00223 0.00372 0.00343
F19 0.01049 -0.00745 0.00689
F20 -0.00850 -0.00490 -0.00791
F21 -0.00398 -0.01243 -0.00550
F22 0.00080 -0.00122 -0.00195
F23 -0.00302 0.03377 -0.01767
F24 -0.00777 -0.00019 0.00027
F25 -0.01498 0.00200 0.01282
F26 -0.00462 0.00254 0.00354
F27 0.00884 -0.00951 0.02530
F28 0.00228 -0.00225 0.00015
F29 -0.00128 -0.00313 -0.00632
F30 -0.00037 -0.02705 -0.02033
F31 0.02408 -0.00073 0.01114
F32 0.00273 0.00276 -0.00228
Ge1 -0.00184 -0.01963 0.00402
Ge2 0.03034 -0.00410 0.02837
Sb1 0.00104 0.01525 -0.00306
Sb2 -0.00739 0.00207 0.00171
Sb3 0.00385 0.00010 -0.00387
Bi1 -0.00921 0.00502 -0.00386
Bi2 0.00551 0.00494 -0.01060
Bi3 -0.00044 0.00058 0.01104

F16 moved by -0.00635 -0.00072 -0.01357
F1 0.01393 -0.00844 -0.00101
F2 0.00573 0.00047 0.00840
F3 -0.01019 0.01165 -0.00926
F4 -0.00828 0.00260 -0.00069
F5 0.00092 0.01226 0.00749
F6 -0.01630 -0.00184 -0.00004
F7 0.00547 -0.00106 -0.00121
F8 -0.00084 -0.01248 -0.00103
F9 -0.01172 -0.00533 0.00786
F10 0.01101 0.00492 0.00304
F11 0.00312 0.01415 -0.01411
F12 0.00514 0.01183 0.00531
F13 -0.00361 -0.00208 0.00569
F14 0.00465 -0.00016 0.00315
F15 -0.00333 0.00381 0.00552
F16 0.05243 0.00124 0.03647
F17 -0.01237 0.00816 0.00301
F18 -0.00211 -0.00141 0.00055
F19 0.01217 -0.00785 0.00564
F20 -0.00840 -0.00567 -0.00813
F21 -0.00356 -0.00802 -0.00243
F22 0.00209 -0.00184 -0.00090
F23 -0.00348 0.03430 -0.01935
F24 -0.00880 0.00025 -0.00052
F25 0.00915 -0.00632 -0.00900
F26 -0.00437 0.00320 0.00243
F27 0.00882 -0.00926 0.02411
F28 -0.00018 -0.00416 -0.00246
F29 -0.00139 -0.00451 -0.01153
F30 -0.00019 -0.02650 -0.02056
F31 -0.02397 0.00071 -0.01136
F32 0.00304 0.00359 -0.00603
Ge1 0.00309 -0.02173 0.01724
Ge2 -0.02474 -0.00093 -0.02069
Sb1 -0.00117 0.01345 0.00314
Sb2 -0.00749 0.00976 0.00531
Sb3 0.00042 -0.00234 -0.00497
Bi1 0.00541 -0.00595 0.01126
Bi2 0.00037 0.00024 -0.00266
Bi3 0.00956 0.00130 -0.00771

F17 moved by 0.01499 0.00041 -0.00011
F1 0.01391 -0.00777 -0.00049
F2 0.00031 -0.00097 0.00261
F3 -0.01082 0.01280 -0.00982
F4 0.01766 0.01382 -0.01263
F5 0.00057 0.01282 0.00852
F6 -0.01585 -0.00153 0.00026
F7 0.00481 -0.00119 -0.00254
F8 0.00012 -0.01336 0.00084
F9 0.00945 0.00006 0.00418
F10 0.01125 0.00419 0.00586
F11 0.00164 0.01181 -0.01256
F12 0.00469 0.00956 0.00549
F13 -0.00307 -0.00072 0.00483
F14 0.01282 0.00889 0.00850
F15 -0.00106 0.00316 0.00727
F16 0.01540 -0.01775 0.00425
F17 -0.06509 -0.02564 -0.00146
F18 -0.00059 0.00091 0.00207
F19 0.01137 -0.00790 0.00627
F20 -0.00844 -0.00545 -0.00796
F21 -0.00325 -0.00970 -0.00399
F22 0.00158 -0.00209 -0.00171
F23 -0.00318 0.03431 -0.01837
F24 -0.00644 -0.00036 0.00029
F25 -0.00531 -0.00540 0.00914
F26 -0.00443 0.00289 0.00301
F27 0.00903 -0.00934 0.02458
F28 0.00392 -0.00061 0.00030
F29 -0.00223 -0.00228 -0.00768
F30 0.00009 -0.02664 -0.02073
F31 -0.00488 0.01413 0.00470
F32 0.00282 0.00203 -0.00171
Ge1 -0.00030 -0.02162 0.00935
Ge2 0.02981 0.01024 -0.00033
Sb1 -0.00332 0.01349 0.00224
Sb2 -0.00998 0.00388 0.00053
Sb3 0.00282 -0.00041 -0.00314
Bi1 0.00317 -0.00053 -0.00310
Bi2 0.00322 0.00337 -0.00925
Bi3 -0.01221 -0.00109 0.00238

F17 moved by -0.01499 -0.00041 0.00011
F1 0.01382 -0.00845 -0.00122
F2 0.00413 -0.00013 0.00200
F3 -0.00976 0.00941 -0.00879
F4 -0.01323 -0.01029 0.00865
F5 0.00045 0.01298 0.00869
F6 -0.01561 -0.00222 0.00090
F7 0.00515 -0.00146 0.00156
F8 -0.00077 -0.01317 0.00072
F9 -0.01979 -0.00600 -0.00319
F10 0.01041 0.00416 0.00489
F11 -0.00246 0.01114 -0.01144
F12 0.00558 0.01275 0.00518
F13 -0.00377 -0.00144 0.00500
F14 0.00015 0.00394 0.00127
F15 -0.00217 0.00252 0.00694
F16 -0.02270 0.02156 -0.00593
F17 0.06452 0.01404 0.00608
F18 -0.00372 0.00135 0.00189
F19 0.01129 -0.00739 0.00627
F20 -0.00845 -0.00513 -0.00807
F21 -0.00428 -0.01071 -0.00392
F22 0.00132 -0.00098 -0.00115
F23 -0.00333 0.03377 -0.01864
F24 -0.01012 0.00042 -0.00054
F25 -0.00038 0.00106 -0.00545
F26 -0.00455 0.00286 0.00297
F27 0.00862 -0.00942 0.02483
F28 -0.00181 -0.00581 -0.00259
F29 -0.00045 -0.00538 -0.01016
F30 -0.00065 -0.02689 -0.02016
F31 0.00586 -0.01394 -0.00461
F32 0.00295 0.00431 -0.00659
Ge1 0.00159 -0.01978 0.01195
Ge2 -0.02437 -0.01352 0.00682
Sb1 0.00318 0.01518 -0.00212
Sb2 -0.00492 0.00796 0.00647
Sb3 0.00144 -0.00190 -0.00569
Bi1 -0.00702 -0.00025 0.01037
Bi2 0.00261 0.00178 -0.00409
Bi3 0.02122 0.00306 0.00090

F17 moved by 0.00607 0.01372 0.00016
F1 0.01442 -0.00755 -0.00045
F2 0.00160 0.00199 -0.00145
F3 -0.01002 0.01930 -0.01116
F4 0.02129 0.00980 -0.01300
F5 0.00103 0.01165 0.00788
F6 -0.01564 -0.00138 -0.00007
F7 0.00645 -0.00173 -0.00344
F8 0.00012 -0.01360 0.00076
F9 -0.00152 -0.00536 0.00349
F10 0.01081 0.00448 0.00515
F11 0.00095 0.01035 -0.01118
F12 0.00372 0.01362 0.00271
F13 -0.00301 -0.00025 0.00483
F14 0.01197 0.00638 0.00723
F15 -0.00144 0.00331 0.00696
F16 -0.01583 0.00532 -0.00346
F17 -0.03689 -0.27822 0.07837
F18 -0.00129 0.00028 0.00185
F19 0.01113 -0.00650 0.00556
F20 -0.00825 -0.00443 -0.00792
F21 -0.00312 -0.00764 -0.00339
F22 0.00048 0.00002 -0.00126
F23 -0.00330 0.03484 -0.01862
F24 -0.00744 -0.00043 -0.00001
F25 -0.00456 -0.00311 -0.00247
F26 -0.00413 0.00439 0.00133
F27 0.00912 -0.00942 0.02462
F28 -0.00015 -0.00493 -0.00159
F29 -0.00131 -0.00415 -0.00791
F30 0.00032 -0.02669 -0.02081
F31 0.01369 0.04161 0.02262
F32 0.00289 0.00256 -0.00297
Ge1 0.00035 -0.02241 0.01080
Ge2 0.01023 0.19378 -0.08101
Sb1 -0.00448 0.01607 0.00234
Sb2 -0.01057 0.00324 0.00117
Sb3 0.00433 -0.01323 -0.00102
Bi1 0.00694 0.02104 0.00824
Bi2 0.00310 0.00068 -0.00200
Bi3 -0.00200 0.00630 -0.00072

F17 moved by -0.00607 -0.01372 -0.00016
F1 0.01331 -0.00868 -0.00126
F2 0.00286 -0.00308 0.00608
F3 -0.01049 0.00320 -0.00749
F4 -0.01722 -0.00614 0.00911
F5 -0.00002 0.01417 0.00934
F6 -0.01582 -0.00237 0.00123
F7 0.00351 -0.00095 0.00247
F8 -0.00078 -0.01292 0.00079
F9 -0.00820 -0.00043 -0.00233
F10 0.01085 0.00387 0.00560
F11 -0.00176 0.01259 -0.01280
F12 0.00651 0.00872 0.00792
F13 -0.00384 -0.00192 0.00502
F14 0.00090 0.00636 0.00246
F15 -0.00179 0.00238 0.00725
F16 0.00839 -0.00092 0.00165
F17 0.03534 0.28287 -0.08224
F18 -0.00302 0.00198 0.00212
F19 0.01152 -0.00878 0.00696
F20 -0.00864 -0.00616 -0.00811
F21 -0.00442 -0.01274 -0.00451
F22 0.00240 -0.00308 -0.00160
F23 -0.00321 0.03324 -0.01840
F24 -0.00908 0.00047 -0.00023
F25 -0.00105 -0.00120 0.00623
F26 -0.00485 0.00137 0.00462
F27 0.00853 -0.00936 0.02479
F28 0.00233 -0.00139 -0.00069
F29 -0.00138 -0.00347 -0.00994
F30 -0.00088 -0.02686 -0.02009
F31 -0.01345 -0.04349 -0.02367
F32 0.00287 0.00375 -0.00529
Ge1 0.00094 -0.01901 0.01050
Ge2 -0.00319 -0.21219 0.09727
Sb1 0.00431 0.01265 -0.00225
Sb2 -0.00435 0.00866 0.00579
Sb3 -0.00001 0.01084 -0.00776
Bi1 -0.01091 -0.02202 -0.00128
Bi2 0.00272 0.00445 -0.01137
Bi3 0.01108 -0.00443 0.00410

F17 moved by 0.00635 0.00072 0.01357
F1 0.01434 -0.00798 -0.00028
F2 0.00110 -0.00388 0.00319
F3 -0.01076 0.01075 -0.01033
F4 -0.00962 -0.00319 -0.00300
F5 -0.00016 0.01444 0.01049
F6 -0.01657 -0.00197 0.00141
F7 0.00113 -0.00233 0.00219
F8 -0.00037 -0.01363 0.00179
F9 0.00842 0.00006 -0.00214
F10 0.01214 0.00395 0.00662
F11 -0.00004 0.01263 -0.01358
F12 0.00509 0.00683 0.00569
F13 -0.00321 -0.00065 0.00442
F14 0.01248 0.00965 0.00797
F15 -0.00161 0.00284 0.00762
F16 0.01143 -0.01190 -0.00340
F17 -0.03412 0.06052 -0.08138
F18 -0.00183 0.00180 0.00270
F19 0.01104 -0.00850 0.00715
F20 -0.00857 -0.00616 -0.00780
F21 -0.00327 -0.01073 -0.00476
F22 0.00191 -0.00233 -0.00228
F23 -0.00324 0.03421 -0.01776
F24 -0.00319 -0.00110 0.00104
F25 0.00030 -0.01780 0.03126
F26 -0.00428 0.00191 0.00427
F27 0.00876 -0.00960 0.02620
F28 0.01156 0.00687 0.00418
F29 -0.00355 0.00032 -0.00541
F30 -0.00027 -0.02713 -0.02068
F31 0.00248 0.02485 -0.00336
F32 0.00246 0.00004 0.00227
Ge1 0.00068 -0.02167 0.00494
Ge2 0.01815 -0.05973 0.06680
Sb1 0.00087 0.01314 -0.00267
Sb2 -0.00932 0.00403 -0.00181
Sb3 0.00250 0.00382 -0.00200
Bi1 -0.01375 -0.00836 -0.00785
Bi2 0.00192 0.00822 -0.02018
Bi3 -0.00102 -0.00225 0.00848

F17 moved by -0.00635 -0.00072 -0.01357
F1 0.01337 -0.00824 -0.00145
F2 0.00334 0.00280 0.00134
F3 -0.00980 0.01141 -0.00825
F4 0.01445 0.00716 -0.00144
F5 0.00115 0.01138 0.00673
F6 -0.01491 -0.00177 -0.00027
F7 0.00888 -0.00030 -0.00318
F8 -0.00027 -0.01289 -0.00027
F9 -0.01848 -0.00597 0.00342
F10 0.00955 0.00439 0.00411
F11 -0.00080 0.01030 -0.01035
F12 0.00517 0.01555 0.00498
F13 -0.00364 -0.00152 0.00541
F14 0.00044 0.00312 0.00168
F15 -0.00161 0.00285 0.00655
F16 -0.01905 0.01619 0.00144
F17 0.03426 -0.06746 0.08521
F18 -0.00247 0.00044 0.00124
F19 0.01161 -0.00679 0.00541
F20 -0.00832 -0.00444 -0.00825
F21 -0.00426 -0.00968 -0.00313
F22 0.00099 -0.00074 -0.00056
F23 -0.00326 0.03386 -0.01927
F24 -0.01351 0.00120 -0.00129
F25 -0.00587 0.01306 -0.02682
F26 -0.00470 0.00382 0.00175
F27 0.00889 -0.00916 0.02319
F28 -0.00971 -0.01355 -0.00654
F29 0.00093 -0.00805 -0.01247
F30 -0.00030 -0.02640 -0.02019
F31 -0.00159 -0.02492 0.00374
F32 0.00333 0.00638 -0.01071
Ge1 0.00058 -0.01971 0.01647
Ge2 -0.01345 0.05149 -0.05900
Sb1 -0.00094 0.01555 0.00268
Sb2 -0.00557 0.00784 0.00897
Sb3 0.00174 -0.00613 -0.00697
Bi1 0.00980 0.00763 0.01438
Bi2 0.00402 -0.00291 0.00691
Bi3 0.01002 0.00422 -0.00520

F18 moved by 0.01499 0.00041 -0.00011
F1 0.01817 -0.01073 -0.00216
F2 0.00278 -0.00201 0.00253
F3 -0.00921 0.01073 -0.00887
F4 0.00688 -0.00410 -0.00480
F5 0.00132 0.01173 0.00903
F6 -0.01557 -0.00236 0.00068
F7 0.00388 -0.00147 0.00029
F8 -0.00189 -0.00976 0.00004
F9 -0.00323 -0.00512 -0.00352
F10 0.01063 0.00422 0.00542
F11 -0.00082 0.01188 -0.01176
F12 0.00540 0.01113 0.00482
F13 -0.00218 -0.01008 0.00868
F14 0.03924 0.01636 0.01675
F15 -0.00138 0.00266 0.00739
F16 -0.00466 0.00299 -0.00051
F17 0.00125 -0.00497 0.00156
F18 -0.24903 0.08687 0.02126
F19 0.01139 -0.00763 0.00595
F20 -0.01148 -0.00742 -0.00913
F21 -0.00334 -0.01059 -0.00414
F22 0.00207 -0.00109 -0.00223
F23 -0.00297 0.03411 -0.01852
F24 -0.00636 -0.00002 -0.00022
F25 -0.00152 -0.00200 0.00211
F26 -0.00444 0.00270 0.00298
F27 0.01251 -0.00850 0.03126
F28 0.00105 -0.00344 -0.00152
F29 -0.00143 -0.00393 -0.00887
F30 -0.00021 -0.02614 -0.01906
F31 0.00058 -0.00002 -0.00124
F32 0.00950 0.00433 -0.01807
Ge1 0.00092 -0.02030 0.01032
Ge2 -0.00417 -0.00145 0.00470
Sb1 -0.00194 0.01510 -0.00652
Sb2 0.17424 -0.08752 -0.02388
Sb3 -0.00012 -0.00093 -0.00320
Bi1 -0.00382 -0.00193 0.00987
Bi2 0.00195 0.00530 -0.00605
Bi3 0.02604 0.01342 0.00862

F18 moved by -0.01499 -0.00041 0.00011
F1 0.00960 -0.00550 0.00044
F2 0.00167 0.00087 0.00211
F3 -0.01136 0.01147 -0.00975
F4 -0.00223 0.00778 0.00049
F5 -0.00031 0.01408 0.00819
F6 -0.01592 -0.00139 0.00047
F7 0.00607 -0.00118 -0.00124
F8 0.00129 -0.01667 0.00148
F9 -0.00655 -0.00074 0.00470
F10 0.01107 0.00414 0.00533
F11 0.00001 0.01105 -0.01219
F12 0.00488 0.01118 0.00587
F13 -0.00453 0.00802 0.00101
F14 -0.02805 -0.00409 -0.00775
F15 -0.00186 0.00308 0.00677
F16 -0.00281 0.00129 -0.00129
F17 -0.00186 -0.00545 0.00231
F18 0.25761 -0.09324 -0.01993
F19 0.01126 -0.00766 0.00659
F20 -0.00534 -0.00316 -0.00688
F21 -0.00420 -0.00972 -0.00372
F22 0.00084 -0.00197 -0.00063
F23 -0.00353 0.03398 -0.01850
F24 -0.01020 0.00008 -0.00001
F25 -0.00411 -0.00245 0.00172
F26 -0.00454 0.00304 0.00302
F27 0.00520 -0.01022 0.01829
F28 0.00106 -0.00296 -0.00077
F29 -0.00124 -0.00372 -0.00900
F30 -0.00035 -0.02739 -0.02182
F31 0.00016 0.00007 0.00121
F32 -0.00386 0.00195 0.01015
Ge1 0.00037 -0.02116 0.01105
Ge2 0.00940 -0.00346 0.00269
Sb1 0.00181 0.01361 0.00653
Sb2 -0.20080 0.10880 0.03410
Sb3 0.00436 -0.00143 -0.00565
Bi1 0.00005 0.00109 -0.00250
Bi2 0.00389 -0.00006 -0.00736
Bi3 -0.01696 -0.01195 -0.00555

F18 moved by 0.00607 0.01372 0.00016
F1 0.01095 -0.00866 -0.00024
F2 0.00221 0.00227 0.00119
F3 -0.01062 0.01176 -0.00962
F4 -0.00294 0.00399 -0.00130
F5 0.00026 0.01271 0.00915
F6 -0.01799 -0.00118 0.00001
F7 0.00446 -0.00229 0.00036
F8 0.00358 0.00409 -0.00712
F9 -0.00731 -0.00440 0.00342
F10 0.01359 0.00559 0.00490
F11 0.00057 0.00888 -0.00787
F12 0.00516 0.01078 0.00532
F13 -0.01825 0.00890 -0.00384
F14 0.02967 0.00077 0.00982
F15 -0.00210 0.00756 0.00330
F16 0.00240 0.00294 -0.00126
F17 0.00015 -0.00587 0.00260
F18 -0.02015 -0.06526 0.00137
F19 0.01155 -0.00709 0.00661
F20 -0.01424 0.00820 0.00113
F21 -0.00397 -0.00078 0.00123
F22 0.00287 -0.00044 -0.00240
F23 -0.00325 0.03529 -0.01913
F24 -0.00732 -0.00066 0.00055
F25 -0.00254 -0.00139 0.00034
F26 -0.00486 0.00372 0.00444
F27 0.01207 -0.01004 0.02955
F28 0.00197 -0.00260 -0.00016
F29 -0.00128 -0.00350 -0.01061
F30 -0.00029 -0.02760 -0.02024
F31 0.00056 0.00036 0.00066
F32 0.00393 -0.00283 -0.00551
Ge1 0.00132 -0.02821 0.01629
Ge2 0.00208 -0.00451 0.00480
Sb1 -0.00123 0.01965 -0.00551
Sb2 -0.00075 0.04478 0.00590
Sb3 -0.00046 -0.00733 -0.00549
Bi1 -0.00127 0.00148 0.00146
Bi2 0.00262 -0.00464 -0.00824
Bi3 0.00885 -0.00441 -0.00586

F18 moved by -0.00607 -0.01372 -0.00016
F1 0.01685 -0.00760 -0.00148
F2 0.00223 -0.00342 0.00345
F3 -0.00993 0.01040 -0.00898
F4 0.00761 -0.00019 -0.00299
F5 0.00075 0.01312 0.00806
F6 -0.01345 -0.00257 0.00115
F7 0.00547 -0.00036 -0.00132
F8 -0.00444 -0.03130 0.00904
F9 -0.00240 -0.00140 -0.00226
F10 0.00804 0.00274 0.00586
F11 -0.00142 0.01413 -0.01618
F12 0.00511 0.01150 0.00535
F13 0.01122 -0.01108 0.01353
F14 -0.01729 0.01221 -0.00029
F15 -0.00111 -0.00195 0.01098
F16 -0.01006 0.00137 -0.00051
F17 -0.00076 -0.00451 0.00128
F18 0.01627 0.06942 0.00307
F19 0.01110 -0.00821 0.00591
F20 -0.00278 -0.01868 -0.01704
F21 -0.00354 -0.01984 -0.00926
F22 0.00003 -0.00264 -0.00046
F23 -0.00326 0.03277 -0.01787
F24 -0.00922 0.00073 -0.00080
F25 -0.00310 -0.00301 0.00350
F26 -0.00412 0.00201 0.00153
F27 0.00562 -0.00873 0.01992
F28 0.00016 -0.00379 -0.00212
F29 -0.00140 -0.00413 -0.00719
F30 -0.00027 -0.02594 -0.02065
F31 0.00016 -0.00029 -0.00070
F32 0.00197 0.00925 -0.00296
Ge1 -0.00007 -0.01311 0.00493
Ge2 0.00320 -0.00050 0.00257
Sb1 0.00111 0.00899 0.00562
Sb2 -0.01368 -0.03345 0.00099
Sb3 0.00475 0.00519 -0.00332
Bi1 -0.00253 -0.00244 0.00602
Bi2 0.00323 0.00985 -0.00515
Bi3 -0.00007 0.00547 0.00876

F18 moved by 0.00635 0.00072 0.01357
F1 0.01419 -0.00847 -0.00283
F2 0.00232 -0.00023 0.00108
F3 -0.00988 0.01131 -0.00889
F4 0.00129 0.00090 -0.00335
F5 0.00098 0.01214 0.00927
F6 -0.01609 -0.00214 0.00027
F7 0.00481 -0.00181 0.00107
F8 -0.00251 -0.01867 -0.00004
F9 -0.00777 -0.00183 0.00476
F10 0.01114 0.00421 0.00513
F11 0.00016 0.01027 -0.00919
F12 0.00519 0.01166 0.00611
F13 0.00444 -0.01444 0.00476
F14 0.03282 0.01056 0.00462
F15 -0.00171 0.00495 0.00268
F16 -0.00022 0.00276 -0.00104
F17 0.00044 -0.00531 0.00251
F18 -0.08757 0.02681 -0.03744
F19 0.01148 -0.00764 0.00710
F20 -0.01306 0.00456 -0.00534
F21 -0.00387 -0.00538 -0.00086
F22 0.00163 -0.00119 -0.00141
F23 -0.00309 0.03458 -0.01888
F24 -0.00766 -0.00036 0.00104
F25 -0.00241 -0.00191 0.00033
F26 -0.00479 0.00317 0.00442
F27 0.01459 -0.00824 0.03215
F28 0.00142 -0.00306 -0.00037
F29 -0.00148 -0.00368 -0.00849
F30 -0.00002 -0.02626 -0.01866
F31 0.00076 -0.00039 0.00087
F32 -0.00912 0.00185 0.00295
Ge1 0.00028 -0.01912 0.01305
Ge2 -0.00001 -0.00260 0.00518
Sb1 -0.00327 0.01662 -0.00970
Sb2 0.05077 -0.01741 0.02628
Sb3 0.00084 -0.00401 -0.00777
Bi1 0.00045 0.00138 -0.00282
Bi2 0.00255 -0.00008 -0.00704
Bi3 0.01198 -0.00351 0.00849

F18 moved by -0.00635 -0.00072 -0.01357
F1 0.01359 -0.00777 0.00110
F2 0.00212 -0.00092 0.00355
F3 -0.01068 0.01087 -0.00972
F4 0.00331 0.00293 -0.00092
F5 0.00003 0.01366 0.00795
F6 -0.01537 -0.00161 0.00089
F7 0.00513 -0.00084 -0.00201
F8 0.00184 -0.00777 0.00155
F9 -0.00192 -0.00406 -0.00365
F10 0.01053 0.00414 0.00562
F11 -0.00098 0.01269 -0.01479
F12 0.00508 0.01063 0.00457
F13 -0.01138 0.01255 0.00510
F14 -0.02080 0.00207 0.00513
F15 -0.00152 0.00070 0.01157
F16 -0.00735 0.00154 -0.00074
F17 -0.00105 -0.00508 0.00137
F18 0.08303 -0.02401 0.04082
F19 0.01117 -0.00765 0.00544
F20 -0.00388 -0.01510 -0.01071
F21 -0.00365 -0.01509 -0.00708
F22 0.00126 -0.00188 -0.00144
F23 -0.00341 0.03350 -0.01814
F24 -0.00888 0.00042 -0.00127
F25 -0.00322 -0.00251 0.00350
F26 -0.00420 0.00256 0.00156
F27 0.00328 -0.01043 0.01749
F28 0.00070 -0.00334 -0.00192
F29 -0.00120 -0.00396 -0.00937
F30 -0.00054 -0.02726 -0.02221
F31 -0.00003 0.00044 -0.00089
F32 0.01479 0.00449 -0.01132
Ge1 0.00101 -0.02230 0.00825
Ge2 0.00528 -0.00237 0.00219
Sb1 0.00311 0.01208 0.00970
Sb2 -0.06469 0.02885 -0.01866
Sb3 0.00343 0.00177 -0.00107
Bi1 -0.00424 -0.00227 0.01024
Bi2 0.00329 0.00532 -0.00634
Bi3 -0.00302 0.00503 -0.00535

F19 moved by 0.01499 0.00041 -0.00011
F1 0.01357 -0.00787 -0.00051
F2 0.00201 -0.00026 -0.00118
F3 -0.00985 0.00947 -0.00720
F4 0.00194 0.00198 -0.00206
F5 -0.00038 0.01233 0.00934
F6 -0.01513 -0.00390 0.00803
F7 0.00521 -0.00193 -0.00049
F8 0.00021 -0.01385 0.00212
F9 -0.00457 -0.00256 0.00019
F10 0.01510 0.00427 0.00526
F11 -0.00076 0.01090 -0.01225
F12 0.00060 0.01245 0.00532
F13 -0.00330 -0.00106 0.00462
F14 0.00621 0.00691 0.00505
F15 -0.00122 0.00261 0.00860
F16 -0.00324 0.00159 -0.00204
F17 -0.00027 -0.00538 0.00159
F18 -0.00210 0.00136 0.00211
F19 -0.15373 0.08072 -0.08168
F20 -0.00920 -0.00639 -0.00878
F21 0.00333 -0.00401 0.01166
F22 -0.00337 0.00174 -0.00894
F23 -0.00093 0.03383 -0.01661
F24 -0.00823 0.00026 -0.00014
F25 -0.00263 -0.00029 -0.00089
F26 0.02861 -0.01284 -0.00157
F27 0.00918 -0.00965 0.02475
F28 0.00209 -0.00178 -0.00105
F29 0.00169 -0.00538 -0.00779
F30 0.00066 -0.02737 -0.02042
F31 0.00097 -0.00016 -0.00061
F32 0.00273 0.00306 -0.00391
Ge1 -0.00691 -0.01932 0.00476
Ge2 0.00167 -0.00249 0.00727
Sb1 -0.00124 0.01682 0.00008
Sb2 -0.00672 0.00598 0.00344
Sb3 0.11502 -0.07890 0.08148
Bi1 -0.00443 -0.00018 0.00425
Bi2 0.02082 0.00127 -0.01098
Bi3 0.00659 -0.00199 -0.00084

F19 moved by -0.01499 -0.00041 0.00011
F1 0.01415 -0.00836 -0.00121
F2 0.00244 -0.00087 0.00581
F3 -0.01077 0.01274 -0.01142
F4 0.00265 0.00186 -0.00221
F5 0.00140 0.01347 0.00788
F6 -0.01630 0.00016 -0.00695
F7 0.00474 -0.00072 -0.00045
F8 -0.00087 -0.01266 -0.00059
F9 -0.00518 -0.00328 0.00099
F10 0.00652 0.00408 0.00548
F11 -0.00006 0.01204 -0.01172
F12 0.00962 0.00997 0.00532
F13 -0.00354 -0.00112 0.00522
F14 0.00656 0.00584 0.00458
F15 -0.00201 0.00307 0.00559
F16 -0.00429 0.00272 0.00026
F17 -0.00034 -0.00501 0.00230
F18 -0.00222 0.00091 0.00186
F19 0.17278 -0.09188 0.09055
F20 -0.00770 -0.00420 -0.00726
F21 -0.01071 -0.01624 -0.01918
F22 0.00626 -0.00476 0.00604
F23 -0.00561 0.03425 -0.02046
F24 -0.00833 -0.00020 -0.00010
F25 -0.00301 -0.00414 0.00472
F26 -0.03614 0.01781 0.00733
F27 0.00848 -0.00912 0.02466
F28 0.00002 -0.00462 -0.00125
F29 -0.00445 -0.00221 -0.01009
F30 -0.00121 -0.02619 -0.02047
F31 -0.00024 0.00024 0.00060
F32 0.00304 0.00329 -0.00440
Ge1 0.00824 -0.02211 0.01666
Ge2 0.00360 -0.00251 0.00008
Sb1 0.00109 0.01192 0.00000
Sb2 -0.00817 0.00589 0.00358
Sb3 -0.10893 0.07275 -0.08603
Bi1 0.00068 -0.00077 0.00311
Bi2 -0.01462 0.00411 -0.00303
Bi3 0.00245 0.00388 0.00419

F19 moved by 0.00607 0.01372 0.00016
F1 0.01368 -0.00809 -0.00083
F2 0.00166 -0.00029 -0.00289
F3 -0.01309 0.01110 -0.01053
F4 0.00188 0.00228 -0.00253
F5 0.00042 0.01688 0.00796
F6 -0.01805 -0.00332 -0.00031
F7 0.00382 -0.00047 -0.00016
F8 -0.00026 -0.01292 0.00072
F9 -0.00404 -0.00178 0.00004
F10 0.01787 0.00358 0.00527
F11 -0.00039 0.01350 -0.01208
F12 -0.00073 0.03294 0.00178
F13 -0.00319 -0.00094 0.00430
F14 0.00629 0.00733 0.00510
F15 -0.00174 0.00224 0.00674
F16 -0.00353 0.00212 -0.00117
F17 -0.00056 -0.00403 0.00102
F18 -0.00214 0.00178 0.00202
F19 0.02511 -0.07577 0.04616
F20 -0.00898 -0.00754 -0.00848
F21 0.00593 -0.01196 0.00951
F22 -0.00079 -0.00116 -0.01267
F23 -0.00207 0.03260 -0.01701
F24 -0.00717 0.00110 0.00011
F25 -0.00282 0.00033 -0.00140
F26 -0.00699 -0.00656 0.00518
F27 0.00875 -0.00870 0.02472
F28 0.00455 -0.00063 0.00007
F29 -0.00184 -0.00327 -0.00804
F30 -0.00013 -0.02584 -0.02009
F31 0.00011 0.00066 -0.00127
F32 0.00275 0.00342 -0.00354
Ge1 -0.00073 -0.01817 0.00929
Ge2 0.00320 -0.00457 0.00800
Sb1 0.00002 0.00748 -0.00094
Sb2 -0.00694 0.00513 0.00360
Sb3 -0.00971 0.05576 -0.03913
Bi1 -0.00389 -0.01018 0.00194
Bi2 -0.00063 0.00792 -0.00034
Bi3 0.00437 -0.00198 -0.00013

F19 moved by -0.00607 -0.01372 -0.00016
F1 0.01405 -0.00814 -0.00088
F2 0.00278 -0.00084 0.00745
F3 -0.00752 0.01113 -0.00811
F4 0.00270 0.00155 -0.00174
F5 0.00059 0.00904 0.00921
F6 -0.01342 -0.00047 0.00150
F7 0.00614 -0.00216 -0.00078
F8 -0.00039 -0.01360 0.00082
F9 -0.00571 -0.00407 0.00115
F10 0.00386 0.00476 0.00548
F11 -0.00043 0.00948 -0.01189
F12 0.01120 -0.01124 0.00904
F13 -0.00366 -0.00124 0.00553
F14 0.00648 0.00541 0.00453
F15 -0.00149 0.00344 0.00745
F16 -0.00398 0.00218 -0.00062
F17 -0.00005 -0.00637 0.00287
F18 -0.00218 0.00048 0.00194
F19 -0.00302 0.06020 -0.03413
F20 -0.00792 -0.00308 -0.00757
F21 -0.01334 -0.00856 -0.01723
F22 0.00371 -0.00182 0.00988
F23 -0.00444 0.03547 -0.02001
F24 -0.00939 -0.00103 -0.00035
F25 -0.00282 -0.00473 0.00521
F26 -0.00231 0.01238 0.00085
F27 0.00890 -0.01006 0.02469
F28 -0.00239 -0.00575 -0.00237
F29 -0.00083 -0.00439 -0.00981
F30 -0.00044 -0.02768 -0.02080
F31 0.00062 -0.00061 0.00126
F32 0.00302 0.00293 -0.00477
Ge1 0.00201 -0.02321 0.01204
Ge2 0.00207 -0.00043 -0.00060
Sb1 -0.00013 0.02112 0.00099
Sb2 -0.00795 0.00675 0.00345
Sb3 0.01449 -0.05753 0.03053
Bi1 0.00011 0.00934 0.00542
Bi2 0.00643 -0.00259 -0.01310
Bi3 0.00465 0.00393 0.00348

F19 moved by 0.00635 0.00072 0.01357
F1 0.01382 -0.00755 0.00021
F2 0.00272 -0.00099 0.00851
F3 -0.00615 0.00804 -0.00768
F4 0.00413 0.00163 -0.00099
F5 0.00065 0.00876 0.00780
F6 -0.00790 -0.00585 0.01500
F7 0.00551 -0.00208 -0.00102
F8 0.00012 -0.01500 0.00393
F9 -0.00414 -0.00298 -0.00038
F10 0.00185 0.00487 0.00619
F11 -0.00072 0.01173 -0.01344
F12 0.00338 0.00570 0.00031
F13 -0.00388 -0.00126 0.00611
F14 0.00569 0.00707 0.00566
F15 -0.00109 0.00321 0.01226
F16 -0.00575 0.00270 0.00024
F17 -0.00027 -0.00594 0.00265
F18 -0.00243 0.00172 0.00298
F19 -0.13985 0.10648 -0.16744
F20 -0.00851 -0.00284 -0.00659
F21 0.01528 0.00297 0.01713
F22 0.00034 -0.01048 0.01302
F23 -0.00150 0.03500 -0.01751
F24 -0.00864 -0.00032 -0.00070
F25 -0.00267 -0.00594 0.00802
F26 0.00372 0.00026 -0.00967
F27 0.00916 -0.00991 0.02471
F28 -0.00139 -0.00530 -0.00545
F29 0.00123 -0.00631 -0.00985
F30 0.00018 -0.02727 -0.02111
F31 0.00097 0.00000 0.00044
F32 0.00281 0.00330 -0.00406
Ge1 -0.00582 -0.01920 0.00473
Ge2 0.00263 -0.00122 -0.00294
Sb1 -0.00101 0.01869 0.00421
Sb2 -0.00677 0.00409 -0.00150
Sb3 0.10898 -0.09986 0.13902
Bi1 -0.00264 0.00442 0.00763
Bi2 0.02229 0.00598 -0.01342
Bi3 0.00567 -0.00633 -0.00702

F19 moved by -0.00635 -0.00072 -0.01357
F1 0.01391 -0.00868 -0.00192
F2 0.00172 -0.00015 -0.00389
F3 -0.01445 0.01417 -0.01099
F4 0.00048 0.00221 -0.00329
F5 0.00036 0.01710 0.00944
F6 -0.02386 0.00230 -0.01453
F7 0.00444 -0.00056 0.00008
F8 -0.00078 -0.01150 -0.00237
F9 -0.00559 -0.00286 0.00154
F10 0.01990 0.00347 0.00456
F11 -0.00011 0.01120 -0.01055
F12 0.00682 0.01670 0.01026
F13 -0.00298 -0.00092 0.00372
F14 0.00707 0.00568 0.00398
F15 -0.00216 0.00248 0.00193
F16 -0.00178 0.00160 -0.00204
F17 -0.00033 -0.00445 0.00122
F18 -0.00189 0.00055 0.00099
F19 0.15473 -0.11332 0.17226
F20 -0.00838 -0.00775 -0.00944
F21 -0.02206 -0.02294 -0.02436
F22 0.00239 0.00715 -0.01546
F23 -0.00504 0.03306 -0.01951
F24 -0.00792 0.00038 0.00046
F25 -0.00297 0.00155 -0.00424
F26 -0.01292 0.00556 0.01546
F27 0.00849 -0.00886 0.02472
F28 0.00351 -0.00109 0.00321
F29 -0.00395 -0.00130 -0.00797
F30 -0.00075 -0.02626 -0.01978
F31 -0.00023 0.00006 -0.00047
F32 0.00295 0.00304 -0.00423
Ge1 0.00719 -0.02220 0.01653
Ge2 0.00262 -0.00376 0.01037
Sb1 0.00089 0.00999 -0.00420
Sb2 -0.00812 0.00780 0.00851
Sb3 -0.09689 0.08852 -0.13986
Bi1 -0.00116 -0.00536 -0.00026
Bi2 -0.01655 -0.00075 -0.00027
Bi3 0.00342 0.00813 0.01038

F20 moved by 0.01499 0.00041 -0.00011
F1 0.02875 0.00004 0.00859
F2 0.00045 -0.00074 0.00165
F3 -0.00953 0.01050 -0.00796
F4 0.00178 0.00197 -0.00228
F5 -0.00007 0.01405 0.00941
F6 -0.01689 -0.00306 -0.00001
F7 0.00403 -0.00192 0.00018
F8 -0.00024 -0.01241 0.00064
F9 -0.00451 -0.00296 0.00037
F10 0.01419 0.00761 0.00622
F11 -0.00023 0.01144 -0.01137
F12 0.00479 0.01060 0.00511
F13 -0.00746 -0.00056 0.00746
F14 0.00609 0.01103 0.00757
F15 -0.00080 0.00249 0.00670
F16 -0.00373 0.00246 -0.00098
F17 -0.00031 -0.00496 0.00177
F18 -0.00518 -0.00343 -0.00115
F19 0.01056 -0.00795 0.00664
F20 -0.10874 -0.08666 -0.08194
F21 -0.00364 -0.00974 -0.00333
F22 0.00184 -0.00170 -0.00168
F23 -0.00196 0.03344 -0.01874
F24 -0.00645 0.00012 -0.00008
F25 -0.00251 -0.00131 0.00079
F26 -0.00572 0.00378 0.00790
F27 0.01323 -0.01249 0.02728
F28 0.00213 -0.00225 -0.00040
F29 -0.00105 -0.00350 -0.00865
F30 0.00011 -0.02662 -0.01956
F31 0.00017 0.00037 -0.00054
F32 0.00372 0.01598 -0.00798
Ge1 -0.00473 -0.02047 0.01136
Ge2 0.00284 -0.00361 0.00498
Sb1 -0.00317 0.01582 -0.00458
Sb2 0.07467 0.07720 0.06630
Sb3 0.00295 0.00037 -0.00733
Bi1 -0.00215 -0.00236 0.00611
Bi2 0.01104 -0.01067 -0.00976
Bi3 0.00568 0.00012 0.00128

F20 moved by -0.01499 -0.00041 0.00011
F1 -0.00168 -0.01651 -0.01065
F2 0.00400 -0.00048 0.00301
F3 -0.01104 0.01169 -0.01066
F4 0.00282 0.00186 -0.00199
F5 0.00109 0.01174 0.00780
F6 -0.01459 -0.00068 0.00117
F7 0.00591 -0.00073 -0.00112
F8 -0.00040 -0.01409 0.00090
F9 -0.00523 -0.00288 0.00081
F10 0.00756 0.00085 0.00455
F11 -0.00060 0.01151 -0.01260
F12 0.00548 0.01169 0.00557
F13 0.00069 -0.00155 0.00241
F14 0.00670 0.00175 0.00208
F15 -0.00243 0.00321 0.00749
F16 -0.00381 0.00184 -0.00081
F17 -0.00030 -0.00544 0.00212
F18 0.00087 0.00570 0.00513
F19 0.01209 -0.00734 0.00590
F20 0.09241 0.07973 0.06872
F21 -0.00390 -0.01066 -0.00457
F22 0.00106 -0.00137 -0.00119
F23 -0.00454 0.03465 -0.01827
F24 -0.01010 -0.00006 -0.00015
F25 -0.00313 -0.00312 0.00304
F26 -0.00330 0.00196 -0.00188
F27 0.00455 -0.00639 0.02219
F28 -0.00005 -0.00417 -0.00191
F29 -0.00162 -0.00414 -0.00919
F30 -0.00067 -0.02692 -0.02132
F31 0.00057 -0.00031 0.00053
F32 0.00211 -0.00979 -0.00026
Ge1 0.00597 -0.02098 0.00995
Ge2 0.00243 -0.00136 0.00239
Sb1 0.00303 0.01291 0.00459
Sb2 -0.09000 -0.06839 -0.06194
Sb3 0.00132 -0.00264 -0.00150
Bi1 -0.00163 0.00148 0.00127
Bi2 -0.00498 0.01570 -0.00367
Bi3 0.00334 0.00173 0.00205

F20 moved by 0.00607 0.01372 0.00016
F1 0.02572 -0.00852 0.00435
F2 -0.00018 0.01267 -0.00885
F3 -0.00916 0.01002 -0.00724
F4 -0.00166 0.00350 -0.00249
F5 -0.00434 0.02447 0.01297
F6 -0.02195 -0.00286 -0.00032
F7 0.00374 -0.00070 -0.00068
F8 -0.00052 -0.00922 -0.00047
F9 -0.00472 -0.00232 0.00111
F10 0.01938 0.00750 0.00562
F11 -0.00023 0.01194 -0.01035
F12 0.00459 0.00983 0.00526
F13 -0.00399 -0.00427 0.01105
F14 0.00830 0.01490 0.01007
F15 -0.00099 0.00343 0.00503
F16 -0.00095 0.00321 -0.00190
F17 -0.00048 -0.00415 0.00105
F18 -0.00557 0.01355 0.01081
F19 0.01008 -0.00964 0.00945
F20 -0.11818 -0.18525 -0.11277
F21 -0.00371 -0.00831 -0.00180
F22 0.00136 -0.00224 -0.00074
F23 -0.00219 0.03224 -0.01850
F24 -0.00646 0.00119 -0.00054
F25 -0.00174 0.00341 -0.00558
F26 -0.00528 0.00269 0.01164
F27 0.00827 -0.00894 0.02383
F28 0.01176 0.00593 0.00821
F29 -0.00114 -0.00257 -0.00833
F30 0.00011 -0.02669 -0.01969
F31 -0.00048 0.00147 -0.00235
F32 0.01658 0.03264 -0.01524
Ge1 -0.00331 -0.02206 0.01283
Ge2 0.00417 -0.00882 0.01155
Sb1 -0.00052 0.00800 -0.00348
Sb2 0.07736 0.13408 0.09648
Sb3 0.00320 0.00354 -0.01314
Bi1 -0.00578 -0.01012 0.00963
Bi2 0.00373 -0.01345 -0.01390
Bi3 0.00517 -0.01011 -0.00260

F20 moved by -0.00607 -0.01372 -0.00016
F1 0.00191 -0.00752 -0.00608
F2 0.00451 -0.01356 0.01316
F3 -0.01139 0.01215 -0.01135
F4 0.00621 0.00034 -0.00178
F5 0.00522 0.00163 0.00435
F6 -0.00960 -0.00094 0.00145
F7 0.00621 -0.00191 -0.00027
F8 -0.00012 -0.01728 0.00200
F9 -0.00504 -0.00351 0.00009
F10 0.00251 0.00098 0.00514
F11 -0.00060 0.01102 -0.01361
F12 0.00568 0.01248 0.00540
F13 -0.00275 0.00228 -0.00110
F14 0.00449 -0.00205 -0.00040
F15 -0.00223 0.00224 0.00915
F16 -0.00655 0.00110 0.00010
F17 -0.00012 -0.00624 0.00283
F18 0.00138 -0.01133 -0.00695
F19 0.01255 -0.00571 0.00314
F20 0.10877 0.18392 0.10666
F21 -0.00382 -0.01212 -0.00610
F22 0.00153 -0.00085 -0.00210
F23 -0.00430 0.03580 -0.01851
F24 -0.01013 -0.00109 0.00030
F25 -0.00388 -0.00777 0.00926
F26 -0.00373 0.00300 -0.00554
F27 0.00932 -0.00975 0.02552
F28 -0.00945 -0.01219 -0.01032
F29 -0.00152 -0.00508 -0.00952
F30 -0.00067 -0.02684 -0.02119
F31 0.00121 -0.00141 0.00233
F32 -0.01131 -0.02729 0.00727
Ge1 0.00449 -0.01927 0.00851
Ge2 0.00110 0.00383 -0.00410
Sb1 0.00046 0.02046 0.00354
Sb2 -0.09938 -0.13215 -0.09983
Sb3 0.00107 -0.00571 0.00425
Bi1 0.00194 0.00913 -0.00235
Bi2 0.00215 0.01927 0.00068
Bi3 0.00387 0.01195 0.00593

F20 moved by 0.00635 0.00072 0.01357
F1 0.02677 -0.00305 0.00103
F2 0.00182 -0.00920 0.00389
F3 -0.00890 0.01015 -0.00668
F4 0.00128 0.00203 -0.00234
F5 -0.00197 0.01859 0.01100
F6 -0.01941 -0.00266 -0.00050
F7 0.00491 -0.00181 0.00027
F8 -0.00015 -0.01128 -0.00053
F9 -0.00549 -0.00266 0.00198
F10 0.01603 0.00640 0.00498
F11 -0.00005 0.01140 -0.01011
F12 0.00456 0.01054 0.00701
F13 0.00056 0.00447 0.02038
F14 0.00806 0.01460 0.00825
F15 -0.00101 0.00285 0.00536
F16 -0.00329 0.00221 -0.00102
F17 -0.00027 -0.00499 0.00203
F18 -0.00474 0.00929 0.00385
F19 0.01028 -0.00802 0.00830
F20 -0.11836 -0.11952 -0.15587
F21 -0.00373 -0.00836 -0.00173
F22 0.00072 -0.00187 -0.00013
F23 -0.00234 0.03315 -0.01894
F24 -0.00718 0.00053 0.00009
F25 -0.00253 0.00026 -0.00448
F26 -0.00445 0.00664 0.01620
F27 0.01195 -0.01109 0.02533
F28 0.00616 0.00107 0.00350
F29 -0.00114 -0.00332 -0.00869
F30 0.00041 -0.02619 -0.01877
F31 0.00054 -0.00016 0.00076
F32 0.00130 0.00539 -0.01240
Ge1 -0.00276 -0.02113 0.01344
Ge2 0.00373 -0.00041 0.00617
Sb1 -0.00362 0.01259 -0.00564
Sb2 0.07895 0.10982 0.12486
Sb3 0.00470 0.00008 -0.01731
Bi1 -0.00291 -0.00249 0.00284
Bi2 0.00637 -0.01786 -0.00496
Bi3 0.00518 -0.00598 -0.00146

F20 moved by -0.00635 -0.00072 -0.01357
F1 0.00061 -0.01322 -0.00269
F2 0.00264 0.00814 0.00071
F3 -0.01167 0.01203 -0.01191
F4 0.00333 0.00179 -0.00192
F5 0.00297 0.00727 0.00623
F6 -0.01207 -0.00110 0.00165
F7 0.00503 -0.00085 -0.00122
F8 -0.00050 -0.01523 0.00209
F9 -0.00424 -0.00319 -0.00080
F10 0.00568 0.00199 0.00576
F11 -0.00078 0.01155 -0.01387
F12 0.00570 0.01173 0.00367
F13 -0.00751 -0.00678 -0.01120
F14 0.00471 -0.00186 0.00140
F15 -0.00222 0.00284 0.00884
F16 -0.00425 0.00209 -0.00077
F17 -0.00034 -0.00541 0.00185
F18 0.00052 -0.00708 0.00015
F19 0.01236 -0.00726 0.00423
F20 0.10707 0.11872 0.14622
F21 -0.00381 -0.01202 -0.00616
F22 0.00218 -0.00120 -0.00272
F23 -0.00416 0.03493 -0.01808
F24 -0.00937 -0.00047 -0.00034
F25 -0.00310 -0.00466 0.00826
F26 -0.00447 -0.00073 -0.00973
F27 0.00573 -0.00771 0.02405
F28 -0.00406 -0.00748 -0.00581
F29 -0.00153 -0.00432 -0.00916
F30 -0.00097 -0.02737 -0.02213
F31 0.00020 0.00022 -0.00077
F32 0.00458 0.00114 0.00417
Ge1 0.00401 -0.02029 0.00789
Ge2 0.00155 -0.00452 0.00119
Sb1 0.00348 0.01612 0.00573
Sb2 -0.09951 -0.10789 -0.12433
Sb3 -0.00035 -0.00235 0.00838
Bi1 -0.00087 0.00161 0.00459
Bi2 -0.00038 0.02295 -0.00823
Bi3 0.00384 0.00787 0.00477

F21 moved by 0.01499 0.00041 -0.00011
F1 0.01396 -0.00813 -0.00066
F2 0.00295 -0.00073 0.00313
F3 -0.01463 0.00522 -0.00923
F4 0.00177 0.00314 -0.00121
F5 0.00029 0.01263 0.00865
F6 -0.01557 -0.00224 0.00154
F7 0.00535 -0.00121 -0.00055
F8 0.00007 -0.01349 0.00113
F9 -0.00504 -0.00095 0.00114
F10 0.01013 0.00400 0.00527
F11 -0.00059 0.01038 -0.01207
F12 0.00518 0.01533 0.00718
F13 -0.00274 -0.00108 0.00484
F14 0.00585 0.00770 0.00535
F15 -0.00337 0.00210 0.00621
F16 -0.00239 0.00085 -0.00174
F17 0.00021 -0.00464 0.00221
F18 -0.00174 0.00094 0.00179
F19 0.01823 -0.00066 0.02323
F20 -0.00831 -0.00526 -0.00800
F21 -0.07761 -0.07653 -0.02038
F22 0.00818 0.01117 -0.00288
F23 -0.00292 0.03389 -0.01829
F24 -0.00870 0.00036 -0.00022
F25 -0.00252 -0.00256 0.00219
F26 -0.00847 -0.00169 -0.00245
F27 0.00880 -0.00934 0.02455
F28 0.00120 -0.00152 -0.00548
F29 -0.00070 -0.00423 -0.00924
F30 -0.00019 -0.02693 -0.02050
F31 0.00383 0.00216 0.00050
F32 0.00300 0.00343 -0.00429
Ge1 -0.00045 -0.01972 0.00987
Ge2 -0.00253 -0.00342 0.00134
Sb1 0.00026 0.01478 0.00007
Sb2 -0.00905 0.00531 0.00302
Sb3 0.05953 0.06327 0.01567
Bi1 -0.00461 -0.00544 0.00607
Bi2 0.00757 0.00466 -0.00857
Bi3 0.01577 -0.01154 -0.00916

F21 moved by -0.01499 -0.00041 0.00011
F1 0.01377 -0.00810 -0.00106
F2 0.00149 -0.00040 0.00152
F3 -0.00594 0.01701 -0.00935
F4 0.00283 0.00073 -0.00303
F5 0.00072 0.01319 0.00857
F6 -0.01591 -0.00151 -0.00038
F7 0.00460 -0.00143 -0.00040
F8 -0.00072 -0.01302 0.00038
F9 -0.00470 -0.00485 0.00005
F10 0.01156 0.00435 0.00548
F11 -0.00024 0.01259 -0.01191
F12 0.00512 0.00702 0.00353
F13 -0.00411 -0.00110 0.00500
F14 0.00694 0.00503 0.00428
F15 0.00015 0.00357 0.00791
F16 -0.00517 0.00348 -0.00001
F17 -0.00082 -0.00574 0.00168
F18 -0.00258 0.00129 0.00216
F19 0.00422 -0.01480 -0.01115
F20 -0.00858 -0.00534 -0.00803
F21 0.06978 0.05834 0.01360
F22 -0.00550 -0.01461 0.00013
F23 -0.00358 0.03419 -0.01873
F24 -0.00788 -0.00029 -0.00002
F25 -0.00311 -0.00186 0.00165
F26 -0.00054 0.00747 0.00849
F27 0.00885 -0.00943 0.02487
F28 0.00088 -0.00488 0.00316
F29 -0.00197 -0.00341 -0.00863
F30 -0.00038 -0.02661 -0.02039
F31 -0.00300 -0.00203 -0.00051
F32 0.00277 0.00291 -0.00403
Ge1 0.00174 -0.02168 0.01148
Ge2 0.00777 -0.00161 0.00598
Sb1 -0.00038 0.01389 -0.00001
Sb2 -0.00583 0.00660 0.00401
Sb3 -0.05489 -0.06730 -0.02515
Bi1 0.00080 0.00450 0.00137
Bi2 -0.00174 0.00057 -0.00488
Bi3 -0.00641 0.01327 0.01236

F21 moved by 0.00607 0.01372 0.00016
F1 0.01281 -0.00676 -0.00118
F2 0.00302 -0.00241 0.00482
F3 -0.01490 0.02852 -0.01081
F4 0.00888 0.00206 -0.00151
F5 0.00064 0.01171 0.00778
F6 -0.01317 -0.00306 0.00256
F7 0.00483 0.00027 -0.00046
F8 -0.00017 -0.01991 0.01401
F9 0.00009 0.00153 -0.00400
F10 0.00790 0.00267 0.00612
F11 -0.00284 0.01594 -0.01725
F12 0.00897 0.02331 0.01114
F13 -0.00330 0.00118 0.00304
F14 -0.00074 0.01848 0.00908
F15 -0.00267 -0.00159 0.00846
F16 -0.00760 0.00033 -0.00136
F17 0.00029 -0.00262 0.00121
F18 -0.00261 0.01082 0.00660
F19 0.02005 -0.00890 0.02384
F20 -0.00800 -0.00355 -0.00642
F21 -0.08678 -0.21673 -0.06671
F22 0.01521 0.00992 -0.00477
F23 -0.00296 0.03301 -0.01740
F24 -0.00871 0.00117 -0.00059
F25 -0.00269 -0.00369 0.00443
F26 -0.00836 0.00502 0.01966
F27 0.00876 -0.00873 0.02494
F28 0.00215 -0.00259 -0.00799
F29 -0.00069 -0.00533 -0.00729
F30 -0.00118 -0.02430 -0.01974
F31 0.00338 0.00116 -0.00045
F32 0.00252 0.00444 -0.00300
Ge1 -0.00081 -0.01134 0.00455
Ge2 -0.00232 -0.00248 0.00206
Sb1 0.00256 0.00725 0.00322
Sb2 -0.00436 -0.00801 0.00098
Sb3 0.06433 0.15115 0.03330
Bi1 -0.00837 -0.00897 0.00780
Bi2 0.00621 0.01342 -0.01693
Bi3 0.01063 -0.00242 -0.01178

F21 moved by -0.00607 -0.01372 -0.00016
F1 0.01490 -0.00944 -0.00053
F2 0.00143 0.00127 -0.00018
F3 -0.00543 -0.00672 -0.00767
F4 -0.00424 0.00178 -0.00273
F5 0.00038 0.01409 0.00943
F6 -0.01830 -0.00071 -0.00141
F7 0.00512 -0.00291 -0.00049
F8 -0.00046 -0.00674 -0.01227
F9 -0.00978 -0.00722 0.00517
F10 0.01378 0.00566 0.00463
F11 0.00198 0.00704 -0.00677
F12 0.00131 -0.00100 -0.00048
F13 -0.00355 -0.00333 0.00679
F14 0.01340 -0.00558 0.00060
F15 -0.00053 0.00720 0.00549
F16 0.00006 0.00393 -0.00045
F17 -0.00089 -0.00779 0.00268
F18 -0.00170 -0.00847 -0.00259
F19 0.00252 -0.00617 -0.01146
F20 -0.00889 -0.00702 -0.00960
F21 0.08608 0.21242 0.06502
F22 -0.01276 -0.01321 0.00211
F23 -0.00355 0.03508 -0.01964
F24 -0.00786 -0.00112 0.00034
F25 -0.00294 -0.00075 -0.00059
F26 -0.00048 0.00084 -0.01380
F27 0.00890 -0.01003 0.02448
F28 -0.00006 -0.00386 0.00562
F29 -0.00198 -0.00234 -0.01055
F30 0.00061 -0.02923 -0.02115
F31 -0.00260 -0.00112 0.00042
F32 0.00324 0.00191 -0.00529
Ge1 0.00208 -0.02993 0.01683
Ge2 0.00753 -0.00246 0.00532
Sb1 -0.00269 0.02144 -0.00314
Sb2 -0.01051 0.01975 0.00597
Sb3 -0.06672 -0.17051 -0.04867
Bi1 0.00456 0.00815 -0.00034
Bi2 -0.00036 -0.00819 0.00339
Bi3 -0.00159 0.00529 0.01551

F21 moved by 0.00635 0.00072 0.01357
F1 0.01392 -0.00763 -0.00043
F2 0.00288 -0.00134 0.00488
F3 -0.01300 0.00855 -0.01391
F4 0.00613 0.00243 -0.00173
F5 0.00081 0.01172 0.00852
F6 -0.01195 -0.00226 0.00315
F7 0.00499 -0.00077 -0.00037
F8 -0.00027 -0.01526 0.00794
F9 -0.00151 -0.00140 -0.00365
F10 0.00643 0.00370 0.00703
F11 -0.00087 0.01087 -0.01486
F12 0.00662 0.01736 0.00679
F13 -0.00311 -0.00001 0.00433
F14 0.00204 0.01351 0.00781
F15 -0.00511 0.00303 0.02845
F16 -0.00602 0.00108 -0.00154
F17 -0.00012 -0.00427 0.00119
F18 -0.00232 0.00678 0.00508
F19 0.02806 0.00193 0.02756
F20 -0.00785 -0.00333 -0.00607
F21 -0.05091 -0.10247 -0.09527
F22 0.00287 0.00079 -0.00666
F23 -0.00295 0.03312 -0.01645
F24 -0.00850 0.00012 -0.00024
F25 -0.00270 -0.00348 0.00443
F26 -0.00857 0.01236 0.01702
F27 0.00882 -0.00932 0.02525
F28 -0.00224 -0.00703 0.00195
F29 -0.00107 -0.00437 -0.00737
F30 -0.00071 -0.02601 -0.02041
F31 0.00188 0.00081 -0.00116
F32 0.00270 0.00351 -0.00262
Ge1 -0.00023 -0.01818 -0.00093
Ge2 -0.00097 -0.00247 0.00277
Sb1 0.00068 0.01357 0.00033
Sb2 -0.00745 -0.00152 -0.00101
Sb3 0.03929 0.06091 0.04047
Bi1 -0.00248 -0.00208 0.00722
Bi2 0.00513 0.00813 -0.02163
Bi3 0.00764 -0.00108 0.00414

F21 moved by -0.00635 -0.00072 -0.01357
F1 0.01380 -0.00860 -0.00129
F2 0.00157 0.00020 -0.00025
F3 -0.00755 0.01377 -0.00468
F4 -0.00151 0.00144 -0.00252
F5 0.00020 0.01411 0.00871
F6 -0.01949 -0.00149 -0.00200
F7 0.00497 -0.00187 -0.00057
F8 -0.00037 -0.01125 -0.00638
F9 -0.00822 -0.00443 0.00480
F10 0.01521 0.00465 0.00374
F11 0.00004 0.01208 -0.00914
F12 0.00369 0.00500 0.00395
F13 -0.00374 -0.00215 0.00549
F14 0.01066 -0.00067 0.00185
F15 0.00170 0.00260 -0.01353
F16 -0.00152 0.00321 -0.00026
F17 -0.00048 -0.00611 0.00269
F18 -0.00200 -0.00447 -0.00110
F19 -0.00619 -0.01762 -0.01571
F20 -0.00905 -0.00726 -0.00997
F21 0.04501 0.08559 0.08777
F22 0.00013 -0.00374 0.00386
F23 -0.00356 0.03494 -0.02055
F24 -0.00806 -0.00006 0.00001
F25 -0.00294 -0.00093 -0.00062
F26 -0.00025 -0.00690 -0.01124
F27 0.00883 -0.00945 0.02417
F28 0.00442 0.00069 -0.00426
F29 -0.00162 -0.00326 -0.01046
F30 0.00015 -0.02752 -0.02047
F31 -0.00113 -0.00074 0.00113
F32 0.00307 0.00284 -0.00567
Ge1 0.00153 -0.02326 0.02216
Ge2 0.00618 -0.00253 0.00464
Sb1 -0.00081 0.01511 -0.00030
Sb2 -0.00743 0.01334 0.00804
Sb3 -0.03601 -0.06674 -0.04976
Bi1 -0.00130 0.00119 0.00015
Bi2 0.00067 -0.00295 0.00823
Bi3 0.00142 0.00325 -0.00067

F22 moved by 0.01499 0.00041 -0.00011
F1 0.01511 -0.00823 -0.00074
F2 0.00300 -0.00134 0.00116
F3 0.00362 0.00527 -0.01445
F4 0.00290 0.00190 -0.00206
F5 0.00051 0.01304 0.00849
F6 -0.01582 -0.00188 0.00045
F7 0.00537 -0.00150 -0.00080
F8 -0.00043 -0.01320 0.00147
F9 -0.00485 -0.00216 0.00087
F10 0.01077 0.00392 0.00491
F11 -0.00049 0.01164 -0.01205
F12 0.00047 0.00892 0.00386
F13 0.00101 0.00071 0.00282
F14 0.00684 0.00723 0.00534
F15 -0.00150 0.00405 0.00973
F16 -0.00344 -0.00076 -0.00158
F17 -0.00016 -0.00627 0.00242
F18 -0.00156 0.00245 0.00185
F19 0.00659 -0.00795 0.00700
F20 -0.00806 -0.00557 -0.00900
F21 0.00317 0.00266 -0.00623
F22 -0.24726 0.00097 0.20618
F23 -0.00332 0.03378 -0.01822
F24 -0.00838 0.00017 -0.00015
F25 -0.00264 -0.00246 0.00116
F26 -0.00270 0.00430 -0.00238
F27 0.00879 -0.00919 0.02425
F28 0.00103 -0.00304 -0.00195
F29 -0.00118 -0.00419 -0.00885
F30 0.00055 -0.02673 -0.02068
F31 0.00137 -0.00066 0.00064
F32 0.00311 0.00329 -0.00452
Ge1 0.00175 -0.01997 0.00961
Ge2 -0.00073 0.00121 0.00411
Sb1 -0.00112 0.01385 0.00100
Sb2 -0.01284 0.00347 0.00601
Sb3 0.23303 -0.00712 -0.19856
Bi1 -0.00210 0.00092 0.00333
Bi2 0.00261 0.00231 -0.00220
Bi3 0.00697 -0.00383 -0.00225

F22 moved by -0.01499 -0.00041 0.00011
F1 0.01260 -0.00800 -0.00096
F2 0.00143 0.00023 0.00349
F3 -0.02362 0.01662 -0.00424
F4 0.00169 0.00194 -0.00221
F5 0.00049 0.01277 0.00873
F6 -0.01565 -0.00188 0.00071
F7 0.00458 -0.00115 -0.00015
F8 -0.00022 -0.01334 0.00008
F9 -0.00489 -0.00368 0.00031
F10 0.01091 0.00442 0.00584
F11 -0.00033 0.01131 -0.01193
F12 0.00966 0.01336 0.00688
F13 -0.00799 -0.00294 0.00708
F14 0.00593 0.00550 0.00430
F15 -0.00174 0.00164 0.00449
F16 -0.00406 0.00507 -0.00021
F17 -0.00045 -0.00412 0.00147
F18 -0.00276 -0.00020 0.00212
F19 0.01590 -0.00734 0.00564
F20 -0.00883 -0.00502 -0.00702
F21 -0.01050 -0.02267 -0.00175
F22 0.23948 -0.00369 -0.19523
F23 -0.00318 0.03430 -0.01881
F24 -0.00818 -0.00011 -0.00010
F25 -0.00299 -0.00196 0.00267
F26 -0.00633 0.00144 0.00839
F27 0.00886 -0.00958 0.02515
F28 0.00109 -0.00335 -0.00034
F29 -0.00149 -0.00345 -0.00900
F30 -0.00111 -0.02682 -0.02022
F31 -0.00064 0.00074 -0.00066
F32 0.00266 0.00306 -0.00378
Ge1 -0.00048 -0.02141 0.01174
Ge2 0.00600 -0.00624 0.00326
Sb1 0.00099 0.01486 -0.00091
Sb2 -0.00204 0.00845 0.00093
Sb3 -0.21846 0.00443 0.17587
Bi1 -0.00169 -0.00184 0.00405
Bi2 0.00327 0.00289 -0.01125
Bi3 0.00209 0.00576 0.00555

F22 moved by 0.00607 0.01372 0.00016
F1 0.01426 -0.00826 -0.00104
F2 0.00221 -0.00110 0.00210
F3 -0.01246 0.00639 -0.00932
F4 0.00314 0.00233 -0.00216
F5 0.00043 0.01372 0.00865
F6 -0.01557 -0.00179 0.00050
F7 0.00461 -0.00091 -0.00048
F8 -0.00046 -0.01271 0.00152
F9 -0.00394 -0.00126 -0.00004
F10 0.01089 0.00395 0.00546
F11 -0.00054 0.01257 -0.01282
F12 -0.00170 0.01668 0.01742
F13 -0.00099 -0.00030 0.00337
F14 0.00626 0.00800 0.00543
F15 -0.00016 0.00464 0.01116
F16 -0.00626 0.00496 0.00015
F17 -0.00080 -0.00384 0.00149
F18 -0.00157 0.00258 0.00206
F19 0.01220 -0.00877 -0.00331
F20 -0.00843 -0.00602 -0.00863
F21 0.01069 0.00144 -0.00847
F22 -0.09133 -0.03215 0.07264
F23 -0.00328 0.03335 -0.01803
F24 -0.00794 0.00054 -0.00006
F25 -0.00298 -0.00178 0.00182
F26 -0.00373 0.00167 0.00168
F27 0.00878 -0.00918 0.02447
F28 0.00208 -0.00204 -0.00125
F29 -0.00166 -0.00338 -0.00845
F30 0.00004 -0.02641 -0.02026
F31 0.00042 0.00065 -0.00042
F32 0.00296 0.00344 -0.00398
Ge1 0.00133 -0.02017 0.00809
Ge2 0.00429 -0.00376 0.00373
Sb1 -0.00036 0.01183 0.00055
Sb2 -0.00977 0.00439 0.00530
Sb3 0.08690 0.02319 -0.07590
Bi1 -0.00248 -0.00623 0.00299
Bi2 0.00144 0.00246 -0.00390
Bi3 0.00348 -0.00872 -0.00207

F22 moved by -0.00607 -0.01372 -0.00016
F1 0.01345 -0.00797 -0.00067
F2 0.00223 -0.00003 0.00254
F3 -0.00819 0.01581 -0.00924
F4 0.00146 0.00150 -0.00211
F5 0.00058 0.01209 0.00857
F6 -0.01589 -0.00196 0.00067
F7 0.00534 -0.00174 -0.00047
F8 -0.00019 -0.01381 0.00004
F9 -0.00579 -0.00459 0.00121
F10 0.01078 0.00439 0.00530
F11 -0.00029 0.01038 -0.01117
F12 0.01206 0.00561 -0.00689
F13 -0.00593 -0.00189 0.00649
F14 0.00649 0.00476 0.00420
F15 -0.00302 0.00107 0.00313
F16 -0.00132 -0.00058 -0.00191
F17 0.00020 -0.00655 0.00239
F18 -0.00277 -0.00032 0.00191
F19 0.01039 -0.00659 0.01582
F20 -0.00847 -0.00457 -0.00740
F21 -0.01770 -0.02153 0.00036
F22 0.09433 0.03019 -0.07508
F23 -0.00323 0.03473 -0.01898
F24 -0.00862 -0.00048 -0.00018
F25 -0.00266 -0.00264 0.00201
F26 -0.00530 0.00405 0.00437
F27 0.00887 -0.00959 0.02494
F28 0.00004 -0.00435 -0.00104
F29 -0.00101 -0.00427 -0.00940
F30 -0.00061 -0.02713 -0.02063
F31 0.00032 -0.00059 0.00040
F32 0.00281 0.00291 -0.00432
Ge1 -0.00005 -0.02122 0.01320
Ge2 0.00097 -0.00122 0.00364
Sb1 0.00024 0.01685 -0.00048
Sb2 -0.00507 0.00749 0.00170
Sb3 -0.08312 -0.02688 0.06684
Bi1 -0.00132 0.00533 0.00441
Bi2 0.00443 0.00276 -0.00955
Bi3 0.00557 0.01058 0.00536

F22 moved by 0.00635 0.00072 0.01357
F1 0.01450 -0.00831 -0.00044
F2 0.00205 -0.00031 0.00345
F3 -0.00360 0.00822 -0.01663
F4 0.00278 0.00194 -0.00224
F5 0.00052 0.01232 0.00878
F6 -0.01401 -0.00187 0.00221
F7 0.00430 -0.00129 -0.00027
F8 -0.00039 -0.01252 0.00155
F9 -0.00396 -0.00244 -0.00067
F10 0.00903 0.00443 0.00633
F11 -0.00058 0.01162 -0.01279
F12 -0.00179 0.02163 0.01296
F13 -0.00342 -0.00110 0.00471
F14 0.00632 0.00627 0.00497
F15 0.00123 0.00726 0.01255
F16 -0.00481 0.00295 -0.00126
F17 -0.00053 -0.00528 0.00136
F18 -0.00261 0.00107 0.00231
F19 0.00313 -0.01623 0.02368
F20 -0.00853 -0.00468 -0.00708
F21 -0.00177 -0.00740 -0.00956
F22 0.07813 -0.00617 -0.12347
F23 -0.00282 0.03391 -0.01726
F24 -0.00769 0.00015 0.00007
F25 -0.00287 -0.00275 0.00305
F26 -0.00695 0.00273 0.00363
F27 0.00894 -0.00975 0.02554
F28 0.00139 -0.00293 -0.00095
F29 -0.00118 -0.00349 -0.00795
F30 -0.00004 -0.02663 -0.02045
F31 0.00012 0.00008 -0.00106
F32 0.00280 0.00291 -0.00295
Ge1 -0.00086 -0.02190 0.00367
Ge2 0.00343 -0.00250 0.00417
Sb1 -0.00045 0.01500 -0.00077
Sb2 -0.00713 0.00659 0.00085
Sb3 -0.07095 0.00134 0.10565
Bi1 -0.00236 -0.00414 0.00419
Bi2 0.00709 0.00394 -0.01367
Bi3 0.00354 -0.00267 0.00377

F22 moved by -0.00635 -0.00072 -0.01357
F1 0.01323 -0.00791 -0.00128
F2 0.00239 -0.00081 0.00117
F3 -0.01697 0.01394 -0.00201
F4 0.00181 0.00190 -0.00203
F5 0.00048 0.01351 0.00844
F6 -0.01745 -0.00188 -0.00105
F7 0.00565 -0.00136 -0.00067
F8 -0.00026 -0.01398 -0.00001
F9 -0.00578 -0.00340 0.00185
F10 0.01264 0.00392 0.00442
F11 -0.00025 0.01133 -0.01119
F12 0.01222 0.00045 -0.00241
F13 -0.00344 -0.00107 0.00512
F14 0.00644 0.00648 0.00466
F15 -0.00435 -0.00144 0.00177
F16 -0.00272 0.00135 -0.00054
F17 -0.00008 -0.00511 0.00252
F18 -0.00173 0.00118 0.00165
F19 0.01971 0.00120 -0.01159
F20 -0.00837 -0.00592 -0.00896
F21 -0.00584 -0.01309 0.00164
F22 -0.07741 0.00293 0.12043
F23 -0.00369 0.03417 -0.01975
F24 -0.00887 -0.00009 -0.00030
F25 -0.00276 -0.00167 0.00076
F26 -0.00206 0.00300 0.00242
F27 0.00871 -0.00902 0.02388
F28 0.00073 -0.00346 -0.00132
F29 -0.00150 -0.00415 -0.00989
F30 -0.00052 -0.02691 -0.02043
F31 0.00061 -0.00003 0.00104
F32 0.00297 0.00343 -0.00536
Ge1 0.00214 -0.01952 0.01760
Ge2 0.00184 -0.00251 0.00323
Sb1 0.00032 0.01368 0.00080
Sb2 -0.00772 0.00531 0.00619
Sb3 0.07707 -0.00353 -0.11391
Bi1 -0.00141 0.00326 0.00317
Bi2 -0.00127 0.00125 0.00027
Bi3 0.00548 0.00458 -0.00036

F23 moved by 0.01499 0.00041 -0.00011
F1 0.01824 -0.01147 -0.00514
F2 0.00307 -0.00045 0.00235
F3 -0.01024 0.01119 -0.00954
F4 0.00258 0.00220 -0.00275
F5 0.00074 0.01394 0.00889
F6 0.00803 0.02103 -0.00856
F7 0.00549 -0.00103 -0.00074
F8 -0.00195 -0.01356 0.00104
F9 -0.00483 -0.00297 0.00041
F10 0.03928 -0.01454 0.01454
F11 -0.00050 0.01176 -0.01207
F12 0.00560 0.01093 0.00562
F13 -0.00283 -0.00098 0.00441
F14 0.00662 0.00549 0.00437
F15 -0.00534 0.00246 0.00726
F16 -0.00373 0.00205 -0.00066
F17 -0.00022 -0.00526 0.00191
F18 -0.00188 0.00105 0.00205
F19 0.01366 -0.00744 0.00716
F20 -0.00718 -0.00477 -0.00766
F21 -0.00344 -0.01006 -0.00380
F22 0.00138 -0.00156 -0.00092
F23 -0.05834 0.03845 -0.01949
F24 -0.00897 -0.00037 0.00002
F25 -0.00214 -0.00240 0.00226
F26 -0.00300 0.00279 0.00220
F27 0.01083 -0.00235 0.02477
F28 0.00176 -0.00330 -0.00121
F29 -0.00659 -0.00719 -0.01009
F30 -0.00028 -0.02499 -0.02209
F31 0.00040 -0.00005 -0.00021
F32 0.00323 0.00258 -0.00366
Ge1 0.02336 -0.03139 0.01537
Ge2 0.00137 -0.00251 0.00358
Sb1 0.00198 0.01124 0.00159
Sb2 -0.01178 0.00778 0.00416
Sb3 -0.00091 -0.00090 -0.00542
Bi1 -0.00230 0.00120 0.00421
Bi2 -0.01645 0.00217 -0.00580
Bi3 0.00528 0.00121 0.00168

F23 moved by -0.01499 -0.00041 0.00011
F1 0.00955 -0.00482 0.00330
F2 0.00137 -0.00068 0.00227
F3 -0.01033 0.01100 -0.00907
F4 0.00200 0.00163 -0.00152
F5 0.00027 0.01188 0.00834
F6 -0.03921 -0.02421 0.00946
F7 0.00445 -0.00163 -0.00020
F8 0.00131 -0.01300 0.00053
F9 -0.00491 -0.00288 0.00077
F10 -0.01810 0.02343 -0.00411
F11 -0.00032 0.01118 -0.01189
F12 0.00467 0.01135 0.00507
F13 -0.00402 -0.00119 0.00543
F14 0.00616 0.00724 0.00526
F15 0.00212 0.00311 0.00709
F16 -0.00380 0.00225 -0.00112
F17 -0.00039 -0.00514 0.00197
F18 -0.00245 0.00120 0.00191
F19 0.00902 -0.00784 0.00541
F20 -0.00971 -0.00583 -0.00838
F21 -0.00409 -0.01034 -0.00408
F22 0.00153 -0.00151 -0.00193
F23 0.05154 0.03176 -0.01812
F24 -0.00758 0.00041 -0.00025
F25 -0.00350 -0.00201 0.00155
F26 -0.00599 0.00295 0.00380
F27 0.00678 -0.01658 0.02462
F28 0.00037 -0.00309 -0.00107
F29 0.00399 -0.00070 -0.00785
F30 -0.00029 -0.02858 -0.01877
F31 0.00033 0.00011 0.00018
F32 0.00254 0.00375 -0.00464
Ge1 -0.02170 -0.01273 0.00718
Ge2 0.00391 -0.00248 0.00382
Sb1 -0.00208 0.01749 -0.00155
Sb2 -0.00313 0.00414 0.00288
Sb3 0.00516 -0.00139 -0.00349
Bi1 -0.00153 -0.00201 0.00320
Bi2 0.02232 0.00301 -0.00761
Bi3 0.00374 0.00076 0.00162

F23 moved by 0.00607 0.01372 0.00016
F1 0.01103 -0.00771 0.00084
F2 0.00266 -0.00064 0.00188
F3 -0.00990 0.01066 -0.00925
F4 0.00253 0.00257 -0.00292
F5 0.00040 0.01763 0.00971
F6 0.01585 0.01933 -0.01041
F7 0.00784 0.00076 -0.00138
F8 -0.00135 -0.01018 -0.00235
F9 -0.00583 -0.00241 0.00098
F10 0.00462 0.00171 0.00373
F11 -0.00069 0.01351 -0.01363
F12 0.00493 0.01186 0.00518
F13 -0.00381 -0.00122 0.00506
F14 0.00600 0.00800 0.00531
F15 -0.00341 0.00476 -0.00060
F16 -0.00381 0.00239 -0.00104
F17 -0.00004 -0.00454 0.00198
F18 -0.00202 0.00232 0.00246
F19 0.01214 -0.00893 0.00773
F20 -0.00845 -0.00661 -0.00845
F21 -0.00375 -0.01110 -0.00467
F22 0.00120 -0.00212 -0.00120
F23 -0.01016 -0.32785 0.11531
F24 -0.01093 0.00374 -0.00152
F25 -0.00280 -0.00152 0.00177
F26 -0.00337 0.00160 0.00331
F27 0.01620 0.00525 0.02477
F28 0.00101 -0.00152 -0.00001
F29 -0.00941 0.02543 0.00486
F30 0.00196 -0.02192 -0.02481
F31 0.00028 0.00048 0.00045
F32 0.00251 0.00431 -0.00479
Ge1 -0.00900 0.28372 -0.11451
Ge2 0.00154 -0.00395 0.00407
Sb1 -0.00376 -0.00411 0.00662
Sb2 -0.00534 0.00378 0.00274
Sb3 0.00122 0.00253 -0.00426
Bi1 0.00356 -0.00972 0.00099
Bi2 -0.00526 0.00336 -0.01010
Bi3 0.00563 -0.00364 0.00614

F23 moved by -0.00607 -0.01372 -0.00016
F1 0.01664 -0.00846 -0.00252
F2 0.00180 -0.00049 0.00274
F3 -0.01067 0.01154 -0.00936
F4 0.00206 0.00126 -0.00136
F5 0.00062 0.00814 0.00751
F6 -0.04620 -0.02240 0.01112
F7 0.00208 -0.00342 0.00045
F8 0.00069 -0.01640 0.00392
F9 -0.00393 -0.00345 0.00023
F10 0.01727 0.00643 0.00708
F11 -0.00013 0.00942 -0.01032
F12 0.00534 0.01047 0.00551
F13 -0.00304 -0.00096 0.00478
F14 0.00677 0.00475 0.00432
F15 0.00015 0.00080 0.01479
F16 -0.00372 0.00191 -0.00075
F17 -0.00056 -0.00586 0.00191
F18 -0.00231 -0.00006 0.00149
F19 0.01050 -0.00637 0.00480
F20 -0.00845 -0.00398 -0.00759
F21 -0.00379 -0.00932 -0.00323
F22 0.00170 -0.00095 -0.00166
F23 0.00693 0.37576 -0.14158
F24 -0.00560 -0.00376 0.00131
F25 -0.00282 -0.00291 0.00206
F26 -0.00562 0.00414 0.00268
F27 0.00106 -0.02463 0.02451
F28 0.00110 -0.00490 -0.00228
F29 0.00648 -0.03228 -0.02222
F30 -0.00259 -0.03170 -0.01591
F31 0.00046 -0.00043 -0.00045
F32 0.00325 0.00204 -0.00354
Ge1 0.00655 -0.30546 0.12503
Ge2 0.00371 -0.00102 0.00330
Sb1 0.00367 0.03298 -0.00667
Sb2 -0.00949 0.00807 0.00429
Sb3 0.00308 -0.00484 -0.00458
Bi1 -0.00730 0.00882 0.00634
Bi2 0.01090 0.00190 -0.00331
Bi3 0.00342 0.00562 -0.00286

F23 moved by 0.00635 0.00072 0.01357
F1 0.01126 -0.00667 0.00002
F2 0.00255 -0.00071 0.00253
F3 -0.01023 0.01133 -0.00866
F4 0.00158 0.00174 -0.00183
F5 0.00071 0.01206 0.00802
F6 -0.01462 0.00039 -0.00617
F7 0.00487 -0.00156 -0.00080
F8 -0.00080 -0.01530 -0.00040
F9 -0.00663 -0.00366 0.00278
F10 0.03385 -0.01015 0.00695
F11 -0.00010 0.01033 -0.01056
F12 0.00586 0.01136 0.00606
F13 -0.00362 -0.00130 0.00566
F14 0.00670 0.00583 0.00464
F15 -0.00285 -0.01127 0.02467
F16 -0.00300 0.00198 -0.00031
F17 -0.00013 -0.00537 0.00264
F18 -0.00203 0.00052 0.00169
F19 0.01406 -0.00689 0.00685
F20 -0.00815 -0.00502 -0.00822
F21 -0.00345 -0.00917 -0.00201
F22 0.00168 -0.00123 -0.00011
F23 -0.03103 0.15056 -0.10640
F24 -0.00847 -0.00150 -0.00011
F25 -0.00235 -0.00246 0.00207
F26 -0.00420 0.00329 0.00247
F27 0.01001 -0.00534 0.02280
F28 0.00025 -0.00423 -0.00226
F29 -0.00611 0.01106 -0.00799
F30 -0.00227 -0.03056 -0.01878
F31 0.00052 0.00028 0.00117
F32 0.00307 0.00343 -0.00523
Ge1 0.01729 -0.13274 0.08440
Ge2 0.00197 -0.00223 0.00118
Sb1 0.00287 0.02044 0.00241
Sb2 -0.00746 0.00603 0.00434
Sb3 -0.00112 -0.00264 -0.00970
Bi1 0.00019 -0.00115 0.00185
Bi2 -0.00582 0.00260 -0.00178
Bi3 0.00516 0.00790 -0.00386

F23 moved by -0.00635 -0.00072 -0.01357
F1 0.01648 -0.00955 -0.00173
F2 0.00188 -0.00042 0.00210
F3 -0.01033 0.01086 -0.00995
F4 0.00302 0.00209 -0.00243
F5 0.00029 0.01374 0.00919
F6 -0.01710 -0.00432 0.00738
F7 0.00508 -0.00110 -0.00016
F8 0.00016 -0.01125 0.00200
F9 -0.00309 -0.00219 -0.00161
F10 -0.01255 0.01878 0.00384
F11 -0.00073 0.01262 -0.01343
F12 0.00442 0.01092 0.00463
F13 -0.00324 -0.00088 0.00419
F14 0.00606 0.00692 0.00500
F15 -0.00033 0.01726 -0.01091
F16 -0.00453 0.00233 -0.00148
F17 -0.00048 -0.00503 0.00125
F18 -0.00229 0.00174 0.00228
F19 0.00865 -0.00839 0.00571
F20 -0.00874 -0.00556 -0.00782
F21 -0.00408 -0.01123 -0.00590
F22 0.00123 -0.00184 -0.00275
F23 0.02417 -0.08489 0.06860
F24 -0.00809 0.00153 -0.00013
F25 -0.00328 -0.00196 0.00175
F26 -0.00477 0.00245 0.00350
F27 0.00762 -0.01348 0.02663
F28 0.00187 -0.00218 -0.00003
F29 0.00341 -0.01879 -0.00999
F30 0.00166 -0.02304 -0.02208
F31 0.00021 -0.00022 -0.00120
F32 0.00270 0.00291 -0.00308
Ge1 -0.01515 0.09352 -0.06199
Ge2 0.00331 -0.00276 0.00618
Sb1 -0.00294 0.00832 -0.00229
Sb2 -0.00741 0.00584 0.00267
Sb3 0.00533 0.00037 0.00085
Bi1 -0.00402 0.00034 0.00557
Bi2 0.01175 0.00260 -0.01158
Bi3 0.00387 -0.00605 0.00719

F24 moved by 0.01499 0.00041 -0.00011
F1 0.01378 -0.00727 -0.00188
F2 0.00259 -0.00111 0.00375
F3 -0.00849 0.01094 -0.00900
F4 0.00053 0.00194 -0.00033
F5 0.00710 0.03147 0.01466
F6 -0.01492 -0.00083 0.00088
F7 0.02452 0.00481 -0.00436
F8 0.00042 -0.01321 -0.00045
F9 -0.00954 -0.00637 0.01024
F10 0.00971 0.00315 0.00497
F11 0.00246 0.01954 -0.02488
F12 0.01028 0.01781 0.00902
F13 -0.00321 -0.00104 0.00378
F14 0.00662 0.00623 0.00325
F15 -0.00149 0.00252 0.00742
F16 -0.00182 0.00230 -0.00123
F17 0.00157 -0.00519 0.00679
F18 -0.00024 0.00130 0.00172
F19 0.01134 -0.00640 0.00579
F20 -0.00666 -0.00404 -0.00770
F21 -0.00416 -0.01045 -0.00400
F22 0.00134 -0.00111 -0.00075
F23 -0.00389 0.03148 -0.01832
F24 -0.29748 -0.00758 0.02891
F25 -0.00339 -0.00231 0.00321
F26 -0.00294 0.00257 0.00214
F27 0.02401 -0.01327 0.03245
F28 -0.00357 -0.01435 -0.00305
F29 0.00180 -0.01062 -0.01536
F30 0.01124 -0.03467 -0.02955
F31 0.00259 -0.00551 0.00998
F32 0.01421 0.00684 -0.01588
Ge1 -0.00076 -0.01671 0.01427
Ge2 -0.00039 -0.00238 -0.00442
Sb1 0.23017 0.01298 -0.02011
Sb2 -0.01251 0.00133 0.01178
Sb3 -0.00215 -0.00562 -0.00587
Bi1 -0.02054 0.01299 -0.00585
Bi2 0.01129 -0.00074 -0.00658
Bi3 0.01056 0.00060 0.00456

F24 moved by -0.01499 -0.00041 0.00011
F1 0.01391 -0.00895 0.00018
F2 0.00186 -0.00002 0.00092
F3 -0.01206 0.01125 -0.00960
F4 0.00403 0.00190 -0.00392
F5 -0.00613 -0.00600 0.00239
F6 -0.01654 -0.00293 0.00027
F7 -0.01441 -0.00740 0.00337
F8 -0.00107 -0.01331 0.00198
F9 -0.00038 0.00060 -0.00912
F10 0.01197 0.00518 0.00578
F11 -0.00323 0.00330 0.00107
F12 0.00011 0.00464 0.00176
F13 -0.00365 -0.00113 0.00605
F14 0.00614 0.00652 0.00638
F15 -0.00174 0.00315 0.00680
F16 -0.00568 0.00201 -0.00054
F17 -0.00215 -0.00520 -0.00278
F18 -0.00407 0.00096 0.00223
F19 0.01131 -0.00888 0.00674
F20 -0.01024 -0.00654 -0.00834
F21 -0.00337 -0.00996 -0.00391
F22 0.00156 -0.00196 -0.00210
F23 -0.00261 0.03650 -0.01868
F24 0.30565 0.00890 -0.03241
F25 -0.00223 -0.00208 0.00067
F26 -0.00604 0.00318 0.00384
F27 -0.00659 -0.00531 0.01660
F28 0.00547 0.00806 0.00073
F29 -0.00442 0.00282 -0.00264
F30 -0.01180 -0.01858 -0.01109
F31 -0.00182 0.00540 -0.00973
F32 -0.00808 -0.00042 0.00717
Ge1 0.00203 -0.02456 0.00709
Ge2 0.00561 -0.00263 0.01158
Sb1 -0.25601 0.01448 0.02365
Sb2 -0.00229 0.01050 -0.00470
Sb3 0.00641 0.00331 -0.00298
Bi1 0.01759 -0.01392 0.01331
Bi2 -0.00547 0.00585 -0.00686
Bi3 -0.00154 0.00128 -0.00116

F24 moved by 0.00607 0.01372 0.00016
F1 0.01448 -0.00783 -0.00170
F2 0.00237 -0.00036 0.00320
F3 -0.00983 0.01143 -0.00899
F4 0.00180 0.00201 -0.00160
F5 0.01370 0.02564 0.01418
F6 -0.01381 -0.00034 0.00079
F7 0.00972 -0.00126 -0.00137
F8 0.00001 -0.01324 0.00028
F9 -0.00748 -0.00471 0.00003
F10 0.00877 0.00459 0.00551
F11 0.00510 0.01342 -0.02085
F12 0.00984 0.01494 0.00827
F13 -0.00324 -0.00112 0.00494
F14 0.00648 0.00541 0.00390
F15 -0.00157 0.00350 0.00667
F16 -0.00322 0.00238 -0.00115
F17 0.00010 -0.00547 0.00292
F18 -0.00142 0.00054 0.00156
F19 0.01151 -0.00616 0.00559
F20 -0.00766 -0.00371 -0.00747
F21 -0.00366 -0.00930 -0.00406
F22 0.00152 -0.00091 -0.00110
F23 -0.00399 0.03696 -0.01994
F24 -0.13397 -0.05892 0.01901
F25 -0.00303 -0.00199 0.00304
F26 -0.00399 0.00411 0.00188
F27 0.00803 -0.01310 0.02472
F28 -0.00614 0.01055 -0.00224
F29 -0.00082 -0.00455 -0.01007
F30 -0.00834 -0.02795 -0.01755
F31 0.00096 -0.00129 0.00259
F32 0.00803 0.00326 -0.00889
Ge1 0.00038 -0.02408 0.01249
Ge2 0.00170 -0.00276 0.00095
Sb1 0.11622 0.04281 -0.01074
Sb2 -0.01055 0.00539 0.00703
Sb3 -0.00029 -0.00693 -0.00517
Bi1 -0.00936 0.01427 -0.00147
Bi2 0.00518 -0.00594 -0.01022
Bi3 0.00646 0.00073 0.00503

F24 moved by -0.00607 -0.01372 -0.00016
F1 0.01325 -0.00839 -0.00003
F2 0.00207 -0.00077 0.00142
F3 -0.01072 0.01076 -0.00961
F4 0.00279 0.00183 -0.00268
F5 -0.01324 -0.00027 0.00279
F6 -0.01767 -0.00342 0.00036
F7 0.00028 -0.00137 0.00042
F8 -0.00067 -0.01328 0.00127
F9 -0.00229 -0.00108 0.00107
F10 0.01291 0.00376 0.00523
F11 -0.00606 0.00950 -0.00292
F12 0.00059 0.00746 0.00251
F13 -0.00360 -0.00105 0.00489
F14 0.00629 0.00734 0.00573
F15 -0.00166 0.00219 0.00752
F16 -0.00432 0.00193 -0.00064
F17 -0.00071 -0.00492 0.00095
F18 -0.00290 0.00172 0.00240
F19 0.01115 -0.00913 0.00695
F20 -0.00923 -0.00689 -0.00857
F21 -0.00387 -0.01111 -0.00384
F22 0.00138 -0.00216 -0.00175
F23 -0.00254 0.03117 -0.01709
F24 0.12087 0.05821 -0.01956
F25 -0.00260 -0.00242 0.00078
F26 -0.00498 0.00163 0.00410
F27 0.00971 -0.00564 0.02467
F28 0.00847 -0.01740 -0.00002
F29 -0.00186 -0.00308 -0.00776
F30 0.00783 -0.02560 -0.02332
F31 -0.00022 0.00136 -0.00261
F32 -0.00220 0.00305 0.00051
Ge1 0.00092 -0.01733 0.00883
Ge2 0.00357 -0.00225 0.00644
Sb1 -0.11964 -0.01279 0.01126
Sb2 -0.00437 0.00650 0.00004
Sb3 0.00450 0.00461 -0.00372
Bi1 0.00562 -0.01494 0.00879
Bi2 0.00062 0.01117 -0.00316
Bi3 0.00255 0.00114 -0.00167

F24 moved by 0.00635 0.00072 0.01357
F1 0.01296 -0.00807 -0.00038
F2 0.00251 -0.00078 0.00364
F3 -0.00962 0.01112 -0.00886
F4 0.00267 0.00167 -0.00027
F5 0.00934 0.02737 0.00962
F6 -0.01502 -0.00135 0.00085
F7 0.01414 0.00170 -0.00380
F8 -0.00007 -0.01321 0.00132
F9 -0.00230 -0.01134 0.01764
F10 0.00997 0.00353 0.00517
F11 -0.00574 0.01079 -0.01405
F12 0.00903 0.01541 0.00732
F13 -0.00357 -0.00119 0.00545
F14 0.00618 0.00719 0.00530
F15 -0.00150 0.00201 0.00821
F16 -0.00380 0.00211 -0.00025
F17 0.00087 -0.00528 0.00495
F18 -0.00147 0.00188 0.00303
F19 0.01131 -0.00683 0.00547
F20 -0.00764 -0.00516 -0.00765
F21 -0.00401 -0.01070 -0.00404
F22 0.00139 -0.00127 -0.00094
F23 -0.00338 0.03164 -0.01847
F24 -0.10851 0.00222 -0.03788
F25 -0.00268 -0.00111 0.00428
F26 -0.00392 0.00323 0.00180
F27 0.02654 -0.01376 0.02828
F28 -0.00182 -0.00810 -0.00535
F29 0.00061 -0.00846 -0.01322
F30 -0.00527 -0.02597 -0.02467
F31 0.00167 -0.00282 0.00523
F32 0.00183 0.00411 -0.00609
Ge1 -0.00023 -0.01733 0.01251
Ge2 0.00048 -0.00275 -0.00375
Sb1 0.06922 0.01362 0.02293
Sb2 -0.00772 0.00449 0.00195
Sb3 0.00034 -0.00399 -0.00477
Bi1 -0.00881 0.00427 0.00934
Bi2 0.00754 -0.00186 -0.00585
Bi3 0.00849 0.00296 -0.00398

F24 moved by -0.00635 -0.00072 -0.01357
F1 0.01476 -0.00815 -0.00134
F2 0.00194 -0.00035 0.00100
F3 -0.01093 0.01106 -0.00975
F4 0.00192 0.00215 -0.00398
F5 -0.00848 -0.00174 0.00766
F6 -0.01644 -0.00241 0.00031
F7 -0.00403 -0.00429 0.00284
F8 -0.00058 -0.01331 0.00022
F9 -0.00736 0.00518 -0.01577
F10 0.01170 0.00481 0.00558
F11 0.00493 0.01221 -0.01004
F12 0.00137 0.00700 0.00342
F13 -0.00329 -0.00099 0.00438
F14 0.00658 0.00557 0.00432
F15 -0.00173 0.00367 0.00600
F16 -0.00372 0.00220 -0.00154
F17 -0.00145 -0.00511 -0.00102
F18 -0.00287 0.00039 0.00093
F19 0.01134 -0.00845 0.00707
F20 -0.00926 -0.00543 -0.00839
F21 -0.00353 -0.00972 -0.00387
F22 0.00152 -0.00180 -0.00191
F23 -0.00312 0.03641 -0.01853
F24 0.09269 -0.00173 0.03620
F25 -0.00296 -0.00332 -0.00046
F26 -0.00505 0.00251 0.00419
F27 -0.00937 -0.00482 0.02100
F28 0.00385 0.00180 0.00302
F29 -0.00326 0.00074 -0.00470
F30 0.00487 -0.02760 -0.01630
F31 -0.00091 0.00282 -0.00516
F32 0.00390 0.00224 -0.00221
Ge1 0.00151 -0.02403 0.00883
Ge2 0.00475 -0.00223 0.01106
Sb1 -0.07034 0.01496 -0.02198
Sb2 -0.00715 0.00738 0.00508
Sb3 0.00388 0.00167 -0.00408
Bi1 0.00536 -0.00526 -0.00185
Bi2 -0.00169 0.00703 -0.00759
Bi3 0.00065 -0.00104 0.00733

F25 moved by 0.01499 0.00041 -0.00011
F1 0.01397 -0.00747 -0.00089
F2 -0.00309 0.01221 0.00568
F3 -0.01028 0.01112 -0.00950
F4 0.03601 0.00832 0.01459
F5 0.00318 0.01107 0.00151
F6 -0.01593 -0.00162 0.00004
F7 0.00535 -0.00143 -0.00054
F8 0.00149 -0.01348 0.00011
F9 -0.00445 -0.00309 0.00154
F10 0.01359 -0.00062 0.00850
F11 -0.00026 0.01141 -0.01230
F12 0.00527 0.01119 0.00540
F13 -0.00304 -0.00013 0.00481
F14 0.01187 0.01011 0.00208
F15 -0.00074 0.00300 0.00637
F16 0.00312 -0.00437 -0.01720
F17 -0.00283 -0.00603 0.00594
F18 -0.00086 0.00091 0.00186
F19 0.01160 -0.00765 0.00613
F20 -0.00813 -0.00402 -0.00779
F21 -0.00348 -0.01028 -0.00402
F22 0.00163 -0.00177 -0.00159
F23 -0.00257 0.03376 -0.01831
F24 -0.00887 0.00005 0.00033
F25 -0.08003 -0.03923 -0.03205
F26 -0.00460 0.00393 0.00124
F27 0.00871 -0.00970 0.02461
F28 0.00065 -0.00416 0.00030
F29 -0.00098 -0.00344 -0.00830
F30 -0.00042 -0.02678 -0.02048
F31 -0.00030 0.00020 0.00198
F32 0.00370 0.00398 -0.00382
Ge1 -0.00496 -0.02033 0.01042
Ge2 0.03961 0.01385 0.04107
Sb1 0.00137 0.01647 0.00110
Sb2 -0.01091 0.00111 0.00336
Sb3 0.00098 -0.00088 -0.00347
Bi1 -0.00294 -0.00118 -0.00029
Bi2 0.01841 0.01347 -0.01100
Bi3 -0.01084 0.00149 0.00258

F25 moved by -0.01499 -0.00041 0.00011
F1 0.01376 -0.00874 -0.00083
F2 0.00774 -0.01316 -0.00102
F3 -0.01029 0.01107 -0.00911
F4 -0.03250 -0.00474 -0.01951
F5 -0.00224 0.01478 0.01589
F6 -0.01550 -0.00214 0.00113
F7 0.00460 -0.00121 -0.00041
F8 -0.00210 -0.01305 0.00145
F9 -0.00528 -0.00275 -0.00038
F10 0.00817 0.00883 0.00232
F11 -0.00057 0.01155 -0.01169
F12 0.00501 0.01111 0.00529
F13 -0.00381 -0.00201 0.00502
F14 0.00101 0.00278 0.00747
F15 -0.00249 0.00267 0.00783
F16 -0.01075 0.00856 0.01519
F17 0.00228 -0.00438 -0.00194
F18 -0.00346 0.00137 0.00211
F19 0.01107 -0.00763 0.00637
F20 -0.00876 -0.00653 -0.00824
F21 -0.00405 -0.01016 -0.00390
F22 0.00127 -0.00130 -0.00127
F23 -0.00393 0.03431 -0.01871
F24 -0.00770 0.00002 -0.00056
F25 0.07413 0.03480 0.03677
F26 -0.00440 0.00183 0.00472
F27 0.00894 -0.00907 0.02480
F28 0.00147 -0.00226 -0.00255
F29 -0.00169 -0.00420 -0.00954
F30 -0.00015 -0.02675 -0.02041
F31 0.00106 -0.00014 -0.00196
F32 0.00208 0.00238 -0.00448
Ge1 0.00618 -0.02104 0.01086
Ge2 -0.03363 -0.01888 -0.03406
Sb1 -0.00148 0.01221 -0.00104
Sb2 -0.00402 0.01066 0.00366
Sb3 0.00329 -0.00139 -0.00535
Bi1 -0.00089 0.00028 0.00759
Bi2 -0.01232 -0.00809 -0.00238
Bi3 0.01995 0.00042 0.00084

F25 moved by 0.00607 0.01372 0.00016
F1 0.01489 -0.00635 -0.00084
F2 0.01156 0.04010 0.01878
F3 -0.01063 0.01212 -0.01036
F4 0.01818 -0.00005 0.00614
F5 -0.00033 0.00994 0.00878
F6 -0.01228 -0.00261 0.00092
F7 0.00473 -0.00126 -0.00037
F8 0.00090 -0.01487 0.00096
F9 -0.00519 -0.00335 0.00111
F10 0.00748 0.00312 0.00544
F11 -0.00031 0.01100 -0.01148
F12 0.00549 0.01285 0.00526
F13 -0.00271 0.00168 0.00478
F14 0.01413 0.01108 0.00164
F15 -0.00133 0.00231 0.00756
F16 -0.00511 -0.00319 -0.00097
F17 -0.00427 -0.00512 -0.01002
F18 -0.00143 0.00172 0.00208
F19 0.01304 -0.00587 0.00175
F20 -0.00764 0.00029 -0.00615
F21 -0.00394 -0.01150 -0.00500
F22 0.00127 -0.00109 -0.00192
F23 -0.00318 0.03471 -0.01862
F24 -0.00861 0.00029 0.00124
F25 -0.06461 -0.13816 -0.07286
F26 -0.00529 0.00678 -0.00331
F27 0.00811 -0.00887 0.02574
F28 -0.00168 -0.00784 -0.00118
F29 -0.00097 -0.00466 -0.00918
F30 -0.00053 -0.02607 -0.02004
F31 0.00061 -0.00210 0.00250
F32 0.00435 0.00486 -0.00388
Ge1 -0.00103 -0.01878 0.01039
Ge2 0.03548 0.06191 0.07812
Sb1 0.00269 0.01340 -0.00400
Sb2 -0.01444 -0.00674 0.00232
Sb3 0.00183 -0.00485 0.00138
Bi1 -0.00134 0.00225 0.00328
Bi2 0.01471 0.03737 -0.01301
Bi3 -0.00259 0.00552 0.00305

F25 moved by -0.00607 -0.01372 -0.00016
F1 0.01284 -0.00987 -0.00087
F2 -0.00744 -0.04307 -0.01506
F3 -0.00994 0.01006 -0.00825
F4 -0.01369 0.00400 -0.01051
F5 0.00137 0.01585 0.00837
F6 -0.01918 -0.00112 0.00022
F7 0.00523 -0.00140 -0.00057
F8 -0.00155 -0.01166 0.00058
F9 -0.00456 -0.00250 0.00009
F10 0.01418 0.00525 0.00529
F11 -0.00052 0.01193 -0.01248
F12 0.00478 0.00943 0.00543
F13 -0.00413 -0.00387 0.00505
F14 -0.00114 0.00176 0.00784
F15 -0.00190 0.00338 0.00664
F16 -0.00259 0.00761 -0.00059
F17 0.00367 -0.00535 0.01402
F18 -0.00287 0.00052 0.00188
F19 0.00959 -0.00943 0.01084
F20 -0.00925 -0.01091 -0.00988
F21 -0.00360 -0.00889 -0.00289
F22 0.00163 -0.00197 -0.00093
F23 -0.00333 0.03338 -0.01840
F24 -0.00796 -0.00023 -0.00145
F25 0.05991 0.13686 0.07908
F26 -0.00368 -0.00109 0.00938
F27 0.00954 -0.00991 0.02369
F28 0.00383 0.00147 -0.00108
F29 -0.00171 -0.00298 -0.00867
F30 -0.00003 -0.02748 -0.02085
F31 0.00015 0.00218 -0.00247
F32 0.00144 0.00148 -0.00440
Ge1 0.00234 -0.02264 0.01094
Ge2 -0.03058 -0.06691 -0.07388
Sb1 -0.00277 0.01535 0.00402
Sb2 -0.00052 0.01862 0.00471
Sb3 0.00246 0.00257 -0.01029
Bi1 -0.00250 -0.00312 0.00399
Bi2 -0.00913 -0.03378 0.00116
Bi3 0.01162 -0.00354 0.00029

F25 moved by 0.00635 0.00072 0.01357
F1 0.01391 -0.00815 -0.00188
F2 0.00556 0.03000 -0.00304
F3 -0.01013 0.00997 -0.00790
F4 0.03947 0.00836 0.00851
F5 -0.00675 0.01723 0.01747
F6 -0.02183 -0.00113 -0.00178
F7 0.00355 -0.00139 0.00102
F8 0.00106 -0.01205 -0.00213
F9 -0.00464 -0.00344 0.00419
F10 0.01851 0.00043 0.00585
F11 -0.00040 0.01003 -0.00756
F12 0.00485 0.00927 0.00642
F13 -0.00327 -0.00015 0.00414
F14 0.00622 0.00413 0.00228
F15 -0.00109 0.00379 0.00360
F16 -0.02068 0.00985 0.01214
F17 0.00548 -0.01309 0.02895
F18 -0.00140 -0.00058 0.00033
F19 0.00908 -0.00986 0.01345
F20 -0.00916 -0.01148 -0.01348
F21 -0.00346 -0.00791 -0.00171
F22 0.00084 -0.00142 -0.00006
F23 -0.00264 0.03366 -0.01841
F24 -0.00740 0.00065 0.00193
F25 -0.06546 -0.07905 -0.18724
F26 -0.00368 -0.00161 0.01161
F27 0.00832 -0.00880 0.02476
F28 0.00540 -0.00053 0.00485
F29 -0.00143 -0.00215 -0.00715
F30 -0.00034 -0.02703 -0.01970
F31 0.00344 0.00179 0.00767
F32 0.00362 0.00328 -0.00415
Ge1 -0.00353 -0.02213 0.01330
Ge2 0.03821 0.03117 0.12897
Sb1 0.00330 0.00994 -0.00874
Sb2 -0.00761 0.00728 0.01190
Sb3 0.00349 0.00197 -0.01554
Bi1 -0.01014 -0.00344 -0.01317
Bi2 0.01235 0.01983 -0.00233
Bi3 -0.00163 0.00276 0.00262

F25 moved by -0.00635 -0.00072 -0.01357
F1 0.01381 -0.00807 0.00016
F2 -0.00101 -0.03137 0.00794
F3 -0.01043 0.01222 -0.01071
F4 -0.03588 -0.00471 -0.01295
F5 0.00760 0.00860 -0.00021
F6 -0.00966 -0.00262 0.00292
F7 0.00642 -0.00125 -0.00198
F8 -0.00171 -0.01446 0.00368
F9 -0.00512 -0.00240 -0.00300
F10 0.00321 0.00782 0.00490
F11 -0.00043 0.01292 -0.01642
F12 0.00543 0.01305 0.00427
F13 -0.00359 -0.00202 0.00570
F14 0.00648 0.00859 0.00738
F15 -0.00215 0.00189 0.01060
F16 0.01344 -0.00567 -0.01398
F17 -0.00619 0.00305 -0.02578
F18 -0.00293 0.00284 0.00363
F19 0.01358 -0.00542 -0.00090
F20 -0.00773 0.00086 -0.00259
F21 -0.00408 -0.01251 -0.00620
F22 0.00206 -0.00164 -0.00279
F23 -0.00386 0.03441 -0.01861
F24 -0.00919 -0.00057 -0.00215
F25 0.06438 0.08157 0.20643
F26 -0.00530 0.00737 -0.00565
F27 0.00933 -0.00997 0.02464
F28 -0.00328 -0.00595 -0.00699
F29 -0.00123 -0.00550 -0.01070
F30 -0.00022 -0.02650 -0.02119
F31 -0.00269 -0.00177 -0.00763
F32 0.00216 0.00308 -0.00418
Ge1 0.00479 -0.01926 0.00804
Ge2 -0.03685 -0.04238 -0.13726
Sb1 -0.00340 0.01872 0.00884
Sb2 -0.00724 0.00462 -0.00481
Sb3 0.00076 -0.00427 0.00669
Bi1 0.00634 0.00255 0.02056
Bi2 -0.00640 -0.01498 -0.01038
Bi3 0.01079 -0.00088 0.00070

F26 moved by 0.01499 0.00041 -0.00011
F1 0.01349 -0.00813 -0.00098
F2 0.00240 -0.00043 0.00290
F3 -0.01514 0.00985 -0.00666
F4 0.00227 0.00195 -0.00212
F5 0.00044 0.01192 0.00868
F6 -0.01580 -0.00202 0.00141
F7 0.00393 -0.00262 -0.00025
F8 0.00003 -0.01289 0.00013
F9 -0.00478 -0.00247 0.00088
F10 0.01116 0.00656 0.00240
F11 -0.00028 0.00990 -0.01109
F12 0.01220 0.02383 0.00057
F13 -0.00343 -0.00117 0.00494
F14 0.00635 0.00603 0.00468
F15 -0.00124 0.00290 0.00611
F16 -0.00353 0.00197 -0.00115
F17 -0.00025 -0.00477 0.00210
F18 -0.00211 0.00072 0.00165
F19 0.04301 -0.02439 0.00134
F20 -0.00965 -0.00568 -0.00740
F21 -0.00771 -0.01282 -0.00642
F22 0.00334 -0.00149 -0.00502
F23 -0.00176 0.03459 -0.01891
F24 -0.00672 -0.00008 -0.00020
F25 -0.00286 -0.00293 0.00268
F26 -0.18292 0.01235 0.11334
F27 0.00936 -0.01046 0.02421
F28 0.00135 0.00148 -0.00148
F29 -0.00036 -0.00286 -0.00839
F30 0.00473 -0.03278 -0.01977
F31 0.00071 0.00057 0.00027
F32 0.00268 0.00307 -0.00391
Ge1 -0.00492 -0.02261 0.01203
Ge2 0.00184 -0.00299 0.00325
Sb1 -0.00265 0.02263 0.00122
Sb2 -0.00627 0.00693 0.00414
Sb3 0.12772 0.00977 -0.11212
Bi1 -0.00304 -0.00708 0.00124
Bi2 0.02413 -0.00891 0.00251
Bi3 0.00430 0.00256 0.00317

F26 moved by -0.01499 -0.00041 0.00011
F1 0.01424 -0.00810 -0.00073
F2 0.00204 -0.00070 0.00179
F3 -0.00534 0.01234 -0.01202
F4 0.00233 0.00188 -0.00214
F5 0.00058 0.01386 0.00852
F6 -0.01560 -0.00172 -0.00028
F7 0.00601 -0.00003 -0.00069
F8 -0.00067 -0.01362 0.00140
F9 -0.00497 -0.00338 0.00031
F10 0.01053 0.00183 0.00826
F11 -0.00054 0.01304 -0.01288
F12 -0.00211 -0.00190 0.01023
F13 -0.00342 -0.00101 0.00491
F14 0.00641 0.00671 0.00495
F15 -0.00198 0.00279 0.00807
F16 -0.00401 0.00234 -0.00063
F17 -0.00035 -0.00562 0.00180
F18 -0.00222 0.00154 0.00232
F19 -0.02183 0.00991 0.01142
F20 -0.00723 -0.00489 -0.00860
F21 0.00028 -0.00764 -0.00159
F22 -0.00039 -0.00159 0.00215
F23 -0.00473 0.03350 -0.01813
F24 -0.00983 0.00013 -0.00005
F25 -0.00279 -0.00152 0.00120
F26 0.17953 -0.00643 -0.11512
F27 0.00830 -0.00832 0.02519
F28 0.00072 -0.00791 -0.00082
F29 -0.00231 -0.00477 -0.00948
F30 -0.00515 -0.02094 -0.02107
F31 0.00003 -0.00051 -0.00027
F32 0.00309 0.00328 -0.00441
Ge1 0.00615 -0.01884 0.00937
Ge2 0.00343 -0.00200 0.00405
Sb1 0.00253 0.00615 -0.00112
Sb2 -0.00862 0.00493 0.00287
Sb3 -0.12792 -0.01278 0.11107
Bi1 -0.00073 0.00622 0.00614
Bi2 -0.01818 0.01440 -0.01620
Bi3 0.00473 -0.00063 0.00018

F26 moved by 0.00607 0.01372 0.00016
F1 0.01362 -0.00820 -0.00127
F2 0.00237 -0.00069 -0.00243
F3 -0.01118 0.01082 -0.01942
F4 0.00154 0.00233 -0.00261
F5 -0.00112 0.01673 0.01054
F6 -0.02101 -0.00267 0.00082
F7 0.00395 0.00072 -0.00001
F8 -0.00027 -0.01252 0.00028
F9 -0.00433 -0.00168 0.00015
F10 0.01326 0.00498 0.00349
F11 -0.00082 0.01221 -0.01220
F12 0.02114 0.02658 -0.00166
F13 -0.00366 -0.00118 0.00469
F14 0.00604 0.00746 0.00492
F15 -0.00157 0.00264 0.00622
F16 -0.00310 0.00230 -0.00160
F17 -0.00032 -0.00353 0.00102
F18 -0.00232 0.00191 0.00220
F19 0.01081 -0.01790 0.00800
F20 -0.00801 -0.00593 -0.00433
F21 -0.00965 -0.00721 0.00671
F22 0.00349 -0.00326 -0.00352
F23 -0.00269 0.03302 -0.01817
F24 -0.00799 0.00134 0.00027
F25 -0.00204 0.00101 -0.00270
F26 -0.06597 -0.04720 0.05864
F27 0.00851 -0.00908 0.02501
F28 0.00480 0.00828 -0.00110
F29 -0.00114 -0.00256 -0.00796
F30 -0.00232 -0.02583 -0.02022
F31 0.00037 0.00105 -0.00075
F32 0.00294 0.00371 -0.00370
Ge1 -0.00126 -0.02042 0.01107
Ge2 0.00286 -0.00521 0.00848
Sb1 0.00317 0.00961 -0.00278
Sb2 -0.00659 0.00476 0.00315
Sb3 0.04934 0.03414 -0.05115
Bi1 -0.00631 -0.01350 0.00105
Bi2 0.01037 0.00511 -0.00121
Bi3 0.00510 -0.00211 0.00206

F26 moved by -0.00607 -0.01372 -0.00016
F1 0.01410 -0.00802 -0.00045
F2 0.00208 -0.00044 0.00702
F3 -0.00932 0.01144 0.00086
F4 0.00305 0.00150 -0.00166
F5 0.00212 0.00909 0.00669
F6 -0.01049 -0.00108 0.00035
F7 0.00603 -0.00339 -0.00094
F8 -0.00037 -0.01399 0.00125
F9 -0.00543 -0.00418 0.00105
F10 0.00844 0.00339 0.00720
F11 0.00000 0.01074 -0.01178
F12 -0.01145 -0.00472 0.01260
F13 -0.00319 -0.00099 0.00514
F14 0.00673 0.00529 0.00471
F15 -0.00165 0.00304 0.00796
F16 -0.00442 0.00200 -0.00019
F17 -0.00028 -0.00687 0.00288
F18 -0.00201 0.00036 0.00176
F19 0.01214 0.00252 0.00451
F20 -0.00888 -0.00466 -0.01174
F21 0.00206 -0.01323 -0.01453
F22 -0.00054 0.00020 0.00062
F23 -0.00380 0.03506 -0.01885
F24 -0.00860 -0.00127 -0.00051
F25 -0.00359 -0.00542 0.00652
F26 0.05759 0.05222 -0.05378
F27 0.00914 -0.00968 0.02440
F28 -0.00263 -0.01428 -0.00125
F29 -0.00151 -0.00509 -0.00989
F30 0.00175 -0.02768 -0.02066
F31 0.00037 -0.00100 0.00074
F32 0.00283 0.00264 -0.00462
Ge1 0.00250 -0.02097 0.01027
Ge2 0.00240 0.00021 -0.00110
Sb1 -0.00330 0.01906 0.00283
Sb2 -0.00829 0.00711 0.00390
Sb3 -0.04555 -0.03577 0.04335
Bi1 0.00248 0.01264 0.00630
Bi2 -0.00441 0.00019 -0.01227
Bi3 0.00394 0.00405 0.00131

F26 moved by 0.00635 0.00072 0.01357
F1 0.01539 -0.00785 0.00069
F2 0.00231 -0.00072 0.00953
F3 -0.01489 0.00172 0.00977
F4 0.00458 0.00168 -0.00106
F5 0.00294 0.00640 0.00512
F6 -0.00789 -0.00079 0.00074
F7 0.00526 -0.00195 -0.00152
F8 -0.00036 -0.01431 0.00297
F9 -0.00428 -0.00303 -0.00004
F10 0.00622 0.00344 0.00661
F11 -0.00060 0.01128 -0.01319
F12 0.00339 0.00918 -0.00078
F13 -0.00264 -0.00102 0.00707
F14 0.00620 0.00673 0.00594
F15 -0.00176 0.00316 0.01041
F16 -0.00555 0.00214 0.00041
F17 -0.00021 -0.00663 0.00327
F18 -0.00219 0.00244 0.00323
F19 0.02037 -0.01093 -0.00649
F20 -0.00464 0.00089 0.00278
F21 -0.01107 0.00779 0.01127
F22 -0.00257 -0.00079 -0.00016
F23 -0.00337 0.03486 -0.01884
F24 -0.00839 -0.00071 -0.00093
F25 -0.00413 -0.00811 0.01152
F26 0.02266 0.01715 -0.11219
F27 0.00856 -0.00963 0.02416
F28 -0.00203 -0.00516 -0.00553
F29 -0.00101 -0.00476 -0.01005
F30 0.00264 -0.03035 -0.02199
F31 0.00099 0.00009 0.00096
F32 0.00324 0.00373 -0.00421
Ge1 0.00080 -0.02026 0.00920
Ge2 0.00097 -0.00052 -0.00593
Sb1 0.00010 0.01964 0.00712
Sb2 -0.01238 0.00151 -0.00427
Sb3 -0.02527 -0.01255 0.07901
Bi1 -0.00134 0.00254 0.00697
Bi2 0.00463 0.00840 -0.00619
Bi3 0.00532 -0.00467 -0.00539

F26 moved by -0.00635 -0.00072 -0.01357
F1 0.01232 -0.00838 -0.00240
F2 0.00214 -0.00043 -0.00499
F3 -0.00580 0.02015 -0.02788
F4 -0.00002 0.00216 -0.00322
F5 -0.00199 0.01955 0.01218
F6 -0.02367 -0.00299 0.00044
F7 0.00467 -0.00067 0.00058
F8 -0.00029 -0.01221 -0.00142
F9 -0.00545 -0.00280 0.00120
F10 0.01552 0.00493 0.00412
F11 -0.00023 0.01167 -0.01079
F12 0.00703 0.01328 0.01140
F13 -0.00421 -0.00116 0.00274
F14 0.00658 0.00602 0.00369
F15 -0.00147 0.00252 0.00377
F16 -0.00196 0.00215 -0.00222
F17 -0.00040 -0.00375 0.00059
F18 -0.00213 -0.00019 0.00072
F19 0.00250 -0.00444 0.01916
F20 -0.01238 -0.01170 -0.01926
F21 0.00337 -0.02793 -0.01899
F22 0.00552 -0.00228 -0.00277
F23 -0.00313 0.03321 -0.01815
F24 -0.00816 0.00078 0.00070
F25 -0.00147 0.00383 -0.00790
F26 -0.02889 -0.01152 0.11699
F27 0.00909 -0.00913 0.02526
F28 0.00419 -0.00128 0.00333
F29 -0.00167 -0.00287 -0.00777
F30 -0.00318 -0.02320 -0.01890
F31 -0.00027 -0.00003 -0.00101
F32 0.00252 0.00260 -0.00407
Ge1 0.00046 -0.02112 0.01205
Ge2 0.00432 -0.00447 0.01347
Sb1 -0.00020 0.00893 -0.00714
Sb2 -0.00247 0.01045 0.01131
Sb3 0.02696 0.00995 -0.08613
Bi1 -0.00245 -0.00351 0.00040
Bi2 0.00099 -0.00270 -0.00788
Bi3 0.00371 0.00657 0.00877

F27 moved by 0.01499 0.00041 -0.00011
F1 0.01532 -0.00810 -0.00109
F2 0.00220 -0.00103 0.00238
F3 -0.01036 0.01110 -0.00946
F4 0.00204 0.00198 -0.00207
F5 -0.00375 0.00901 0.00949
F6 -0.01511 -0.00162 0.00024
F7 0.01402 0.00897 -0.01706
F8 -0.00027 -0.01267 0.00077
F9 -0.00439 -0.00349 0.00115
F10 0.01033 0.00408 0.00516
F11 -0.00152 0.01066 -0.01083
F12 0.00593 0.01135 0.00534
F13 -0.00299 -0.00134 0.00550
F14 0.00710 0.00664 0.00503
F15 -0.00173 0.00322 0.00656
F16 -0.00359 0.00212 -0.00097
F17 -0.00011 -0.00496 0.00175
F18 0.00141 0.00292 0.00635
F19 0.01168 -0.00787 0.00647
F20 -0.00420 -0.00773 -0.00655
F21 -0.00378 -0.01026 -0.00395
F22 0.00143 -0.00157 -0.00131
F23 -0.00124 0.04194 -0.01839
F24 0.00736 -0.00809 0.01293
F25 -0.00292 -0.00293 0.00146
F26 -0.00397 0.00231 0.00249
F27 -0.04153 0.01092 -0.02982
F28 0.00177 -0.00371 -0.00087
F29 -0.00134 -0.00309 -0.00877
F30 -0.00443 -0.02654 -0.01834
F31 0.00047 -0.00019 0.00052
F32 0.00462 0.00366 -0.00459
Ge1 0.00175 -0.02363 0.01235
Ge2 0.00275 -0.00221 0.00431
Sb1 0.03654 -0.01123 0.04997
Sb2 -0.01499 0.00596 0.00069
Sb3 0.00105 -0.00066 -0.00365
Bi1 -0.01178 -0.00013 0.00286
Bi2 0.00186 0.00651 -0.00622
Bi3 0.00439 -0.00031 0.00017

F27 moved by -0.01499 -0.00041 0.00011
F1 0.01241 -0.00812 -0.00063
F2 0.00225 -0.00010 0.00226
F3 -0.01020 0.01109 -0.00915
F4 0.00255 0.00185 -0.00220
F5 0.00467 0.01696 0.00769
F6 -0.01635 -0.00212 0.00092
F7 -0.00417 -0.01181 0.01645
F8 -0.00038 -0.01386 0.00078
F9 -0.00535 -0.00236 0.00003
F10 0.01134 0.00426 0.00559
F11 0.00070 0.01234 -0.01320
F12 0.00435 0.01095 0.00535
F13 -0.00387 -0.00083 0.00432
F14 0.00566 0.00610 0.00459
F15 -0.00150 0.00247 0.00764
F16 -0.00394 0.00219 -0.00082
F17 -0.00050 -0.00544 0.00214
F18 -0.00581 -0.00071 -0.00252
F19 0.01098 -0.00742 0.00607
F20 -0.01283 -0.00276 -0.00953
F21 -0.00375 -0.01016 -0.00396
F22 0.00148 -0.00150 -0.00155
F23 -0.00524 0.02628 -0.01860
F24 -0.02354 0.00794 -0.01280
F25 -0.00272 -0.00149 0.00237
F26 -0.00501 0.00344 0.00350
F27 0.06041 -0.03044 0.08045
F28 0.00034 -0.00270 -0.00142
F29 -0.00133 -0.00455 -0.00908
F30 0.00383 -0.02699 -0.02262
F31 0.00027 0.00024 -0.00053
F32 0.00114 0.00268 -0.00372
Ge1 -0.00048 -0.01776 0.00895
Ge2 0.00252 -0.00278 0.00306
Sb1 -0.03791 0.04067 -0.05154
Sb2 0.00015 0.00592 0.00640
Sb3 0.00320 -0.00162 -0.00520
Bi1 0.00797 -0.00071 0.00450
Bi2 0.00404 -0.00138 -0.00722
Bi3 0.00465 0.00223 0.00320

F27 moved by 0.00607 0.01372 0.00016
F1 0.01479 -0.00853 -0.00112
F2 0.00224 -0.00020 0.00269
F3 -0.01043 0.01104 -0.00948
F4 0.00237 0.00212 -0.00192
F5 -0.00774 0.03582 0.00197
F6 -0.01312 0.00007 0.00045
F7 0.01425 0.00225 -0.01415
F8 -0.00005 -0.01246 0.00069
F9 -0.00438 -0.00317 -0.00001
F10 0.00830 0.00524 0.00532
F11 -0.00126 0.01143 -0.01434
F12 0.00535 0.01041 0.00510
F13 -0.00324 -0.00134 0.00499
F14 0.00662 0.00586 0.00470
F15 -0.00152 0.00417 0.00597
F16 -0.00388 0.00235 -0.00097
F17 -0.00019 -0.00515 0.00165
F18 0.00018 0.00088 0.00458
F19 0.01121 -0.00695 0.00591
F20 -0.00947 -0.00470 -0.00789
F21 -0.00375 -0.00959 -0.00392
F22 0.00161 -0.00142 -0.00182
F23 0.00385 0.04954 -0.01787
F24 -0.00552 -0.00532 0.00237
F25 -0.00316 -0.00185 0.00242
F26 -0.00528 0.00337 0.00296
F27 0.00955 -0.11329 0.13909
F28 0.00089 -0.00241 -0.00078
F29 -0.00149 -0.00135 -0.00763
F30 -0.00076 -0.03035 -0.01294
F31 0.00031 0.00027 -0.00003
F32 0.00342 0.00245 -0.00336
Ge1 -0.00036 -0.03010 0.01306
Ge2 0.00288 -0.00327 0.00329
Sb1 -0.01170 0.09354 -0.10607
Sb2 -0.00918 0.00934 0.00322
Sb3 0.00263 -0.00143 -0.00375
Bi1 -0.00631 -0.00171 0.00416
Bi2 0.00810 -0.00518 -0.00916
Bi3 0.00424 -0.00040 0.00262

F27 moved by -0.00607 -0.01372 -0.00016
F1 0.01294 -0.00770 -0.00059
F2 0.00221 -0.00092 0.00193
F3 -0.01012 0.01114 -0.00914
F4 0.00222 0.00172 -0.00235
F5 0.00901 -0.01071 0.01549
F6 -0.01832 -0.00381 0.00070
F7 -0.00449 -0.00490 0.01350
F8 -0.00060 -0.01405 0.00085
F9 -0.00536 -0.00267 0.00118
F10 0.01337 0.00311 0.00543
F11 0.00044 0.01158 -0.00968
F12 0.00492 0.01188 0.00558
F13 -0.00361 -0.00084 0.00483
F14 0.00615 0.00689 0.00493
F15 -0.00172 0.00153 0.00821
F16 -0.00365 0.00196 -0.00082
F17 -0.00042 -0.00525 0.00223
F18 -0.00455 0.00138 -0.00068
F19 0.01145 -0.00836 0.00664
F20 -0.00743 -0.00592 -0.00816
F21 -0.00378 -0.01082 -0.00399
F22 0.00130 -0.00165 -0.00104
F23 -0.01000 0.01910 -0.01903
F24 -0.01113 0.00542 -0.00269
F25 -0.00248 -0.00257 0.00140
F26 -0.00371 0.00236 0.00304
F27 0.00675 0.09363 -0.09167
F28 0.00124 -0.00397 -0.00149
F29 -0.00120 -0.00626 -0.01019
F30 0.00018 -0.02319 -0.02793
F31 0.00042 -0.00021 0.00001
F32 0.00234 0.00389 -0.00494
Ge1 0.00166 -0.01137 0.00829
Ge2 0.00239 -0.00173 0.00409
Sb1 0.01260 -0.06391 0.10758
Sb2 -0.00571 0.00257 0.00381
Sb3 0.00161 -0.00082 -0.00510
Bi1 0.00258 0.00078 0.00323
Bi2 -0.00229 0.01041 -0.00423
Bi3 0.00479 0.00227 0.00075

F27 moved by 0.00635 0.00072 0.01357
F1 0.01354 -0.00800 -0.00063
F2 0.00224 -0.00079 0.00231
F3 -0.01095 0.01139 -0.00854
F4 0.00238 0.00237 -0.00131
F5 0.00006 0.00781 0.00399
F6 -0.01593 -0.00218 0.00003
F7 -0.00233 -0.00515 -0.00029
F8 -0.00027 -0.01268 0.00089
F9 -0.00530 -0.00355 0.00309
F10 0.01118 0.00349 0.00475
F11 0.00002 0.00648 -0.00672
F12 0.00546 0.01215 0.00585
F13 -0.00293 -0.00181 0.00727
F14 0.00739 0.00732 0.00595
F15 -0.00181 0.00229 0.00709
F16 -0.00372 0.00209 -0.00032
F17 -0.00032 -0.00516 0.00341
F18 0.00515 0.00393 0.00827
F19 0.01151 -0.00771 0.00631
F20 -0.00440 -0.00813 -0.00775
F21 -0.00392 -0.00992 -0.00336
F22 0.00105 -0.00161 -0.00037
F23 -0.00212 0.03796 -0.02040
F24 0.00565 -0.00674 0.00569
F25 -0.00299 -0.00142 0.00181
F26 -0.00477 0.00317 0.00241
F27 -0.06971 0.14444 -0.30977
F28 0.00026 -0.00534 -0.00236
F29 -0.00116 -0.00470 -0.01020
F30 0.00030 -0.02620 -0.00816
F31 0.00074 -0.00030 0.00157
F32 0.00436 0.00460 -0.00665
Ge1 0.00224 -0.01929 0.01381
Ge2 0.00327 -0.00344 0.00038
Sb1 0.06911 -0.12905 0.31400
Sb2 -0.01623 0.00595 -0.00015
Sb3 0.00322 -0.00226 -0.00681
Bi1 -0.00461 0.00320 0.00182
Bi2 0.00115 0.00712 -0.00224
Bi3 0.00319 -0.00035 -0.00468

F27 moved by -0.00635 -0.00072 -0.01357
F1 0.01416 -0.00822 -0.00108
F2 0.00221 -0.00034 0.00233
F3 -0.00962 0.01081 -0.01007
F4 0.00222 0.00145 -0.00296
F5 0.00088 0.01806 0.01303
F6 -0.01555 -0.00158 0.00114
F7 0.01214 0.00252 -0.00081
F8 -0.00038 -0.01385 0.00068
F9 -0.00443 -0.00230 -0.00192
F10 0.01050 0.00485 0.00601
F11 -0.00086 0.01647 -0.01730
F12 0.00482 0.01015 0.00483
F13 -0.00393 -0.00036 0.00258
F14 0.00536 0.00542 0.00369
F15 -0.00141 0.00339 0.00713
F16 -0.00382 0.00221 -0.00146
F17 -0.00028 -0.00524 0.00048
F18 -0.00971 -0.00179 -0.00454
F19 0.01115 -0.00758 0.00622
F20 -0.01255 -0.00240 -0.00825
F21 -0.00361 -0.01051 -0.00456
F22 0.00186 -0.00146 -0.00249
F23 -0.00440 0.03010 -0.01663
F24 -0.02173 0.00663 -0.00582
F25 -0.00264 -0.00300 0.00203
F26 -0.00421 0.00257 0.00355
F27 0.08432 -0.15033 0.33868
F28 0.00185 -0.00107 0.00007
F29 -0.00151 -0.00297 -0.00767
F30 -0.00086 -0.02716 -0.03223
F31 0.00000 0.00036 -0.00158
F32 0.00141 0.00174 -0.00165
Ge1 -0.00096 -0.02204 0.00745
Ge2 0.00199 -0.00155 0.00697
Sb1 -0.06616 0.14484 -0.29337
Sb2 0.00145 0.00591 0.00711
Sb3 0.00103 -0.00003 -0.00198
Bi1 0.00074 -0.00404 0.00557
Bi2 0.00472 -0.00196 -0.01119
Bi3 0.00585 0.00230 0.00801

F28 moved by 0.01499 0.00041 -0.00011
F1 0.01413 -0.00700 -0.00074
F2 0.00207 -0.00471 0.01841
F3 -0.00988 0.01231 -0.00928
F4 0.00275 0.00073 -0.00005
F5 0.01395 0.00295 0.01046
F6 -0.00011 -0.00242 0.00001
F7 0.02144 0.00259 -0.00475
F8 0.00060 -0.01409 -0.00027
F9 -0.01338 -0.00502 0.00656
F10 0.00439 -0.00025 0.00042
F11 0.00168 0.00882 -0.01360
F12 0.00661 0.02493 0.00809
F13 -0.00328 -0.00044 0.00581
F14 0.00653 0.00669 0.00469
F15 -0.00093 0.00213 0.00828
F16 -0.00377 0.00100 0.00055
F17 0.00279 -0.00810 0.01271
F18 -0.00220 0.00214 0.00234
F19 0.01228 -0.00419 0.00290
F20 -0.00761 0.00603 -0.00329
F21 -0.00356 -0.00894 -0.00793
F22 0.00141 -0.00036 -0.00109
F23 -0.00257 0.03373 -0.01974
F24 -0.01288 -0.00553 -0.00090
F25 -0.00313 -0.00526 0.00707
F26 -0.00416 0.00721 -0.00084
F27 0.00953 -0.00984 0.02347
F28 -0.09082 -0.05035 -0.03428
F29 0.01391 -0.01036 -0.01695
F30 0.00036 -0.02632 -0.02025
F31 0.00287 -0.00263 0.00764
F32 0.00345 0.00667 -0.00957
Ge1 -0.00592 -0.01513 0.02070
Ge2 0.00023 0.00854 -0.01300
Sb1 -0.00977 0.02608 0.00556
Sb2 -0.01049 -0.00257 0.00257
Sb3 -0.00131 -0.01382 -0.00127
Bi1 0.04238 0.03038 0.01699
Bi2 0.01584 0.00956 -0.00792
Bi3 0.00655 0.00484 0.00050

F28 moved by -0.01499 -0.00041 0.00011
F1 0.01358 -0.00923 -0.00097
F2 0.00236 0.00361 -0.01391
F3 -0.01068 0.00989 -0.00933
F4 0.00182 0.00311 -0.00422
F5 -0.01341 0.02312 0.00657
F6 -0.03127 -0.00133 0.00115
F7 -0.01146 -0.00522 0.00380
F8 -0.00126 -0.01242 0.00181
F9 0.00355 -0.00092 -0.00541
F10 0.01725 0.00865 0.01039
F11 -0.00252 0.01416 -0.01034
F12 0.00368 -0.00250 0.00262
F13 -0.00357 -0.00173 0.00402
F14 0.00624 0.00605 0.00495
F15 -0.00231 0.00355 0.00593
F16 -0.00374 0.00330 -0.00233
F17 -0.00338 -0.00232 -0.00874
F18 -0.00212 0.00011 0.00162
F19 0.01037 -0.01113 0.00963
F20 -0.00928 -0.01669 -0.01277
F21 -0.00391 -0.01145 0.00002
F22 0.00150 -0.00270 -0.00176
F23 -0.00395 0.03434 -0.01729
F24 -0.00354 0.00544 0.00065
F25 -0.00248 0.00087 -0.00321
F26 -0.00476 -0.00141 0.00681
F27 0.00813 -0.00891 0.02594
F28 0.09096 0.04184 0.03171
F29 -0.01602 0.00255 -0.00104
F30 -0.00091 -0.02722 -0.02064
F31 -0.00211 0.00269 -0.00762
F32 0.00231 -0.00034 0.00126
Ge1 0.00732 -0.02622 0.00071
Ge2 0.00503 -0.01355 0.02034
Sb1 0.00945 0.00250 -0.00554
Sb2 -0.00438 0.01449 0.00446
Sb3 0.00545 0.01145 -0.00760
Bi1 -0.04345 -0.02814 -0.00806
Bi2 -0.01093 -0.00535 -0.00649
Bi3 0.00245 -0.00291 0.00287

F28 moved by 0.00607 0.01372 0.00016
F1 0.01417 -0.00637 -0.00085
F2 0.00176 -0.00592 0.02245
F3 -0.00998 0.01305 -0.00977
F4 0.00319 -0.00012 0.00041
F5 0.00461 0.00282 0.00589
F6 0.00510 -0.00254 0.00045
F7 0.02458 0.00436 -0.00576
F8 0.00043 -0.01608 0.00201
F9 -0.01262 -0.00317 0.01169
F10 0.00047 0.00554 0.01025
F11 -0.00011 0.00913 -0.01068
F12 0.00738 0.02718 0.00836
F13 -0.00327 0.00000 0.00595
F14 0.00667 0.00670 0.00475
F15 -0.00137 0.00134 0.01011
F16 -0.00423 0.00021 0.00097
F17 0.00349 -0.00937 0.01563
F18 -0.00242 0.00224 0.00235
F19 0.01291 -0.00420 0.00207
F20 -0.00744 0.00803 -0.00254
F21 -0.00226 -0.00972 -0.01000
F22 0.00154 0.00004 -0.00113
F23 -0.00313 0.03569 -0.02006
F24 -0.02100 0.01657 -0.00146
F25 -0.00361 -0.00774 0.00738
F26 -0.00045 0.01388 -0.00288
F27 0.00862 -0.00855 0.02222
F28 -0.07723 -0.11422 -0.05264
F29 0.00297 -0.01173 -0.01569
F30 -0.00055 -0.02442 -0.01928
F31 0.00198 -0.00582 0.00798
F32 0.00390 0.00746 -0.01074
Ge1 -0.00110 -0.01610 0.01616
Ge2 0.00011 0.01400 -0.01508
Sb1 0.00101 0.01940 0.00464
Sb2 -0.01107 -0.00565 0.00309
Sb3 -0.00503 -0.01764 0.00232
Bi1 0.04500 0.04955 0.02234
Bi2 0.00964 0.02274 -0.00567
Bi3 0.00735 0.00945 -0.00525

F28 moved by -0.00607 -0.01372 -0.00016
F1 0.01355 -0.00986 -0.00086
F2 0.00270 0.00483 -0.01809
F3 -0.01058 0.00916 -0.00883
F4 0.00136 0.00395 -0.00467
F5 -0.00343 0.02295 0.01136
F6 -0.03674 -0.00120 0.00074
F7 -0.01440 -0.00695 0.00474
F8 -0.00110 -0.01044 -0.00043
F9 0.00279 -0.00271 -0.01044
F10 0.02127 0.00291 0.00053
F11 -0.00066 0.01377 -0.01331
F12 0.00288 -0.00481 0.00233
F13 -0.00358 -0.00218 0.00388
F14 0.00610 0.00603 0.00488
F15 -0.00188 0.00434 0.00409
F16 -0.00327 0.00410 -0.00275
F17 -0.00405 -0.00107 -0.01156
F18 -0.00191 0.00001 0.00161
F19 0.00972 -0.01110 0.01047
F20 -0.00944 -0.01867 -0.01350
F21 -0.00525 -0.01063 0.00216
F22 0.00137 -0.00309 -0.00172
F23 -0.00339 0.03240 -0.01695
F24 0.00412 -0.01603 0.00116
F25 -0.00196 0.00340 -0.00349
F26 -0.00859 -0.00850 0.00893
F27 0.00905 -0.01022 0.02717
F28 0.07626 0.10481 0.04980
F29 -0.00580 0.00407 -0.00212
F30 0.00000 -0.02911 -0.02160
F31 -0.00131 0.00578 -0.00802
F32 0.00186 -0.00114 0.00245
Ge1 0.00255 -0.02539 0.00503
Ge2 0.00515 -0.01900 0.02243
Sb1 -0.00135 0.00957 -0.00455
Sb2 -0.00380 0.01760 0.00394
Sb3 0.00927 0.01521 -0.01127
Bi1 -0.04355 -0.04595 -0.01232
Bi2 -0.00562 -0.01935 -0.00986
Bi3 0.00168 -0.00751 0.00866

F28 moved by 0.00635 0.00072 0.01357
F1 0.01420 -0.00676 -0.00043
F2 0.00199 -0.00516 0.02040
F3 -0.00976 0.01159 -0.00911
F4 0.00411 0.00052 0.00085
F5 0.01098 0.00322 0.00677
F6 0.00529 -0.00262 0.00058
F7 0.02200 0.00304 -0.00511
F8 -0.00007 -0.01544 0.00278
F9 -0.00941 0.00107 0.01178
F10 -0.00017 0.00898 0.01039
F11 -0.00077 0.01103 -0.01243
F12 0.00644 0.02374 0.00782
F13 -0.00330 -0.00037 0.00640
F14 0.00615 0.00710 0.00531
F15 -0.00149 0.00165 0.01116
F16 -0.00458 0.00101 0.00148
F17 0.00247 -0.00764 0.01161
F18 -0.00255 0.00270 0.00303
F19 0.01180 -0.00484 0.00034
F20 -0.00759 0.00870 -0.00193
F21 -0.00740 -0.01485 -0.00067
F22 0.00070 -0.00078 -0.00076
F23 -0.00308 0.03516 -0.02019
F24 -0.01237 -0.00195 -0.00385
F25 -0.00165 -0.00439 0.00951
F26 -0.00451 0.00539 -0.00309
F27 0.00934 -0.00928 0.02277
F28 -0.06830 -0.06336 -0.07245
F29 0.00508 -0.01014 -0.01777
F30 0.00032 -0.02563 -0.02042
F31 0.00482 -0.00123 0.00902
F32 0.00326 0.00676 -0.01042
Ge1 -0.00053 -0.01710 0.01751
Ge2 -0.00143 0.00770 -0.01778
Sb1 -0.00604 0.02050 0.00974
Sb2 -0.01061 -0.00392 -0.00007
Sb3 0.00181 -0.00720 -0.00006
Bi1 0.01933 0.01772 0.02395
Bi2 0.01611 0.02018 0.01395
Bi3 0.00940 0.00490 -0.01061

F28 moved by -0.00635 -0.00072 -0.01357
F1 0.01351 -0.00948 -0.00129
F2 0.00247 0.00407 -0.01593
F3 -0.01080 0.01060 -0.00951
F4 0.00045 0.00333 -0.00512
F5 -0.01019 0.02273 0.01048
F6 -0.03702 -0.00110 0.00058
F7 -0.01199 -0.00568 0.00417
F8 -0.00060 -0.01106 -0.00122
F9 -0.00031 -0.00671 -0.01047
F10 0.02200 -0.00071 0.00034
F11 -0.00002 0.01189 -0.01157
F12 0.00383 -0.00141 0.00288
F13 -0.00355 -0.00181 0.00342
F14 0.00662 0.00563 0.00432
F15 -0.00176 0.00404 0.00302
F16 -0.00291 0.00330 -0.00328
F17 -0.00310 -0.00272 -0.00780
F18 -0.00177 -0.00046 0.00093
F19 0.01085 -0.01045 0.01226
F20 -0.00930 -0.01951 -0.01419
F21 -0.00018 -0.00560 -0.00722
F22 0.00221 -0.00229 -0.00210
F23 -0.00344 0.03290 -0.01680
F24 -0.00408 0.00179 0.00363
F25 -0.00402 -0.00002 -0.00580
F26 -0.00441 0.00043 0.00911
F27 0.00833 -0.00949 0.02665
F28 0.07067 0.05734 0.07193
F29 -0.00785 0.00252 -0.00007
F30 -0.00086 -0.02792 -0.02047
F31 -0.00398 0.00136 -0.00897
F32 0.00249 -0.00044 0.00211
Ge1 0.00195 -0.02437 0.00368
Ge2 0.00669 -0.01279 0.02524
Sb1 0.00567 0.00824 -0.00973
Sb2 -0.00422 0.01592 0.00714
Sb3 0.00236 0.00483 -0.00875
Bi1 -0.02087 -0.01631 -0.01564
Bi2 -0.01255 -0.01762 -0.02996
Bi3 -0.00034 -0.00297 0.01402

F29 moved by 0.01499 0.00041 -0.00011
F1 0.01432 -0.00874 -0.00105
F2 0.00282 -0.00026 0.00201
F3 -0.01042 0.01098 -0.00954
F4 0.00299 0.00231 -0.00321
F5 0.00281 0.01411 0.00898
F6 0.00487 -0.00828 -0.01442
F7 0.00350 0.00003 0.00050
F8 -0.00837 -0.01136 -0.00250
F9 0.00034 -0.00150 -0.00467
F10 0.02179 0.01086 0.01692
F11 0.00025 0.01173 -0.01169
F12 0.00455 0.00657 0.00443
F13 -0.00333 -0.00111 0.00481
F14 0.00630 0.00630 0.00476
F15 -0.00295 0.00330 0.00530
F16 -0.00413 0.00236 -0.00067
F17 -0.00118 -0.00477 -0.00003
F18 -0.00226 0.00125 0.00187
F19 0.01444 -0.00959 0.00774
F20 -0.00816 -0.00520 -0.00793
F21 -0.00315 -0.00982 -0.00398
F22 0.00161 -0.00195 -0.00130
F23 -0.00853 0.02854 -0.02053
F24 -0.00529 -0.00074 0.00055
F25 -0.00247 -0.00198 0.00166
F26 -0.00348 0.00266 0.00288
F27 0.00885 -0.00948 0.02488
F28 0.01565 -0.00512 -0.00096
F29 -0.05699 0.01191 0.00301
F30 -0.00015 -0.02693 -0.02033
F31 -0.00101 -0.00041 -0.00406
F32 0.00257 0.00269 -0.00285
Ge1 0.02808 -0.02157 0.01518
Ge2 0.00288 -0.00356 0.00573
Sb1 -0.00352 0.01221 -0.00141
Sb2 -0.00798 0.00684 0.00325
Sb3 -0.00004 0.00202 -0.00502
Bi1 0.00618 -0.00330 0.00550
Bi2 -0.01452 -0.00003 -0.00947
Bi3 0.00310 -0.00100 0.00567

F29 moved by -0.01499 -0.00041 0.00011
F1 0.01339 -0.00748 -0.00066
F2 0.00163 -0.00087 0.00261
F3 -0.01015 0.01121 -0.00906
F4 0.00158 0.00153 -0.00105
F5 -0.00178 0.01174 0.00823
F6 -0.03600 0.00434 0.01515
F7 0.00648 -0.00265 -0.00146
F8 0.00771 -0.01534 0.00456
F9 -0.01012 -0.00436 0.00588
F10 -0.00017 -0.00268 -0.00646
F11 -0.00107 0.01122 -0.01227
F12 0.00572 0.01575 0.00626
F13 -0.00352 -0.00108 0.00503
F14 0.00647 0.00644 0.00488
F15 -0.00029 0.00239 0.00895
F16 -0.00338 0.00194 -0.00111
F17 0.00058 -0.00564 0.00394
F18 -0.00206 0.00099 0.00209
F19 0.00828 -0.00574 0.00483
F20 -0.00874 -0.00541 -0.00811
F21 -0.00438 -0.01057 -0.00391
F22 0.00130 -0.00112 -0.00155
F23 0.00194 0.03974 -0.01638
F24 -0.01129 0.00082 -0.00080
F25 -0.00317 -0.00244 0.00216
F26 -0.00549 0.00308 0.00310
F27 0.00881 -0.00927 0.02453
F28 -0.01415 -0.00116 -0.00128
F29 0.05470 -0.02024 -0.02199
F30 -0.00040 -0.02660 -0.02056
F31 0.00176 0.00046 0.00409
F32 0.00320 0.00365 -0.00547
Ge1 -0.02685 -0.01920 0.00715
Ge2 0.00239 -0.00143 0.00162
Sb1 0.00337 0.01639 0.00148
Sb2 -0.00691 0.00507 0.00378
Sb3 0.00428 -0.00429 -0.00387
Bi1 -0.00995 0.00261 0.00200
Bi2 0.02033 0.00529 -0.00384
Bi3 0.00596 0.00291 -0.00250

F29 moved by 0.00607 0.01372 0.00016
F1 0.01258 -0.00694 -0.00035
F2 0.00265 -0.00155 0.00383
F3 -0.00997 0.01154 -0.00911
F4 0.00242 0.00128 -0.00099
F5 0.00225 0.01157 0.00735
F6 -0.02068 -0.00609 0.00141
F7 0.00850 0.00216 -0.00057
F8 -0.00314 -0.01732 -0.01387
F9 -0.01504 -0.00513 0.01171
F10 0.02985 0.00715 0.01806
F11 -0.00031 0.01174 -0.01193
F12 0.00621 0.01777 0.00670
F13 -0.00363 -0.00075 0.00517
F14 0.00628 0.00704 0.00494
F15 -0.00205 -0.00054 0.01256
F16 -0.00380 0.00157 -0.00009
F17 0.00081 -0.00605 0.00475
F18 -0.00230 0.00150 0.00212
F19 0.01110 -0.00718 0.00495
F20 -0.00807 -0.00412 -0.00766
F21 -0.00386 -0.01134 -0.00427
F22 0.00117 -0.00110 -0.00091
F23 -0.00892 0.06152 -0.00451
F24 -0.01333 0.00175 -0.00171
F25 -0.00228 -0.00314 0.00338
F26 -0.00325 0.00370 0.00154
F27 0.00942 -0.00723 0.02349
F28 0.00129 -0.00932 -0.00455
F29 -0.00729 -0.09308 -0.07153
F30 0.00015 -0.02468 -0.02050
F31 0.00008 -0.00168 0.00332
F32 0.00298 0.00474 -0.00692
Ge1 0.00637 0.03607 0.05087
Ge2 0.00114 0.00022 -0.00206
Sb1 -0.00360 0.00703 0.00295
Sb2 -0.00619 0.00148 0.00407
Sb3 0.00088 -0.00491 -0.00390
Bi1 0.00907 0.00892 -0.00074
Bi2 -0.00432 0.00712 -0.00341
Bi3 0.00681 0.00627 -0.00362

F29 moved by -0.00607 -0.01372 -0.00016
F1 0.01515 -0.00928 -0.00137
F2 0.00178 0.00042 0.00081
F3 -0.01060 0.01066 -0.00949
F4 0.00216 0.00254 -0.00326
F5 -0.00121 0.01422 0.00985
F6 -0.01102 0.00242 -0.00011
F7 0.00151 -0.00469 -0.00035
F8 0.00243 -0.00947 0.01574
F9 0.00512 -0.00076 -0.01032
F10 -0.00843 0.00120 -0.00757
F11 -0.00051 0.01119 -0.01202
F12 0.00408 0.00459 0.00400
F13 -0.00322 -0.00143 0.00468
F14 0.00649 0.00570 0.00469
F15 -0.00118 0.00624 0.00168
F16 -0.00372 0.00273 -0.00169
F17 -0.00141 -0.00437 -0.00084
F18 -0.00202 0.00074 0.00185
F19 0.01153 -0.00809 0.00757
F20 -0.00883 -0.00646 -0.00837
F21 -0.00368 -0.00906 -0.00363
F22 0.00173 -0.00196 -0.00195
F23 0.00264 0.00574 -0.03290
F24 -0.00330 -0.00168 0.00145
F25 -0.00335 -0.00129 0.00045
F26 -0.00574 0.00206 0.00443
F27 0.00823 -0.01154 0.02591
F28 0.00087 0.00287 0.00222
F29 0.00429 0.08667 0.05660
F30 -0.00071 -0.02885 -0.02039
F31 0.00065 0.00169 -0.00333
F32 0.00279 0.00161 -0.00143
Ge1 -0.00441 -0.07816 -0.03240
Ge2 0.00413 -0.00518 0.00938
Sb1 0.00343 0.02167 -0.00287
Sb2 -0.00871 0.01041 0.00297
Sb3 0.00338 0.00256 -0.00496
Bi1 -0.01286 -0.00943 0.00822
Bi2 0.01026 -0.00191 -0.00997
Bi3 0.00226 -0.00431 0.00673

F29 moved by 0.00635 0.00072 0.01357
F1 0.01313 -0.00745 -0.00048
F2 0.00273 -0.00160 0.00481
F3 -0.00997 0.01146 -0.00886
F4 -0.00039 0.00195 0.00033
F5 0.00161 0.01141 0.00713
F6 -0.02621 -0.00062 0.00214
F7 0.00776 0.00110 -0.00115
F8 -0.00284 -0.03526 0.05366
F9 -0.01328 -0.00554 0.00987
F10 0.03373 0.01265 0.01803
F11 0.00058 0.01077 -0.00993
F12 0.00614 0.01605 0.00660
F13 -0.00355 -0.00150 0.00581
F14 0.00678 0.00573 0.00526
F15 -0.00229 0.00298 0.01260
F16 -0.00153 0.00215 0.00074
F17 0.00051 -0.00457 0.00421
F18 -0.00210 -0.00054 0.00243
F19 0.01360 -0.00798 0.00537
F20 -0.00809 -0.00472 -0.00786
F21 -0.00383 -0.00837 -0.00238
F22 0.00157 -0.00126 -0.00044
F23 -0.00698 0.04691 -0.01779
F24 -0.01309 0.00123 -0.00154
F25 -0.00206 -0.00268 0.00341
F26 -0.00357 0.00359 0.00149
F27 0.00896 -0.00809 0.02335
F28 0.00001 -0.00777 -0.00654
F29 -0.01363 -0.06398 -0.21187
F30 -0.00008 -0.02604 -0.02068
F31 -0.00221 0.00395 0.01784
F32 0.00338 0.00403 -0.00764
Ge1 0.00312 0.04520 0.13881
Ge2 -0.00001 -0.00349 -0.00845
Sb1 -0.00208 0.01105 0.00307
Sb2 -0.00769 0.00661 0.00321
Sb3 -0.00078 -0.00365 -0.00673
Bi1 0.01831 -0.01444 -0.00036
Bi2 -0.00389 0.00609 0.00023
Bi3 0.00821 0.00464 -0.01768

F29 moved by -0.00635 -0.00072 -0.01357
F1 0.01458 -0.00877 -0.00122
F2 0.00171 0.00046 -0.00014
F3 -0.01059 0.01073 -0.00975
F4 0.00497 0.00189 -0.00458
F5 -0.00061 0.01441 0.01008
F6 -0.00528 -0.00311 -0.00088
F7 0.00218 -0.00372 0.00019
F8 0.00237 0.00964 -0.05368
F9 0.00365 -0.00027 -0.00879
F10 -0.01279 -0.00466 -0.00772
F11 -0.00140 0.01220 -0.01408
F12 0.00413 0.00621 0.00408
F13 -0.00330 -0.00068 0.00403
F14 0.00598 0.00703 0.00437
F15 -0.00093 0.00269 0.00165
F16 -0.00599 0.00216 -0.00251
F17 -0.00113 -0.00580 -0.00037
F18 -0.00223 0.00282 0.00154
F19 0.00908 -0.00734 0.00717
F20 -0.00882 -0.00588 -0.00817
F21 -0.00370 -0.01206 -0.00554
F22 0.00134 -0.00182 -0.00242
F23 0.00053 0.02114 -0.01906
F24 -0.00349 -0.00117 0.00129
F25 -0.00357 -0.00173 0.00043
F26 -0.00541 0.00215 0.00449
F27 0.00870 -0.01067 0.02606
F28 0.00220 0.00134 0.00428
F29 0.00914 0.06278 0.20555
F30 -0.00048 -0.02750 -0.02021
F31 0.00275 -0.00382 -0.01727
F32 0.00239 0.00232 -0.00066
Ge1 0.00029 -0.09350 -0.12809
Ge2 0.00526 -0.00157 0.01574
Sb1 0.00193 0.01760 -0.00297
Sb2 -0.00717 0.00525 0.00378
Sb3 0.00503 0.00141 -0.00209
Bi1 -0.02193 0.01349 0.00803
Bi2 0.00984 -0.00093 -0.01372
Bi3 0.00078 -0.00275 0.02116

F30 moved by 0.01499 0.00041 -0.00011
F1 0.01393 -0.00813 -0.00104
F2 0.00224 -0.00057 0.00256
F3 -0.00666 0.00922 -0.01170
F4 0.00250 0.00192 -0.00206
F5 -0.00078 0.01320 0.00872
F6 -0.01505 -0.00155 0.00050
F7 0.01666 0.01361 0.00588
F8 -0.00028 -0.01315 0.00087
F9 -0.00351 -0.00432 0.00036
F10 0.01014 0.00423 0.00534
F11 -0.00559 0.01042 -0.01205
F12 0.00684 0.01174 0.00556
F13 -0.00378 -0.00085 0.00647
F14 0.00618 0.00622 0.00467
F15 -0.00163 0.00301 0.00662
F16 -0.00397 0.00221 -0.00091
F17 0.00006 -0.00470 0.00176
F18 -0.00208 0.00105 0.00223
F19 0.01225 -0.00786 0.00635
F20 -0.00806 -0.00505 -0.00745
F21 -0.00365 -0.01115 -0.00441
F22 0.00228 -0.00154 -0.00155
F23 -0.00328 0.03675 -0.02096
F24 0.00350 -0.01407 -0.01054
F25 -0.00295 -0.00240 0.00190
F26 0.00034 -0.00143 0.00403
F27 0.00469 -0.00824 0.02717
F28 0.00172 -0.00374 -0.00074
F29 -0.00123 -0.00334 -0.00876
F30 -0.03951 -0.03944 -0.02642
F31 0.00050 -0.00001 0.00032
F32 0.00388 0.00331 -0.00427
Ge1 0.00111 -0.02281 0.01137
Ge2 0.00238 -0.00317 0.00391
Sb1 0.02771 0.02753 0.01033
Sb2 -0.00786 0.00609 0.00263
Sb3 -0.00428 0.00090 -0.00324
Bi1 -0.01238 -0.00013 0.00357
Bi2 0.00255 0.00412 -0.00792
Bi3 0.00506 0.00214 0.00088

F30 moved by -0.01499 -0.00041 0.00011
F1 0.01380 -0.00810 -0.00067
F2 0.00220 -0.00055 0.00207
F3 -0.01401 0.01302 -0.00681
F4 0.00208 0.00191 -0.00221
F5 0.00177 0.01269 0.00853
F6 -0.01642 -0.00220 0.00065
F7 -0.00695 -0.01664 -0.00702
F8 -0.00037 -0.01337 0.00067
F9 -0.00623 -0.00155 0.00083
F10 0.01153 0.00412 0.00541
F11 0.00473 0.01268 -0.01197
F12 0.00343 0.01056 0.00512
F13 -0.00308 -0.00133 0.00338
F14 0.00659 0.00652 0.00496
F15 -0.00160 0.00269 0.00758
F16 -0.00355 0.00209 -0.00088
F17 -0.00066 -0.00571 0.00213
F18 -0.00224 0.00121 0.00173
F19 0.01040 -0.00742 0.00619
F20 -0.00884 -0.00554 -0.00859
F21 -0.00388 -0.00924 -0.00350
F22 0.00062 -0.00153 -0.00131
F23 -0.00323 0.03133 -0.01609
F24 -0.01985 0.01382 0.01000
F25 -0.00269 -0.00201 0.00192
F26 -0.00946 0.00732 0.00190
F27 0.01300 -0.01049 0.02230
F28 0.00039 -0.00266 -0.00155
F29 -0.00144 -0.00431 -0.00910
F30 0.03888 -0.01621 -0.01588
F31 0.00024 0.00008 -0.00033
F32 0.00189 0.00303 -0.00404
Ge1 0.00017 -0.01858 0.00995
Ge2 0.00288 -0.00182 0.00346
Sb1 -0.02754 0.00353 -0.00845
Sb2 -0.00704 0.00581 0.00437
Sb3 0.00856 -0.00322 -0.00563
Bi1 0.00861 -0.00072 0.00381
Bi2 0.00331 0.00106 -0.00547
Bi3 0.00400 -0.00025 0.00250

F30 moved by 0.00607 0.01372 0.00016
F1 0.01372 -0.00864 -0.00040
F2 0.00233 0.00018 0.00221
F3 -0.01131 0.01065 -0.00911
F4 0.00145 0.00225 -0.00215
F5 -0.00073 0.01796 0.01176
F6 -0.01447 -0.00073 0.00033
F7 0.01846 0.00865 0.00539
F8 -0.00015 -0.01233 -0.00036
F9 -0.00480 -0.00364 -0.00072
F10 0.00959 0.00497 0.00504
F11 -0.00489 0.03141 -0.01775
F12 0.00548 0.00953 0.00480
F13 -0.00336 -0.00170 0.00944
F14 0.00629 0.00503 0.00461
F15 -0.00163 0.00432 0.00555
F16 -0.00301 0.00268 -0.00159
F17 -0.00005 -0.00495 0.00145
F18 -0.00151 0.00001 0.00238
F19 0.01114 -0.00656 0.00600
F20 -0.00814 -0.00519 -0.00724
F21 -0.00393 -0.00807 -0.00342
F22 0.00182 -0.00119 -0.00137
F23 -0.00180 0.03934 -0.02419
F24 -0.01098 -0.00341 -0.00013
F25 -0.00290 -0.00157 0.00163
F26 -0.00795 0.00441 0.00220
F27 0.00748 -0.01244 0.02637
F28 0.00168 -0.00125 -0.00012
F29 -0.00150 -0.00149 -0.00815
F30 -0.02107 -0.29895 -0.19155
F31 0.00035 0.00109 -0.00030
F32 0.00307 0.00232 -0.00283
Ge1 0.00052 -0.02777 0.01371
Ge2 0.00196 -0.00447 0.00413
Sb1 0.01689 0.25881 0.16403
Sb2 -0.00789 0.01054 -0.00146
Sb3 0.00426 -0.00279 -0.00530
Bi1 -0.00604 -0.00343 0.00565
Bi2 0.00440 -0.00226 -0.00661
Bi3 0.00720 -0.00131 0.00803

F30 moved by -0.00607 -0.01372 -0.00016
F1 0.01400 -0.00759 -0.00131
F2 0.00211 -0.00131 0.00242
F3 -0.00922 0.01150 -0.00952
F4 0.00315 0.00159 -0.00212
F5 0.00174 0.00792 0.00548
F6 -0.01699 -0.00302 0.00082
F7 -0.00904 -0.01160 -0.00655
F8 -0.00050 -0.01418 0.00191
F9 -0.00495 -0.00219 0.00190
F10 0.01207 0.00338 0.00571
F11 0.00422 -0.00920 -0.00597
F12 0.00480 0.01277 0.00588
F13 -0.00349 -0.00050 0.00043
F14 0.00647 0.00772 0.00501
F15 -0.00161 0.00137 0.00864
F16 -0.00452 0.00163 -0.00019
F17 -0.00055 -0.00544 0.00244
F18 -0.00281 0.00226 0.00159
F19 0.01153 -0.00874 0.00655
F20 -0.00875 -0.00541 -0.00879
F21 -0.00360 -0.01236 -0.00449
F22 0.00109 -0.00188 -0.00149
F23 -0.00467 0.02879 -0.01295
F24 -0.00558 0.00363 -0.00004
F25 -0.00273 -0.00285 0.00219
F26 -0.00103 0.00128 0.00379
F27 0.01017 -0.00619 0.02301
F28 0.00043 -0.00514 -0.00218
F29 -0.00118 -0.00615 -0.00970
F30 0.01941 0.25942 0.16354
F31 0.00038 -0.00102 0.00029
F32 0.00269 0.00402 -0.00548
Ge1 0.00076 -0.01364 0.00762
Ge2 0.00332 -0.00054 0.00323
Sb1 -0.01567 -0.24344 -0.17683
Sb2 -0.00699 0.00137 0.00850
Sb3 -0.00006 0.00058 -0.00355
Bi1 0.00237 0.00252 0.00172
Bi2 0.00144 0.00747 -0.00679
Bi3 0.00180 0.00317 -0.00474

F30 moved by 0.00635 0.00072 0.01357
F1 0.01308 -0.00808 0.00015
F2 0.00228 -0.00024 0.00293
F3 -0.01291 0.01203 -0.00915
F4 0.00266 0.00203 -0.00175
F5 -0.00065 0.01817 0.00947
F6 -0.01584 -0.00183 0.00078
F7 0.01459 0.00871 -0.00075
F8 -0.00024 -0.01333 0.00150
F9 -0.00285 -0.00425 -0.00102
F10 0.01073 0.00395 0.00550
F11 -0.00248 0.00295 -0.01642
F12 0.00561 0.01036 0.00451
F13 -0.00291 0.00004 0.01282
F14 0.00663 0.00577 0.00625
F15 -0.00167 0.00257 0.00801
F16 -0.00406 0.00218 -0.00070
F17 -0.00040 -0.00523 0.00173
F18 -0.00083 0.00067 0.00330
F19 0.01170 -0.00733 0.00561
F20 -0.00748 -0.00481 -0.00645
F21 -0.00380 -0.00977 -0.00410
F22 0.00159 -0.00124 -0.00140
F23 -0.00458 0.03153 -0.01722
F24 -0.01220 0.00092 -0.00480
F25 -0.00291 -0.00186 0.00264
F26 -0.00207 0.00115 0.00158
F27 0.00892 -0.00265 0.03637
F28 0.00150 -0.00225 -0.00104
F29 -0.00120 -0.00363 -0.00910
F30 -0.01881 -0.21164 -0.18970
F31 0.00025 0.00063 -0.00058
F32 0.00314 0.00283 -0.00298
Ge1 0.00076 -0.01977 0.00998
Ge2 0.00294 -0.00319 0.00254
Sb1 0.01728 0.18736 0.15866
Sb2 -0.00884 0.00752 -0.00588
Sb3 0.00266 -0.00259 -0.00095
Bi1 -0.00616 -0.00211 0.00809
Bi2 0.00316 0.00091 -0.00728
Bi3 0.00341 0.00352 -0.00115

F30 moved by -0.00635 -0.00072 -0.01357
F1 0.01463 -0.00814 -0.00186
F2 0.00216 -0.00088 0.00171
F3 -0.00766 0.01015 -0.00949
F4 0.00193 0.00180 -0.00252
F5 0.00166 0.00767 0.00778
F6 -0.01564 -0.00192 0.00037
F7 -0.00488 -0.01156 -0.00014
F8 -0.00041 -0.01319 0.00005
F9 -0.00689 -0.00161 0.00219
F10 0.01095 0.00440 0.00526
F11 0.00162 0.02010 -0.00756
F12 0.00467 0.01193 0.00617
F13 -0.00391 -0.00212 -0.00273
F14 0.00614 0.00695 0.00339
F15 -0.00156 0.00312 0.00620
F16 -0.00346 0.00213 -0.00109
F17 -0.00021 -0.00517 0.00215
F18 -0.00350 0.00157 0.00066
F19 0.01096 -0.00796 0.00693
F20 -0.00942 -0.00577 -0.00957
F21 -0.00373 -0.01064 -0.00382
F22 0.00132 -0.00182 -0.00146
F23 -0.00191 0.03656 -0.01979
F24 -0.00436 -0.00076 0.00465
F25 -0.00273 -0.00257 0.00118
F26 -0.00693 0.00461 0.00442
F27 0.00872 -0.01630 0.01253
F28 0.00062 -0.00414 -0.00125
F29 -0.00148 -0.00402 -0.00875
F30 0.01726 0.16769 0.15315
F31 0.00049 -0.00056 0.00056
F32 0.00262 0.00350 -0.00531
Ge1 0.00052 -0.02161 0.01132
Ge2 0.00232 -0.00180 0.00484
Sb1 -0.01620 -0.16827 -0.16287
Sb2 -0.00602 0.00438 0.01283
Sb3 0.00155 0.00032 -0.00785
Bi1 0.00243 0.00123 -0.00069
Bi2 0.00268 0.00429 -0.00615
Bi3 0.00565 -0.00158 0.00454

F31 moved by 0.01499 0.00041 -0.00011
F1 0.01396 -0.00826 -0.00058
F2 -0.00001 -0.00353 0.01243
F3 -0.01023 0.01182 -0.00970
F4 0.00588 -0.00418 -0.01631
F5 0.00053 0.01346 0.00883
F6 -0.01590 -0.00171 0.00059
F7 0.00250 -0.00172 -0.00059
F8 -0.00016 -0.01301 0.00065
F9 0.00216 -0.00944 -0.00091
F10 0.01118 0.00417 0.00600
F11 0.00055 0.01230 -0.01282
F12 0.00464 0.00863 0.00415
F13 -0.00348 -0.00133 0.00492
F14 0.00732 0.00708 0.00552
F15 -0.00115 0.00300 0.00706
F16 0.02363 0.00800 0.01282
F17 -0.00591 0.01302 0.00655
F18 -0.00195 0.00126 0.00230
F19 0.01195 -0.00818 0.00666
F20 -0.00861 -0.00609 -0.00773
F21 -0.00040 -0.00844 -0.00395
F22 0.00244 -0.00189 -0.00213
F23 -0.00322 0.03393 -0.01835
F24 -0.00626 -0.00028 0.00026
F25 -0.00350 -0.00179 0.00557
F26 -0.00413 0.00274 0.00352
F27 0.00892 -0.00949 0.02505
F28 0.00341 -0.00272 0.00242
F29 -0.00273 -0.00357 -0.01105
F30 -0.00015 -0.02681 -0.02061
F31 -0.06867 -0.02722 -0.04987
F32 0.00257 0.00141 -0.00059
Ge1 0.00004 -0.02096 0.00985
Ge2 0.04439 0.01468 0.03902
Sb1 -0.00158 0.01332 0.00056
Sb2 -0.00755 0.00706 0.00110
Sb3 -0.00062 -0.00209 -0.00338
Bi1 0.00921 0.00652 0.00032
Bi2 0.00176 0.00148 -0.01315
Bi3 -0.01084 -0.00119 0.00558

F31 moved by -0.01499 -0.00041 0.00011
F1 0.01377 -0.00797 -0.00113
F2 0.00437 0.00240 -0.00791
F3 -0.01034 0.01035 -0.00890
F4 -0.00111 0.00807 0.01219
F5 0.00048 0.01236 0.00838
F6 -0.01557 -0.00204 0.00056
F7 0.00746 -0.00092 -0.00036
F8 -0.00049 -0.01351 0.00092
F9 -0.01205 0.00384 0.00208
F10 0.01049 0.00418 0.00475
F11 -0.00138 0.01066 -0.01117
F12 0.00563 0.01364 0.00653
F13 -0.00337 -0.00085 0.00492
F14 0.00544 0.00568 0.00412
F15 -0.00207 0.00269 0.00715
F16 -0.03037 -0.00353 -0.01415
F17 0.00506 -0.02354 -0.00270
F18 -0.00238 0.00101 0.00168
F19 0.01070 -0.00711 0.00587
F20 -0.00829 -0.00451 -0.00832
F21 -0.00724 -0.01203 -0.00396
F22 0.00046 -0.00119 -0.00073
F23 -0.00329 0.03414 -0.01866
F24 -0.01025 0.00033 -0.00050
F25 -0.00215 -0.00263 -0.00178
F26 -0.00486 0.00300 0.00246
F27 0.00873 -0.00928 0.02436
F28 -0.00134 -0.00365 -0.00480
F29 0.00004 -0.00407 -0.00678
F30 -0.00041 -0.02673 -0.02028
F31 0.06952 0.02686 0.04806
F32 0.00319 0.00492 -0.00769
Ge1 0.00123 -0.02044 0.01146
Ge2 -0.03943 -0.01928 -0.03032
Sb1 0.00144 0.01535 -0.00047
Sb2 -0.00733 0.00482 0.00590
Sb3 0.00489 -0.00010 -0.00545
Bi1 -0.01310 -0.00768 0.00717
Bi2 0.00412 0.00374 -0.00016
Bi3 0.01978 0.00304 -0.00235

F31 moved by 0.00607 0.01372 0.00016
F1 0.01395 -0.00727 -0.00121
F2 -0.00150 -0.00066 -0.00934
F3 -0.01003 0.01303 -0.00963
F4 -0.00005 -0.00334 -0.00188
F5 0.00071 0.01172 0.00828
F6 -0.01588 -0.00200 0.00075
F7 0.00629 -0.00114 -0.00090
F8 -0.00016 -0.01425 0.00166
F9 -0.00706 -0.00411 0.00094
F10 0.01094 0.00402 0.00568
F11 -0.00016 0.01127 -0.01204
F12 0.00549 0.01427 0.00582
F13 -0.00324 0.00034 0.00368
F14 0.00746 0.00695 0.00492
F15 -0.00132 0.00228 0.00723
F16 0.00621 0.00002 0.00474
F17 0.00955 0.04012 0.02156
F18 -0.00214 0.00154 0.00172
F19 0.01137 -0.00716 0.00646
F20 -0.00825 -0.00433 -0.00827
F21 -0.00053 -0.00920 -0.00409
F22 0.00120 -0.00079 -0.00142
F23 -0.00333 0.03449 -0.01817
F24 -0.01230 0.00078 -0.00050
F25 -0.00284 -0.00426 0.00528
F26 -0.00388 0.00361 0.00301
F27 0.00867 -0.00910 0.02461
F28 -0.00018 -0.00767 0.00040
F29 -0.00227 -0.00520 -0.00536
F30 -0.00029 -0.02573 -0.01996
F31 -0.05008 -0.14262 -0.08533
F32 0.00347 0.00547 -0.00790
Ge1 0.00055 -0.02046 0.00801
Ge2 0.04592 0.06703 0.08367
Sb1 0.00043 0.01367 0.00019
Sb2 -0.00870 0.00083 0.00652
Sb3 0.00006 -0.00834 -0.00484
Bi1 -0.00049 0.03626 -0.01159
Bi2 0.00301 0.00506 -0.00550
Bi3 -0.00061 0.00487 0.00278

F31 moved by -0.00607 -0.01372 -0.00016
F1 0.01378 -0.00895 -0.00050
F2 0.00595 -0.00041 0.01386
F3 -0.01055 0.00916 -0.00899
F4 0.00479 0.00708 -0.00259
F5 0.00030 0.01410 0.00894
F6 -0.01558 -0.00174 0.00040
F7 0.00363 -0.00152 -0.00005
F8 -0.00049 -0.01227 -0.00011
F9 -0.00266 -0.00178 0.00025
F10 0.01073 0.00432 0.00507
F11 -0.00067 0.01167 -0.01193
F12 0.00477 0.00800 0.00484
F13 -0.00361 -0.00252 0.00618
F14 0.00531 0.00578 0.00471
F15 -0.00191 0.00342 0.00697
F16 -0.01368 0.00420 -0.00648
F17 -0.00976 -0.04854 -0.01676
F18 -0.00217 0.00071 0.00224
F19 0.01128 -0.00813 0.00607
F20 -0.00864 -0.00625 -0.00777
F21 -0.00708 -0.01121 -0.00381
F22 0.00169 -0.00229 -0.00144
F23 -0.00318 0.03360 -0.01885
F24 -0.00427 -0.00071 0.00026
F25 -0.00281 -0.00018 -0.00147
F26 -0.00511 0.00213 0.00296
F27 0.00898 -0.00967 0.02480
F28 0.00225 0.00126 -0.00273
F29 -0.00040 -0.00240 -0.01243
F30 -0.00027 -0.02782 -0.02094
F31 0.04993 0.13987 0.08162
F32 0.00230 0.00087 -0.00040
Ge1 0.00072 -0.02098 0.01331
Ge2 -0.03973 -0.07170 -0.07230
Sb1 -0.00055 0.01505 -0.00012
Sb2 -0.00621 0.01107 0.00046
Sb3 0.00426 0.00608 -0.00397
Bi1 -0.00382 -0.03643 0.01795
Bi2 0.00287 0.00014 -0.00781
Bi3 0.00958 -0.00301 0.00053

F31 moved by 0.00635 0.00072 0.01357
F1 0.01415 -0.00894 0.00012
F2 0.00719 -0.01133 0.03790
F3 -0.01071 0.01196 -0.01050
F4 -0.01876 0.01047 0.01329
F5 0.00022 0.01518 0.01013
F6 -0.01815 -0.00201 0.00269
F7 -0.00062 -0.00247 -0.00044
F8 -0.00095 -0.01430 0.00420
F9 0.00283 -0.00487 -0.00857
F10 0.01334 0.00450 0.00753
F11 0.00000 0.01338 -0.01514
F12 0.00335 0.00290 0.00165
F13 -0.00361 -0.00198 0.00487
F14 0.00717 0.00840 0.00679
F15 -0.00174 0.00270 0.00846
F16 0.02528 0.00784 0.00788
F17 0.00138 0.02555 -0.00195
F18 -0.00320 0.00236 0.00344
F19 0.01106 -0.00888 0.00720
F20 -0.00893 -0.00775 -0.00683
F21 -0.00177 -0.01006 -0.00528
F22 0.00244 -0.00230 -0.00301
F23 -0.00342 0.03451 -0.01719
F24 0.00133 -0.00147 0.00110
F25 -0.00131 -0.00051 0.01026
F26 -0.00404 0.00197 0.00412
F27 0.00935 -0.00967 0.02620
F28 0.00877 0.00168 0.00588
F29 -0.00552 0.00089 0.00916
F30 0.00007 -0.02716 -0.02118
F31 -0.07686 -0.08193 -0.21222
F32 0.00154 -0.00241 0.00698
Ge1 0.00185 -0.02352 -0.00142
Ge2 0.05839 0.04466 0.13533
Sb1 -0.00316 0.01205 0.00038
Sb2 -0.00605 0.01024 -0.00457
Sb3 0.00199 0.00131 0.00067
Bi1 -0.00220 0.01303 0.01032
Bi2 -0.00166 -0.00032 -0.02756
Bi3 0.00097 -0.00373 0.00930

F31 moved by -0.00635 -0.00072 -0.01357
F1 0.01357 -0.00728 -0.00185
F2 -0.00262 0.00975 -0.03237
F3 -0.00984 0.01022 -0.00809
F4 0.02301 -0.00652 -0.01743
F5 0.00078 0.01064 0.00709
F6 -0.01331 -0.00174 -0.00155
F7 0.01062 -0.00018 -0.00051
F8 0.00030 -0.01220 -0.00269
F9 -0.01254 -0.00101 0.00983
F10 0.00833 0.00384 0.00321
F11 -0.00083 0.00956 -0.00882
F12 0.00694 0.01949 0.00908
F13 -0.00324 -0.00019 0.00494
F14 0.00559 0.00434 0.00283
F15 -0.00149 0.00299 0.00573
F16 -0.03213 -0.00342 -0.00957
F17 -0.00211 -0.03580 0.00549
F18 -0.00112 -0.00010 0.00051
F19 0.01158 -0.00641 0.00536
F20 -0.00797 -0.00287 -0.00921
F21 -0.00575 -0.01035 -0.00261
F22 0.00046 -0.00076 0.00016
F23 -0.00308 0.03355 -0.01983
F24 -0.01796 0.00155 -0.00134
F25 -0.00435 -0.00388 -0.00650
F26 -0.00494 0.00376 0.00189
F27 0.00829 -0.00910 0.02320
F28 -0.00674 -0.00804 -0.00831
F29 0.00305 -0.00862 -0.02754
F30 -0.00064 -0.02637 -0.01970
F31 0.07190 0.07401 0.19798
F32 0.00423 0.00877 -0.01535
Ge1 -0.00057 -0.01784 0.02280
Ge2 -0.04734 -0.04262 -0.11264
Sb1 0.00305 0.01664 -0.00036
Sb2 -0.00882 0.00165 0.01168
Sb3 0.00225 -0.00362 -0.00961
Bi1 -0.00203 -0.01297 -0.00413
Bi2 0.00754 0.00551 0.01411
Bi3 0.00793 0.00563 -0.00590

F32 moved by 0.01499 0.00041 -0.00011
F1 0.01487 -0.01980 0.00913
F2 0.00223 0.00035 0.00190
F3 -0.01010 0.01090 -0.00894
F4 0.00313 0.00156 -0.00249
F5 0.00127 0.01355 0.00897
F6 -0.01572 -0.00231 0.00062
F7 0.00998 -0.00213 0.00465
F8 0.00010 -0.02018 -0.00111
F9 -0.00374 -0.00304 -0.00090
F10 0.01097 0.00432 0.00556
F11 0.00034 0.01184 -0.01244
F12 0.00464 0.01057 0.00507
F13 -0.00489 -0.00034 0.00421
F14 0.00214 0.00703 0.01017
F15 -0.00132 0.00181 0.00698
F16 -0.00438 0.00234 -0.00081
F17 -0.00042 -0.00515 0.00137
F18 0.00468 -0.00077 -0.01459
F19 0.01117 -0.00772 0.00628
F20 -0.00775 0.01074 -0.01089
F21 -0.00364 -0.01063 -0.00420
F22 0.00168 -0.00155 -0.00165
F23 -0.00291 0.03352 -0.01842
F24 0.00280 0.00075 -0.00639
F25 -0.00203 -0.00093 0.00227
F26 -0.00470 0.00303 0.00350
F27 0.01060 -0.00961 0.02558
F28 0.00174 -0.00221 -0.00093
F29 -0.00168 -0.00351 -0.00818
F30 0.00072 -0.02703 -0.02062
F31 -0.00005 0.00097 -0.00160
F32 -0.04890 -0.01052 0.02820
Ge1 0.00015 -0.01817 0.00940
Ge2 0.00185 -0.00353 0.00396
Sb1 -0.01030 0.01392 -0.00078
Sb2 0.02457 0.02319 -0.02372
Sb3 0.00229 -0.00048 -0.00488
Bi1 0.00133 -0.00251 0.00859
Bi2 0.00250 -0.00251 -0.00788
Bi3 0.00676 0.00427 0.00502

F32 moved by -0.01499 -0.00041 0.00011
F1 0.01284 0.00377 -0.01096
F2 0.00222 -0.00149 0.00273
F3 -0.01046 0.01129 -0.00966
F4 0.00145 0.00227 -0.00178
F5 -0.00027 0.01225 0.00825
F6 -0.01575 -0.00144 0.00053
F7 0.00010 -0.00053 -0.00544
F8 -0.00079 -0.00638 0.00265
F9 -0.00600 -0.00281 0.00209
F10 0.01070 0.00402 0.00518
F11 -0.00117 0.01109 -0.01151
F12 0.00563 0.01173 0.00560
F13 -0.00199 -0.00186 0.00568
F14 0.01064 0.00574 -0.00047
F15 -0.00191 0.00387 0.00722
F16 -0.00315 0.00197 -0.00097
F17 -0.00018 -0.00524 0.00252
F18 -0.00882 0.00302 0.01815
F19 0.01148 -0.00758 0.00627
F20 -0.00920 -0.02114 -0.00517
F21 -0.00390 -0.00978 -0.00370
F22 0.00122 -0.00153 -0.00121
F23 -0.00359 0.03456 -0.01860
F24 -0.01973 -0.00070 0.00643
F25 -0.00362 -0.00350 0.00153
F26 -0.00429 0.00271 0.00249
F27 0.00705 -0.00915 0.02383
F28 0.00037 -0.00420 -0.00135
F29 -0.00099 -0.00414 -0.00968
F30 -0.00129 -0.02650 -0.02025
F31 0.00079 -0.00092 0.00160
F32 0.05539 0.01722 -0.03730
Ge1 0.00112 -0.02322 0.01194
Ge2 0.00341 -0.00145 0.00341
Sb1 0.01020 0.01477 0.00083
Sb2 -0.04003 -0.01202 0.03176
Sb3 0.00196 -0.00179 -0.00398
Bi1 -0.00513 0.00173 -0.00144
Bi2 0.00336 0.00777 -0.00550
Bi3 0.00231 -0.00238 -0.00172

F32 moved by 0.00607 0.01372 0.00016
F1 0.00545 -0.00399 -0.00853
F2 0.00222 0.00215 0.00087
F3 -0.01069 0.01111 -0.00991
F4 0.00285 0.00193 -0.00282
F5 0.00038 0.01433 0.00940
F6 -0.01751 -0.00070 0.00074
F7 0.00439 -0.00329 0.00148
F8 -0.00715 -0.00095 0.00663
F9 0.00084 -0.00364 -0.00481
F10 0.01249 0.00573 0.00561
F11 0.00013 0.01158 -0.01215
F12 0.00459 0.00932 0.00617
F13 -0.00278 -0.00010 0.00081
F14 0.00510 0.00097 0.01031
F15 -0.00200 0.00506 0.00786
F16 -0.00425 0.00248 -0.00114
F17 -0.00135 -0.00527 -0.00085
F18 0.00159 -0.00611 -0.00596
F19 0.01116 -0.00738 0.00644
F20 0.00297 0.02639 -0.01373
F21 -0.00351 -0.00920 -0.00385
F22 0.00164 -0.00131 -0.00181
F23 -0.00366 0.03517 -0.01804
F24 -0.00061 -0.00100 -0.00319
F25 -0.00181 -0.00032 0.00175
F26 -0.00468 0.00350 0.00379
F27 0.01001 -0.01040 0.02627
F28 0.00437 -0.00002 0.00089
F29 -0.00193 -0.00200 -0.00770
F30 0.00027 -0.02776 -0.02086
F31 -0.00145 0.00339 -0.00542
F32 -0.02687 -0.11445 0.10766
Ge1 0.00231 -0.02882 0.00974
Ge2 0.00312 -0.00515 0.00772
Sb1 -0.00492 0.01670 -0.00210
Sb2 0.01533 0.09484 -0.09397
Sb3 0.00284 -0.00201 -0.00461
Bi1 -0.00465 -0.00299 0.01616
Bi2 0.00077 -0.01085 -0.01064
Bi3 0.00501 0.00307 0.00178

F32 moved by -0.00607 -0.01372 -0.00016
F1 0.02214 -0.01232 0.00681
F2 0.00222 -0.00327 0.00375
F3 -0.00987 0.01107 -0.00869
F4 0.00171 0.00190 -0.00145
F5 0.00061 0.01152 0.00782
F6 -0.01396 -0.00306 0.00042
F7 0.00554 0.00065 -0.00246
F8 0.00672 -0.02582 -0.00526
F9 -0.01067 -0.00219 0.00607
F10 0.00920 0.00261 0.00513
F11 -0.00096 0.01138 -0.01183
F12 0.00568 0.01298 0.00450
F13 -0.00409 -0.00213 0.00909
F14 0.00765 0.01184 -0.00055
F15 -0.00123 0.00062 0.00632
F16 -0.00326 0.00183 -0.00065
F17 0.00077 -0.00512 0.00479
F18 -0.00597 0.00830 0.01001
F19 0.01150 -0.00792 0.00611
F20 -0.01939 -0.03586 -0.00259
F21 -0.00402 -0.01120 -0.00405
F22 0.00127 -0.00176 -0.00104
F23 -0.00283 0.03289 -0.01898
F24 -0.01604 0.00112 0.00299
F25 -0.00384 -0.00410 0.00204
F26 -0.00431 0.00222 0.00222
F27 0.00763 -0.00837 0.02313
F28 -0.00226 -0.00639 -0.00315
F29 -0.00074 -0.00565 -0.01016
F30 -0.00084 -0.02578 -0.02003
F31 0.00221 -0.00338 0.00547
F32 0.03203 0.11822 -0.10998
Ge1 -0.00106 -0.01253 0.01161
Ge2 0.00213 0.00014 -0.00037
Sb1 0.00486 0.01196 0.00216
Sb2 -0.03005 -0.08097 0.09532
Sb3 0.00142 -0.00022 -0.00427
Bi1 0.00088 0.00208 -0.00901
Bi2 0.00514 0.01601 -0.00279
Bi3 0.00409 -0.00128 0.00151

F32 moved by 0.00635 0.00072 0.01357
F1 0.02116 -0.02380 0.00697
F2 0.00225 -0.00142 0.00283
F3 -0.00885 0.01095 -0.00732
F4 0.00023 0.00213 -0.00097
F5 0.00112 0.01126 0.00749
F6 -0.01595 -0.00268 -0.00036
F7 0.01593 -0.00115 0.00447
F8 -0.00186 -0.01019 -0.00203
F9 -0.01473 -0.00233 0.01027
F10 0.01099 0.00373 0.00458
F11 0.00009 0.01039 -0.00914
F12 0.00608 0.01604 0.00971
F13 -0.00554 -0.00426 0.00955
F14 0.00495 0.01480 0.02804
F15 -0.00098 0.00205 0.00635
F16 -0.00198 0.00287 0.00003
F17 0.00187 -0.00509 0.00709
F18 -0.01205 0.00433 0.00801
F19 0.01147 -0.00714 0.00623
F20 -0.01104 -0.00736 -0.01562
F21 -0.00385 -0.00916 -0.00252
F22 0.00122 -0.00123 -0.00018
F23 -0.00268 0.03306 -0.01970
F24 -0.01381 0.00022 0.00005
F25 -0.00215 -0.00148 0.00195
F26 -0.00436 0.00333 0.00303
F27 0.00915 -0.00851 0.02275
F28 -0.00340 -0.00707 -0.00482
F29 -0.00024 -0.00688 -0.01252
F30 0.00002 -0.02556 -0.01938
F31 0.00361 -0.00488 0.00909
F32 0.00475 0.08860 -0.18429
Ge1 -0.00091 -0.01714 0.01681
Ge2 -0.00056 -0.00320 -0.00461
Sb1 -0.00466 0.01298 0.00095
Sb2 -0.00849 -0.06900 0.14509
Sb3 -0.00057 -0.00535 -0.01032
Bi1 0.00730 0.00829 -0.00963
Bi2 0.00440 0.00694 -0.00120
Bi3 0.01206 -0.00712 -0.00676

F32 moved by -0.00635 -0.00072 -0.01357
F1 0.00637 0.00793 -0.00868
F2 0.00220 0.00026 0.00184
F3 -0.01171 0.01125 -0.01128
F4 0.00435 0.00171 -0.00327
F5 -0.00010 0.01453 0.00970
F6 -0.01552 -0.00108 0.00151
F7 -0.00561 -0.00151 -0.00523
F8 0.00115 -0.01617 0.00366
F9 0.00479 -0.00347 -0.00892
F10 0.01068 0.00461 0.00616
F11 -0.00090 0.01255 -0.01484
F12 0.00420 0.00636 0.00108
F13 -0.00132 0.00204 0.00037
F14 0.00778 -0.00225 -0.01920
F15 -0.00225 0.00364 0.00788
F16 -0.00553 0.00142 -0.00179
F17 -0.00245 -0.00531 -0.00311
F18 0.00780 -0.00206 -0.00387
F19 0.01119 -0.00814 0.00629
F20 -0.00596 -0.00357 -0.00032
F21 -0.00369 -0.01126 -0.00539
F22 0.00168 -0.00184 -0.00267
F23 -0.00383 0.03500 -0.01732
F24 -0.00273 -0.00014 -0.00036
F25 -0.00347 -0.00294 0.00191
F26 -0.00461 0.00242 0.00293
F27 0.00849 -0.01025 0.02662
F28 0.00542 0.00060 0.00243
F29 -0.00241 -0.00082 -0.00540
F30 -0.00057 -0.02797 -0.02151
F31 -0.00280 0.00481 -0.00891
F32 -0.00144 -0.08886 0.18446
Ge1 0.00220 -0.02428 0.00458
Ge2 0.00580 -0.00177 0.01179
Sb1 0.00441 0.01566 -0.00076
Sb2 -0.00391 0.08767 -0.14680
Sb3 0.00481 0.00302 0.00147
Bi1 -0.01091 -0.00921 0.01716
Bi2 0.00145 -0.00161 -0.01211
Bi3 -0.00305 0.00904 0.00991

Ge1 moved by 0.01499 0.00041 -0.00011
F1 0.00976 -0.00277 0.00093
F2 -0.00503 -0.00113 0.00229
F3 -0.00991 0.01079 -0.00840
F4 -0.00082 -0.00059 0.00329
F5 -0.00438 0.00931 0.00613
F6 0.13784 0.01472 -0.01467
F7 0.00591 -0.00183 -0.00088
F8 0.02636 -0.02112 0.00047
F9 -0.00516 -0.00267 0.00184
F10 0.08337 0.01747 0.02642
F11 -0.00073 0.01140 -0.01345
F12 0.00439 0.01222 0.00496
F13 -0.00478 -0.00106 0.00556
F14 0.00653 0.00807 0.00534
F15 0.02346 0.00180 0.00555
F16 -0.00473 0.00316 -0.00312
F17 -0.00126 -0.00516 0.00248
F18 -0.00189 0.00153 0.00146
F19 0.00371 -0.00565 0.00259
F20 -0.01374 -0.00725 -0.00920
F21 -0.00481 -0.01102 -0.00426
F22 0.00256 -0.00121 -0.00360
F23 0.01907 0.02710 -0.01542
F24 -0.00961 0.00020 -0.00040
F25 -0.00840 -0.00148 -0.00018
F26 -0.01006 0.00325 0.00579
F27 0.00990 -0.01128 0.02607
F28 -0.00547 -0.00221 0.00056
F29 0.02625 -0.00895 -0.01970
F30 0.00014 -0.02732 -0.02044
F31 -0.00022 0.00021 0.00164
F32 0.00241 0.00502 -0.00570
Ge1 -0.44364 -0.02439 0.02107
Ge2 0.01661 -0.00255 0.00383
Sb1 -0.00035 0.02235 0.00206
Sb2 0.00302 -0.00027 0.00341
Sb3 0.00903 -0.00393 -0.00212
Bi1 -0.00405 -0.00978 -0.00379
Bi2 0.15846 0.00220 -0.01116
Bi3 -0.00973 0.00283 0.00275

Ge1 moved by -0.01499 -0.00041 0.00011
F1 0.01794 -0.01336 -0.00261
F2 0.00947 -0.00004 0.00232
F3 -0.01065 0.01139 -0.01022
F4 0.00543 0.00438 -0.00748
F5 0.00533 0.01647 0.01106
F6 -0.14700 -0.01620 0.01469
F7 0.00405 -0.00081 -0.00007
F8 -0.02678 -0.00664 0.00143
F9 -0.00456 -0.00316 -0.00066
F10 -0.07902 -0.01045 -0.01744
F11 -0.00011 0.01156 -0.01057
F12 0.00589 0.01012 0.00573
F13 -0.00208 -0.00110 0.00429
F14 0.00621 0.00472 0.00430
F15 -0.02677 0.00434 0.01033
F16 -0.00283 0.00113 0.00137
F17 0.00066 -0.00525 0.00144
F18 -0.00244 0.00079 0.00251
F19 0.01886 -0.00962 0.00990
F20 -0.00314 -0.00333 -0.00683
F21 -0.00273 -0.00945 -0.00372
F22 0.00033 -0.00186 0.00074
F23 -0.02595 0.04437 -0.02308
F24 -0.00697 -0.00015 0.00015
F25 0.00279 -0.00292 0.00399
F26 0.00111 0.00247 0.00018
F27 0.00773 -0.00749 0.02332
F28 0.00765 -0.00418 -0.00284
F29 -0.02868 0.00059 0.00032
F30 -0.00071 -0.02622 -0.02044
F31 0.00096 -0.00015 -0.00160
F32 0.00334 0.00136 -0.00262
Ge1 0.44013 -0.01960 0.00394
Ge2 -0.01133 -0.00240 0.00341
Sb1 0.00023 0.00642 -0.00192
Sb2 -0.01785 0.01197 0.00357
Sb3 -0.00473 0.00164 -0.00661
Bi1 0.00045 0.00882 0.01111
Bi2 -0.15294 0.00294 -0.00231
Bi3 0.01869 -0.00111 0.00092

Ge1 moved by 0.00607 0.01372 0.00016
F1 0.02107 -0.01221 -0.00293
F2 -0.00146 0.00231 0.00016
F3 -0.01039 0.01098 -0.00977
F4 -0.00381 0.00222 0.00154
F5 -0.00401 0.00896 0.00745
F6 0.06133 0.02907 -0.00807
F7 0.00025 -0.00626 -0.00031
F8 -0.00065 0.09946 -0.00070
F9 -0.00548 -0.00606 0.00190
F10 0.03811 0.03462 0.01484
F11 0.00075 0.00668 -0.00721
F12 0.00500 0.00684 0.00481
F13 -0.00225 -0.00278 0.00466
F14 0.00791 0.00044 0.00583
F15 0.00753 0.05044 0.02110
F16 -0.00195 0.00386 -0.00195
F17 -0.00151 -0.00648 0.00155
F18 -0.00142 -0.00636 0.00354
F19 0.00939 -0.00490 0.00560
F20 -0.01030 -0.00758 -0.00894
F21 -0.00354 -0.00174 -0.00248
F22 0.00251 -0.00119 -0.00389
F23 -0.00987 0.31911 -0.13131
F24 -0.00509 -0.00488 0.00164
F25 -0.00484 -0.00008 -0.00056
F26 -0.00844 0.00403 0.00528
F27 0.00688 -0.01830 0.02818
F28 0.00350 -0.00035 0.00081
F29 0.00737 0.05162 0.05734
F30 -0.00183 -0.03319 -0.01842
F31 -0.00015 0.00048 -0.00224
F32 0.00524 -0.00532 -0.00182
Ge1 -0.16524 -0.57804 0.08242
Ge2 0.01184 -0.00560 0.00677
Sb1 0.00886 0.04815 -0.00744
Sb2 -0.01756 0.03061 0.00337
Sb3 0.00272 -0.00467 -0.00359
Bi1 -0.01770 0.01768 0.01636
Bi2 0.07458 -0.01078 -0.00928
Bi3 0.00265 -0.01080 -0.05424

Ge1 moved by -0.00607 -0.01372 -0.00016
F1 0.00657 -0.00399 0.00126
F2 0.00590 -0.00343 0.00443
F3 -0.01017 0.01119 -0.00883
F4 0.00837 0.00164 -0.00576
F5 0.00491 0.01691 0.00975
F6 -0.08868 -0.03352 0.00901
F7 0.00974 0.00362 -0.00068
F8 -0.00161 -0.11631 -0.00180
F9 -0.00426 0.00022 -0.00072
F10 -0.01936 -0.02594 -0.00432
F11 -0.00159 0.01630 -0.01681
F12 0.00528 0.01547 0.00587
F13 -0.00460 0.00060 0.00519
F14 0.00484 0.01235 0.00383
F15 -0.01067 -0.04415 -0.00606
F16 -0.00558 0.00045 0.00016
F17 0.00090 -0.00390 0.00235
F18 -0.00286 0.00867 0.00047
F19 0.01326 -0.01042 0.00700
F20 -0.00657 -0.00306 -0.00711
F21 -0.00399 -0.01868 -0.00546
F22 0.00038 -0.00190 0.00106
F23 0.00692 -0.27059 0.10491
F24 -0.01153 0.00496 -0.00191
F25 -0.00082 -0.00429 0.00435
F26 -0.00051 0.00167 0.00070
F27 0.01076 -0.00036 0.02113
F28 -0.00137 -0.00596 -0.00302
F29 -0.01075 -0.05882 -0.07278
F30 0.00126 -0.02033 -0.02250
F31 0.00088 -0.00041 0.00226
F32 0.00054 0.01163 -0.00649
Ge1 0.16417 0.54604 -0.07026
Ge2 -0.00651 0.00054 0.00060
Sb1 -0.00888 -0.01955 0.00773
Sb2 0.00268 -0.01870 0.00357
Sb3 0.00151 0.00249 -0.00529
Bi1 0.01389 -0.01876 -0.00893
Bi2 -0.06872 0.01588 -0.00424
Bi3 0.00627 0.01245 0.05733

Ge1 moved by 0.00635 0.00072 0.01357
F1 0.01471 -0.00780 0.00171
F2 -0.00058 -0.00083 0.00393
F3 -0.01035 0.00950 -0.01260
F4 0.01102 0.00250 -0.00316
F5 -0.00300 0.01222 0.00883
F6 0.03583 0.00344 0.01605
F7 0.00257 -0.00371 -0.00066
F8 0.01321 -0.04134 0.03346
F9 0.01228 0.00185 -0.01850
F10 0.05379 0.01107 0.03981
F11 -0.00323 0.01534 -0.02215
F12 0.00320 0.00623 0.00164
F13 -0.00346 -0.00010 0.00371
F14 0.00369 0.01198 0.00712
F15 0.00536 0.05381 0.14403
F16 -0.01238 0.00369 -0.00464
F17 -0.00197 -0.00448 -0.00310
F18 -0.00249 0.00681 0.00414
F19 0.00261 -0.00562 0.00132
F20 -0.01007 -0.00435 -0.00615
F21 -0.00485 -0.01588 -0.01501
F22 0.00098 -0.00341 -0.00882
F23 0.01282 -0.08142 0.05405
F24 -0.00545 0.00028 0.00014
F25 -0.00534 -0.00206 0.00367
F26 -0.00576 0.00296 0.00228
F27 0.01070 -0.00886 0.02780
F28 0.00755 -0.00118 0.00228
F29 0.01280 0.03819 0.12519
F30 0.00039 -0.02446 -0.02143
F31 -0.00065 -0.00206 -0.01110
F32 0.00170 0.00306 0.00198
Ge1 -0.18220 0.03447 -0.46544
Ge2 0.00947 -0.00229 0.01665
Sb1 0.00024 0.01169 0.00392
Sb2 -0.00527 -0.00121 -0.00369
Sb3 0.01155 0.00524 0.02424
Bi1 -0.03329 0.03488 0.02999
Bi2 0.06961 -0.00140 -0.02516
Bi3 -0.00572 -0.05675 0.06363

Ge1 moved by -0.00635 -0.00072 -0.01357
F1 0.01301 -0.00842 -0.00344
F2 0.00505 -0.00029 0.00065
F3 -0.01023 0.01269 -0.00599
F4 -0.00643 0.00134 -0.00113
F5 0.00397 0.01363 0.00843
F6 -0.06553 -0.00704 -0.01581
F7 0.00739 0.00106 -0.00028
F8 -0.01372 0.01529 -0.03174
F9 -0.02210 -0.00772 0.01976
F10 -0.03571 -0.00293 -0.02870
F11 0.00240 0.00759 -0.00181
F12 0.00707 0.01615 0.00907
F13 -0.00338 -0.00206 0.00610
F14 0.00908 0.00075 0.00248
F15 -0.00728 -0.05134 -0.14505
F16 0.00490 0.00057 0.00286
F17 0.00138 -0.00593 0.00699
F18 -0.00183 -0.00452 -0.00020
F19 0.01985 -0.00963 0.01121
F20 -0.00682 -0.00627 -0.00991
F21 -0.00270 -0.00458 0.00704
F22 0.00190 0.00037 0.00601
F23 -0.02014 0.14779 -0.09224
F24 -0.01114 -0.00022 -0.00038
F25 -0.00028 -0.00235 0.00010
F26 -0.00327 0.00276 0.00377
F27 0.00694 -0.00992 0.02161
F28 -0.00541 -0.00518 -0.00450
F29 -0.01739 -0.03896 -0.13217
F30 -0.00095 -0.02906 -0.01943
F31 0.00140 0.00207 0.01111
F32 0.00406 0.00330 -0.01029
Ge1 0.18656 -0.07871 0.49309
Ge2 -0.00432 -0.00268 -0.00918
Sb1 -0.00034 0.01704 -0.00394
Sb2 -0.00961 0.01306 0.01079
Sb3 -0.00710 -0.00761 -0.03314
Bi1 0.02953 -0.03577 -0.02274
Bi2 -0.06377 0.00655 0.01157
Bi3 0.01494 0.05918 -0.06056

Ge2 moved by 0.01499 0.00041 -0.00011
F1 0.01421 -0.00987 -0.00135
F2 0.02792 0.01485 -0.00132
F3 -0.01121 0.01084 -0.00933
F4 0.07658 -0.00708 -0.03982
F5 0.00239 0.01278 0.00891
F6 -0.01595 -0.00476 0.00491
F7 0.00696 -0.00122 0.00035
F8 -0.00544 -0.01366 0.00093
F9 -0.01271 -0.00095 -0.00336
F10 0.00792 0.00522 0.00166
F11 -0.00500 0.00879 -0.01025
F12 0.00572 0.01447 0.00671
F13 -0.00408 -0.00223 0.00509
F14 -0.00267 0.00163 0.00236
F15 -0.00760 0.00136 0.00711
F16 0.16711 -0.03658 -0.04650
F17 0.02711 -0.00431 0.00483
F18 -0.00898 0.00348 0.00211
F19 0.01030 -0.00668 0.00682
F20 -0.00831 -0.00398 -0.00691
F21 -0.00883 -0.01330 -0.00534
F22 -0.00190 0.00171 0.00085
F23 -0.00450 0.03337 -0.01860
F24 -0.01125 0.00035 -0.00105
F25 0.03329 0.01874 0.02515
F26 -0.00532 0.00337 0.00167
F27 0.00895 -0.00919 0.02535
F28 -0.00090 -0.00440 -0.00414
F29 -0.00111 -0.00540 -0.01180
F30 -0.00053 -0.02747 -0.01996
F31 0.04213 0.02927 0.03708
F32 0.00203 0.00402 -0.00729
Ge1 0.01450 -0.01694 0.01154
Ge2 -0.46104 -0.00878 -0.00535
Sb1 0.00119 0.01759 -0.00610
Sb2 0.00063 0.01187 0.00757
Sb3 0.01116 -0.00368 -0.00740
Bi1 -0.00490 -0.01718 0.02926
Bi2 -0.01453 -0.00724 -0.00089
Bi3 0.13670 0.01120 0.01653

Ge2 moved by -0.01499 -0.00041 0.00011
F1 0.01351 -0.00636 -0.00037
F2 -0.02323 -0.01411 0.00509
F3 -0.00935 0.01137 -0.00927
F4 -0.08702 0.01245 0.04051
F5 -0.00142 0.01306 0.00832
F6 -0.01554 0.00103 -0.00381
F7 0.00301 -0.00143 -0.00130
F8 0.00475 -0.01285 0.00064
F9 0.00300 -0.00492 0.00464
F10 0.01380 0.00314 0.00904
F11 0.00415 0.01414 -0.01370
F12 0.00455 0.00785 0.00398
F13 -0.00278 0.00001 0.00474
F14 0.01533 0.01099 0.00721
F15 0.00438 0.00431 0.00708
F16 -0.15406 0.03705 0.03945
F17 -0.02770 -0.00836 0.00017
F18 0.00468 -0.00121 0.00185
F19 0.01233 -0.00861 0.00577
F20 -0.00859 -0.00668 -0.00913
F21 0.00133 -0.00709 -0.00255
F22 0.00477 -0.00474 -0.00368
F23 -0.00200 0.03472 -0.01843
F24 -0.00535 -0.00028 0.00082
F25 -0.03948 -0.02331 -0.02137
F26 -0.00366 0.00235 0.00437
F27 0.00870 -0.00957 0.02406
F28 0.00302 -0.00199 0.00188
F29 -0.00155 -0.00227 -0.00609
F30 -0.00003 -0.02607 -0.02092
F31 -0.04105 -0.02952 -0.03807
F32 0.00374 0.00233 -0.00107
Ge1 -0.01325 -0.02447 0.00989
Ge2 0.46081 0.00705 0.01394
Sb1 -0.00132 0.01111 0.00610
Sb2 -0.01547 0.00019 -0.00042
Sb3 -0.00686 0.00132 -0.00156
Bi1 0.00139 0.01621 -0.02180
Bi2 0.02041 0.01258 -0.01286
Bi3 -0.12798 -0.00943 -0.01316

Ge2 moved by 0.00607 0.01372 0.00016
F1 0.01175 -0.01280 -0.00095
F2 0.01959 0.16494 -0.03361
F3 -0.00969 0.00557 -0.00772
F4 0.03301 0.02316 -0.01431
F5 0.00050 0.01739 0.00800
F6 -0.01937 -0.00195 0.00388
F7 0.00459 -0.00157 0.00252
F8 -0.00275 -0.01029 -0.00110
F9 -0.00251 0.00234 0.00053
F10 0.01300 0.00652 0.00577
F11 -0.00293 0.01148 -0.01105
F12 0.00608 0.00868 0.00740
F13 -0.00522 -0.00982 0.00717
F14 -0.00365 -0.00015 0.00149
F15 -0.00381 0.00452 0.00606
F16 0.03893 0.01824 -0.01081
F17 0.01472 0.20026 -0.06892
F18 -0.00398 -0.00028 0.00161
F19 0.01104 -0.00932 0.00772
F20 -0.00922 -0.01060 -0.00481
F21 -0.00666 -0.01114 -0.00411
F22 0.00353 -0.00299 -0.00194
F23 -0.00373 0.03229 -0.01826
F24 -0.00950 -0.00012 -0.00087
F25 0.02598 0.06457 0.04150
F26 -0.00519 0.00059 0.00460
F27 0.00916 -0.01018 0.02387
F28 0.00971 0.00807 0.00248
F29 -0.00226 -0.00144 -0.01093
F30 -0.00095 -0.02873 -0.02059
F31 0.03113 0.07466 0.04883
F32 0.00165 0.00138 -0.00578
Ge1 0.00624 -0.02214 0.01155
Ge2 -0.17582 -0.49283 0.08513
Sb1 0.00325 0.01766 -0.00278
Sb2 0.00442 0.03703 0.00538
Sb3 0.00079 0.01379 -0.00775
Bi1 -0.01687 -0.04214 -0.00981
Bi2 -0.01282 -0.03456 -0.04742
Bi3 0.04785 -0.01011 0.00800

Ge2 moved by -0.00607 -0.01372 -0.00016
F1 0.01595 -0.00343 -0.00081
F2 -0.01474 -0.17882 0.04598
F3 -0.01083 0.01658 -0.01083
F4 -0.02880 -0.01893 0.01014
F5 0.00048 0.00846 0.00924
F6 -0.01211 -0.00182 -0.00276
F7 0.00540 -0.00105 -0.00347
F8 0.00209 -0.01623 0.00265
F9 -0.00727 -0.00814 0.00065
F10 0.00873 0.00180 0.00498
F11 0.00208 0.01150 -0.01294
F12 0.00420 0.01368 0.00331
F13 -0.00165 0.00772 0.00260
F14 0.01618 0.01284 0.00808
F15 0.00061 0.00113 0.00813
F16 -0.04698 -0.01444 0.00912
F17 -0.01693 -0.19713 0.06402
F18 -0.00041 0.00261 0.00235
F19 0.01161 -0.00600 0.00486
F20 -0.00769 -0.00009 -0.01127
F21 -0.00083 -0.00931 -0.00378
F22 -0.00063 -0.00010 -0.00089
F23 -0.00277 0.03576 -0.01876
F24 -0.00712 0.00021 0.00061
F25 -0.03136 -0.06899 -0.03539
F26 -0.00379 0.00511 0.00144
F27 0.00849 -0.00857 0.02551
F28 -0.00763 -0.01450 -0.00477
F29 -0.00039 -0.00625 -0.00696
F30 0.00038 -0.02479 -0.02027
F31 -0.03129 -0.07500 -0.05217
F32 0.00411 0.00501 -0.00264
Ge1 -0.00503 -0.01918 0.00981
Ge2 0.18376 0.48754 -0.07604
Sb1 -0.00334 0.01092 0.00282
Sb2 -0.01912 -0.02512 0.00197
Sb3 0.00338 -0.01599 -0.00126
Bi1 0.01317 0.04113 0.01737
Bi2 0.01877 0.04003 0.03403
Bi3 -0.03868 0.01185 -0.00465

Ge2 moved by 0.00635 0.00072 0.01357
F1 0.01355 -0.00790 -0.00057
F2 0.01150 -0.05925 0.05043
F3 -0.01036 0.01272 -0.00977
F4 0.02189 0.00178 0.01872
F5 0.00528 0.00544 -0.00038
F6 -0.00681 -0.00241 -0.00010
F7 0.01206 0.00050 -0.00414
F8 -0.00308 -0.01349 0.00148
F9 -0.01735 -0.00091 0.00363
F10 -0.00122 0.00620 0.00037
F11 -0.00071 0.01061 -0.01325
F12 0.00641 0.01888 0.00591
F13 -0.00368 -0.00040 0.00841
F14 0.00146 0.00360 0.00619
F15 -0.00319 0.00164 0.01065
F16 0.03787 -0.00393 0.01694
F17 0.01146 -0.08425 0.06818
F18 -0.00413 0.00274 0.00307
F19 0.01402 -0.00433 -0.00177
F20 -0.00743 0.00235 -0.00577
F21 -0.00802 -0.01220 -0.00447
F22 0.00058 -0.00042 -0.00024
F23 -0.00393 0.03417 -0.02100
F24 -0.01682 0.00071 -0.00457
F25 0.04860 0.07164 0.13559
F26 -0.00543 0.00812 -0.00724
F27 0.00945 -0.00994 0.02140
F28 -0.01430 -0.01508 -0.01618
F29 0.00066 -0.01075 -0.02285
F30 -0.00022 -0.02675 -0.02151
F31 0.04629 0.07418 0.11637
F32 0.00255 0.00750 -0.01392
Ge1 0.00679 -0.01641 0.02368
Ge2 -0.20650 0.06673 -0.50699
Sb1 -0.00449 0.02125 0.01689
Sb2 -0.00403 0.00226 0.00261
Sb3 0.00368 -0.00729 0.00290
Bi1 0.03041 -0.04030 0.08073
Bi2 -0.00348 -0.04115 0.07616
Bi3 0.04069 0.00413 -0.01558

Ge2 moved by -0.00635 -0.00072 -0.01357
F1 0.01417 -0.00833 -0.00113
F2 -0.00753 0.05676 -0.04590
F3 -0.01020 0.00949 -0.00885
F4 -0.01641 0.00194 -0.02318
F5 -0.00427 0.02037 0.01757
F6 -0.02465 -0.00135 0.00130
F7 -0.00214 -0.00317 0.00318
F8 0.00238 -0.01304 0.00013
F9 0.00771 -0.00496 -0.00250
F10 0.02285 0.00218 0.01034
F11 -0.00010 0.01237 -0.01081
F12 0.00386 0.00339 0.00474
F13 -0.00318 -0.00178 0.00142
F14 0.01124 0.00913 0.00349
F15 -0.00006 0.00404 0.00359
F16 -0.04635 0.00837 -0.01898
F17 -0.01153 0.07608 -0.06427
F18 -0.00022 -0.00044 0.00091
F19 0.00863 -0.01095 0.01428
F20 -0.00946 -0.01294 -0.01023
F21 0.00053 -0.00822 -0.00346
F22 0.00234 -0.00266 -0.00263
F23 -0.00259 0.03391 -0.01601
F24 0.00030 -0.00065 0.00433
F25 -0.05015 -0.06971 -0.11596
F26 -0.00354 -0.00236 0.01319
F27 0.00821 -0.00883 0.02801
F28 0.01643 0.00869 0.01390
F29 -0.00333 0.00311 0.00504
F30 -0.00034 -0.02678 -0.01938
F31 -0.05140 -0.08121 -0.13175
F32 0.00320 -0.00120 0.00568
Ge1 -0.00538 -0.02500 -0.00248
Ge2 0.21383 -0.07172 0.51444
Sb1 0.00432 0.00743 -0.01675
Sb2 -0.01079 0.00970 0.00433
Sb3 0.00054 0.00498 -0.01163
Bi1 -0.03436 0.03980 -0.07400
Bi2 0.00910 0.04589 -0.08899
Bi3 -0.03164 -0.00233 0.01902

Sb1 moved by 0.01499 0.00041 -0.00011
F1 0.01064 -0.00829 0.00089
F2 0.00221 0.00050 0.00221
F3 -0.01189 0.01351 -0.00822
F4 0.00182 0.00185 -0.00292
F5 0.02874 0.01336 0.00943
F6 -0.01588 -0.00297 0.00081
F7 0.21870 0.01175 -0.02079
F8 -0.00139 -0.01488 -0.00161
F9 -0.01366 0.00468 -0.00246
F10 0.01204 0.00437 0.00586
F11 0.02617 0.00715 -0.00522
F12 -0.00374 0.01055 0.00516
F13 -0.00382 -0.00084 0.00400
F14 0.00594 0.00625 0.00507
F15 -0.00152 0.00202 0.00773
F16 -0.00279 0.00210 -0.00007
F17 -0.00348 -0.00857 0.00459
F18 -0.00399 0.00090 -0.00051
F19 0.01022 -0.00729 0.00583
F20 -0.01151 -0.00463 -0.01054
F21 -0.00350 -0.00771 -0.00342
F22 0.00038 -0.00147 -0.00133
F23 -0.00113 0.02839 -0.01581
F24 0.24700 0.02381 -0.03945
F25 -0.00137 0.00012 0.00476
F26 -0.00698 0.00734 0.00419
F27 0.04670 -0.03695 0.07757
F28 -0.00850 0.00245 -0.00337
F29 -0.00476 -0.00637 -0.00952
F30 0.02722 -0.01641 -0.01236
F31 -0.00123 0.00128 -0.00282
F32 -0.00734 0.00244 -0.00435
Ge1 0.00026 -0.00978 0.01044
Ge2 0.00390 0.00072 -0.00186
Sb1 -0.66467 -0.00308 -0.01125
Sb2 0.00652 0.00511 0.00754
Sb3 0.01336 -0.00924 -0.00898
Bi1 0.11261 -0.00011 0.00719
Bi2 -0.00196 -0.00987 -0.00889
Bi3 0.00068 -0.00216 0.01246

Sb1 moved by -0.01499 -0.00041 0.00011
F1 0.01707 -0.00795 -0.00257
F2 0.00223 -0.00164 0.00241
F3 -0.00869 0.00865 -0.01041
F4 0.00281 0.00199 -0.00137
F5 -0.02766 0.01396 0.00865
F6 -0.01562 -0.00081 0.00033
F7 -0.23385 -0.01776 0.02344
F8 0.00074 -0.01161 0.00321
F9 0.00383 -0.01040 0.00359
F10 0.00967 0.00399 0.00489
F11 -0.02731 0.01681 -0.02010
F12 0.01399 0.01169 0.00546
F13 -0.00303 -0.00134 0.00587
F14 0.00682 0.00652 0.00462
F15 -0.00171 0.00366 0.00648
F16 -0.00476 0.00220 -0.00170
F17 0.00288 -0.00178 -0.00072
F18 -0.00035 0.00138 0.00451
F19 0.01244 -0.00806 0.00673
F20 -0.00539 -0.00602 -0.00547
F21 -0.00403 -0.01274 -0.00450
F22 0.00253 -0.00162 -0.00154
F23 -0.00534 0.03966 -0.02119
F24 -0.23764 -0.02257 0.03579
F25 -0.00424 -0.00452 -0.00094
F26 -0.00200 -0.00168 0.00180
F27 -0.02783 0.01732 -0.02648
F28 0.01051 -0.00882 0.00106
F29 0.00209 -0.00125 -0.00832
F30 -0.02805 -0.03957 -0.03034
F31 0.00196 -0.00122 0.00282
F32 0.01314 0.00390 -0.00389
Ge1 0.00104 -0.03166 0.01083
Ge2 0.00138 -0.00575 0.00926
Sb1 0.66318 0.03443 0.01197
Sb2 -0.02138 0.00682 -0.00077
Sb3 -0.00911 0.00720 0.00022
Bi1 -0.11611 -0.00075 0.00014
Bi2 0.00759 0.01527 -0.00449
Bi3 0.00818 0.00408 -0.00932

Sb1 moved by 0.00607 0.01372 0.00016
F1 0.01117 -0.00741 -0.00004
F2 0.00163 -0.00265 -0.00010
F3 -0.00676 0.00945 -0.00991
F4 0.00418 0.00154 -0.00410
F5 0.02217 0.16374 0.08228
F6 -0.02444 -0.01013 -0.00001
F7 0.12550 0.03572 -0.01306
F8 -0.00258 -0.01552 0.00187
F9 -0.00341 0.00387 -0.00136
F10 0.02148 0.00025 0.00571
F11 0.00806 0.10308 -0.08881
F12 0.00143 0.01259 0.00555
F13 -0.00362 -0.00018 -0.00007
F14 0.00632 0.01205 0.00672
F15 -0.00213 -0.00311 0.01107
F16 -0.00490 0.00092 0.00106
F17 -0.00238 -0.00450 0.00205
F18 -0.00245 0.00599 0.00259
F19 0.01330 -0.01534 0.00975
F20 -0.00828 -0.01181 -0.01120
F21 -0.00307 -0.01642 -0.00441
F22 0.00063 -0.00381 -0.00045
F23 -0.00469 0.01422 -0.00922
F24 0.08985 0.03690 -0.01653
F25 -0.00028 -0.00311 -0.00227
F26 0.00222 -0.00345 0.00575
F27 -0.00280 0.06833 -0.07954
F28 0.00791 -0.00082 -0.00082
F29 -0.00442 -0.01130 -0.01125
F30 0.01572 0.23099 0.15415
F31 -0.00118 0.00026 -0.00298
F32 -0.00173 0.00542 -0.00550
Ge1 0.00677 0.01452 0.00323
Ge2 0.00596 0.00082 0.00717
Sb1 -0.26659 -0.66076 -0.03649
Sb2 -0.00293 -0.00412 0.00896
Sb3 -0.00556 0.01457 -0.00602
Bi1 0.04442 -0.01473 0.00700
Bi2 -0.02832 0.05127 0.00620
Bi3 -0.00621 0.00269 -0.01697

Sb1 moved by -0.00607 -0.01372 -0.00016
F1 0.01651 -0.00879 -0.00166
F2 0.00281 0.00150 0.00474
F3 -0.01382 0.01276 -0.00870
F4 0.00045 0.00228 -0.00015
F5 -0.01999 -0.15056 -0.07305
F6 -0.00714 0.00634 0.00121
F7 -0.12084 -0.03763 0.01294
F8 0.00194 -0.01104 -0.00020
F9 -0.00632 -0.00971 0.00260
F10 0.00031 0.00806 0.00506
F11 -0.00785 -0.08216 0.06946
F12 0.00880 0.00977 0.00513
F13 -0.00323 -0.00198 0.00988
F14 0.00645 0.00070 0.00293
F15 -0.00110 0.00872 0.00324
F16 -0.00263 0.00336 -0.00287
F17 0.00179 -0.00592 0.00186
F18 -0.00189 -0.00374 0.00135
F19 0.00928 0.00011 0.00276
F20 -0.00864 0.00124 -0.00485
F21 -0.00448 -0.00402 -0.00353
F22 0.00226 0.00075 -0.00242
F23 -0.00185 0.05341 -0.02754
F24 -0.10257 -0.03806 0.01588
F25 -0.00534 -0.00133 0.00609
F26 -0.01116 0.00919 0.00023
F27 0.01933 -0.08806 0.12726
F28 -0.00587 -0.00570 -0.00149
F29 0.00185 0.00356 -0.00663
F30 -0.01758 -0.27100 -0.18195
F31 0.00194 -0.00026 0.00299
F32 0.00751 0.00094 -0.00284
Ge1 -0.00558 -0.05556 0.01778
Ge2 -0.00072 -0.00574 0.00022
Sb1 0.26835 0.69204 0.02822
Sb2 -0.01186 0.01591 -0.00190
Sb3 0.00994 -0.01697 -0.00273
Bi1 -0.04847 0.01421 0.00030
Bi2 0.03425 -0.04605 -0.01970
Bi3 0.01520 -0.00059 0.02007

Sb1 moved by 0.00635 0.00072 0.01357
F1 0.01546 -0.00899 -0.00328
F2 0.00217 0.00051 -0.00262
F3 -0.00730 0.00982 -0.00967
F4 -0.00486 0.00142 -0.00694
F5 0.02063 0.08179 0.07726
F6 -0.01845 -0.00438 -0.00089
F7 0.07561 0.00350 0.02090
F8 -0.00131 -0.01280 -0.00945
F9 -0.01980 0.00290 0.00048
F10 0.01562 0.00609 0.00508
F11 0.01354 -0.07546 0.12676
F12 0.00194 0.01093 0.00682
F13 -0.00385 -0.00093 -0.00262
F14 0.00496 0.00234 -0.00322
F15 -0.00148 0.00696 0.00027
F16 0.00232 0.00363 -0.00634
F17 0.00022 -0.00508 -0.00060
F18 -0.00875 -0.00161 -0.00581
F19 0.01105 -0.00886 0.01047
F20 -0.01381 -0.00694 -0.01288
F21 -0.00368 -0.00625 -0.00356
F22 0.00182 -0.00146 -0.00253
F23 -0.00119 0.03696 -0.01562
F24 0.07510 0.00833 0.01515
F25 -0.00112 -0.00560 -0.00618
F26 -0.00404 0.00106 0.01037
F27 0.07388 -0.14326 0.31863
F28 0.00249 0.00141 0.00526
F29 -0.00424 -0.00170 -0.00579
F30 0.01618 0.15799 0.14226
F31 0.00012 0.00049 -0.00109
F32 -0.00210 0.00114 -0.00307
Ge1 0.00279 -0.02335 0.01377
Ge2 -0.00206 -0.00170 0.02095
Sb1 -0.29474 -0.04207 -0.72713
Sb2 0.00778 0.01112 0.02966
Sb3 -0.00035 -0.00169 -0.01170
Bi1 0.04262 -0.00328 -0.01338
Bi2 -0.01562 0.02222 -0.00837
Bi3 0.02246 -0.01520 0.05863

Sb1 moved by -0.00635 -0.00072 -0.01357
F1 0.01228 -0.00725 0.00154
F2 0.00226 -0.00164 0.00720
F3 -0.01325 0.01235 -0.00890
F4 0.00944 0.00245 0.00269
F5 -0.01895 -0.06018 -0.06120
F6 -0.01307 0.00063 0.00201
F7 -0.06649 -0.00631 -0.02082
F8 0.00068 -0.01365 0.01101
F9 0.00979 -0.00858 0.00074
F10 0.00611 0.00227 0.00564
F11 -0.01437 0.09016 -0.14145
F12 0.00830 0.01139 0.00389
F13 -0.00298 -0.00129 0.01240
F14 0.00782 0.01042 0.01281
F15 -0.00175 -0.00125 0.01389
F16 -0.00983 0.00068 0.00458
F17 -0.00084 -0.00531 0.00455
F18 0.00455 0.00386 0.00983
F19 0.01160 -0.00646 0.00210
F20 -0.00305 -0.00376 -0.00320
F21 -0.00385 -0.01414 -0.00431
F22 0.00106 -0.00163 -0.00030
F23 -0.00533 0.03110 -0.02143
F24 -0.09072 -0.00827 -0.01652
F25 -0.00453 0.00124 0.00997
F26 -0.00496 0.00468 -0.00436
F27 -0.05938 0.13749 -0.29004
F28 -0.00038 -0.00788 -0.00754
F29 0.00157 -0.00594 -0.01209
F30 -0.01794 -0.20176 -0.17875
F31 0.00061 -0.00044 0.00114
F32 0.00795 0.00522 -0.00532
Ge1 -0.00151 -0.01813 0.00766
Ge2 0.00739 -0.00335 -0.01364
Sb1 0.29834 0.06044 0.73567
Sb2 -0.02289 0.00088 -0.02248
Sb3 0.00466 -0.00058 0.00270
Bi1 -0.04615 0.00253 0.02042
Bi2 0.02136 -0.01679 -0.00480
Bi3 -0.01355 0.01680 -0.05530

Sb2 moved by 0.01499 0.00041 -0.00011
F1 0.32242 -0.13712 -0.04937
F2 0.00315 -0.00556 0.00382
F3 -0.01711 0.01572 -0.01718
F4 0.00118 0.00493 -0.00003
F5 -0.00017 0.01209 0.00710
F6 -0.01356 0.00272 0.00214
F7 0.00683 -0.00020 -0.00309
F8 0.00261 -0.00702 -0.00116
F9 -0.00755 0.00040 0.00503
F10 0.00705 0.00334 0.00474
F11 0.00000 0.01060 -0.01284
F12 0.00400 0.01109 0.00506
F13 0.04013 0.03672 -0.06248
F14 0.08364 0.05471 0.04002
F15 -0.00512 0.00878 0.00633
F16 -0.00179 -0.00080 -0.00172
F17 -0.00281 -0.00751 0.00118
F18 0.19087 -0.07804 -0.02032
F19 0.01205 -0.00745 0.00667
F20 0.07444 0.05887 0.05225
F21 -0.00550 -0.00655 -0.00357
F22 -0.00403 -0.00181 0.00155
F23 -0.00763 0.03813 -0.01671
F24 -0.01356 -0.00108 0.00201
F25 -0.00619 -0.00865 0.00361
F26 -0.00335 0.00332 -0.00308
F27 0.00113 -0.00768 0.01833
F28 -0.00215 -0.00605 -0.00327
F29 -0.00188 -0.00236 -0.00901
F30 -0.00069 -0.02689 -0.02171
F31 0.00037 -0.00153 0.00182
F32 0.03559 0.01758 -0.02659
Ge1 0.01130 -0.03563 0.00870
Ge2 0.01053 0.00772 0.00305
Sb1 0.01396 0.01246 0.01063
Sb2 -0.71177 0.04891 0.08270
Sb3 0.01367 -0.00849 0.00445
Bi1 0.00019 0.00453 -0.00536
Bi2 -0.00175 0.02571 -0.00099
Bi3 -0.02850 -0.02791 -0.01272

Sb2 moved by -0.01499 -0.00041 0.00011
F1 -0.31743 0.13415 0.05245
F2 0.00132 0.00446 0.00082
F3 -0.00335 0.00637 -0.00124
F4 0.00350 -0.00108 -0.00422
F5 0.00115 0.01384 0.01012
F6 -0.01793 -0.00648 -0.00098
F7 0.00320 -0.00241 0.00211
F8 -0.00322 -0.01954 0.00275
F9 -0.00219 -0.00620 -0.00386
F10 0.01465 0.00498 0.00600
F11 -0.00083 0.01237 -0.01121
F12 0.00628 0.01124 0.00568
F13 -0.04830 -0.03949 0.07319
F14 -0.07077 -0.04422 -0.03189
F15 0.00190 -0.00320 0.00791
F16 -0.00579 0.00508 -0.00007
F17 0.00221 -0.00282 0.00275
F18 -0.18300 0.07070 0.02093
F19 0.01060 -0.00786 0.00591
F20 -0.09071 -0.06605 -0.06538
F21 -0.00204 -0.01400 -0.00439
F22 0.00689 -0.00131 -0.00433
F23 0.00113 0.02987 -0.02030
F24 -0.00306 0.00118 -0.00232
F25 0.00058 0.00434 0.00022
F26 -0.00563 0.00239 0.00912
F27 0.01642 -0.01101 0.03083
F28 0.00429 -0.00032 0.00101
F29 -0.00078 -0.00532 -0.00884
F30 0.00012 -0.02666 -0.01924
F31 0.00038 0.00159 -0.00181
F32 -0.02929 -0.01065 0.01741
Ge1 -0.01002 -0.00558 0.01260
Ge2 -0.00526 -0.01286 0.00427
Sb1 -0.01409 0.01604 -0.01018
Sb2 0.70759 -0.04185 -0.07841
Sb3 -0.00943 0.00638 -0.01355
Bi1 -0.00393 -0.00539 0.01253
Bi2 0.00757 -0.02078 -0.01249
Bi3 0.03731 0.03009 0.01613

Sb2 moved by 0.00607 0.01372 0.00016
F1 0.02116 0.02130 -0.00107
F2 0.00099 -0.02128 0.00810
F3 -0.01082 0.01364 -0.01035
F4 0.01302 -0.00149 -0.00077
F5 0.00290 0.00624 0.00541
F6 -0.00678 -0.00541 0.00060
F7 0.00912 0.00125 -0.00101
F8 0.00405 -0.02752 0.00448
F9 -0.00354 -0.00036 -0.00154
F10 0.00185 -0.00135 0.00536
F11 -0.00069 0.01271 -0.01856
F12 0.00599 0.01669 0.00635
F13 0.04324 0.12249 -0.16344
F14 0.10195 0.14242 0.08344
F15 -0.00158 -0.00591 0.01156
F16 -0.01163 -0.00527 -0.00070
F17 -0.00314 -0.00804 0.00063
F18 -0.01797 0.05035 0.00937
F19 0.01167 -0.00835 0.00451
F20 0.09302 0.12859 0.09603
F21 -0.00474 -0.02224 -0.01042
F22 -0.00297 -0.00219 0.00143
F23 -0.00331 0.03284 -0.01833
F24 -0.01447 0.00086 0.00112
F25 -0.00813 -0.01563 0.00648
F26 -0.00311 0.00156 -0.00441
F27 0.00562 -0.00531 0.02201
F28 -0.00781 -0.01246 -0.00802
F29 -0.00063 -0.00805 -0.00849
F30 -0.00044 -0.02239 -0.01976
F31 0.00155 -0.00621 0.00469
F32 0.02861 0.08872 -0.09639
Ge1 -0.00133 0.00033 0.00419
Ge2 0.01027 0.03060 -0.00406
Sb1 0.00519 0.00395 0.01047
Sb2 -0.23667 -0.62385 0.05309
Sb3 0.00576 -0.00049 0.00187
Bi1 0.00171 0.01284 -0.01404
Bi2 0.00829 0.06308 0.01447
Bi3 -0.03621 0.05330 0.02570

Sb2 moved by -0.00607 -0.01372 -0.00016
F1 0.00910 -0.03887 -0.00105
F2 0.00344 0.01979 -0.00343
F3 -0.00977 0.00855 -0.00827
F4 -0.00834 0.00528 -0.00348
F5 -0.00189 0.01956 0.01180
F6 -0.02468 0.00167 0.00053
F7 0.00085 -0.00392 0.00007
F8 -0.00480 0.00115 -0.00291
F9 -0.00624 -0.00552 0.00275
F10 0.01980 0.00971 0.00536
F11 -0.00014 0.01021 -0.00540
F12 0.00428 0.00562 0.00436
F13 -0.04960 -0.12290 0.16551
F14 -0.09539 -0.14181 -0.08343
F15 -0.00167 0.01162 0.00267
F16 0.00403 0.00953 -0.00104
F17 0.00257 -0.00237 0.00332
F18 0.01278 -0.04710 -0.00527
F19 0.01099 -0.00692 0.00801
F20 -0.10278 -0.12919 -0.10152
F21 -0.00280 0.00185 0.00252
F22 0.00582 -0.00087 -0.00424
F23 -0.00322 0.03528 -0.01869
F24 -0.00209 -0.00082 -0.00138
F25 0.00259 0.01128 -0.00269
F26 -0.00587 0.00422 0.01039
F27 0.01203 -0.01343 0.02738
F28 0.00990 0.00602 0.00570
F29 -0.00205 0.00040 -0.00940
F30 -0.00012 -0.03116 -0.02114
F31 -0.00078 0.00621 -0.00461
F32 -0.02298 -0.08435 0.09383
Ge1 0.00267 -0.04194 0.01721
Ge2 -0.00511 -0.03538 0.01114
Sb1 -0.00536 0.02481 -0.01038
Sb2 0.21861 0.63859 -0.04456
Sb3 -0.00143 -0.00190 -0.01075
Bi1 -0.00545 -0.01353 0.02128
Bi2 -0.00244 -0.05795 -0.02750
Bi3 0.04553 -0.05141 -0.02270

Sb2 moved by 0.00635 0.00072 0.01357
F1 0.09694 -0.04107 0.01393
F2 0.00340 -0.00249 0.01108
F3 -0.01979 0.01584 -0.01867
F4 0.00728 0.00277 -0.00027
F5 0.00115 0.01132 0.00637
F6 -0.01205 -0.00122 0.00236
F7 -0.00135 -0.00064 -0.00670
F8 -0.00060 -0.01030 0.00867
F9 0.00324 -0.00263 -0.00850
F10 0.00614 0.00251 0.00634
F11 -0.00074 0.01187 -0.02033
F12 0.00300 0.00548 -0.00382
F13 -0.03541 -0.11887 0.23047
F14 0.08461 0.08603 0.09173
F15 -0.00328 0.00266 0.01490
F16 -0.00678 -0.00131 -0.00130
F17 -0.00412 -0.00729 -0.00253
F18 0.04631 -0.01319 0.02787
F19 0.01153 -0.00743 0.00138
F20 0.08909 0.10155 0.11785
F21 -0.00492 -0.01149 -0.00830
F22 0.00133 -0.00084 -0.00391
F23 -0.00444 0.03461 -0.01714
F24 -0.00326 -0.00014 -0.00424
F25 -0.00445 -0.00665 0.01125
F26 -0.00343 0.00245 -0.00780
F27 0.00288 -0.00761 0.01958
F28 -0.00147 -0.00472 -0.00547
F29 -0.00180 -0.00272 -0.00912
F30 -0.00120 -0.03113 -0.02966
F31 -0.00194 0.00326 -0.00636
F32 -0.00576 -0.07721 0.14842
Ge1 0.00479 -0.02591 0.00235
Ge2 0.00976 0.00311 0.00062
Sb1 0.00985 0.01647 0.02883
Sb2 -0.24084 0.02383 -0.65876
Sb3 0.01269 -0.00216 0.02813
Bi1 -0.00742 -0.01503 0.04437
Bi2 0.00129 0.04069 -0.00228
Bi3 -0.03023 0.02761 -0.00134

Sb2 moved by -0.00635 -0.00072 -0.01357
F1 -0.06793 0.02457 -0.01458
F2 0.00104 0.00134 -0.00645
F3 -0.00051 0.00618 0.00023
F4 -0.00263 0.00106 -0.00401
F5 -0.00019 0.01460 0.01089
F6 -0.01943 -0.00252 -0.00118
F7 0.01127 -0.00193 0.00569
F8 -0.00005 -0.01624 -0.00707
F9 -0.01298 -0.00318 0.00963
F10 0.01554 0.00582 0.00442
F11 -0.00012 0.01115 -0.00369
F12 0.00731 0.01682 0.01446
F13 0.03320 0.12501 -0.23103
F14 -0.07511 -0.08142 -0.08605
F15 0.00004 0.00300 -0.00069
F16 -0.00080 0.00559 -0.00051
F17 0.00354 -0.00304 0.00640
F18 -0.05180 0.01588 -0.02427
F19 0.01112 -0.00790 0.01118
F20 -0.10013 -0.10185 -0.12707
F21 -0.00260 -0.00908 0.00032
F22 0.00163 -0.00226 0.00102
F23 -0.00209 0.03345 -0.01984
F24 -0.01336 0.00024 0.00401
F25 -0.00118 0.00226 -0.00743
F26 -0.00553 0.00320 0.01383
F27 0.01464 -0.01110 0.02979
F28 0.00363 -0.00165 0.00323
F29 -0.00088 -0.00491 -0.00870
F30 0.00061 -0.02235 -0.01111
F31 0.00267 -0.00322 0.00633
F32 0.00902 0.07681 -0.14812
Ge1 -0.00347 -0.01547 0.01887
Ge2 -0.00450 -0.00819 0.00684
Sb1 -0.00973 0.01198 -0.02880
Sb2 0.22107 -0.01588 0.66387
Sb3 -0.00867 0.00021 -0.03702
Bi1 0.00354 0.01401 -0.03707
Bi2 0.00454 -0.03554 -0.01132
Bi3 0.03926 -0.02547 0.00499

Sb3 moved by 0.01499 0.00041 -0.00011
F1 0.01142 -0.00761 -0.00433
F2 -0.00011 0.00004 0.00358
F3 0.19412 -0.11791 0.13373
F4 0.00094 0.00145 -0.00245
F5 0.00137 0.01364 0.00753
F6 -0.01418 -0.00027 -0.00339
F7 0.00727 0.00216 0.00051
F8 -0.00069 -0.01165 -0.00290
F9 -0.00716 -0.00741 0.00212
F10 0.01246 0.00338 0.00706
F11 -0.00046 0.01374 -0.01177
F12 0.06661 0.07451 0.03915
F13 -0.00905 -0.00156 0.00543
F14 0.00553 0.00552 0.00278
F15 0.00096 0.00399 0.00365
F16 -0.00577 0.00701 0.00169
F17 0.00035 -0.00353 0.00210
F18 -0.00435 -0.00089 0.00163
F19 0.12171 -0.06702 0.06485
F20 -0.00758 -0.00436 -0.00558
F21 0.05373 0.04116 0.00995
F22 0.22186 -0.00473 -0.18260
F23 -0.00630 0.03447 -0.02063
F24 -0.01267 -0.00080 -0.00006
F25 -0.00395 -0.00221 0.00410
F26 0.12626 0.00086 -0.09089
F27 0.00775 -0.00837 0.02638
F28 -0.00248 -0.01002 0.00037
F29 -0.00339 -0.00439 -0.01118
F30 -0.00680 -0.02152 -0.01708
F31 -0.00238 -0.00133 0.00124
F32 0.00303 0.00389 -0.00732
Ge1 0.00755 -0.02325 0.01774
Ge2 0.01170 -0.00738 0.00126
Sb1 0.01126 0.00125 -0.00741
Sb2 0.00391 0.00468 0.00985
Sb3 -0.74877 0.04104 0.01531
Bi1 0.00107 0.02265 0.00678
Bi2 -0.03213 0.01611 -0.01506
Bi3 -0.00264 0.01463 0.01386

Sb3 moved by -0.01499 -0.00041 0.00011
F1 0.01632 -0.00860 0.00260
F2 0.00455 -0.00120 0.00094
F3 -0.20735 0.13186 -0.14331
F4 0.00366 0.00237 -0.00183
F5 -0.00038 0.01225 0.00971
F6 -0.01736 -0.00350 0.00453
F7 0.00275 -0.00477 -0.00145
F8 0.00004 -0.01488 0.00450
F9 -0.00258 0.00160 -0.00095
F10 0.00931 0.00496 0.00370
F11 -0.00039 0.00928 -0.01225
F12 -0.05601 -0.05444 -0.02953
F13 0.00222 -0.00055 0.00427
F14 0.00723 0.00730 0.00686
F15 -0.00418 0.00169 0.01059
F16 -0.00176 -0.00276 -0.00352
F17 -0.00095 -0.00691 0.00179
F18 0.00002 0.00322 0.00234
F19 -0.10110 0.05557 -0.05670
F20 -0.00932 -0.00629 -0.01053
F21 -0.06141 -0.05955 -0.01711
F22 -0.22949 0.00206 0.19376
F23 -0.00019 0.03354 -0.01631
F24 -0.00394 0.00091 -0.00016
F25 -0.00168 -0.00216 -0.00036
F26 -0.13047 0.00576 0.08888
F27 0.00991 -0.01038 0.02308
F28 0.00462 0.00361 -0.00263
F29 0.00074 -0.00331 -0.00665
F30 0.00618 -0.03182 -0.02369
F31 0.00311 0.00129 -0.00125
F32 0.00274 0.00245 -0.00101
Ge1 -0.00627 -0.01806 0.00342
Ge2 -0.00645 0.00250 0.00625
Sb1 -0.01141 0.02709 0.00728
Sb2 -0.01880 0.00708 -0.00262
Sb3 0.75337 -0.03994 -0.03458
Bi1 -0.00483 -0.02324 0.00061
Bi2 0.03786 -0.01108 0.00198
Bi3 0.01173 -0.01298 -0.01067

Sb3 moved by 0.00607 0.01372 0.00016
F1 0.01429 -0.00726 -0.00095
F2 0.00165 0.00033 0.00474
F3 -0.04145 0.06724 -0.04363
F4 -0.00416 -0.00096 -0.00156
F5 0.00208 0.00642 0.00743
F6 -0.01406 -0.00150 0.00032
F7 0.01275 -0.00550 -0.00289
F8 0.00018 -0.01355 -0.00572
F9 -0.01375 -0.01363 0.00778
F10 0.00905 0.00477 0.00533
F11 0.00196 0.00322 -0.00576
F12 0.09020 0.19180 0.08609
F13 -0.00425 -0.00129 0.00698
F14 0.01071 -0.00221 0.00138
F15 0.00026 0.00304 -0.00281
F16 0.00268 0.00040 -0.00182
F17 0.00101 -0.01681 0.00714
F18 -0.00264 -0.00604 -0.00095
F19 -0.01399 0.05447 -0.03283
F20 -0.00688 -0.00102 -0.00678
F21 0.07889 0.15333 0.03610
F22 0.08453 0.02512 -0.07086
F23 -0.00439 0.03784 -0.02120
F24 -0.01399 -0.00427 -0.00086
F25 -0.00291 -0.00597 0.00576
F26 0.05534 0.03210 -0.04910
F27 0.00884 -0.00946 0.02405
F28 -0.01148 -0.01722 -0.00063
F29 0.00077 -0.00898 -0.01352
F30 -0.00096 -0.02721 -0.02128
F31 -0.00143 -0.00738 0.00372
F32 0.00352 0.00236 -0.00989
Ge1 0.00110 -0.02435 0.02166
Ge2 0.00356 0.01140 -0.00282
Sb1 -0.00349 0.02824 -0.00091
Sb2 -0.00956 0.00922 0.00826
Sb3 -0.24757 -0.59644 0.06120
Bi1 0.01329 0.06848 0.01187
Bi2 0.00128 0.01124 -0.03890
Bi3 -0.00099 0.06003 0.03588

Sb3 moved by -0.00607 -0.01372 -0.00016
F1 0.01345 -0.00898 -0.00074
F2 0.00278 -0.00145 -0.00014
F3 0.02010 -0.04330 0.02405
F4 0.00876 0.00481 -0.00272
F5 -0.00108 0.01942 0.00982
F6 -0.01742 -0.00224 0.00080
F7 -0.00285 0.00286 0.00198
F8 -0.00084 -0.01296 0.00727
F9 0.00401 0.00785 -0.00658
F10 0.01265 0.00359 0.00543
F11 -0.00277 0.01968 -0.01820
F12 -0.08740 -0.18782 -0.08556
F13 -0.00258 -0.00089 0.00285
F14 0.00204 0.01495 0.00826
F15 -0.00347 0.00265 0.01695
F16 -0.01022 0.00394 0.00002
F17 -0.00165 0.00655 -0.00331
F18 -0.00166 0.00831 0.00491
F19 0.03624 -0.07044 0.04517
F20 -0.01002 -0.00959 -0.00927
F21 -0.07961 -0.15630 -0.03733
F22 -0.08121 -0.02680 0.06818
F23 -0.00211 0.03022 -0.01582
F24 -0.00255 0.00433 0.00064
F25 -0.00273 0.00160 -0.00199
F26 -0.06398 -0.02709 0.05405
F27 0.00882 -0.00933 0.02537
F28 0.01353 0.01075 -0.00152
F29 -0.00345 0.00134 -0.00432
F30 0.00043 -0.02636 -0.01961
F31 0.00213 0.00742 -0.00372
F32 0.00224 0.00396 0.00162
Ge1 0.00021 -0.01709 -0.00032
Ge2 0.00177 -0.01652 0.01033
Sb1 0.00332 0.00056 0.00091
Sb2 -0.00539 0.00275 -0.00126
Sb3 0.25303 0.59320 -0.06461
Bi1 -0.01696 -0.06926 -0.00466
Bi2 0.00444 -0.00636 0.02548
Bi3 0.00999 -0.05799 -0.03236

Sb3 moved by 0.00635 0.00072 0.01357
F1 0.00839 -0.00719 -0.00762
F2 0.00133 -0.00026 -0.00794
F3 0.20314 -0.13543 0.17797
F4 -0.00220 0.00164 -0.00335
F5 -0.00026 0.01845 0.00929
F6 -0.02490 -0.00110 -0.00671
F7 0.00904 -0.00203 0.00038
F8 -0.00020 -0.01268 -0.00758
F9 -0.01104 -0.00711 0.00882
F10 0.02216 0.00453 0.00063
F11 0.00098 0.01003 -0.00538
F12 0.06613 0.11378 0.08872
F13 -0.00623 0.00007 0.00023
F14 0.00611 0.00577 0.00131
F15 -0.00116 -0.00352 -0.01017
F16 0.00057 0.00133 -0.00145
F17 0.00111 -0.00214 0.00406
F18 -0.00196 -0.00150 -0.00207
F19 0.13050 -0.09623 0.13209
F20 -0.01058 -0.01211 -0.01823
F21 0.04130 0.05073 0.03837
F22 -0.07278 -0.00038 0.10781
F23 -0.00544 0.03499 -0.02439
F24 -0.01160 -0.00062 0.00013
F25 -0.00268 0.00329 -0.00874
F26 -0.04872 -0.00080 0.09352
F27 0.00906 -0.00857 0.02258
F28 0.00182 -0.00105 0.00222
F29 -0.00263 -0.00349 -0.01217
F30 -0.00180 -0.02609 -0.01613
F31 0.00018 -0.00174 0.00540
F32 0.00251 0.00356 -0.01138
Ge1 0.00568 -0.02229 0.04187
Ge2 0.00386 -0.00613 0.01094
Sb1 0.00016 0.00993 -0.00820
Sb2 0.00551 0.00773 0.03483
Sb3 -0.30110 0.05780 -0.69243
Bi1 0.00084 0.02372 -0.00587
Bi2 -0.01797 -0.02826 0.05309
Bi3 0.00285 0.03340 0.01554

Sb3 moved by -0.00635 -0.00072 -0.01357
F1 0.01922 -0.00897 0.00589
F2 0.00310 -0.00091 0.01259
F3 -0.21016 0.14619 -0.18818
F4 0.00681 0.00217 -0.00089
F5 0.00127 0.00736 0.00790
F6 -0.00660 -0.00270 0.00785
F7 0.00094 -0.00062 -0.00136
F8 -0.00045 -0.01391 0.00918
F9 0.00128 0.00126 -0.00762
F10 -0.00045 0.00380 0.01008
F11 -0.00181 0.01294 -0.01861
F12 -0.05787 -0.09831 -0.07965
F13 -0.00067 -0.00222 0.00963
F14 0.00663 0.00704 0.00837
F15 -0.00204 0.00899 0.02418
F16 -0.00812 0.00299 -0.00030
F17 -0.00171 -0.00825 -0.00014
F18 -0.00238 0.00381 0.00607
F19 -0.11586 0.09017 -0.12774
F20 -0.00635 0.00152 0.00226
F21 -0.04781 -0.06726 -0.04590
F22 0.07362 -0.00276 -0.11112
F23 -0.00101 0.03305 -0.01263
F24 -0.00497 0.00071 -0.00040
F25 -0.00296 -0.00770 0.01260
F26 0.04222 0.00697 -0.08895
F27 0.00860 -0.01019 0.02680
F28 0.00024 -0.00537 -0.00460
F29 0.00000 -0.00423 -0.00574
F30 0.00126 -0.02744 -0.02475
F31 0.00056 0.00178 -0.00538
F32 0.00325 0.00284 0.00306
Ge1 -0.00450 -0.01893 -0.02034
Ge2 0.00145 0.00116 -0.00367
Sb1 -0.00035 0.01874 0.00838
Sb2 -0.02022 0.00395 -0.02794
Sb3 0.30020 -0.05547 0.68682
Bi1 -0.00463 -0.02444 0.01338
Bi2 0.02408 0.03375 -0.06652
Bi3 0.00622 -0.03151 -0.01260

Bi1 moved by 0.01499 0.00041 -0.00011
F1 0.01487 -0.00896 -0.00067
F2 0.00233 0.00079 -0.00571
F3 -0.00953 0.00765 -0.00906
F4 0.01157 0.00040 -0.00168
F5 -0.01235 0.01517 0.00908
F6 -0.02640 -0.00080 0.00295
F7 -0.01016 0.00037 0.00091
F8 0.00078 -0.01510 0.01453
F9 0.04285 -0.01998 -0.03972
F10 0.01948 0.00330 0.00491
F11 -0.01624 0.01334 -0.01458
F12 0.00970 0.00342 0.00316
F13 -0.00400 -0.00073 0.00524
F14 0.00427 0.00851 0.00628
F15 -0.00106 0.00060 0.01123
F16 -0.01309 0.00355 -0.00445
F17 0.00461 0.00328 -0.01382
F18 -0.00418 0.00276 0.00555
F19 0.00881 -0.00897 0.00680
F20 -0.00865 -0.00974 -0.00886
F21 -0.00644 -0.01636 -0.00311
F22 0.00131 -0.00225 -0.00195
F23 -0.00374 0.03987 -0.01626
F24 -0.02741 0.00077 0.00067
F25 -0.00393 -0.00088 -0.00666
F26 -0.00565 -0.00180 0.00446
F27 -0.00102 -0.00998 0.02654
F28 0.04226 0.02577 -0.00109
F29 0.00670 0.00458 0.00865
F30 -0.01078 -0.02688 -0.02037
F31 0.01184 -0.00196 -0.00480
F32 0.00626 -0.00156 0.00491
Ge1 -0.00164 -0.03612 -0.02132
Ge2 -0.00057 -0.01921 0.03975
Sb1 0.11440 0.01428 -0.00450
Sb2 -0.00537 0.00952 -0.00442
Sb3 0.00514 0.01588 -0.00299
Bi1 -0.19437 -0.03596 0.04491
Bi2 0.02728 0.02651 0.02284
Bi3 0.03211 0.01693 -0.03738

Bi1 moved by -0.01499 -0.00041 0.00011
F1 0.01282 -0.00724 -0.00105
F2 0.00213 -0.00194 0.01041
F3 -0.01098 0.01452 -0.00954
F4 -0.00705 0.00346 -0.00253
F5 0.01327 0.01081 0.00825
F6 -0.00507 -0.00294 -0.00179
F7 0.02119 -0.00237 -0.00213
F8 -0.00140 -0.01139 -0.01299
F9 -0.05575 0.01484 0.04513
F10 0.00218 0.00503 0.00584
F11 0.01535 0.00965 -0.00957
F12 0.00071 0.01911 0.00759
F13 -0.00285 -0.00146 0.00458
F14 0.00849 0.00423 0.00330
F15 -0.00217 0.00506 0.00299
F16 0.00564 0.00078 0.00263
F17 -0.00497 -0.01357 0.01787
F18 -0.00010 -0.00050 -0.00159
F19 0.01382 -0.00625 0.00572
F20 -0.00821 -0.00084 -0.00717
F21 -0.00108 -0.00401 -0.00482
F22 0.00160 -0.00079 -0.00088
F23 -0.00277 0.02813 -0.02074
F24 0.00986 -0.00028 -0.00126
F25 -0.00170 -0.00351 0.01054
F26 -0.00329 0.00753 0.00151
F27 0.01864 -0.00884 0.02294
F28 -0.04331 -0.03564 -0.00290
F29 -0.00905 -0.01263 -0.02675
F30 0.01020 -0.02675 -0.02053
F31 -0.01094 0.00194 0.00519
F32 -0.00041 0.00801 -0.01335
Ge1 0.00289 -0.00522 0.04264
Ge2 0.00555 0.01401 -0.03273
Sb1 -0.11423 0.01474 0.00428
Sb2 -0.00957 0.00229 0.01161
Sb3 -0.00106 -0.01839 -0.00593
Bi1 0.19592 0.03693 -0.03942
Bi2 -0.02134 -0.02151 -0.03633
Bi3 -0.02297 -0.01504 0.04098

Bi1 moved by 0.00607 0.01372 0.00016
F1 0.01524 -0.01124 0.00052
F2 0.00351 -0.00171 0.00269
F3 -0.01381 0.00501 -0.01236
F4 0.00094 0.00609 0.00069
F5 -0.00844 0.02609 0.01238
F6 -0.01822 -0.00299 -0.00121
F7 -0.00566 0.00541 0.00141
F8 0.00029 -0.00701 -0.00641
F9 0.01123 0.00896 -0.01234
F10 0.01164 -0.00026 0.00012
F11 -0.00840 0.01887 -0.01830
F12 -0.00337 -0.01074 -0.00479
F13 -0.00383 -0.00260 0.00536
F14 0.00499 0.01046 0.00807
F15 -0.00128 0.00255 0.00434
F16 -0.00050 0.00640 -0.00046
F17 0.00084 0.02015 -0.01327
F18 -0.00433 0.00428 0.00566
F19 0.01090 -0.01823 0.01171
F20 -0.00999 -0.01585 -0.00924
F21 -0.00910 -0.01926 -0.00290
F22 0.00279 -0.00815 -0.00568
F23 -0.00173 0.02644 -0.01865
F24 -0.00423 0.00940 -0.00090
F25 -0.00408 0.00136 -0.00456
F26 -0.01067 -0.00955 0.00991
F27 0.00512 -0.01101 0.02894
F28 0.04127 0.04285 0.00129
F29 -0.00094 0.00972 -0.01515
F30 -0.00423 -0.02981 -0.02199
F31 0.01069 0.03187 0.00723
F32 0.00253 -0.00037 0.00895
Ge1 -0.00903 -0.00526 0.03634
Ge2 -0.01269 -0.04394 -0.01219
Sb1 0.04740 -0.00026 -0.00450
Sb2 -0.00266 0.01857 -0.01611
Sb3 0.02270 0.06572 0.00811
Bi1 -0.10795 -0.14660 0.01039
Bi2 0.03664 0.03320 0.02033
Bi3 0.01643 -0.00851 -0.00342

Bi1 moved by -0.00607 -0.01372 -0.00016
F1 0.01247 -0.00496 -0.00223
F2 0.00095 0.00053 0.00200
F3 -0.00680 0.01713 -0.00632
F4 0.00365 -0.00229 -0.00489
F5 0.00942 -0.00031 0.00484
F6 -0.01320 -0.00077 0.00238
F7 0.01631 -0.00766 -0.00252
F8 -0.00094 -0.01953 0.00800
F9 -0.02113 -0.01479 0.01377
F10 0.00999 0.00861 0.01068
F11 0.00747 0.00407 -0.00574
F12 0.01355 0.03359 0.01542
F13 -0.00303 0.00044 0.00447
F14 0.00777 0.00233 0.00157
F15 -0.00195 0.00306 0.00989
F16 -0.00702 -0.00212 -0.00132
F17 -0.00128 -0.03035 0.01735
F18 -0.00001 -0.00198 -0.00167
F19 0.01176 0.00284 0.00087
F20 -0.00688 0.00527 -0.00674
F21 0.00162 -0.00124 -0.00512
F22 0.00014 0.00502 0.00275
F23 -0.00478 0.04157 -0.01836
F24 -0.01267 -0.00934 0.00063
F25 -0.00154 -0.00579 0.00846
F26 0.00170 0.01521 -0.00387
F27 0.01245 -0.00774 0.02046
F28 -0.04474 -0.05408 -0.00624
F29 -0.00124 -0.01822 -0.00320
F30 0.00359 -0.02367 -0.01886
F31 -0.00958 -0.03283 -0.00622
F32 0.00329 0.00683 -0.01731
Ge1 0.01042 -0.03602 -0.01504
Ge2 0.01782 0.03906 0.01928
Sb1 -0.04660 0.02899 0.00450
Sb2 -0.01222 -0.00679 0.02302
Sb3 -0.01828 -0.06718 -0.01656
Bi1 0.10769 0.15034 -0.00064
Bi2 -0.03102 -0.02801 -0.03406
Bi3 -0.00714 0.01078 0.00657

Bi1 moved by 0.00635 0.00072 0.01357
F1 0.01177 -0.00528 -0.00536
F2 0.00083 0.00533 -0.01405
F3 -0.01087 0.00770 -0.00842
F4 0.01259 0.00426 -0.01261
F5 -0.00562 0.01276 0.00851
F6 -0.01750 -0.00193 -0.00181
F7 0.00233 0.00040 0.00468
F8 0.00260 -0.01429 -0.01161
F9 -0.02567 0.00874 0.03763
F10 0.01163 0.00132 0.00111
F11 -0.00289 0.00857 -0.00280
F12 0.00508 0.00442 0.00943
F13 -0.00275 -0.00007 0.00170
F14 0.00509 0.00046 -0.00328
F15 -0.00130 0.00440 -0.00027
F16 -0.01566 0.00560 -0.00625
F17 -0.00449 0.00713 -0.01327
F18 0.00259 -0.00275 -0.00536
F19 0.01089 -0.01064 0.01049
F20 -0.00657 -0.00250 -0.01053
F21 -0.00301 -0.00999 -0.00114
F22 0.00113 -0.00267 -0.00110
F23 -0.00287 0.03323 -0.01958
F24 -0.02455 -0.00064 0.00978
F25 -0.00704 0.00001 -0.01714
F26 -0.00735 -0.00122 0.00824
F27 0.00391 -0.00885 0.02401
F28 0.03009 0.02204 0.01299
F29 0.00357 -0.00497 -0.00681
F30 -0.00481 -0.02495 -0.01610
F31 0.00299 -0.01371 0.00818
F32 0.00834 0.01204 -0.01613
Ge1 -0.00759 -0.01108 0.02776
Ge2 0.02523 -0.03650 0.08573
Sb1 0.05109 0.01589 -0.02035
Sb2 -0.01370 -0.00671 0.04439
Sb3 0.00668 0.01569 -0.01465
Bi1 -0.04680 -0.02882 -0.13752
Bi2 0.02681 0.02191 0.02489
Bi3 -0.01421 -0.00432 0.02662

Bi1 moved by -0.00635 -0.00072 -0.01357
F1 0.01595 -0.01097 0.00366
F2 0.00362 -0.00642 0.01863
F3 -0.00966 0.01444 -0.01013
F4 -0.00785 -0.00037 0.00830
F5 0.00670 0.01303 0.00866
F6 -0.01394 -0.00182 0.00292
F7 0.00797 -0.00293 -0.00571
F8 -0.00332 -0.01211 0.01317
F9 0.01472 -0.01447 -0.03589
F10 0.01001 0.00706 0.00960
F11 0.00206 0.01434 -0.02112
F12 0.00528 0.01807 0.00140
F13 -0.00411 -0.00212 0.00816
F14 0.00761 0.01227 0.01292
F15 -0.00193 0.00128 0.01447
F16 0.00799 -0.00121 0.00443
F17 0.00428 -0.01707 0.01800
F18 -0.00692 0.00501 0.00935
F19 0.01177 -0.00462 0.00204
F20 -0.01035 -0.00816 -0.00553
F21 -0.00453 -0.01042 -0.00675
F22 0.00176 -0.00038 -0.00170
F23 -0.00364 0.03478 -0.01747
F24 0.00745 0.00098 -0.01034
F25 0.00143 -0.00430 0.02088
F26 -0.00161 0.00699 -0.00228
F27 0.01377 -0.00990 0.02533
F28 -0.03049 -0.03102 -0.01604
F29 -0.00625 -0.00283 -0.01130
F30 0.00430 -0.02857 -0.02476
F31 -0.00177 0.01245 -0.00673
F32 -0.00262 -0.00545 0.00725
Ge1 0.00896 -0.03032 -0.00605
Ge2 -0.01979 0.03052 -0.07755
Sb1 -0.05179 0.01283 0.02052
Sb2 -0.00105 0.01888 -0.03765
Sb3 -0.00254 -0.01807 0.00558
Bi1 0.04621 0.03118 0.14333
Bi2 -0.02106 -0.01686 -0.03804
Bi3 0.02336 0.00629 -0.02358

Bi2 moved by 0.01499 0.00041 -0.00011
F1 0.01554 -0.01243 -0.00237
F2 0.01329 0.00516 -0.00389
F3 -0.00991 0.01190 -0.01163
F4 0.00451 0.00442 -0.00803
F5 0.01077 0.02691 0.01752
F6 -0.01900 -0.00241 0.00933
F7 -0.00328 -0.00028 0.00256
F8 -0.01567 -0.01520 0.00227
F9 -0.00294 -0.00409 -0.00340
F10 0.03714 -0.00550 -0.01358
F11 0.00142 0.01195 -0.00568
F12 0.00748 0.00560 0.00537
F13 -0.00289 -0.00162 0.00460
F14 0.00575 0.00482 0.00478
F15 -0.01806 0.00151 0.00750
F16 -0.00335 0.00254 0.00185
F17 0.00002 -0.00521 0.00088
F18 -0.00305 0.00095 0.00191
F19 0.02922 -0.01962 0.02016
F20 -0.00077 -0.00843 -0.00847
F21 0.00090 -0.00826 -0.00346
F22 0.00116 -0.00312 0.00352
F23 -0.02263 0.03388 -0.01916
F24 0.00006 -0.00139 0.00102
F25 0.01269 0.00510 0.00497
F26 0.01626 0.00178 -0.00432
F27 0.00767 -0.00335 0.02305
F28 0.01520 0.00024 0.00924
F29 -0.01877 -0.00404 -0.00836
F30 -0.00065 -0.02513 -0.02014
F31 -0.00086 0.00076 -0.00453
F32 0.00239 0.00057 -0.00208
Ge1 0.15596 -0.01159 0.01105
Ge2 -0.01479 -0.01290 0.00378
Sb1 -0.00445 -0.01640 -0.01610
Sb2 -0.01163 0.01547 0.00441
Sb3 -0.03274 0.01325 -0.01357
Bi1 0.02214 0.02646 0.01783
Bi2 -0.18633 -0.01383 -0.00979
Bi3 0.01219 0.00154 0.00096

Bi2 moved by -0.01499 -0.00041 0.00011
F1 0.01209 -0.00373 0.00069
F2 -0.00895 -0.00614 0.00830
F3 -0.01066 0.01028 -0.00693
F4 -0.00014 -0.00060 0.00385
F5 -0.01015 -0.00059 -0.00016
F6 -0.01627 -0.00156 -0.00894
F7 0.01325 -0.00237 -0.00351
F8 0.01503 -0.01141 -0.00056
F9 -0.00683 -0.00176 0.00461
F10 -0.00910 0.01312 0.02264
F11 -0.00224 0.01099 -0.01826
F12 0.00275 0.01669 0.00531
F13 -0.00398 -0.00059 0.00521
F14 0.00704 0.00791 0.00486
F15 0.01488 0.00413 0.00682
F16 -0.00401 0.00175 -0.00369
F17 -0.00065 -0.00517 0.00295
F18 -0.00125 0.00123 0.00202
F19 -0.00707 0.00427 -0.00736
F20 -0.01626 -0.00245 -0.00774
F21 -0.00845 -0.01210 -0.00440
F22 0.00174 0.00006 -0.00636
F23 0.01617 0.03426 -0.01785
F24 -0.01662 0.00148 -0.00126
F25 -0.01835 -0.00938 -0.00145
F26 -0.02522 0.00376 0.01065
F27 0.00999 -0.01536 0.02634
F28 -0.01199 -0.00538 -0.01012
F29 0.01616 -0.00377 -0.00964
F30 0.00010 -0.02839 -0.02076
F31 0.00156 -0.00069 0.00440
F32 0.00335 0.00570 -0.00621
Ge1 -0.15500 -0.02985 0.01010
Ge2 0.02023 0.00767 0.00421
Sb1 0.00432 0.04505 0.01619
Sb2 -0.00300 -0.00333 0.00274
Sb3 0.03730 -0.01557 0.00451
Bi1 -0.02609 -0.02721 -0.01028
Bi2 0.18949 0.01851 -0.00302
Bi3 -0.00317 0.00054 0.00205

Bi2 moved by 0.00607 0.01372 0.00016
F1 0.00911 -0.01458 -0.00368
F2 0.00852 0.02598 -0.00418
F3 -0.00968 0.00894 -0.00639
F4 0.00966 0.00667 -0.00106
F5 -0.00034 0.01647 0.00500
F6 -0.02065 0.00295 0.00553
F7 0.00565 -0.00641 -0.00060
F8 -0.00693 -0.00990 0.00017
F9 -0.00276 -0.00453 -0.00455
F10 0.02022 0.00910 0.00105
F11 0.00031 0.01047 -0.01861
F12 0.00293 -0.00167 0.00611
F13 -0.00418 -0.00380 -0.00065
F14 0.00379 -0.00068 0.00296
F15 -0.00809 0.00539 0.00469
F16 -0.00652 0.00699 0.00364
F17 0.00062 -0.00739 0.00662
F18 0.00010 -0.00719 -0.00151
F19 0.01709 -0.00667 0.01560
F20 -0.01698 -0.01789 -0.02251
F21 -0.00028 0.00037 0.00029
F22 0.00115 -0.00223 0.00190
F23 -0.01146 0.03474 -0.01854
F24 -0.00767 -0.00780 -0.00243
F25 0.01261 0.03261 0.01415
F26 -0.00659 0.00934 0.01027
F27 0.01221 -0.01641 0.02731
F28 0.01390 0.01664 0.01930
F29 -0.01098 0.00175 -0.00412
F30 0.00107 -0.03156 -0.02243
F31 -0.00135 0.00337 -0.00468
F32 -0.00161 -0.00935 0.00366
Ge1 0.06335 -0.03018 0.00730
Ge2 -0.01276 -0.04033 -0.03297
Sb1 -0.01464 0.05553 0.01608
Sb2 0.01063 0.06047 0.02968
Sb3 -0.00018 0.00819 -0.04383
Bi1 0.02957 0.03141 0.01812
Bi2 -0.08522 -0.12596 -0.01457
Bi3 0.00638 -0.00286 0.00789

Bi2 moved by -0.00607 -0.01372 -0.00016
F1 0.01866 -0.00158 0.00204
F2 -0.00410 -0.02699 0.00850
F3 -0.01088 0.01322 -0.01218
F4 -0.00512 -0.00277 -0.00322
F5 0.00085 0.01034 0.01255
F6 -0.01156 -0.00660 -0.00447
F7 0.00427 0.00379 -0.00035
F8 0.00627 -0.01650 0.00135
F9 -0.00697 -0.00129 0.00570
F10 0.00203 -0.00083 0.00970
F11 -0.00112 0.01249 -0.00537
F12 0.00731 0.02391 0.00451
F13 -0.00267 0.00161 0.01056
F14 0.00896 0.01348 0.00673
F15 0.00490 0.00031 0.00941
F16 -0.00094 -0.00263 -0.00543
F17 -0.00122 -0.00297 -0.00274
F18 -0.00443 0.00952 0.00552
F19 0.00534 -0.00878 -0.00281
F20 0.00028 0.00633 0.00630
F21 -0.00724 -0.02074 -0.00818
F22 0.00176 -0.00087 -0.00475
F23 0.00503 0.03322 -0.01843
F24 -0.00883 0.00783 0.00212
F25 -0.01781 -0.03517 -0.01166
F26 -0.00234 -0.00396 -0.00388
F27 0.00543 -0.00231 0.02205
F28 -0.00984 -0.02130 -0.01909
F29 0.00829 -0.00933 -0.01366
F30 -0.00162 -0.02199 -0.01847
F31 0.00205 -0.00326 0.00457
F32 0.00736 0.01574 -0.01196
Ge1 -0.06242 -0.01130 0.01395
Ge2 0.01790 0.03476 0.04035
Sb1 0.01428 -0.02683 -0.01592
Sb2 -0.02565 -0.04913 -0.02322
Sb3 0.00457 -0.01029 0.03502
Bi1 -0.03313 -0.03229 -0.01049
Bi2 0.08968 0.12857 -0.00015
Bi3 0.00270 0.00460 -0.00454

Bi2 moved by 0.00635 0.00072 0.01357
F1 0.01243 -0.01233 -0.00163
F2 0.00661 0.02379 0.01249
F3 -0.01220 0.01481 -0.01739
F4 -0.01403 0.00854 -0.01088
F5 0.00469 0.01466 0.01664
F6 -0.01594 -0.00100 0.01282
F7 -0.00038 -0.00189 0.00168
F8 -0.00612 -0.01214 0.00024
F9 -0.00148 -0.00248 -0.01026
F10 0.01190 0.00369 0.01231
F11 0.00073 0.01124 -0.01629
F12 0.00870 0.01632 0.00355
F13 -0.00380 -0.00495 0.00182
F14 0.00781 0.00567 0.00368
F15 -0.00838 0.00270 0.00415
F16 0.00918 0.00542 -0.00978
F17 -0.00274 0.00064 -0.01099
F18 -0.00179 -0.00109 0.00124
F19 0.01503 -0.00447 0.00729
F20 -0.00826 -0.01328 -0.00571
F21 -0.00321 -0.01822 -0.01741
F22 0.00533 -0.00107 -0.00819
F23 -0.01050 0.03011 -0.01408
F24 -0.00459 -0.00450 0.00122
F25 0.00042 -0.00309 0.00936
F26 0.01258 0.00419 -0.00256
F27 0.00905 -0.00994 0.02851
F28 0.00783 0.00213 0.02721
F29 -0.01147 0.00069 -0.00043
F30 -0.00151 -0.02570 -0.02045
F31 -0.00635 0.00450 -0.02021
F32 0.00156 -0.00195 0.00312
Ge1 0.06211 -0.01790 -0.00578
Ge2 0.00232 -0.05230 0.08360
Sb1 -0.00486 0.01726 -0.00749
Sb2 -0.00367 0.03069 0.00639
Sb3 -0.01891 -0.02491 0.05501
Bi1 0.03592 0.02694 0.02829
Bi2 -0.08197 -0.01358 -0.16749
Bi3 0.00797 0.00279 0.02638

Bi2 moved by -0.00635 -0.00072 -0.01357
F1 0.01526 -0.00384 -0.00011
F2 -0.00236 -0.02571 -0.01098
F3 -0.00835 0.00740 -0.00122
F4 0.01874 -0.00484 0.00671
F5 -0.00366 0.01140 0.00073
F6 -0.01693 -0.00283 -0.01173
F7 0.01026 -0.00074 -0.00258
F8 0.00551 -0.01429 0.00124
F9 -0.00827 -0.00339 0.01148
F10 0.00998 0.00472 -0.00148
F11 -0.00152 0.01166 -0.00758
F12 0.00160 0.00599 0.00715
F13 -0.00306 0.00284 0.00796
F14 0.00497 0.00706 0.00592
F15 0.00522 0.00299 0.00989
F16 -0.01678 -0.00119 0.00800
F17 0.00210 -0.01106 0.01485
F18 -0.00252 0.00331 0.00268
F19 0.00751 -0.01104 0.00578
F20 -0.00873 0.00240 -0.01059
F21 -0.00424 -0.00215 0.00940
F22 -0.00242 -0.00199 0.00537
F23 0.00404 0.03791 -0.02288
F24 -0.01190 0.00454 -0.00143
F25 -0.00601 -0.00083 -0.00643
F26 -0.02099 0.00088 0.00934
F27 0.00860 -0.00877 0.02090
F28 -0.00316 -0.00582 -0.02656
F29 0.00875 -0.00828 -0.01731
F30 0.00094 -0.02782 -0.02041
F31 0.00707 -0.00452 0.02027
F32 0.00419 0.00825 -0.01140
Ge1 -0.06133 -0.02360 0.02703
Ge2 0.00328 0.04827 -0.07683
Sb1 0.00465 0.01112 0.00719
Sb2 -0.01106 -0.01883 0.00092
Sb3 0.02266 0.02230 -0.06360
Bi1 -0.03942 -0.02750 -0.02094
Bi2 0.08648 0.01679 0.15416
Bi3 0.00088 -0.00080 -0.02291

Bi3 moved by 0.01499 0.00041 -0.00011
F1 0.01266 -0.00326 0.00159
F2 -0.01239 0.00267 0.00350
F3 -0.01134 0.01272 -0.01034
F4 0.00935 0.00361 0.01715
F5 0.00062 0.01043 0.00366
F6 -0.01207 0.00003 -0.00229
F7 -0.00180 -0.00209 -0.00167
F8 0.01055 -0.01790 0.00388
F9 0.01279 0.01615 -0.00582
F10 0.00907 0.00294 0.00864
F11 0.00822 0.01831 -0.01888
F12 0.00379 0.00766 0.00498
F13 0.00041 0.00223 0.00495
F14 0.02852 0.01940 0.01557
F15 0.01003 -0.00047 0.00930
F16 -0.03043 0.00882 0.00517
F17 -0.01705 -0.00480 0.00357
F18 0.01975 -0.00363 0.00014
F19 0.01335 -0.00878 0.00645
F20 -0.00730 -0.00537 -0.00799
F21 0.00694 -0.00843 -0.00583
F22 0.00380 -0.00397 -0.00361
F23 -0.00249 0.03471 -0.01789
F24 -0.00221 -0.00057 0.00151
F25 -0.01814 -0.00303 0.00223
F26 -0.00468 0.00348 0.00378
F27 0.00867 -0.00965 0.02334
F28 0.00320 -0.00077 0.00333
F29 -0.00291 -0.00049 -0.00390
F30 0.00020 -0.02413 -0.02195
F31 -0.01505 0.00134 0.00318
F32 0.00522 0.00261 0.00296
Ge1 -0.01371 -0.01598 0.00309
Ge2 0.13525 -0.01410 -0.01751
Sb1 -0.00354 0.00415 0.02117
Sb2 -0.04025 -0.02256 -0.01706
Sb3 -0.00460 -0.00246 -0.00207
Bi1 0.02609 0.00026 -0.03081
Bi2 0.01068 0.00093 -0.00630
Bi3 -0.13920 -0.00003 0.02076

Bi3 moved by -0.01499 -0.00041 0.00011
F1 0.01508 -0.01298 -0.00331
F2 0.01684 -0.00371 0.00096
F3 -0.00921 0.00938 -0.00825
F4 -0.00023 0.00013 -0.02012
F5 0.00040 0.01535 0.01350
F6 -0.01918 -0.00376 0.00344
F7 0.01171 -0.00056 0.00074
F8 -0.01123 -0.00874 -0.00228
F9 -0.02121 -0.02085 0.00536
F10 0.01238 0.00540 0.00211
F11 -0.00917 0.00479 -0.00547
F12 0.00647 0.01460 0.00571
F13 -0.00728 -0.00437 0.00486
F14 -0.01669 -0.00595 -0.00575
F15 -0.01330 0.00598 0.00523
F16 0.02150 -0.00506 -0.00720
F17 0.01650 -0.00567 0.00043
F18 -0.02408 0.00616 0.00393
F19 0.00927 -0.00651 0.00604
F20 -0.00961 -0.00517 -0.00804
F21 -0.01459 -0.01230 -0.00225
F22 -0.00098 0.00089 0.00077
F23 -0.00401 0.03333 -0.01905
F24 -0.01431 0.00062 -0.00176
F25 0.01258 -0.00133 0.00140
F26 -0.00430 0.00225 0.00211
F27 0.00899 -0.00913 0.02607
F28 -0.00107 -0.00560 -0.00562
F29 0.00022 -0.00714 -0.01378
F30 -0.00077 -0.02940 -0.01894
F31 0.01577 -0.00131 -0.00299
F32 0.00051 0.00373 -0.01123
Ge1 0.01497 -0.02511 0.01753
Ge2 -0.13008 0.00902 0.02503
Sb1 0.00341 0.02455 -0.02104
Sb2 0.02568 0.03441 0.02419
Sb3 0.00908 0.00059 -0.00664
Bi1 -0.02990 -0.00102 0.03771
Bi2 -0.00480 0.00410 -0.00676
Bi3 0.14468 0.00041 -0.01666

Bi3 moved by 0.00607 0.01372 0.00016
F1 0.01952 -0.01379 -0.00217
F2 -0.00496 0.00009 0.00412
F3 -0.00746 0.00359 -0.00892
F4 0.00624 0.01117 0.00441
F5 -0.00044 0.01778 0.00993
F6 -0.00639 0.00105 0.00447
F7 0.00248 -0.00219 -0.00073
F8 0.00271 0.00412 0.00724
F9 0.00569 0.02714 -0.00534
F10 0.00176 0.00483 0.01208
F11 0.00299 0.01746 -0.01184
F12 0.00264 0.00253 0.00285
F13 0.00041 -0.01033 0.00740
F14 0.00741 0.01567 0.00465
F15 0.00093 0.02570 0.02667
F16 -0.02074 0.01492 0.00366
F17 -0.00915 0.00120 0.00007
F18 0.01883 -0.01048 -0.00769
F19 0.00946 -0.00980 0.00039
F20 -0.00846 -0.01602 -0.01419
F21 -0.01061 -0.00905 -0.00196
F22 -0.00179 -0.01020 -0.00348
F23 -0.00256 0.02954 -0.01134
F24 -0.00607 -0.00026 0.00257
F25 -0.00862 0.00174 0.00351
F26 -0.00306 -0.00052 -0.00290
F27 0.00760 -0.01026 0.02329
F28 0.00523 0.00455 0.00250
F29 -0.00382 0.00342 -0.00293
F30 0.00108 -0.02832 -0.01894
F31 -0.00788 0.00541 -0.00264
F32 0.00682 0.00393 -0.01092
Ge1 -0.00343 -0.03091 -0.04913
Ge2 0.06603 -0.02227 -0.00572
Sb1 -0.00433 0.01282 -0.00521
Sb2 -0.04910 0.05844 0.03137
Sb3 0.01080 0.05159 0.02076
Bi1 0.02376 -0.01602 -0.02101
Bi2 0.00660 -0.00184 -0.00452
Bi3 -0.05013 -0.12642 0.01962

Bi3 moved by -0.00607 -0.01372 -0.00016
F1 0.00818 -0.00235 0.00046
F2 0.00946 -0.00130 0.00053
F3 -0.01313 0.01861 -0.00966
F4 -0.00094 -0.00745 -0.00863
F5 0.00146 0.00800 0.00723
F6 -0.02505 -0.00488 -0.00334
F7 0.00743 -0.00042 -0.00025
F8 -0.00331 -0.03109 -0.00572
F9 -0.01380 -0.03195 0.00467
F10 0.01990 0.00345 -0.00141
F11 -0.00379 0.00562 -0.01234
F12 0.00763 0.01983 0.00788
F13 -0.00717 0.00815 0.00240
F14 0.00509 -0.00221 0.00531
F15 -0.00409 -0.02203 -0.01173
F16 0.01252 -0.01092 -0.00557
F17 0.00855 -0.01156 0.00380
F18 -0.02246 0.01366 0.01209
F19 0.01318 -0.00551 0.01222
F20 -0.00841 0.00539 -0.00188
F21 0.00340 -0.01258 -0.00680
F22 0.00465 0.00721 0.00073
F23 -0.00395 0.03850 -0.02570
F24 -0.01047 0.00035 -0.00283
F25 0.00304 -0.00619 0.00034
F26 -0.00593 0.00625 0.00890
F27 0.01003 -0.00848 0.02607
F28 -0.00313 -0.01098 -0.00479
F29 0.00114 -0.01112 -0.01481
F30 -0.00163 -0.02515 -0.02193
F31 0.00864 -0.00536 0.00260
F32 -0.00100 0.00248 0.00258
Ge1 0.00479 -0.00979 0.07086
Ge2 -0.06126 0.01736 0.01326
Sb1 0.00418 0.01555 0.00555
Sb2 0.03336 -0.04652 -0.02413
Sb3 -0.00639 -0.05416 -0.03002
Bi1 -0.02743 0.01505 0.02824
Bi2 -0.00081 0.00718 -0.00891
Bi3 0.05750 0.12935 -0.01529

Bi3 moved by 0.00635 0.00072 0.01357
F1 0.01345 -0.00637 0.00039
F2 -0.00642 0.00110 0.00354
F3 -0.00908 0.00735 -0.00719
F4 0.00593 0.00264 0.02315
F5 -0.00001 0.00407 -0.00475
F6 -0.02960 0.00309 -0.00715
F7 -0.00263 0.00024 -0.00652
F8 0.00001 0.00780 0.05146
F9 0.00586 -0.00844 0.00360
F10 0.02550 0.00914 0.00078
F11 0.00385 0.02718 -0.02556
F12 0.00523 0.01037 0.00418
F13 -0.00131 -0.00386 0.01054
F14 0.01439 0.01177 0.01864
F15 0.00299 0.00487 0.01730
F16 -0.01557 0.00626 0.01123
F17 -0.00668 -0.00757 0.00912
F18 0.01447 -0.01144 0.00535
F19 0.00973 -0.00883 -0.00151
F20 -0.00823 -0.00984 -0.01102
F21 -0.00907 -0.01916 0.00251
F22 -0.00117 -0.00508 0.00139
F23 -0.00305 0.03873 -0.02368
F24 -0.00331 0.00207 -0.00629
F25 -0.00854 -0.00137 0.00274
F26 -0.00320 0.00287 -0.00465
F27 0.00725 -0.00790 0.01834
F28 0.00106 -0.00824 -0.01072
F29 0.00168 -0.00874 -0.02757
F30 -0.00097 -0.01903 -0.02376
F31 -0.00258 0.00021 0.00706
F32 0.00703 0.00186 -0.01121
Ge1 -0.00258 -0.07706 0.06937
Ge2 0.07254 -0.00733 -0.02898
Sb1 0.00927 -0.01338 0.06131
Sb2 -0.03657 0.02651 -0.00223
Sb3 0.01013 0.02951 0.00531
Bi1 -0.02510 0.00953 0.03019
Bi2 0.00583 0.00781 0.01804
Bi3 -0.04054 0.00865 -0.17279

Bi3 moved by -0.00635 -0.00072 -0.01357
F1 0.01427 -0.00982 -0.00206
F2 0.01086 -0.00228 0.00115
F3 -0.01147 0.01481 -0.01143
F4 0.00078 0.00115 -0.02699
F5 0.00097 0.02175 0.02203
F6 -0.00188 -0.00673 0.00826
F7 0.01272 -0.00290 0.00560
F8 -0.00122 -0.03425 -0.04505
F9 -0.01505 0.00286 -0.00306
F10 -0.00384 -0.00074 0.01000
F11 -0.00541 -0.00404 0.00033
F12 0.00506 0.01195 0.00648
F13 -0.00551 0.00173 -0.00072
F14 -0.00159 0.00120 -0.00887
F15 -0.00623 0.00042 -0.00249
F16 0.00743 -0.00210 -0.01313
F17 0.00610 -0.00279 -0.00527
F18 -0.01854 0.01411 -0.00096
F19 0.01287 -0.00639 0.01401
F20 -0.00865 -0.00072 -0.00497
F21 0.00164 -0.00200 -0.01091
F22 0.00405 0.00201 -0.00427
F23 -0.00344 0.02934 -0.01329
F24 -0.01337 -0.00203 0.00606
F25 0.00292 -0.00305 0.00118
F26 -0.00577 0.00287 0.01057
F27 0.01041 -0.01090 0.03110
F28 0.00097 0.00182 0.00844
F29 -0.00430 0.00105 0.00968
F30 0.00041 -0.03461 -0.01711
F31 0.00332 -0.00016 -0.00711
F32 -0.00123 0.00443 0.00297
Ge1 0.00367 0.03482 -0.04786
Ge2 -0.06719 0.00233 0.03630
Sb1 -0.00944 0.04272 -0.06200
Sb2 0.02142 -0.01483 0.00886
Sb3 -0.00578 -0.03185 -0.01399
Bi1 0.02110 -0.01031 -0.02243
Bi2 0.00017 -0.00272 -0.03155
Bi3 0.04882 -0.00616 0.17250
```

### The modes' shifts

Each relaxed mode's eigenvector was applied to the two cells' dynamical matrices, which gives its frequency in each to first order and keeps the modes paired. The bulk modulus from the two cells is 0.5447/0.02400 = 22.7 GPa. For the highest mode the slope is (729.72 − 735.91)/0.5447 = -11.36 cm⁻¹ per GPa, and its Grüneisen parameter, the modulus times the slope over the frequency, is 22.7 × -11.36/736.1 = -0.35. An error bar is half the difference between the slopes from squeezing and from stretching, so it holds both the noise and the curvature.

| cm⁻¹ | Symmetry | Squeezed | Stretched | Slope (cm⁻¹ per GPa) | Grüneisen parameter | Kinetic energy and motion |
| --- | --- | --- | --- | --- | --- | --- |
| 30.87 | A | 32.52 | 33.74 | -2.23 ± 8.17 | -1.64 | F 70%, Sb 20% |
| 39.87 | A | 43.99 | 39.25 | 8.69 ± 8.43 | 4.94 | F 52%, Sb 29%, Bi 17% |
| 42.44 | A | 48.05 | 45.02 | 5.57 ± 16.73 | 2.98 | F 72% |
| 49.82 | A | 51.53 | 49.83 | 3.13 ± 3.91 | 1.43 | F 51%, Sb 25%, Bi 17% |
| 54.02 | A | 55.46 | 53.47 | 3.65 ± 2.47 | 1.53 | Bi 41%, F 35% |
| 54.85 | A | 56.19 | 54.90 | 2.38 ± 3.13 | 0.98 | F 40%, Bi 35%, Sb 22% |
| 58.92 | A | 60.68 | 59.07 | 2.96 ± 4.27 | 1.14 | F 46%, Bi 37% |
| 64.65 | A | 67.43 | 63.36 | 7.47 ± 4.38 | 2.62 | F 53%, Sb 21% |
| 66.37 | A | 68.97 | 64.86 | 7.54 ± 3.64 | 2.58 | F 54%, Bi 33% |
| 69.65 | A | 70.98 | 69.89 | 2.01 ± 3.40 | 0.66 | F 44%, Bi 33%, Sb 20% |
| 73.99 | A | 76.57 | 72.77 | 6.99 ± 4.02 | 2.14 | F 57%, Sb 23% |
| 74.59 | A | 77.82 | 72.77 | 9.27 ± 4.57 | 2.82 | F 55%, Bi 22%, Sb 17% |
| 80.82 | A | 82.06 | 80.75 | 2.39 ± 2.71 | 0.67 | F 63%, Bi 17%, Sb 16% |
| 81.91 | A | 83.51 | 81.54 | 3.61 ± 3.09 | 1.00 | F 62%, Bi 31% |
| 83.61 | A | 84.65 | 83.49 | 2.13 ± 2.21 | 0.58 | F 50%, Bi 37% |
| 89.64 | A | 90.81 | 89.58 | 2.26 ± 2.59 | 0.57 | F 56%, Bi 27% |
| 91.56 | A | 94.06 | 90.29 | 6.94 ± 3.77 | 1.72 | F 67%, Bi 20% |
| 93.55 | A | 96.43 | 91.51 | 9.02 ± 3.42 | 2.19 | F 68%, Bi 17% |
| 94.88 | A | 97.03 | 93.82 | 5.89 ± 3.29 | 1.41 | F 58%, Bi 28% |
| 99.31 | A | 102.08 | 97.84 | 7.78 ± 4.05 | 1.78 | F 72%, Bi 16% |
| 103.64 | A | 106.02 | 102.37 | 6.70 ± 3.49 | 1.47 | F 65%, Sb 18% |
| 105.59 | A | 106.35 | 106.05 | 0.56 ± 2.45 | 0.12 | F 63%, Bi 20% |
| 107.12 | A | 108.12 | 107.03 | 2.02 ± 2.16 | 0.43 | F 71% |
| 112.09 | A | 114.16 | 110.72 | 6.31 ± 2.61 | 1.28 | F 67%, Bi 21% |
| 116.54 | A | 117.87 | 116.24 | 2.99 ± 2.57 | 0.58 | F 74% |
| 117.18 | A | 119.18 | 115.94 | 5.94 ± 2.64 | 1.15 | F 52%, Bi 38% |
| 118.96 | A | 121.52 | 117.64 | 7.13 ± 3.79 | 1.36 | F 71%, Bi 17% |
| 124.46 | A | 125.66 | 123.89 | 3.26 ± 1.86 | 0.59 | F 76%, Bi 16% |
| 129.29 | A | 131.30 | 128.12 | 5.84 ± 2.77 | 1.03 | F 71% |
| 133.82 | A | 135.73 | 132.25 | 6.39 ± 1.95 | 1.08 | F 63%, Bi 20% |
| 135.11 | A | 136.75 | 134.07 | 4.93 ± 2.15 | 0.83 | F 81% |
| 138.12 | A | 142.57 | 134.31 | 15.17 ± 4.30 | 2.49 | F 88% |
| 144.80 | A | 146.85 | 143.61 | 5.95 ± 2.85 | 0.93 | F 90% |
| 151.51 | A | 152.15 | 151.10 | 1.93 ± 0.84 | 0.29 | F 71%, Bi 21% |
| 154.77 | A | 156.53 | 153.59 | 5.41 ± 2.20 | 0.79 | F 85% |
| 162.69 | A | 165.55 | 160.91 | 8.51 ± 3.80 | 1.19 | F 90%; bends SbF₆ groups |
| 167.33 | A | 167.85 | 167.71 | 0.24 ± 1.77 | 0.03 | F 93%; bends SbF₆ groups |
| 171.10 | A | 172.31 | 170.82 | 2.74 ± 2.30 | 0.36 | F 91% |
| 172.92 | A | 174.56 | 171.97 | 4.76 ± 2.31 | 0.62 | F 92% |
| 178.59 | A | 180.09 | 178.03 | 3.79 ± 2.58 | 0.48 | F 93% |
| 184.62 | A | 186.80 | 182.84 | 7.27 ± 2.26 | 0.89 | F 85% |
| 190.10 | A | 191.61 | 189.18 | 4.46 ± 2.04 | 0.53 | F 96%; bends SbF₆ groups |
| 192.12 | A | 192.87 | 192.21 | 1.22 ± 1.85 | 0.14 | F 93%; bends SbF₆ groups |
| 195.45 | A | 196.57 | 195.30 | 2.33 ± 2.33 | 0.27 | F 89% |
| 197.23 | A | 199.79 | 195.49 | 7.90 ± 3.16 | 0.91 | F 97%; bends SbF₆ groups |
| 203.06 | A | 203.98 | 202.61 | 2.52 ± 1.40 | 0.28 | F 97%; bends SbF₆ groups |
| 208.52 | A | 210.90 | 206.62 | 7.86 ± 2.51 | 0.86 | F 93% |
| 211.12 | A | 214.07 | 208.87 | 9.55 ± 3.27 | 1.03 | F 96%; bends SbF₆ groups |
| 213.09 | A | 214.34 | 212.56 | 3.28 ± 2.04 | 0.35 | F 94% |
| 218.25 | A | 219.45 | 217.99 | 2.69 ± 2.31 | 0.28 | F 92% |
| 221.75 | A | 224.77 | 218.82 | 10.92 ± 2.40 | 1.12 | F 94% |
| 226.80 | A | 226.70 | 227.63 | -1.71 ± 1.03 | -0.17 | F 96%; bends GeF₆ groups |
| 233.68 | A | 235.22 | 232.36 | 5.25 ± 1.48 | 0.51 | F 91% |
| 242.55 | A | 243.89 | 241.77 | 3.88 ± 1.84 | 0.36 | F 95%; bends GeF₆ groups |
| 252.87 | A | 252.82 | 253.45 | -1.15 ± 0.80 | -0.10 | F 83%, Sb 16%; bends SbF₆ groups |
| 256.20 | A | 257.04 | 255.95 | 2.00 ± 1.53 | 0.18 | F 83%, Sb 15%; bends SbF₆ groups |
| 258.57 | A | 258.83 | 258.70 | 0.24 ± 0.80 | 0.02 | F 79%, Sb 18%; bends SbF₆ groups |
| 261.28 | A | 261.96 | 261.09 | 1.59 ± 1.24 | 0.14 | F 82%, Sb 17%; bends SbF₆ groups |
| 263.86 | A | 265.95 | 262.44 | 6.44 ± 2.58 | 0.55 | F 90%; bends SbF₆ groups |
| 266.88 | A | 267.92 | 266.10 | 3.34 ± 1.18 | 0.28 | F 90%; bends SbF₆ groups |
| 268.68 | A | 268.87 | 268.84 | 0.06 ± 0.68 | 0.01 | F 88%; bends SbF₆ groups |
| 274.23 | A | 275.43 | 273.17 | 4.15 ± 1.11 | 0.34 | F 93%; bends SbF₆ groups |
| 276.22 | A | 276.25 | 276.62 | -0.67 ± 0.70 | -0.06 | F 86%; bends SbF₆ groups |
| 280.37 | A | 281.12 | 279.94 | 2.17 ± 1.05 | 0.18 | F 88%; bends SbF₆ groups |
| 288.19 | A | 288.50 | 287.96 | 0.98 ± 0.37 | 0.08 | F 93%; bends SbF₆ groups |
| 288.70 | A | 290.17 | 287.57 | 4.77 ± 1.60 | 0.38 | F 85%; bends SbF₆ groups |
| 289.94 | A | 289.95 | 290.18 | -0.42 ± 0.38 | -0.03 | F 88%; bends SbF₆ groups |
| 292.02 | A | 292.45 | 291.71 | 1.36 ± 0.53 | 0.11 | F 93% |
| 297.75 | A | 299.54 | 296.25 | 6.05 ± 1.78 | 0.46 | F 92% |
| 300.58 | A | 302.38 | 299.10 | 6.01 ± 1.84 | 0.45 | F 87%; bends SbF₆ groups |
| 304.76 | A | 306.43 | 303.26 | 5.81 ± 1.49 | 0.43 | F 90%; bends GeF₆ groups |
| 306.59 | A | 307.60 | 305.90 | 3.12 ± 1.25 | 0.23 | F 91% |
| 307.84 | A | 309.51 | 306.25 | 5.99 ± 1.36 | 0.44 | F 89% |
| 311.04 | A | 312.99 | 308.97 | 7.37 ± 1.25 | 0.54 | F 90%; bends SbF₆ groups |
| 313.25 | A | 315.00 | 311.69 | 6.09 ± 1.60 | 0.44 | F 89%; bends SbF₆ groups |
| 318.41 | A | 320.19 | 316.74 | 6.33 ± 1.49 | 0.45 | F 89%; bends SbF₆ groups |
| 324.13 | A | 325.49 | 322.78 | 4.97 ± 1.02 | 0.35 | F 78%, Ge 20%; bends GeF₆ groups |
| 328.77 | A | 330.55 | 327.15 | 6.25 ± 1.56 | 0.43 | F 74%, Ge 24%; bends GeF₆ groups |
| 331.55 | A | 332.83 | 330.56 | 4.18 ± 1.41 | 0.29 | F 82% |
| 338.51 | A | 339.05 | 338.09 | 1.77 ± 0.59 | 0.12 | F 76%, Ge 22%; bends GeF₆ groups |
| 350.58 | A | 351.08 | 349.97 | 2.04 ± 0.20 | 0.13 | F 87%; bends GeF₆ groups |
| 356.19 | A | 357.28 | 355.12 | 3.95 ± 0.83 | 0.25 | F 68%, Ge 29%; bends GeF₆ groups |
| 367.70 | A | 368.26 | 366.99 | 2.34 ± 0.18 | 0.14 | F 83%, Ge 15%; bends GeF₆ groups |
| 368.30 | A | 369.72 | 366.91 | 5.16 ± 1.09 | 0.32 | F 84%; bends GeF₆ groups |
| 383.54 | A | 383.51 | 383.04 | 0.86 ± 0.84 | 0.05 | F 90%; bends GeF₆ groups |
| 404.89 | A | 406.27 | 402.92 | 6.14 ± 0.14 | 0.34 | F 94%; stretches Bi–F |
| 436.43 | A | 437.07 | 435.06 | 3.69 ± 0.64 | 0.19 | F 96%; stretches Bi–F |
| 451.30 | A | 452.26 | 449.42 | 5.21 ± 0.70 | 0.26 | F 97%; stretches Ge–F out of phase |
| 462.56 | A | 463.94 | 460.54 | 6.23 ± 0.02 | 0.31 | F 98%; stretches Ge–F out of phase |
| 483.88 | A | 487.45 | 479.70 | 14.22 ± 1.70 | 0.67 | F 98%; stretches Ge–F out of phase |
| 488.05 | A | 490.63 | 483.29 | 13.48 ± 1.45 | 0.63 | F 98%; stretches Ge–F out of phase |
| 503.18 | A | 503.41 | 500.89 | 4.62 ± 3.01 | 0.21 | F 97%; stretches Sb–F out of phase |
| 511.49 | A | 510.98 | 510.82 | 0.31 ± 2.20 | 0.01 | F 98%; stretches Sb–F out of phase |
| 523.12 | A | 523.69 | 520.40 | 6.03 ± 2.88 | 0.26 | F 89%; stretches Bi–F |
| 526.96 | A | 527.70 | 524.41 | 6.03 ± 2.22 | 0.26 | F 92%; stretches Sb–F out of phase |
| 533.45 | A | 533.35 | 532.61 | 1.36 ± 1.51 | 0.06 | F 94%; stretches Sb–F out of phase |
| 534.81 | A | 534.36 | 534.47 | -0.21 ± 1.55 | -0.01 | F 85%; stretches Ge–F out of phase |
| 546.24 | A | 546.84 | 544.38 | 4.51 ± 1.48 | 0.19 | F 85%; stretches Ge–F out of phase |
| 549.56 | A | 550.76 | 547.20 | 6.53 ± 0.92 | 0.27 | F 92%; stretches Sb–F out of phase |
| 559.15 | A | 561.48 | 555.93 | 10.19 ± 0.36 | 0.41 | F 80%, Ge 17%; stretches Ge–F out of phase |
| 570.18 | A | 572.02 | 566.83 | 9.54 ± 0.96 | 0.38 | F 80% |
| 587.55 | A | 587.86 | 585.66 | 4.04 ± 2.23 | 0.16 | F 86%; stretches Sb–F out of phase |
| 590.36 | A | 591.83 | 588.00 | 7.04 ± 0.28 | 0.27 | F 82%, Sb 17%; stretches Sb–F out of phase |
| 601.28 | A | 601.30 | 599.50 | 3.29 ± 2.69 | 0.12 | F 87%; stretches Sb–F |
| 603.65 | A | 604.62 | 601.63 | 5.50 ± 0.89 | 0.21 | F 91%; stretches Sb–F |
| 610.58 | A | 610.37 | 609.15 | 2.23 ± 2.68 | 0.08 | F 93%; stretches Sb–F |
| 616.47 | A | 617.56 | 613.89 | 6.74 ± 1.50 | 0.25 | F 90%; stretches Sb–F |
| 620.93 | A | 623.10 | 618.11 | 9.16 ± 0.63 | 0.33 | F 98%; stretches Ge–F symmetrically |
| 631.74 | A | 632.15 | 629.35 | 5.13 ± 2.75 | 0.18 | F 97%; stretches Ge–F |
| 658.19 | A | 660.04 | 655.90 | 7.60 ± 0.68 | 0.26 | F 75%, Ge 24%; stretches Ge–F out of phase |
| 690.33 | A | 689.46 | 688.82 | 1.17 ± 4.34 | 0.04 | F 85%; stretches Sb–F out of phase |
| 692.43 | A | 690.93 | 690.93 | 0.01 ± 5.73 | 0.00 | F 85%; stretches Sb–F out of phase |
| 697.99 | A | 698.99 | 695.92 | 5.64 ± 0.91 | 0.18 | F 84%, Sb 16%; stretches Sb–F out of phase |
| 699.80 | A | 700.09 | 697.11 | 5.46 ± 3.48 | 0.18 | F 83%, Sb 17%; stretches Sb–F out of phase |
| 705.75 | A | 705.87 | 702.92 | 5.42 ± 4.09 | 0.17 | F 82%, Sb 18%; stretches Sb–F out of phase |
| 712.34 | A | 712.66 | 709.24 | 6.28 ± 4.05 | 0.20 | F 82%, Sb 18%; stretches Sb–F out of phase |
| 736.07 | A | 729.72 | 735.91 | -11.36 ± 14.72 | -0.35 | F 79%, Ge 21%; stretches Ge–F out of phase |

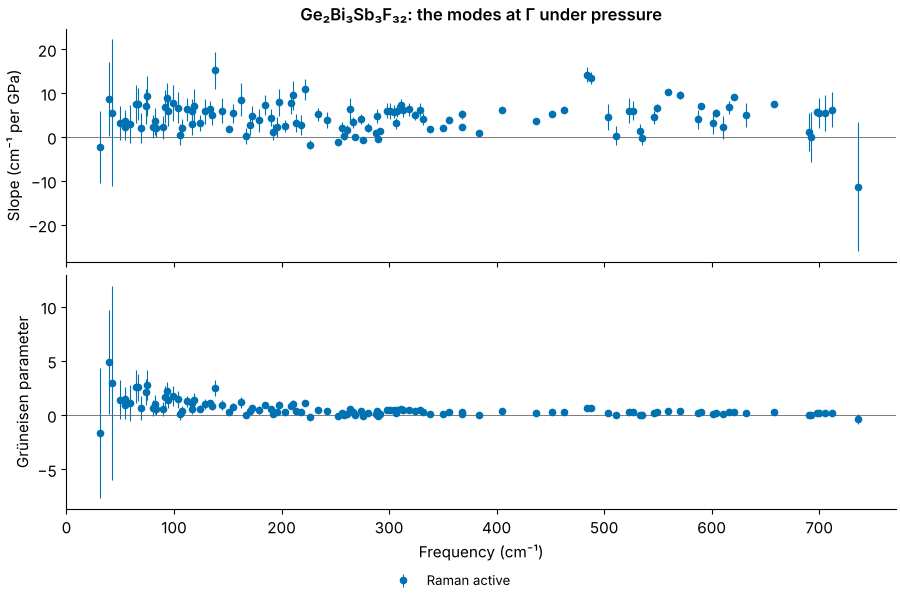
The slope with pressure (top) and the Grüneisen parameter (bottom) of each mode at Γ of polymorph F2 of Ge2Bi3Sb3F32. An error bar is half the difference between the slopes from squeezing and from stretching.

The error bars are numerical, and rounded up. They leave out the functional's own error, which is usually the larger, and all effects of temperature.

```
Our DFT code, r²SCAN+rVV10, the forces in the squeezed cell: 40 atoms (P1 at rest), 4×3×3 k-points, 500 eV, 4 s (median of 241 runs) on one NVIDIA GB200 GPU
Our DFT code, r²SCAN+rVV10, the forces in the stretched cell: 40 atoms (P1 at rest), 4×3×3 k-points, 500 eV, 4 s (median of 241 runs) on one NVIDIA GB200 GPU
```

## Thermal expansion and heat capacity of polymorph F2

The phonons here are calculated in the learned interatomic potential that was used for the structure search.

A harmonic crystal doesn't expand. A real one does because its frequencies change with strain, so that straining it can lower the phonons' free energy at the cost of some elastic energy. Two routes are taken. The first expands to first order about the static structure, which gives every direction. The second finds the least of the free energy over several volumes, which also gives the bulk modulus against temperature, but it keeps the static shape of the cell at each volume. Neither includes the change of frequency that the phonons' own amplitudes bring.

Polymorph F2's values are those of ordering F2-1 (P1, 40 atoms) alone. It stands for 100% of the weight at 300 K, which is its own and that of any other orderings that weren't calculated and are assigned to it. It is periodic, so disorder among the sites isn't included.

### Polymorph F2

The ordering (P1, 40 atoms) was taken from DFT and relaxed again in the learned potential, since phonons need a structure at rest in the forces that are used. Its volume went from 14.733 to 14.769 Å³ per atom, a change of 0.2%, and the furthest that an atom moved within the cell was 0.083 Å. The conventional cell is then a = 8.109, b = 9.273 and c = 9.410 Å, with α = 79.4°, β = 64.7° and γ = 67.5°.

The force constants come from moving each of the 40 atoms of the primitive cell by ±0.02 Å along three axes, in a supercell of 2720 atoms whose shortest repeat is 36.8 Å. On a mesh of 8×6×6 wave vectors, which avoids Γ, the frequencies reach 23.39 THz and average 9.05 THz. As interpolated, the lowest is imaginary, at 0.25i THz, and the 0.03% of the modes that are imaginary or under 0.1 THz are left out of every sum.

The softest interpolated modes were calculated again in supercells that hold their wave vectors, which are given in the conventional cell's reciprocal axes.

| q | Atoms in the supercell | Lowest mode as interpolated (THz) | Calculated directly (THz) |
| --- | --- | --- | --- |
| (−1/18, −1/18, 2/9) | 720 | 0.36i | 0.46 |
| (0, 0, 1/5) | 200 | 0.30i | 0.37 |

The mesh's modes are spread as follows, per atom of the crystal. Each mode is divided among the elements by their shares of its kinetic energy.

| Frequency (THz) | All | F | Ge | Sb | Bi |
| --- | --- | --- | --- | --- | --- |
| 0.00 to 0.78 | 0.0283 | 0.0120 | 0.0017 | 0.0066 | 0.0081 |
| 0.78 to 1.56 | 0.1698 | 0.0801 | 0.0074 | 0.0370 | 0.0453 |
| 1.56 to 2.34 | 0.2257 | 0.1327 | 0.0115 | 0.0350 | 0.0465 |
| 2.34 to 3.12 | 0.1991 | 0.1305 | 0.0103 | 0.0204 | 0.0378 |
| 3.12 to 3.90 | 0.1870 | 0.1255 | 0.0107 | 0.0123 | 0.0385 |
| 3.90 to 4.68 | 0.1151 | 0.0862 | 0.0091 | 0.0042 | 0.0156 |
| 4.68 to 5.46 | 0.1358 | 0.1150 | 0.0068 | 0.0022 | 0.0118 |
| 5.46 to 6.24 | 0.1516 | 0.1385 | 0.0024 | 0.0019 | 0.0088 |
| 6.24 to 7.02 | 0.1387 | 0.1314 | 0.0028 | 0.0027 | 0.0019 |
| 7.02 to 7.80 | 0.0733 | 0.0693 | 0.0018 | 0.0011 | 0.0010 |
| 7.80 to 8.58 | 0.1970 | 0.1696 | 0.0020 | 0.0243 | 0.0012 |
| 8.58 to 9.36 | 0.2172 | 0.1913 | 0.0054 | 0.0194 | 0.0011 |
| 9.36 to 10.14 | 0.1637 | 0.1406 | 0.0120 | 0.0094 | 0.0018 |
| 10.14 to 10.92 | 0.0800 | 0.0641 | 0.0137 | 0.0011 | 0.0011 |
| 10.92 to 11.70 | 0.0911 | 0.0764 | 0.0132 | 0.0003 | 0.0013 |
| 11.70 to 12.48 | 0.0182 | 0.0160 | 0.0020 | 0.0000 | 0.0002 |
| 12.48 to 13.26 | 0.0349 | 0.0330 | 0.0012 | 0.0001 | 0.0006 |
| 13.26 to 14.04 | 0.0727 | 0.0709 | 0.0010 | 0.0002 | 0.0007 |
| 14.04 to 14.82 | 0.0500 | 0.0485 | 0.0007 | 0.0002 | 0.0005 |
| 14.82 to 15.60 | 0.0049 | 0.0047 | 0.0000 | 0.0001 | 0.0000 |
| 15.60 to 16.38 | 0.0752 | 0.0707 | 0.0027 | 0.0016 | 0.0002 |
| 16.38 to 17.16 | 0.0988 | 0.0902 | 0.0062 | 0.0022 | 0.0002 |
| 17.16 to 17.94 | 0.0536 | 0.0454 | 0.0060 | 0.0022 | 0.0001 |
| 17.94 to 18.72 | 0.0615 | 0.0524 | 0.0030 | 0.0059 | 0.0001 |
| 18.72 to 19.49 | 0.1069 | 0.0979 | 0.0034 | 0.0055 | 0.0001 |
| 19.49 to 20.27 | 0.0491 | 0.0435 | 0.0019 | 0.0037 | 0.0001 |
| 20.27 to 21.05 | 0.0250 | 0.0191 | 0.0054 | 0.0005 | 0.0000 |
| 21.05 to 21.83 | 0.1104 | 0.0927 | 0.0004 | 0.0173 | 0.0000 |
| 21.83 to 22.61 | 0.0396 | 0.0321 | 0.0002 | 0.0073 | 0.0000 |
| 22.61 to 23.39 | 0.0250 | 0.0196 | 0.0052 | 0.0001 | 0.0000 |

#### Heat capacity and entropy

With x = hν/kT, a mode adds k·x²eˣ/(eˣ − 1)² to the heat capacity, k[x/(eˣ − 1) − ln(1 − e⁻ˣ)] to the entropy, and hν/2 + kT ln(1 − e⁻ˣ) to the free energy. These are averaged over the mesh, and given per atom. The mean square frequency is 121.00 THz², which corresponds to a Debye temperature of (h/k)·√(5⟨ν²⟩/3) = 682 K.

| T (K) | Free energy (meV) | Energy (meV) | Entropy (k) | Cv (k) | Cv (J/(g K)) |
| --- | --- | --- | --- | --- | --- |
| 0 | 56.16 | 56.16 | 0.0000 | 0.0000 | 0.0000 |
| 30 | 56.01 | 56.48 | 0.1816 | 0.3395 | 0.0647 |
| 40 | 55.80 | 56.84 | 0.3008 | 0.4951 | 0.0943 |
| 50 | 55.49 | 57.33 | 0.4271 | 0.6406 | 0.1221 |
| 75 | 54.22 | 59.07 | 0.7510 | 0.9722 | 0.1852 |
| 100 | 52.26 | 61.49 | 1.0712 | 1.2610 | 0.2403 |
| 125 | 49.61 | 64.48 | 1.3798 | 1.5066 | 0.2871 |
| 150 | 46.32 | 67.95 | 1.6733 | 1.7141 | 0.3266 |
| 200 | 37.93 | 76.07 | 2.2133 | 2.0375 | 0.3882 |
| 250 | 27.33 | 85.38 | 2.6942 | 2.2680 | 0.4322 |
| 300 | 14.78 | 95.52 | 3.1231 | 2.4325 | 0.4635 |
| 350 | 0.49 | 106.27 | 3.5075 | 2.5513 | 0.4861 |
| 400 | −15.39 | 117.46 | 3.8541 | 2.6384 | 0.5027 |
| 450 | −32.68 | 128.98 | 4.1688 | 2.7035 | 0.5151 |
| 500 | −51.27 | 140.74 | 4.4563 | 2.7531 | 0.5246 |
| 600 | −91.92 | 164.78 | 4.9649 | 2.8219 | 0.5377 |
| 700 | −136.64 | 189.30 | 5.4034 | 2.8660 | 0.5461 |
| 800 | −184.89 | 214.13 | 5.7882 | 2.8956 | 0.5517 |
| 900 | −236.27 | 239.18 | 6.1305 | 2.9165 | 0.5557 |
| 1000 | −290.45 | 264.38 | 6.4386 | 2.9317 | 0.5586 |

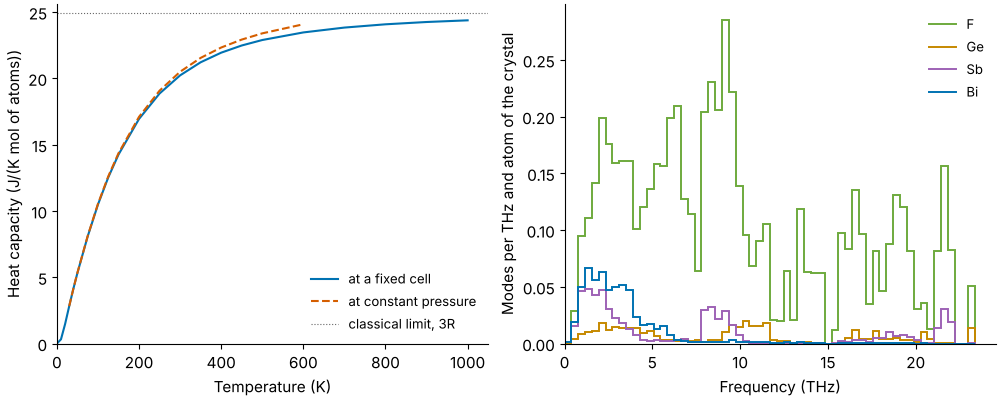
The lattice's heat capacity in F2 (left), and the density of the phonons from which it comes, divided among the elements by their shares of each mode's kinetic energy (right). The curve at constant pressure ends before the strain from warming passes 1.7% in the mean or 3% in one direction.

#### Stiffness

The cell was strained by ±0.6% in each of the six Voigt directions, with shears as engineering strains, and its atoms were relaxed each time. x, y and z are the Cartesian axes in which the conventional cell's unit vectors are a = (1.000, 0.000, 0.000), b = (0.382, 0.924, 0.000), c = (0.428, 0.021, 0.903). Stresses are in GPa, and positive in tension.

| Strain | xx | yy | zz | yz | xz | xy | Energy (meV/atom) | Largest shift (Å) |
| --- | --- | --- | --- | --- | --- | --- | --- | --- |
| +xx | 0.437 | 0.078 | 0.073 | 0.001 | −0.016 | 0.017 | 0.125 | 0.044 |
| −xx | −0.486 | −0.081 | −0.072 | 0.002 | 0.016 | −0.014 | 0.134 | 0.044 |
| +yy | 0.077 | 0.307 | 0.105 | 0.053 | 0.007 | 0.018 | 0.086 | 0.036 |
| −yy | −0.082 | −0.329 | −0.114 | −0.056 | −0.008 | −0.022 | 0.092 | 0.037 |
| +zz | 0.072 | 0.106 | 0.300 | −0.008 | −0.001 | −0.002 | 0.085 | 0.027 |
| −zz | −0.074 | −0.114 | −0.314 | 0.013 | −0.003 | 0.002 | 0.086 | 0.027 |
| +yz | 0.000 | 0.054 | −0.011 | 0.072 | 0.001 | −0.018 | 0.022 | 0.028 |
| −yz | 0.001 | −0.055 | 0.010 | −0.072 | −0.001 | 0.018 | 0.022 | 0.026 |
| +xz | −0.016 | 0.008 | 0.000 | 0.001 | 0.076 | 0.002 | 0.023 | 0.016 |
| −xz | 0.016 | −0.008 | −0.002 | 0.000 | −0.081 | −0.003 | 0.024 | 0.014 |
| +xy | 0.016 | 0.020 | −0.002 | −0.018 | 0.003 | 0.027 | 0.009 | 0.025 |
| −xy | −0.015 | −0.020 | 0.002 | 0.018 | −0.002 | −0.025 | 0.009 | 0.026 |

Each column of the stiffness is the difference between two such stresses over 0.012. So C₁₁ = (0.437 − (−0.486))/0.012 = 76.9 GPa. Making the matrix symmetric and giving it the relaxed structure's symmetry changes no entry by more than 0.1 GPa.

| C (GPa) | xx | yy | zz | yz | xz | xy |
| --- | --- | --- | --- | --- | --- | --- |
| xx | 76.9 | 13.2 | 12.1 | −0.1 | −2.7 | 2.6 |
| yy | 13.2 | 53.0 | 18.3 | 9.1 | 1.3 | 3.3 |
| zz | 12.1 | 18.3 | 51.1 | −1.7 | 0.2 | −0.4 |
| yz | −0.1 | 9.1 | −1.7 | 12.1 | 0.1 | −2.9 |
| xz | −2.7 | 1.3 | 0.2 | 0.1 | 13.0 | 0.4 |
| xy | 2.6 | 3.3 | −0.4 | −2.9 | 0.4 | 4.4 |

Its least eigenvalue is 2.2 GPa, so it resists every strain. Its inverse is the compliance S, and one over the sum of S's upper left nine entries is the static bulk modulus under even pressure, 26.4 GPa.

#### Grüneisen parameters

The force constants were calculated again in each of the twelve strained cells. A mode with eigenvector e and angular frequency ω then has γᵢ = −⟨e|∂D/∂εᵢ|e⟩/(2ω²) = −∂ln ω/∂εᵢ, where D is the dynamical matrix, and its volume parameter is the mean of γ along x, y and z. The optical modes at Γ are these. Modes within 0.005 THz share their mean. No separate long-range electric term is added to the phonons, so the splitting of longitudinal from transverse optical modes is missing at Γ and rough near it.

| Mode | THz | Mostly | γ xx | γ yy | γ zz | γ volume |
| --- | --- | --- | --- | --- | --- | --- |
| 4 | 0.94 | F 63% | 3.96 | −4.44 | −2.09 | −0.86 |
| 5 | 1.01 | F 50% | 5.90 | −1.22 | 6.81 | 3.83 |
| 6 | 1.23 | F 67% | −1.63 | 3.40 | 1.82 | 1.20 |
| 7 | 1.44 | F 44% | 2.12 | 0.78 | 2.81 | 1.90 |
| 8 | 1.58 | F 39% | 0.10 | 1.47 | 0.86 | 0.81 |
| 9 | 1.63 | Bi 42% | −1.45 | 0.45 | 0.76 | −0.08 |
| 10 | 1.68 | F 62% | 0.86 | 0.64 | 4.02 | 1.84 |
| 11 | 1.80 | F 54% | 3.21 | 0.47 | 1.31 | 1.66 |
| 12 | 1.93 | F 58% | 2.35 | 2.84 | 1.68 | 2.29 |
| 13 | 1.93 | F 81% | 1.80 | 2.30 | 1.65 | 1.92 |
| 14 | 1.97 | F 60% | 0.04 | 3.29 | 1.73 | 1.68 |
| 15 | 2.07 | F 54% | 0.77 | 1.97 | 1.18 | 1.31 |
| 16 | 2.21 | F 55% | 1.19 | 1.90 | 0.78 | 1.29 |
| 17 | 2.27 | F 66% | 0.28 | 2.22 | 1.60 | 1.37 |
| 18 | 2.43 | F 67% | 1.05 | 2.35 | 1.83 | 1.74 |
| 19 | 2.47 | F 66% | −0.09 | 2.07 | 2.10 | 1.36 |
| 20 | 2.57 | F 72% | 0.78 | 1.17 | 1.53 | 1.16 |
| 21 | 2.67 | F 54% | 1.42 | 1.69 | 1.42 | 1.51 |
| 22 | 2.76 | F 43% | 1.28 | 0.85 | 0.97 | 1.03 |
| 23 | 2.80 | F 72% | 0.56 | 0.71 | 2.32 | 1.20 |
| 24 | 2.89 | F 58% | 1.59 | 1.74 | 1.40 | 1.58 |
| 25 | 3.03 | F 61% | 1.62 | 1.41 | 0.33 | 1.12 |
| 26 | 3.12 | F 69% | 1.42 | 2.27 | 1.21 | 1.63 |
| 27 | 3.17 | F 64% | 1.03 | 1.49 | 0.64 | 1.06 |
| 28 | 3.40 | F 75% | 0.29 | 2.71 | 2.09 | 1.70 |
| 29 | 3.43 | F 59% | 0.47 | 1.90 | 2.09 | 1.49 |
| 30 | 3.51 | F 54% | 0.83 | 0.78 | 0.56 | 0.72 |
| 31 | 3.62 | F 76% | 1.68 | 1.94 | 1.15 | 1.59 |
| 32 | 3.71 | F 75% | 0.60 | 1.36 | 0.63 | 0.86 |
| 33 | 3.83 | F 80% | 2.48 | 1.26 | 1.63 | 1.79 |
| 34 | 4.02 | F 65% | −0.08 | 1.00 | 0.94 | 0.62 |
| 35 | 4.13 | F 77% | 0.63 | 1.39 | 1.12 | 1.05 |
| 36 | 4.43 | F 88% | 0.62 | −0.21 | 0.16 | 0.19 |
| 37 | 4.49 | F 88% | 1.00 | 0.33 | −0.23 | 0.37 |
| 38 | 4.68 | F 79% | 0.16 | −0.11 | 0.70 | 0.25 |
| 39 | 4.88 | F 81% | 0.39 | 0.45 | 0.76 | 0.53 |
| 40 | 5.09 | F 93% | −0.10 | 0.66 | 0.45 | 0.34 |
| 41 | 5.21 | F 91% | −0.13 | 0.83 | 1.56 | 0.76 |
| 42 | 5.28 | F 90% | 0.52 | 1.90 | 1.55 | 1.32 |
| 43 | 5.41 | F 85% | 0.62 | 0.68 | 0.02 | 0.44 |
| 44 | 5.63 | F 87% | 0.79 | 0.88 | 0.77 | 0.81 |
| 45 | 5.71 | F 95% | 0.25 | 0.47 | 0.22 | 0.31 |
| 46 | 5.82 | F 92% | 0.81 | 0.53 | 0.65 | 0.66 |
| 47 | 5.90 | F 95% | 0.43 | 0.51 | 0.50 | 0.48 |
| 48 | 6.05 | F 93% | 0.03 | 0.64 | 0.55 | 0.40 |
| 49 | 6.26 | F 96% | 0.59 | 0.58 | 0.67 | 0.61 |
| 50 | 6.30 | F 98% | 0.35 | 0.68 | 0.50 | 0.51 |
| 51 | 6.39 | F 97% | 0.58 | 0.64 | 0.35 | 0.53 |
| 52 | 6.55 | F 97% | 0.40 | 0.68 | 0.72 | 0.60 |
| 53 | 6.68 | F 94% | 0.33 | −0.18 | −0.17 | 0.00 |
| 54 | 6.86 | F 91% | 0.01 | 0.25 | 0.33 | 0.19 |
| 55 | 7.09 | F 95% | 0.49 | 0.49 | 0.81 | 0.60 |
| 56 | 7.31 | F 96% | −0.16 | 0.56 | 0.58 | 0.33 |
| 57 | 7.46 | F 93% | −0.04 | 0.38 | 0.34 | 0.23 |
| 58 | 7.90 | F 92% | 0.16 | 0.01 | 0.03 | 0.06 |
| 59 | 8.01 | F 87% | 0.16 | 0.04 | −0.01 | 0.06 |
| 60 | 8.07 | F 83% | 0.23 | 0.16 | 0.14 | 0.18 |
| 61 | 8.15 | F 79% | 0.21 | 0.14 | 0.02 | 0.12 |
| 62 | 8.21 | F 74% | 0.11 | −0.10 | −0.02 | 0.00 |
| 63 | 8.24 | F 89% | 0.28 | 0.48 | 0.26 | 0.34 |
| 64 | 8.40 | F 94% | 0.26 | 0.13 | 0.40 | 0.26 |
| 65 | 8.55 | F 84% | 0.16 | 0.18 | 0.21 | 0.18 |
| 66 | 8.59 | F 92% | 0.28 | 0.29 | 0.19 | 0.25 |
| 67 | 8.75 | F 88% | 0.23 | 0.41 | 0.27 | 0.30 |
| 68 | 8.84 | F 87% | 0.58 | −0.02 | 0.07 | 0.21 |
| 69 | 8.94 | F 84% | 0.50 | 0.24 | 0.49 | 0.41 |
| 70 | 9.05 | F 87% | 0.61 | 0.24 | 0.11 | 0.32 |
| 71 | 9.14 | F 90% | 0.19 | 0.45 | 0.24 | 0.29 |
| 72 | 9.18 | F 89% | 0.35 | 0.21 | 0.08 | 0.22 |
| 73 | 9.23 | F 89% | 0.63 | −0.05 | 0.16 | 0.25 |
| 74 | 9.36 | F 93% | 0.45 | 0.30 | 0.41 | 0.39 |
| 75 | 9.40 | F 86% | 0.62 | 0.34 | 0.45 | 0.47 |
| 76 | 9.51 | F 77% | 0.69 | 0.41 | 0.25 | 0.45 |
| 77 | 9.55 | F 89% | 0.18 | 0.22 | 0.30 | 0.23 |
| 78 | 9.70 | F 82% | 0.79 | 0.49 | 0.55 | 0.61 |
| 79 | 9.82 | F 89% | 0.17 | 0.11 | 0.47 | 0.25 |
| 80 | 9.89 | F 83% | 0.33 | 0.14 | 0.15 | 0.21 |
| 81 | 10.06 | F 78% | 0.21 | 0.01 | 0.29 | 0.17 |
| 82 | 10.39 | F 76% | 0.36 | 0.19 | 0.36 | 0.30 |
| 83 | 10.74 | F 90% | 0.42 | 0.26 | 0.26 | 0.31 |
| 84 | 10.96 | F 63% | 0.90 | 0.00 | −0.01 | 0.30 |
| 85 | 11.17 | F 90% | −0.24 | 0.13 | −0.01 | −0.04 |
| 86 | 11.33 | F 86% | 0.64 | 0.07 | 0.51 | 0.40 |
| 87 | 11.46 | F 85% | 0.20 | 0.29 | 0.55 | 0.34 |
| 88 | 11.85 | F 86% | 0.32 | −0.19 | 0.36 | 0.16 |
| 89 | 12.70 | F 95% | 0.65 | 0.38 | 0.60 | 0.54 |
| 90 | 13.49 | F 98% | 1.08 | 0.08 | 0.67 | 0.61 |
| 91 | 13.63 | F 97% | 0.30 | 0.83 | 0.05 | 0.39 |
| 92 | 14.03 | F 98% | 1.17 | 0.27 | 0.33 | 0.59 |
| 93 | 14.32 | F 98% | 2.13 | 0.16 | 0.39 | 0.89 |
| 94 | 14.54 | F 97% | 1.60 | 0.34 | 0.17 | 0.70 |
| 95 | 15.59 | F 97% | 0.19 | 0.85 | 0.23 | 0.43 |
| 96 | 15.96 | F 93% | 0.70 | 0.28 | 0.30 | 0.43 |
| 97 | 16.23 | F 93% | 0.64 | 0.19 | 0.16 | 0.33 |
| 98 | 16.32 | F 79% | 0.68 | 0.10 | 1.48 | 0.75 |
| 99 | 16.37 | F 96% | 0.43 | 0.27 | 0.17 | 0.29 |
| 100 | 16.78 | F 95% | 0.09 | 0.39 | 0.11 | 0.20 |
| 101 | 16.92 | F 83% | −0.35 | 0.69 | 0.52 | 0.28 |
| 102 | 17.20 | F 92% | 0.33 | 0.24 | 0.59 | 0.38 |
| 103 | 17.32 | F 90% | −0.12 | 0.53 | 0.30 | 0.24 |
| 104 | 17.73 | F 81% | 0.34 | 0.02 | 0.84 | 0.40 |
| 105 | 18.47 | F 83% | 0.23 | 0.40 | 0.56 | 0.40 |
| 106 | 18.59 | F 87% | 0.19 | 0.54 | 0.45 | 0.39 |
| 107 | 18.87 | F 89% | 0.19 | 0.29 | 0.32 | 0.27 |
| 108 | 19.00 | F 94% | 0.71 | 0.26 | 0.20 | 0.39 |
| 109 | 19.13 | F 89% | 0.05 | 0.36 | 0.20 | 0.20 |
| 110 | 19.23 | F 94% | 0.28 | 0.29 | 0.14 | 0.24 |
| 111 | 19.35 | F 90% | 0.01 | 0.31 | 0.22 | 0.18 |
| 112 | 19.70 | F 95% | 0.45 | 0.18 | 0.29 | 0.31 |
| 113 | 20.51 | F 76% | −0.18 | 0.10 | −0.66 | −0.25 |
| 114 | 21.39 | F 83% | 0.10 | 0.08 | 0.11 | 0.10 |
| 115 | 21.42 | F 86% | 0.09 | 0.14 | 0.17 | 0.13 |
| 116 | 21.47 | F 87% | 0.07 | −0.05 | −0.01 | 0.00 |
| 117 | 21.63 | F 82% | 0.17 | 0.10 | 0.15 | 0.14 |
| 118 | 21.75 | F 83% | 0.09 | 0.04 | 0.18 | 0.10 |
| 119 | 21.94 | F 82% | 0.08 | 0.08 | 0.15 | 0.11 |
| 120 | 23.24 | F 79% | 0.21 | 0.27 | 0.04 | 0.18 |

Over the whole mesh, with the branches numbered by frequency at each wave vector:

| Branch | Range (THz) | Mean γ | Its standard deviation | Heat capacity at 300 K (k) | Mostly |
| --- | --- | --- | --- | --- | --- |
| 1 | 0.25i to 0.88 | −0.31 | 2.26 | 0.964 | F 45% |
| 2 | 0.25 to 1.02 | 1.23 | 0.97 | 0.999 | F 46% |
| 3 | 0.39 to 1.10 | 1.57 | 0.99 | 0.998 | F 46% |
| 4 | 0.87 to 1.24 | 1.71 | 0.85 | 0.998 | F 46% |
| 5 | 1.01 to 1.33 | 2.23 | 0.92 | 0.997 | F 46% |
| 6 | 1.14 to 1.43 | 1.98 | 0.76 | 0.996 | F 47% |
| 7 | 1.29 to 1.54 | 1.87 | 0.62 | 0.996 | F 46% |
| 8 | 1.41 to 1.59 | 1.73 | 0.54 | 0.995 | F 49% |
| 9 | 1.49 to 1.73 | 1.63 | 0.49 | 0.994 | F 52% |
| 10 | 1.60 to 1.84 | 1.57 | 0.41 | 0.994 | F 53% |
| 11 | 1.70 to 1.90 | 1.54 | 0.41 | 0.993 | F 58% |
| 12 | 1.81 to 2.01 | 1.56 | 0.35 | 0.992 | F 63% |
| 13 | 1.93 to 2.08 | 1.70 | 0.32 | 0.991 | F 63% |
| 14 | 1.98 to 2.15 | 1.61 | 0.23 | 0.991 | F 61% |
| 15 | 2.05 to 2.25 | 1.55 | 0.34 | 0.990 | F 59% |
| 16 | 2.13 to 2.35 | 1.42 | 0.32 | 0.990 | F 59% |
| 17 | 2.21 to 2.39 | 1.23 | 0.36 | 0.989 | F 59% |
| 18 | 2.31 to 2.47 | 1.07 | 0.31 | 0.988 | F 67% |
| 19 | 2.40 to 2.58 | 1.29 | 0.34 | 0.987 | F 66% |
| 20 | 2.53 to 2.70 | 1.46 | 0.26 | 0.986 | F 69% |
| 21 | 2.59 to 2.76 | 1.36 | 0.31 | 0.985 | F 66% |
| 22 | 2.69 to 2.89 | 1.29 | 0.23 | 0.984 | F 61% |
| 23 | 2.77 to 3.02 | 1.27 | 0.23 | 0.982 | F 63% |
| 24 | 2.87 to 3.10 | 1.41 | 0.27 | 0.981 | F 68% |
| 25 | 2.96 to 3.16 | 1.33 | 0.25 | 0.980 | F 67% |
| 26 | 3.07 to 3.27 | 1.29 | 0.25 | 0.979 | F 66% |
| 27 | 3.17 to 3.36 | 1.28 | 0.19 | 0.978 | F 68% |
| 28 | 3.31 to 3.50 | 1.23 | 0.25 | 0.976 | F 65% |
| 29 | 3.37 to 3.55 | 1.21 | 0.30 | 0.975 | F 65% |
| 30 | 3.51 to 3.63 | 1.11 | 0.22 | 0.973 | F 65% |
| 31 | 3.61 to 3.71 | 1.08 | 0.18 | 0.972 | F 69% |
| 32 | 3.69 to 3.87 | 1.12 | 0.28 | 0.970 | F 71% |
| 33 | 3.76 to 4.07 | 0.95 | 0.29 | 0.968 | F 67% |
| 34 | 4.00 to 4.20 | 0.77 | 0.18 | 0.965 | F 71% |
| 35 | 4.14 to 4.35 | 0.81 | 0.15 | 0.962 | F 71% |
| 36 | 4.39 to 4.54 | 0.35 | 0.07 | 0.958 | F 82% |
| 37 | 4.52 to 4.66 | 0.58 | 0.17 | 0.956 | F 82% |
| 38 | 4.66 to 4.85 | 0.35 | 0.12 | 0.953 | F 82% |
| 39 | 4.86 to 5.05 | 0.37 | 0.17 | 0.950 | F 77% |
| 40 | 4.99 to 5.11 | 0.40 | 0.12 | 0.947 | F 88% |
| 41 | 5.16 to 5.28 | 0.94 | 0.18 | 0.944 | F 91% |
| 42 | 5.24 to 5.43 | 0.69 | 0.19 | 0.942 | F 87% |
| 43 | 5.38 to 5.60 | 0.64 | 0.07 | 0.938 | F 78% |
| 44 | 5.62 to 5.74 | 0.62 | 0.15 | 0.934 | F 88% |
| 45 | 5.72 to 5.84 | 0.47 | 0.15 | 0.932 | F 94% |
| 46 | 5.81 to 5.93 | 0.57 | 0.20 | 0.930 | F 91% |
| 47 | 5.90 to 6.04 | 0.53 | 0.08 | 0.928 | F 94% |
| 48 | 5.95 to 6.09 | 0.51 | 0.10 | 0.926 | F 94% |
| 49 | 6.18 to 6.28 | 0.56 | 0.07 | 0.921 | F 96% |
| 50 | 6.25 to 6.35 | 0.55 | 0.08 | 0.919 | F 96% |
| 51 | 6.35 to 6.45 | 0.52 | 0.06 | 0.917 | F 96% |
| 52 | 6.53 to 6.64 | 0.59 | 0.09 | 0.912 | F 95% |
| 53 | 6.66 to 6.77 | 0.14 | 0.09 | 0.909 | F 93% |
| 54 | 6.87 to 7.01 | 0.23 | 0.04 | 0.903 | F 91% |
| 55 | 6.99 to 7.13 | 0.50 | 0.06 | 0.900 | F 96% |
| 56 | 7.31 to 7.43 | 0.39 | 0.04 | 0.892 | F 95% |
| 57 | 7.43 to 7.52 | 0.21 | 0.03 | 0.889 | F 92% |
| 58 | 7.88 to 7.94 | 0.06 | 0.02 | 0.876 | F 91% |
| 59 | 8.01 to 8.06 | 0.08 | 0.03 | 0.873 | F 85% |
| 60 | 8.05 to 8.14 | 0.19 | 0.03 | 0.872 | F 87% |
| 61 | 8.14 to 8.21 | 0.11 | 0.06 | 0.869 | F 79% |
| 62 | 8.19 to 8.29 | 0.19 | 0.06 | 0.867 | F 84% |
| 63 | 8.24 to 8.42 | 0.20 | 0.04 | 0.865 | F 85% |
| 64 | 8.34 to 8.53 | 0.25 | 0.04 | 0.861 | F 90% |
| 65 | 8.50 to 8.60 | 0.22 | 0.04 | 0.858 | F 87% |
| 66 | 8.59 to 8.70 | 0.26 | 0.05 | 0.855 | F 88% |
| 67 | 8.66 to 8.78 | 0.33 | 0.05 | 0.853 | F 91% |
| 68 | 8.75 to 8.89 | 0.24 | 0.04 | 0.849 | F 88% |
| 69 | 8.86 to 9.06 | 0.26 | 0.05 | 0.845 | F 88% |
| 70 | 9.00 to 9.13 | 0.29 | 0.04 | 0.842 | F 87% |
| 71 | 9.09 to 9.18 | 0.30 | 0.07 | 0.840 | F 87% |
| 72 | 9.14 to 9.26 | 0.33 | 0.06 | 0.838 | F 88% |
| 73 | 9.22 to 9.31 | 0.31 | 0.06 | 0.835 | F 88% |
| 74 | 9.29 to 9.42 | 0.38 | 0.06 | 0.833 | F 89% |
| 75 | 9.40 to 9.49 | 0.44 | 0.09 | 0.830 | F 87% |
| 76 | 9.46 to 9.63 | 0.37 | 0.11 | 0.827 | F 85% |
| 77 | 9.56 to 9.72 | 0.42 | 0.12 | 0.824 | F 86% |
| 78 | 9.67 to 9.83 | 0.45 | 0.10 | 0.820 | F 85% |
| 79 | 9.80 to 9.96 | 0.20 | 0.09 | 0.816 | F 85% |
| 80 | 9.88 to 10.07 | 0.15 | 0.08 | 0.812 | F 87% |
| 81 | 10.08 to 10.33 | 0.24 | 0.05 | 0.804 | F 84% |
| 82 | 10.39 to 10.56 | 0.36 | 0.06 | 0.796 | F 77% |
| 83 | 10.62 to 10.93 | 0.22 | 0.09 | 0.786 | F 82% |
| 84 | 10.78 to 11.03 | 0.27 | 0.08 | 0.780 | F 72% |
| 85 | 11.07 to 11.25 | 0.09 | 0.08 | 0.772 | F 92% |
| 86 | 11.33 to 11.54 | 0.30 | 0.05 | 0.763 | F 84% |
| 87 | 11.47 to 11.74 | 0.30 | 0.08 | 0.756 | F 84% |
| 88 | 11.78 to 12.66 | 0.25 | 0.12 | 0.733 | F 89% |
| 89 | 12.64 to 13.11 | 0.48 | 0.14 | 0.713 | F 95% |
| 90 | 13.20 to 13.54 | 0.61 | 0.04 | 0.692 | F 97% |
| 91 | 13.44 to 13.65 | 0.60 | 0.09 | 0.686 | F 98% |
| 92 | 13.78 to 14.02 | 0.44 | 0.10 | 0.674 | F 97% |
| 93 | 14.23 to 14.39 | 0.68 | 0.12 | 0.658 | F 97% |
| 94 | 14.50 to 14.77 | 0.57 | 0.13 | 0.646 | F 97% |
| 95 | 15.57 to 15.67 | 0.43 | 0.01 | 0.609 | F 97% |
| 96 | 15.81 to 16.10 | 0.39 | 0.03 | 0.598 | F 94% |
| 97 | 16.21 to 16.31 | 0.32 | 0.06 | 0.586 | F 93% |
| 98 | 16.33 to 16.46 | 0.55 | 0.10 | 0.581 | F 86% |
| 99 | 16.39 to 16.66 | 0.37 | 0.09 | 0.577 | F 92% |
| 100 | 16.60 to 16.84 | 0.27 | 0.05 | 0.568 | F 94% |
| 101 | 16.85 to 17.03 | 0.27 | 0.04 | 0.561 | F 93% |
| 102 | 17.01 to 17.70 | 0.42 | 0.07 | 0.544 | F 85% |
| 103 | 17.29 to 17.95 | 0.40 | 0.10 | 0.533 | F 85% |
| 104 | 17.74 to 18.22 | 0.40 | 0.04 | 0.523 | F 83% |
| 105 | 18.20 to 18.57 | 0.38 | 0.03 | 0.508 | F 84% |
| 106 | 18.59 to 18.82 | 0.36 | 0.03 | 0.499 | F 89% |
| 107 | 18.83 to 19.04 | 0.27 | 0.03 | 0.490 | F 90% |
| 108 | 19.01 to 19.14 | 0.28 | 0.04 | 0.486 | F 93% |
| 109 | 19.10 to 19.34 | 0.26 | 0.06 | 0.481 | F 92% |
| 110 | 19.20 to 19.55 | 0.22 | 0.04 | 0.474 | F 90% |
| 111 | 19.37 to 19.75 | 0.20 | 0.05 | 0.468 | F 90% |
| 112 | 19.61 to 20.20 | 0.26 | 0.03 | 0.458 | F 88% |
| 113 | 20.52 to 20.74 | −0.17 | 0.05 | 0.433 | F 76% |
| 114 | 21.35 to 21.44 | 0.09 | 0.01 | 0.409 | F 86% |
| 115 | 21.38 to 21.51 | 0.10 | 0.03 | 0.407 | F 84% |
| 116 | 21.48 to 21.62 | 0.08 | 0.03 | 0.403 | F 84% |
| 117 | 21.63 to 21.75 | 0.11 | 0.02 | 0.399 | F 82% |
| 118 | 21.74 to 21.95 | 0.11 | 0.01 | 0.394 | F 82% |
| 119 | 21.94 to 22.19 | 0.11 | 0.01 | 0.388 | F 81% |
| 120 | 23.25 to 23.39 | 0.18 | 0.00 | 0.351 | F 79% |

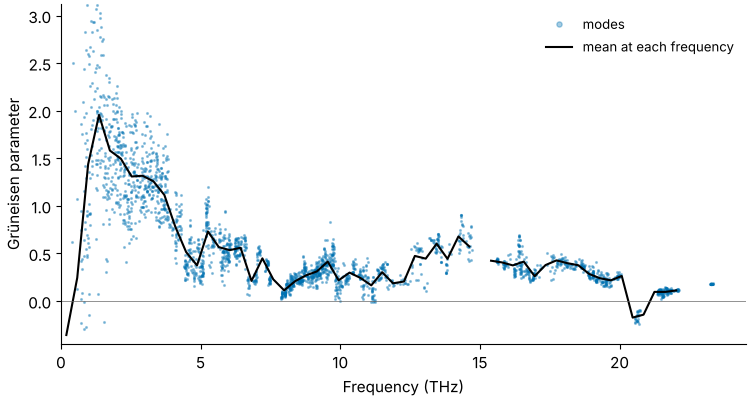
The volume Grüneisen parameters of 2,500 modes of F2 picked at random from the mesh, of which 22 lie outside the plot. A positive one softens as the crystal swells. Modes with a negative one hold 1.3% of the heat capacity at 300 K.

#### Expansion to first order

Warming at a fixed cell builds up a thermal pressure, positive in compression, whose slope with temperature is Σ c·γᵢ/V over the modes, where c is a mode's heat capacity. Letting the cell yield turns that into α = S·Σ c·γ/V. At 300 K, Cv = 2.4325 k per atom and V = 14.769 Å³ per atom, so Cv/V = 2.2740 MPa/K.

| Direction | γ, weighted by heat capacity | Thermal pressure's slope (MPa/K) | α (10⁻⁶/K) |
| --- | --- | --- | --- |
| xx | 0.715 | 1.626 | 15.91 |
| yy | 0.664 | 1.509 | 26.06 |
| zz | 0.745 | 1.694 | 18.56 |
| yz | −0.030 | −0.068 | −33.49 |
| xz | 0.106 | 0.241 | 20.64 |
| xy | 0.016 | 0.036 | −44.04 |

The first three add up to a volume coefficient of 60.5×10⁻⁶/K, and the shears are engineering strains. The tensor's principal values are −2.1, 8.3, 54.3×10⁻⁶/K. Zero-point motion alone swells the static cell by 0.81% in volume. The heat capacity at constant pressure adds T·V·α·C·α, which is 0.0328 k per atom at 300 K.

| T (K) | γ = αBV/Cv | α along a (10⁻⁶/K) | along b | along c | α volume | Volume over the static one (%) | Cp (J/(K mol of atoms)) |
| --- | --- | --- | --- | --- | --- | --- | --- |
| 30 | 1.441 | 5.49 | 0.60 | 10.39 | 17.31 | 0.825 | 2.825 |
| 40 | 1.407 | 7.02 | 1.01 | 12.30 | 24.65 | 0.846 | 4.123 |
| 50 | 1.339 | 8.15 | 1.57 | 13.77 | 30.35 | 0.873 | 5.339 |
| 75 | 1.157 | 10.06 | 3.07 | 16.47 | 39.79 | 0.962 | 8.114 |
| 100 | 1.020 | 11.38 | 4.38 | 18.42 | 45.52 | 1.069 | 10.537 |
| 125 | 0.927 | 12.41 | 5.44 | 19.97 | 49.41 | 1.188 | 12.603 |
| 150 | 0.862 | 13.25 | 6.31 | 21.22 | 52.28 | 1.316 | 14.354 |
| 200 | 0.780 | 14.50 | 7.59 | 23.04 | 56.24 | 1.588 | 17.099 |
| 250 | 0.733 | 15.34 | 8.44 | 24.23 | 58.80 | 1.876 | 19.072 |
| 300 | 0.703 | 15.91 | 9.01 | 25.01 | 60.52 | 2.174 | 20.498 |
| 350 | 0.684 | 16.31 | 9.40 | 25.54 | 61.72 | 2.480 | 21.543 |
| 400 | 0.670 | 16.59 | 9.68 | 25.91 | 62.59 | 2.791 | 22.325 |
| 450 | 0.661 | 16.80 | 9.89 | 26.17 | 63.22 | 3.106 | 22.924 |
| 500 | 0.654 | 16.96 | 10.04 | 26.37 | 63.70 | 3.423 | 23.393 |
| 600 | 0.644 | 17.18 | 10.24 | 26.64 | 64.35 | 4.063 | 24.078 |

Under 30 K the mesh is too coarse for the few modes that count. By 700 K the strain from warming has passed 1.7% in the mean or 3% in one direction, and a theory of first order gives no value.

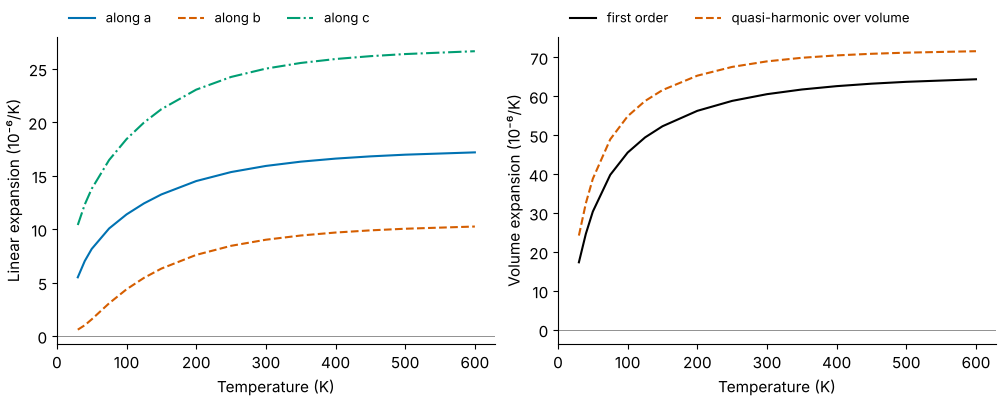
The coefficients of thermal expansion of F2, along the conventional cell's axes to first order (left) and of its volume (right). The first-order curves end before the strain from warming passes 1.7% in the mean or 3% in one direction. The quasi-harmonic curve ends where its least free energy leaves the volumes in the fit, or at 1,000 K.

#### The quasi-harmonic approximation over volume

At each of these volumes the cell's shape and the atoms were relaxed in the static potential, and the phonons were calculated again. Energies are in meV per atom, the static one being measured from the static minimum.

| Change (%) | Volume (Å³/atom) | Static energy | Static pressure (GPa) | Lowest mode (THz) | Mean (THz) | Phonons' free energy at 0 K | 300 K | 600 K | 900 K | In the fit |
| --- | --- | --- | --- | --- | --- | --- | --- | --- | --- | --- |
| −3.5 | 14.252 | 1.25 | 0.750 | 0.26i | 9.153 | 56.78 | 16.67 | −88.35 | −230.98 | yes |
| −2.0 | 14.474 | 0.44 | 0.438 | 0.28i | 9.109 | 56.51 | 15.82 | −89.97 | −233.38 | yes |
| −1.0 | 14.621 | 0.12 | 0.251 | 0.27i | 9.083 | 56.35 | 15.29 | −90.97 | −234.87 | yes |
| 0.0 | 14.769 | 0.00 | 0.000 | 0.25i | 9.053 | 56.16 | 14.78 | −91.92 | −236.27 | yes |
| 1.0 | 14.917 | 0.12 | −0.263 | 0.25i | 9.021 | 55.96 | 14.25 | −92.92 | −237.75 | yes |
| 2.0 | 15.064 | 0.48 | −0.514 | 0.24i | 8.990 | 55.77 | 13.71 | −93.94 | −239.25 | yes |
| 3.5 | 15.286 | 1.43 | −0.856 | 0.26i | 8.946 | 55.50 | 12.89 | −95.48 | −241.55 | yes |
| 5.0 | 15.508 | 2.82 | −1.147 | 0.27i | 8.905 | 55.24 | 12.03 | −97.10 | −243.94 | yes |
| 7.0 | 15.803 | 5.24 | −1.456 | 0.28i | 8.860 | 54.96 | 11.13 | −98.82 | −246.50 | no |
| 9.5 | 16.172 | 8.86 | −1.645 | 0.41i | 8.827 | 54.76 | 10.80 | −99.14 | −246.72 | no |

Modes that are imaginary or under 0.1 THz are left out of the sums, and take their entropy with them. So the fit uses the longest run of volumes round the static one in which a real lowest mode keeps a third of its frequency, the share that is left out changes by under 0.05%, the cell relaxed, and the results lie on smooth curves.

The static energy is fitted by a third-order Birch–Murnaghan curve, which gives the calculated pressures within 0.07 GPa, and the phonons' free energy by a parabola, which misses it at 300 K by at most 0.032 meV per atom. Their sum F is least at the equilibrium volume. There B = V·∂²F/∂V², α = (∂s/∂V)/B with s the entropy, and Cp = Cv + T·V·B·α².

| T (K) | Volume (Å³/atom) | B (GPa) | α volume (10⁻⁶/K) | The same to first order | Cp (J/(K mol of atoms)) |
| --- | --- | --- | --- | --- | --- |
| 0 | 14.8848 | 23.8 | 0.0 | 0.0 | 0.000 |
| 50 | 14.8987 | 23.8 | 38.8 | 30.3 | 5.394 |
| 75 | 14.9153 | 23.8 | 48.9 | 39.8 | 8.171 |
| 100 | 14.9347 | 23.8 | 54.9 | 45.5 | 10.597 |
| 125 | 14.9558 | 23.9 | 58.8 | 49.4 | 12.667 |
| 150 | 14.9784 | 24.0 | 61.6 | 52.3 | 14.423 |
| 200 | 15.0261 | 24.1 | 65.3 | 56.2 | 17.176 |
| 250 | 15.0763 | 24.2 | 67.5 | 58.8 | 19.156 |
| 300 | 15.1278 | 24.4 | 69.0 | 60.5 | 20.588 |
| 350 | 15.1805 | 24.5 | 69.9 | 61.7 | 21.638 |
| 400 | 15.2338 | 24.6 | 70.5 | 62.6 | 22.425 |
| 450 | 15.2878 | 24.7 | 70.9 | 63.2 | 23.030 |
| 500 | 15.3421 | 24.8 | 71.2 | 63.7 | 23.506 |
| 600 | 15.4520 | 25.0 | 71.6 | 64.4 | 24.208 |

By 700 K the least free energy has left the volumes in the fit, and no value is given.

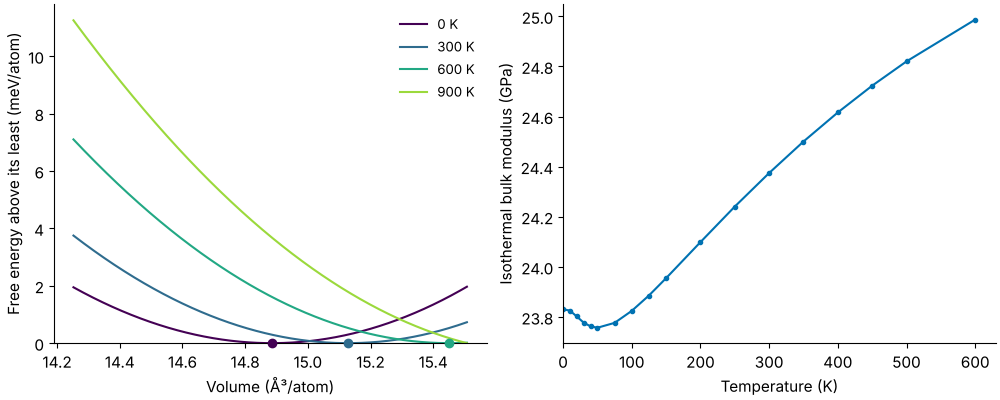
The fitted quasi-harmonic free energy of F2 against volume, each curve measured from its own lowest value, with a dot on each minimum that lies inside the range (left). The bulk modulus is the curvature at the minimum (right).

#### Error bars

The first-order calculation was repeated with a supercell of 1200 atoms, a mesh of 6×6×6 and strains of ±1.0%. Its lowest mode is 0.38i THz. At 300 K the two runs give the following.

| Run | α along a (10⁻⁶/K) | along b | along c | α volume | γ = αBV/Cv | Static B (GPa) | Cp (J/(K mol of atoms)) | Entropy (J/(K mol of atoms)) |
| --- | --- | --- | --- | --- | --- | --- | --- | --- |
| Main | 15.91 | 9.01 | 25.01 | 60.52 | 0.70 | 26.42 | 20.50 | 25.97 |
| Repeated | 16.18 | 10.99 | 27.34 | 62.01 | 0.72 | 26.36 | 20.51 | 25.98 |

The fit over volume was repeated without an outer volume.

| Fit | B (GPa) | α volume (10⁻⁶/K) |
| --- | --- | --- |
| All volumes | 24.37 | 68.95 |
| Without the smallest | 22.89 | 73.84 |
| Without the largest | 27.08 | 60.00 |

The potential was tested against r²SCAN+rVV10 in a cell of 40 atoms of F2, at rest and with every atom moved at random by about 0.06 Å along each axis, one way and then the opposite way. The part of the forces that changes sign is harmonic, and the part that keeps its sign is anharmonic.

| Part | DFT's rms force (eV/Å) | The potential's over DFT's, by least squares | Rms miss |
| --- | --- | --- | --- |
| Harmonic | 1.1759 | 0.97 | 6% |
| Anharmonic | 0.2584 | 0.96 | 5% |

Scaling each set of constants to match DFT gives a further row. The expansion goes as the cubic constants over the square of the harmonic ones, γ as their plain ratio, B as the harmonic ones, and the entropy as −1.5R times their logarithm.

| Value | Source | Arithmetic | Change |
| --- | --- | --- | --- |
| Volume expansion, first order (10⁻⁶/K) | supercell, mesh and strain | 62.01 − 60.52 | 1.49 |
| Volume expansion, first order (10⁻⁶/K) | the two theories | 68.95 − 60.52 | 8.43 |
| Volume expansion, first order (10⁻⁶/K) | the potential against DFT | 60.52 × (0.97²/0.96 − 1) | −1.20 |
| Volume expansion, quasi-harmonic over volume (10⁻⁶/K) | the two theories | 60.52 − 68.95 | −8.43 |
| Volume expansion, quasi-harmonic over volume (10⁻⁶/K) | the fit's range | 60.00 − 68.95 | −8.95 |
| Volume expansion, quasi-harmonic over volume (10⁻⁶/K) | the potential against DFT | 68.95 × (0.97²/0.96 − 1) | −1.37 |
| Grüneisen parameter, αBV/Cv | supercell, mesh and strain | 0.72 − 0.70 | 0.02 |
| Grüneisen parameter, αBV/Cv | the two theories | 8.43 × 0.0116, which is BV/Cv in 10⁶ K | 0.10 |
| Grüneisen parameter, αBV/Cv | the potential against DFT | 0.70 × (0.97/0.96 − 1) | 0.01 |
| Cp (J/(K mol of atoms)) | supercell, mesh and strain | 20.51 − 20.50 | 0.01 |
| Cp (J/(K mol of atoms)) | the expansion's bar | 2 × 8.64/64.65 × 0.27, which is Cp − Cv; 64.65 is the sum of the principal expansions without their signs | 0.07 |
| Vibrational entropy (J/(K mol of atoms)) | supercell, mesh and strain | 25.98 − 25.97 | 0.01 |
| Vibrational entropy (J/(K mol of atoms)) | the potential against DFT | 1.5R × ln 0.97 | −0.38 |
| Static bulk modulus (GPa) | supercell, mesh and strain | 26.36 − 26.42 | −0.06 |
| Static bulk modulus (GPa) | the potential against DFT | 26.42 × (1/0.97 − 1) | 0.82 |
| Bulk modulus, quasi-harmonic over volume (GPa) | the fit's range | 27.08 − 24.37 | 2.71 |
| Bulk modulus, quasi-harmonic over volume (GPa) | the potential against DFT | 24.37 × (1/0.97 − 1) | 0.75 |

A value's bar is the root of the sum of the squares of its changes, and at least one in the last place that is printed.

### The polymorph's values

| At 300 K | Value | Error bar | The bar covers |
| --- | --- | --- | --- |
| Volume expansion, first order (10⁻⁶/K) | 60.5 | ±8.6 | supercell, mesh and strain; the two theories; the potential against DFT |
| Volume expansion, quasi-harmonic over volume (10⁻⁶/K) | 69.0 | ±12.4 | the two theories; the fit's range; the potential against DFT |
| Grüneisen parameter, αBV/Cv | 0.70 | ±0.10 | supercell, mesh and strain; the two theories; the potential against DFT |
| Cp (J/(K mol of atoms)) | 20.50 | ±0.07 | supercell, mesh and strain; the expansion's bar |
| Vibrational entropy (J/(K mol of atoms)) | 25.97 | ±0.38 | supercell, mesh and strain; the potential against DFT |
| Static bulk modulus (GPa) | 26.4 | ±0.8 | supercell, mesh and strain; the potential against DFT |
| Bulk modulus, quasi-harmonic over volume (GPa) | 24.4 | ±2.8 | the fit's range; the potential against DFT |
| Cp (J/(g K)) | 0.470 | ±0.002 | supercell, mesh and strain; the expansion's bar |
| Debye temperature of the hot limit, from the mean square frequency (K) | 682 | not calculated | nothing |

The linear expansion of F2 at 300 K, to first order and in 10⁻⁶/K, is:

| Run | Along a | Along b | Along c | Least principal value | Middle | Greatest |
| --- | --- | --- | --- | --- | --- | --- |
| Main | 15.9 | 9.0 | 25.0 | −2.1 | 8.3 | 54.3 |
| Repeated with other settings | 16.2 | 11.0 | 27.3 | 1.5 | 8.6 | 51.9 |

As a test, six supercells were drawn from the harmonic phonons' own distribution of displacements, with zero-point motion. This is the rms force that the harmonic constants miss in them, as a share of the whole, at the first of 100, 300 and 600 K where it passes 40%. The test's supercell is smaller than the phonons', and has harmonic constants of its own. A large share need not shift an element's mean frequency much.

| T (K) | All atoms of F2 | F | Ge | Sb | Bi |
| --- | --- | --- | --- | --- | --- |
| 300 | 37% | 39% | 33% | 34% | 42% |
| 600 | 54% | 59% | 42% | 43% | 57% |

No bar covers anharmonicity beyond the quasi-harmonic level or the functional's error. The test against DFT enters only as overall ratios of the forces in a fixed cell, and strains nothing, so the potential's error can be far over these bars, most of all in the bulk modulus. With the force constants interpolated between the supercell's own wave vectors, F2 has imaginary modes down to 0.36i THz, which are left out of any sum that meets them. At q = (−1/18, −1/18, 2/9) in the conventional cell's reciprocal axes, interpolation gives 0.36i THz, and a supercell that holds that wave vector gives 0.46 THz. So that mode is an artefact of the interpolation. False softness tends to overstate the atoms' thermal motion, and makes other values that hang on the lowest modes less sure. In F2 54% of the rms force at 600 K isn't harmonic, so its values at that temperature and above are rough. For Bi in F2 42% of the rms force isn't harmonic at 300 K, so that element's motion is rough from there. No separate long-range electric term is added to the phonons, so the splitting of longitudinal from transverse optical modes is missing at Γ and rough near it. Values above room temperature assume that the phase survives.

The quasi-harmonic bulk modulus rises on warming here, which is suspect. The scan over volume keeps the shape of least static energy at each volume, and not that of least free energy. In another structure, where that was tested by freeing all six strains, it had left the expansion above 300 K too low. So the quasi-harmonic values are rough, most of all when hot.

